# Simulated properties of Na2Li2TiSiF12, polymorph S40 (part 1 of 2)

The nominal charges in Na2Li2TiSiF12 are Na +1, Li +1, Ti +4, Si +4 and F -1. A structure search gave the polymorphs and their orderings their names. “The learned potential” is the interatomic potential of that search. PET-MAD and PET-OMat are open learned potentials, and are named wherever they're used. Our DFT code, like VASP, is a plane-wave DFT code. These logs supplement a report on the compound, whose other calculations supply the inputs that aren't derived here.

S40, an ordered state, as relaxed in r²SCAN+rVV10 with no U, in fractional coordinates:
Pc; a 5.103, b 10.565, c 8.810, α 90.0, β 125.2, γ 90.0
Na 2a 0.746 0.286 0.743
Na 2a 0.331 0.811 0.744
Li 2a 0.986 0.388 0.498
Li 2a 0.593 0.898 0.495
Ti 2a 0.492 0.387 0.006
Si 2a 0.101 0.113 0.502
F 2a 0.707 0.461 0.562
F 2a 0.613 0.633 0.747
F 2a 0.361 0.607 0.259
F 2a 0.423 0.876 0.225
F 2a 0.219 0.747 0.958
F 2a 0.781 0.105 0.277
F 2a 0.875 0.800 0.049
F 2a 0.991 0.976 0.549
F 2a 0.110 0.462 0.935
F 2a 0.272 0.770 0.457
F 2a 0.830 0.283 0.049
F 2a 0.325 0.037 0.445
Na has 8 F at 2.30–2.52 Å; Li has 6 F at 1.88–2.18 Å; Ti has 6 F at 1.85–1.91 Å; Si has 6 F at 1.68–1.73 Å.
By those neighbours, the Na polyhedra share edges with one another and form chains; no two Li share an anion; no two Ti share an anion; no two Si share an anion. All the bonds between cations and anions together form a three-dimensional network.

A calculation below may use another cell or other axes, or relax the structure again.

## Charges and bonding of Na2Li2TiSiF12 in polymorph S40

It is one ordered structure, in space group Pc.

Bader's analysis divides space at the surfaces across which the electron density has no gradient, so that each nucleus has a basin. The basins were found in the density of all electrons, rebuilt from the projector-augmented waves, with the weights of Yu and Trinkle in critic2. The smooth valence density was then added up in them, since a grid can't resolve the cusps at the nuclei.

The cell has 36 atoms, and these vectors in Å, which fix the axes x, y and z and all fractional coordinates: a₁ = (-5.1026, 0.0000, -0.0026); a₂ = (-0.0267, 0.0000, -7.2029); a₃ = (0.0000, -10.5647, 0.0000). The density is that of r²SCAN+rVV10 in VASP at 600 eV, on a 5×3×2 mesh of k-points, and is tabulated on a grid of 90×128×180 points.

```
       N       E                     dE             d eps       ncg     rms          rms(c)
DAV:   1    -0.269039923768E+03   -0.26904E+03   -0.52673E+00  8014   0.201E+01    0.480E+00
DAV:   2    -0.268571250867E+03    0.46867E+00   -0.10418E+00  8352   0.132E+01    0.268E+00
DAV:   3    -0.268556962247E+03    0.14289E-01   -0.12671E-01  8920   0.421E+00    0.171E+00
DAV:   4    -0.268559878050E+03   -0.29158E-02   -0.52679E-02  9272   0.190E+00    0.370E-01
DAV:   5    -0.268557755097E+03    0.21230E-02   -0.97214E-03  8508   0.111E+00    0.139E-01
DAV:   6    -0.268558064273E+03   -0.30918E-03   -0.28911E-03  9224   0.338E-01    0.660E-02
DAV:   7    -0.268558035194E+03    0.29079E-04   -0.30758E-04  8474   0.216E-01    0.396E-02
DAV:   8    -0.268558051163E+03   -0.15969E-04   -0.45688E-05  4832   0.609E-02    0.113E-02
DAV:   9    -0.268558060622E+03   -0.94587E-05   -0.31827E-05  4460   0.524E-02
   1 F= -.26855806E+03 E0= -.26855806E+03  d E =-.439276E-28
```

This is critic2's table, with the atoms in order of atomic number. Volumes are in bohr³, each of 0.14818 Å³. The last column has the valence electrons in each basin, and the columns cp, ncp and mult, which label the sites, aren't used. Nor are Pop and Lap, the sums of the whole density and its Laplacian, which the cusps spoil.

```
* Integrated atomic properties
# Integrable properties 1 to 4
# Id   cp   ncp   Name  Z   mult     Volume            Pop             Lap          electrons
  1    1    1      Li   3   --   1.92320510E+01  2.08249466E+00 -2.62290601E-02  2.08170124E+00
  2    2    1      Li   3   --   1.92320510E+01  2.08249466E+00 -2.62290601E-02  2.08170124E+00
  3    3    2      Li   3   --   1.99559171E+01  2.07595367E+00  9.76100820E-03  2.07620246E+00
  4    4    2      Li   3   --   1.99559171E+01  2.07595367E+00  9.76100820E-03  2.07620246E+00
  5    5    3      F    9   --   9.59190239E+01  9.87285276E+00  4.54112574E-03  7.71169190E+00
  6    6    3      F    9   --   9.59190239E+01  9.87285276E+00  4.54112574E-03  7.71169190E+00
  7    7    4      F    9   --   9.25118933E+01  9.74071888E+00 -9.80275075E-02  7.71697098E+00
  8    8    5      F    9   --   9.24777402E+01  9.78889708E+00  1.59642237E-02  7.72937052E+00
  9    9    4      F    9   --   9.25118933E+01  9.74071888E+00 -9.80275075E-02  7.71697098E+00
  10   10   5      F    9   --   9.24777402E+01  9.78889708E+00  1.59642237E-02  7.72937052E+00
  11   11   6      F    9   --   8.99798386E+01  9.87540457E+00 -1.55606056E-03  7.86383384E+00
  12   12   7      F    9   --   8.92163151E+01  9.82152141E+00 -3.14380535E-03  7.86493918E+00
  13   13   7      F    9   --   8.92163151E+01  9.82152141E+00 -3.14380535E-03  7.86493918E+00
  14   14   8      F    9   --   8.99508180E+01  9.85226998E+00  2.44739298E-01  7.86477014E+00
  15   15   9      F    9   --   9.15923965E+01  9.88316957E+00  3.04047325E-02  7.86472498E+00
  16   16   9      F    9   --   9.15923965E+01  9.88316957E+00  3.04047325E-02  7.86472498E+00
  17   17   10     F    9   --   9.22624861E+01  9.87418219E+00 -4.84833632E-02  7.86137918E+00
  18   18   10     F    9   --   9.22624861E+01  9.87418219E+00 -4.84833632E-02  7.86137918E+00
  19   19   11     F    9   --   9.42537155E+01  9.71614069E+00 -6.92899595E-02  7.71392434E+00
  20   20   11     F    9   --   9.42537155E+01  9.71614069E+00 -6.92899595E-02  7.71392434E+00
  21   21   12     F    9   --   8.98914118E+01  9.71270850E+00  2.56267433E-02  7.75115758E+00
  22   22   12     F    9   --   8.98914118E+01  9.71270850E+00  2.56267433E-02  7.75115758E+00
  23   23   13     F    9   --   9.52670821E+01  9.75476161E+00 -1.82001652E-03  7.73725776E+00
  24   24   13     F    9   --   9.52670821E+01  9.75476161E+00 -1.82001652E-03  7.73725776E+00
  25   25   14     F    9   --   9.04935408E+01  9.89716537E+00 -8.98707957E-02  7.86280296E+00
  26   26   14     F    9   --   9.04935408E+01  9.89716537E+00 -8.98707957E-02  7.86280296E+00
  27   27   8      F    9   --   8.99508180E+01  9.85226998E+00  2.44739298E-01  7.86477014E+00
  28   28   6      F    9   --   8.99798386E+01  9.87540457E+00 -1.55606056E-03  7.86383384E+00
  29   29   15     Na   11  --   5.37480099E+01  1.00387396E+01 -1.81988095E-02  6.09288296E+00
  30   30   16     Na   11  --   5.36381188E+01  1.01096944E+01  3.14538967E-02  6.09265627E+00
  31   31   15     Na   11  --   5.37480099E+01  1.00387396E+01 -1.81988095E-02  6.09288296E+00
  32   32   16     Na   11  --   5.36381188E+01  1.01096944E+01  3.14538967E-02  6.09265627E+00
  33   33   17     Si   14  --   1.59173508E+01  1.06187175E+01 -1.28083313E-01  6.49977401E-01
  34   34   17     Si   14  --   1.59173508E+01  1.06187175E+01 -1.28083313E-01  6.49977401E-01
  35   35   18     Ti   22  --   4.38475958E+01  1.90574164E+01  1.22211663E-01  9.46375671E+00
  36   36   18     Ti   22  --   4.38475958E+01  1.90574164E+01  1.22211663E-01  9.46375671E+00
------------------------------------------------------------------------------------------------
  Sum                            2.62031061E+03  3.43545618E+02 -6.47497334E-12  2.40000001E+02
```

critic2 took 5.2 s, reading the grids included, with 16 threads (AMD EPYC).

The basins hold 240.000 of the cell's 240 valence electrons, and fill 388.29 of its 388.29 Å³. An atom's charge is the valence count that the calculation gives it, less the electrons N in its basin. Its radius is that of a sphere of the basin's volume.

| Site | Atoms | Fractional position | Valence | N | Charge (e) | Volume (Å³) | Radius (Å) |
| --- | --- | --- | --- | --- | --- | --- | --- |
| Na1 | 2 | 0.997 0.257 0.714 | 7 | 6.093 | +0.907 | 7.96 | 1.24 |
| Na2 | 2 | 0.414 0.256 0.189 | 7 | 6.093 | +0.907 | 7.95 | 1.24 |
| Li1 | 2 | 0.512 0.502 0.612 | 3 | 2.082 | +0.918 | 2.85 | 0.88 |
| Li2 | 2 | 0.901 0.505 0.102 | 3 | 2.076 | +0.924 | 2.96 | 0.89 |
| Ti | 2 | 0.513 0.994 0.613 | 12 | 9.464 | +2.536 | 6.50 | 1.16 |
| Si | 2 | 0.401 0.498 0.887 | 4 | 0.650 | +3.350 | 2.36 | 0.83 |
| F1 | 2 | 0.855 0.438 0.539 | 7 | 7.712 | -0.712 | 14.21 | 1.50 |
| F2 | 2 | 0.134 0.253 0.367 | 7 | 7.717 | -0.717 | 13.71 | 1.48 |
| F3 | 2 | 0.898 0.741 0.393 | 7 | 7.729 | -0.729 | 13.70 | 1.48 |
| F4 | 2 | 0.802 0.775 0.124 | 7 | 7.864 | -0.864 | 13.33 | 1.47 |
| F5 | 2 | 0.739 0.042 0.253 | 7 | 7.865 | -0.865 | 13.22 | 1.47 |
| F6 | 2 | 0.496 0.723 0.895 | 7 | 7.865 | -0.865 | 13.33 | 1.47 |
| F7 | 2 | 0.174 0.951 0.200 | 7 | 7.865 | -0.865 | 13.57 | 1.48 |
| F8 | 2 | 0.558 0.451 0.024 | 7 | 7.861 | -0.861 | 13.67 | 1.48 |
| F9 | 2 | 0.825 0.065 0.538 | 7 | 7.714 | -0.714 | 13.97 | 1.49 |
| F10 | 2 | 0.186 0.543 0.230 | 7 | 7.751 | -0.751 | 13.32 | 1.47 |
| F11 | 2 | 0.219 0.951 0.717 | 7 | 7.737 | -0.737 | 14.12 | 1.50 |
| F12 | 2 | 0.121 0.555 0.963 | 7 | 7.863 | -0.863 | 13.41 | 1.47 |

For an error bar the charges were found again in r²SCAN with lighter settings: 500 eV, a 2×2×1 mesh, a grid of 72×100×150 points and no rVV10.

```
* Integrated atomic properties
# Integrable properties 1 to 4
# Id   cp   ncp   Name  Z   mult     Volume            Pop             Lap          electrons
  1    1    1      Li   3   --   1.93889881E+01  2.08327963E+00 -1.04948739E-01  2.08224451E+00
  2    2    1      Li   3   --   1.93889881E+01  2.08327963E+00 -1.04948739E-01  2.08224451E+00
  3    3    2      Li   3   --   2.01256886E+01  2.07645490E+00  3.65997274E-02  2.07720410E+00
  4    4    2      Li   3   --   2.01256886E+01  2.07645490E+00  3.65997274E-02  2.07720410E+00
  5    5    3      F    9   --   9.60050040E+01  9.70125732E+00 -7.67998355E-02  7.71097719E+00
  6    6    3      F    9   --   9.60050040E+01  9.70125732E+00 -7.67998355E-02  7.71097719E+00
  7    7    4      F    9   --   9.18613709E+01  9.69123327E+00 -9.05083446E-02  7.71451314E+00
  8    8    5      F    9   --   9.21834538E+01  9.79416762E+00  1.67224906E-01  7.72742307E+00
  9    9    4      F    9   --   9.18613709E+01  9.69123327E+00 -9.05083446E-02  7.71451314E+00
  10   10   5      F    9   --   9.21834538E+01  9.79416762E+00  1.67224906E-01  7.72742307E+00
  11   11   6      F    9   --   8.97802879E+01  9.78425228E+00  3.34956456E-01  7.86183998E+00
  12   12   7      F    9   --   8.89613551E+01  9.95269254E+00  1.30221828E-01  7.86523925E+00
  13   13   7      F    9   --   8.89613551E+01  9.95269254E+00  1.30221828E-01  7.86523925E+00
  14   14   8      F    9   --   8.96119578E+01  9.84228562E+00 -3.05847122E-01  7.86234207E+00
  15   15   9      F    9   --   9.17531504E+01  9.88158138E+00  1.77543417E-01  7.86508492E+00
  16   16   9      F    9   --   9.17531504E+01  9.88158138E+00  1.77543417E-01  7.86508492E+00
  17   17   10     F    9   --   9.23496910E+01  9.86147502E+00 -6.73208334E-02  7.86224803E+00
  18   18   10     F    9   --   9.23496910E+01  9.86147502E+00 -6.73208334E-02  7.86224803E+00
  19   19   11     F    9   --   9.42915781E+01  9.62003935E+00 -4.95126029E-02  7.71349427E+00
  20   20   11     F    9   --   9.42915781E+01  9.62003935E+00 -4.95126029E-02  7.71349427E+00
  21   21   12     F    9   --   8.97753614E+01  9.66734091E+00  4.83792802E-03  7.75053738E+00
  22   22   12     F    9   --   8.97753614E+01  9.66734091E+00  4.83792802E-03  7.75053738E+00
  23   23   13     F    9   --   9.58694628E+01  9.72033732E+00 -5.82229139E-02  7.73773286E+00
  24   24   13     F    9   --   9.58694628E+01  9.72033732E+00 -5.82229139E-02  7.73773286E+00
  25   25   14     F    9   --   9.05776333E+01  9.77329500E+00 -5.96099757E-02  7.86320720E+00
  26   26   14     F    9   --   9.05776333E+01  9.77329500E+00 -5.96099757E-02  7.86320720E+00
  27   27   8      F    9   --   8.96119578E+01  9.84228562E+00 -3.05847122E-01  7.86234207E+00
  28   28   6      F    9   --   8.97802879E+01  9.78425228E+00  3.34956456E-01  7.86183998E+00
  29   29   15     Na   11  --   5.39106826E+01  1.01158577E+01  8.75535718E-03  6.09405610E+00
  30   30   16     Na   11  --   5.38717289E+01  9.92949434E+00 -4.10274138E-02  6.09391733E+00
  31   31   15     Na   11  --   5.39106826E+01  1.01158577E+01  8.75535717E-03  6.09405610E+00
  32   32   16     Na   11  --   5.38717289E+01  9.92949434E+00 -4.10274138E-02  6.09391733E+00
  33   33   17     Si   14  --   1.58919742E+01  1.13747693E+01 -5.63059651E-02  6.49572705E-01
  34   34   17     Si   14  --   1.58919742E+01  1.13747693E+01 -5.63059651E-02  6.49572705E-01
  35   35   18     Ti   22  --   4.39459363E+01  1.93694147E+01  4.99641265E-02  9.46836841E+00
  36   36   18     Ti   22  --   4.39459363E+01  1.93694147E+01  4.99641265E-02  9.46836841E+00
------------------------------------------------------------------------------------------------
  Sum                            2.62031061E+03  3.44478456E+02 -4.03673622E-12  2.40000005E+02
```

critic2 took 4.7 s, reading the grids included, with 16 threads (Intel(R) Xeon(R) Processor).

Then they were found with those settings in the hybrid HSE06.

```
       N       E                     dE             d eps       ncg     rms          rms(c)
DAV:   1    -0.254671901289E+03   -0.25467E+03   -0.21855E+00  1635   0.157E+01    0.232E+00
DAV:   2    -0.254627693449E+03    0.44208E-01   -0.21479E-01  1875   0.362E+00    0.158E+00
DAV:   3    -0.254608512394E+03    0.19181E-01   -0.48968E-02  1920   0.199E+00    0.117E+00
DAV:   4    -0.254608132725E+03    0.37967E-03   -0.83047E-03  1740   0.821E-01    0.919E-01
DAV:   5    -0.254606574278E+03    0.15584E-02   -0.25956E-03  1125   0.453E-01    0.680E-01
DAV:   6    -0.254605939435E+03    0.63484E-03   -0.18853E-03   960   0.344E-01    0.507E-01
DAV:   7    -0.254605748046E+03    0.19139E-03   -0.82040E-04   750   0.248E-01    0.378E-01
DAV:   8    -0.254605661632E+03    0.86413E-04   -0.53226E-04   720   0.233E-01    0.287E-01
DAV:   9    -0.254605620147E+03    0.41485E-04   -0.34608E-04   720   0.221E-01    0.217E-01
DAV:  10    -0.254605612649E+03    0.74987E-05   -0.34230E-04   720   0.185E-01    0.165E-01
DAV:  11    -0.254605614142E+03   -0.14929E-05   -0.22798E-04   720   0.183E-01    0.125E-01
DAV:  12    -0.254605620727E+03   -0.65850E-05   -0.19634E-04   720   0.149E-01    0.951E-02
DAV:  13    -0.254605627599E+03   -0.68723E-05   -0.13987E-04   675   0.144E-01    0.727E-02
DAV:  14    -0.254605634269E+03   -0.66700E-05   -0.11452E-04   630   0.116E-01
   1 F= -.25460563E+03 E0= -.25460563E+03  d E =-.314624E-14
```

```
* Integrated atomic properties
# Integrable properties 1 to 4
# Id   cp   ncp   Name  Z   mult     Volume            Pop             Lap          electrons
  1    1    1      Li   3   --   1.94810485E+01  2.08420510E+00 -1.11266179E-01  2.08317344E+00
  2    2    1      Li   3   --   1.94810748E+01  2.08420518E+00 -1.11268123E-01  2.08317332E+00
  3    3    2      Li   3   --   2.02476480E+01  2.07776530E+00  4.43232000E-02  2.07844496E+00
  4    4    2      Li   3   --   2.02476401E+01  2.07776489E+00  4.43235661E-02  2.07844504E+00
  5    5    3      F    9   --   9.60706737E+01  9.71604180E+00 -6.67367061E-02  7.72581006E+00
  6    6    3      F    9   --   9.60706020E+01  9.71603966E+00 -6.67433104E-02  7.72581037E+00
  7    7    4      F    9   --   9.19524070E+01  9.70578797E+00 -8.39573894E-02  7.72908806E+00
  8    8    5      F    9   --   9.22926591E+01  9.80827596E+00  1.64526368E-01  7.74156350E+00
  9    9    4      F    9   --   9.19524019E+01  9.70579239E+00 -8.39557328E-02  7.72908585E+00
  10   10   5      F    9   --   9.22927186E+01  9.80827809E+00  1.64530466E-01  7.74156066E+00
  11   11   6      F    9   --   8.96804097E+01  9.78179841E+00  3.43484491E-01  7.85931484E+00
  12   12   7      F    9   --   8.88844169E+01  9.95052372E+00  1.17707044E-01  7.86308581E+00
  13   13   7      F    9   --   8.88845560E+01  9.95052359E+00  1.17716865E-01  7.86308661E+00
  14   14   8      F    9   --   8.95579671E+01  9.83999952E+00 -2.97349373E-01  7.86000038E+00
  15   15   9      F    9   --   9.17041724E+01  9.87949610E+00  1.73749379E-01  7.86300102E+00
  16   16   9      F    9   --   9.17041961E+01  9.87949545E+00  1.73727258E-01  7.86300211E+00
  17   17   10     F    9   --   9.22295648E+01  9.85879626E+00 -7.28605173E-02  7.85954175E+00
  18   18   10     F    9   --   9.22295478E+01  9.85879741E+00 -7.28635179E-02  7.85954298E+00
  19   19   11     F    9   --   9.43509074E+01  9.63475110E+00 -4.29151581E-02  7.72819635E+00
  20   20   11     F    9   --   9.43508546E+01  9.63475111E+00 -4.29137863E-02  7.72819710E+00
  21   21   12     F    9   --   8.98272955E+01  9.67877453E+00  6.64941126E-03  7.76197059E+00
  22   22   12     F    9   --   8.98274302E+01  9.67877279E+00  6.64958627E-03  7.76197236E+00
  23   23   13     F    9   --   9.59864604E+01  9.73357326E+00 -5.72384969E-02  7.75101446E+00
  24   24   13     F    9   --   9.59863747E+01  9.73357563E+00 -5.72322998E-02  7.75101465E+00
  25   25   14     F    9   --   9.04882765E+01  9.77055842E+00 -6.18319872E-02  7.86040149E+00
  26   26   14     F    9   --   9.04882170E+01  9.77056181E+00 -6.18436992E-02  7.86040318E+00
  27   27   8      F    9   --   8.95579961E+01  9.84000139E+00 -2.97329464E-01  7.86000061E+00
  28   28   6      F    9   --   8.96804436E+01  9.78179669E+00  3.43479021E-01  7.85931559E+00
  29   29   15     Na   11  --   5.40412809E+01  1.01148631E+01  1.13829212E-02  6.09315079E+00
  30   30   16     Na   11  --   5.40056179E+01  9.92831982E+00 -3.89188344E-02  6.09282009E+00
  31   31   15     Na   11  --   5.40412560E+01  1.01148641E+01  1.13817996E-02  6.09315084E+00
  32   32   16     Na   11  --   5.40055988E+01  9.92831939E+00 -3.89160273E-02  6.09282033E+00
  33   33   17     Si   14  --   1.60216958E+01  1.13903399E+01 -6.32355130E-02  6.64590784E-01
  34   34   17     Si   14  --   1.60217264E+01  1.13903440E+01 -6.32468651E-02  6.64592848E-01
  35   35   18     Ti   22  --   4.33327368E+01  1.92855030E+01  3.44969916E-02  9.38483138E+00
  36   36   18     Ti   22  --   4.33327376E+01  1.92855040E+01  3.44946126E-02  9.38483077E+00
------------------------------------------------------------------------------------------------
  Sum                            2.62031061E+03  3.44478761E+02 -5.16820614E-12  2.40000005E+02
```

The error bar is the root of the sum of the squares of the two changes in each element's mean. It covers the settings and the choice between these two functionals, and not the choice of how to divide space.

| Element | First run (e) | Lighter settings (e) | HSE06 (e) | ± |
| --- | --- | --- | --- | --- |
| Na | +0.907 | +0.906 | +0.907 | 0.002 |
| Li | +0.921 | +0.920 | +0.919 | 0.001 |
| Ti | +2.536 | +2.532 | +2.615 | 0.084 |
| Si | +3.350 | +3.350 | +3.335 | 0.015 |
| F | -0.795 | -0.795 | -0.800 | 0.006 |

Hirshfeld's rule divides space otherwise. It shares the density at each point among the atoms in proportion to their free, neutral densities, and usually gives smaller charges. Here it was applied to the smooth valence density of the first run.

```
* Integrated atomic properties
# Integrable properties 1 to 4
# Id   cp   ncp   Name  Z   mult     Volume            Pop             Lap          electrons
  1    1    1      Li   3   --   7.27454522E+01  2.83181035E+00  3.21116170E+00  2.81477158E+00
  2    2    1      Li   3   --   7.27454522E+01  2.83181035E+00  3.21116170E+00  2.81477158E+00
  3    3    2      Li   3   --   7.43438914E+01  2.82564844E+00  3.26462872E+00  2.80913308E+00
  4    4    2      Li   3   --   7.43438914E+01  2.82564844E+00  3.26462872E+00  2.80913308E+00
  5    5    3      F    9   --   6.18655882E+01  9.34622490E+00 -2.18112827E+00  7.18653717E+00
  6    6    3      F    9   --   6.18655882E+01  9.34622490E+00 -2.18112827E+00  7.18653717E+00
  7    7    4      F    9   --   6.07581357E+01  9.21960687E+00 -2.14658292E+00  7.19758113E+00
  8    8    5      F    9   --   6.04836214E+01  9.25579073E+00 -2.19627672E+00  7.19778826E+00
  9    9    4      F    9   --   6.07581357E+01  9.21960687E+00 -2.14658292E+00  7.19758113E+00
  10   10   5      F    9   --   6.04836214E+01  9.25579073E+00 -2.19627672E+00  7.19778826E+00
  11   11   6      F    9   --   5.84983938E+01  9.16557323E+00 -2.60192932E+00  7.14962995E+00
  12   12   7      F    9   --   5.83512954E+01  9.11744159E+00 -2.59045092E+00  7.15739990E+00
  13   13   7      F    9   --   5.83512954E+01  9.11744159E+00 -2.59045092E+00  7.15739990E+00
  14   14   8      F    9   --   5.83893346E+01  9.13941576E+00 -2.61817035E+00  7.14736887E+00
  15   15   9      F    9   --   5.89518119E+01  9.16790343E+00 -2.63689930E+00  7.14486508E+00
  16   16   9      F    9   --   5.89518119E+01  9.16790343E+00 -2.63689930E+00  7.14486508E+00
  17   17   10     F    9   --   5.95624440E+01  9.16348685E+00 -2.60421931E+00  7.14630505E+00
  18   18   10     F    9   --   5.95624440E+01  9.16348685E+00 -2.60421931E+00  7.14630505E+00
  19   19   11     F    9   --   6.13817397E+01  9.19452427E+00 -2.14993209E+00  7.19425698E+00
  20   20   11     F    9   --   6.13817397E+01  9.19452427E+00 -2.14993209E+00  7.19425698E+00
  21   21   12     F    9   --   6.03093769E+01  9.17578307E+00 -2.18621213E+00  7.21555844E+00
  22   22   12     F    9   --   6.03093769E+01  9.17578307E+00 -2.18621213E+00  7.21555844E+00
  23   23   13     F    9   --   6.13449175E+01  9.21220347E+00 -2.23203601E+00  7.19537871E+00
  24   24   13     F    9   --   6.13449175E+01  9.21220347E+00 -2.23203601E+00  7.19537871E+00
  25   25   14     F    9   --   5.91359489E+01  9.19574207E+00 -2.55936077E+00  7.15779827E+00
  26   26   14     F    9   --   5.91359489E+01  9.19574207E+00 -2.55936077E+00  7.15779827E+00
  27   27   8      F    9   --   5.83893346E+01  9.13941576E+00 -2.61817035E+00  7.14736887E+00
  28   28   6      F    9   --   5.84983938E+01  9.16557323E+00 -2.60192932E+00  7.14962995E+00
  29   29   15     Na   11  --   1.02682520E+02  1.06714445E+01  2.59510069E+00  6.72937857E+00
  30   30   16     Na   11  --   1.02685141E+02  1.07448383E+01  2.63560879E+00  6.72997116E+00
  31   31   15     Na   11  --   1.02682520E+02  1.06714445E+01  2.59510069E+00  6.72937857E+00
  32   32   16     Na   11  --   1.02685141E+02  1.07448383E+01  2.63560879E+00  6.72997116E+00
  33   33   17     Si   14  --   1.00040149E+02  1.34701117E+01  9.54558535E+00  3.54443639E+00
  34   34   17     Si   14  --   1.00040149E+02  1.34701117E+01  9.54558535E+00  3.54443639E+00
  35   35   18     Ti   22  --   1.38625543E+02  2.08752594E+01  7.45111283E+00  1.12818418E+01
  36   36   18     Ti   22  --   1.38625543E+02  2.08752594E+01  7.45111283E+00  1.12818418E+01
------------------------------------------------------------------------------------------------
  Sum                            2.62031061E+03  3.43545618E+02  2.19619878E-11  2.40000001E+02
```

critic2 took 17.7 s, reading the grids included, with 16 threads (AMD EPYC).

| Element | Valence | Mean N | Hirshfeld charge (e) | Bader charge (e) |
| --- | --- | --- | --- | --- |
| Na | 7 | 6.730 | +0.270 | +0.907 |
| Li | 3 | 2.812 | +0.188 | +0.921 |
| Ti | 12 | 11.282 | +0.718 | +2.536 |
| Si | 4 | 3.544 | +0.456 | +3.350 |
| F | 7 | 7.174 | -0.174 | -0.795 |

The nominal charges are oxidation states that were assumed with the composition, and not calculated, so they need not be this structure's. Against them the mean Bader charges are Na +0.91 for +1 (91%), Li +0.92 for +1 (92%), Ti +2.54 for +4 (63%), Si +3.35 for +4 (84%) and F -0.80 for -1 (80%).

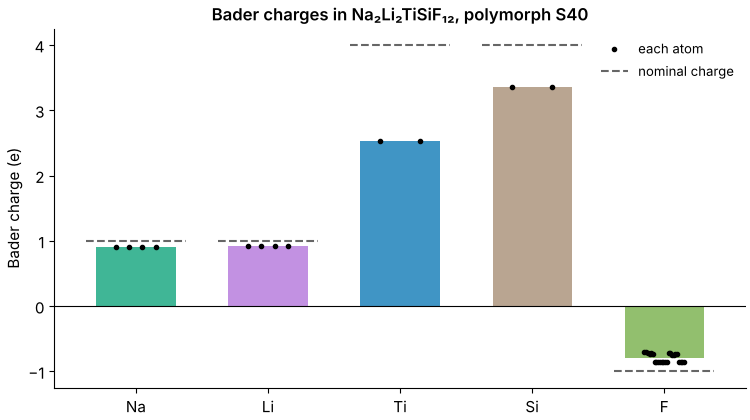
The Bader charge of each atom (dots) and each element's mean (bars), with the assumed nominal charges (dashed).

Neighbours are pairs with no third atom in the sphere that they span, and within 1.2 times either atom's nearest distance, with each distance scaled by the two covalent radii. A contact with under a fifth of the density of the densest one between the same elements is left out, as is one whose line dips twice. Along each pair's straight line the density of all electrons was interpolated, and its least value found. That lies close to the bond critical point of an unbent bond. It is low where closed shells touch, and higher where electrons are shared. Its place divides the distance into two radii.

| Pair | Distance (Å) | In the cell | Least density (e/Å³) | First radius (Å) | Second radius (Å) |
| --- | --- | --- | --- | --- | --- |
| Ti–F1 | 1.847 | 2 | 0.845 | 0.94 | 0.91 |
| Ti–F9 | 1.851 | 2 | 0.844 | 0.94 | 0.91 |
| Ti–F2 | 1.854 | 2 | 0.835 | 0.95 | 0.91 |
| Ti–F3 | 1.871 | 2 | 0.797 | 0.95 | 0.92 |
| Ti–F11 | 1.885 | 2 | 0.768 | 0.96 | 0.92 |
| Ti–F10 | 1.911 | 2 | 0.723 | 0.97 | 0.94 |
| Si–F8 | 1.683 | 2 | 0.811 | 0.69 | 0.99 |
| Si–F12 | 1.688 | 2 | 0.800 | 0.69 | 1.00 |
| Si–F4 | 1.691 | 2 | 0.795 | 0.69 | 1.00 |
| Si–F6 | 1.695 | 2 | 0.789 | 0.69 | 1.00 |
| Si–F7 | 1.704 | 2 | 0.769 | 0.70 | 1.01 |
| Si–F5 | 1.726 | 2 | 0.728 | 0.71 | 1.02 |
| Li2–F12 | 1.884 | 2 | 0.180 | 0.73 | 1.15 |
| Li1–F9 | 1.903 | 2 | 0.173 | 0.74 | 1.16 |
| Li1–F2 | 1.930 | 2 | 0.161 | 0.75 | 1.18 |
| Li1–F1 | 1.964 | 2 | 0.145 | 0.77 | 1.20 |
| Li1–F3 | 1.967 | 2 | 0.144 | 0.77 | 1.20 |
| Li2–F8 | 1.980 | 2 | 0.137 | 0.77 | 1.21 |
| Li2–F10 | 1.999 | 2 | 0.136 | 0.76 | 1.24 |
| Li1–F5 | 2.013 | 2 | 0.131 | 0.76 | 1.25 |
| Li2–F4 | 2.017 | 2 | 0.120 | 0.79 | 1.23 |
| Li2–F6 | 2.088 | 2 | 0.097 | 0.81 | 1.27 |
| Li2–F11 | 2.161 | 2 | 0.086 | 0.82 | 1.34 |
| Li1–F7 | 2.182 | 2 | 0.083 | 0.83 | 1.35 |
| Na1–F10 | 2.297 | 2 | 0.125 | 1.06 | 1.24 |
| Na1–F4 | 2.321 | 2 | 0.117 | 1.07 | 1.25 |
| Na2–F6 | 2.323 | 2 | 0.116 | 1.07 | 1.25 |
| Na2–F11 | 2.325 | 2 | 0.110 | 1.07 | 1.26 |
| Na1–F3 | 2.341 | 2 | 0.110 | 1.08 | 1.26 |
| Na1–F7 | 2.343 | 2 | 0.102 | 1.08 | 1.27 |
| Na2–F2 | 2.356 | 2 | 0.105 | 1.08 | 1.27 |
| Na2–F5 | 2.356 | 2 | 0.106 | 1.08 | 1.27 |
| Na2–F8 | 2.367 | 2 | 0.099 | 1.09 | 1.28 |
| Na1–F1 | 2.372 | 2 | 0.098 | 1.09 | 1.28 |
| Na2–F12 | 2.405 | 2 | 0.093 | 1.11 | 1.30 |
| Na2–F10 | 2.407 | 2 | 0.093 | 1.11 | 1.30 |
| Na1–F5 | 2.429 | 2 | 0.088 | 1.12 | 1.31 |
| Na1–F11 | 2.471 | 2 | 0.078 | 1.14 | 1.33 |
| Na1–F9 | 2.475 | 2 | 0.077 | 1.14 | 1.34 |
| Na2–F7 | 2.517 | 2 | 0.070 | 1.16 | 1.36 |

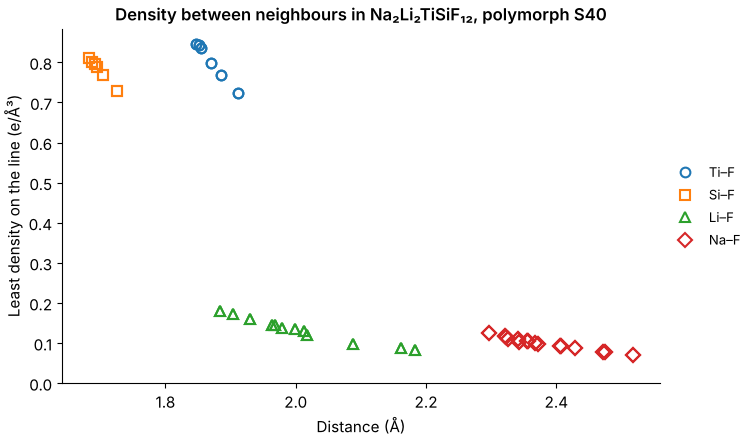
The least electron density on the straight line between each pair of neighbours, against their distance.

This is the density in e/Å³ along the densest contact of each pair of elements, against the share of the way from the first atom to the second.

| Share | Ti–F, 1.85 Å | Si–F, 1.68 Å | Li–F, 1.88 Å | Na–F, 2.30 Å |
| --- | --- | --- | --- | --- |
| 0.15 | 16.1 | 32.1 | 4.49 | 11.6 |
| 0.20 | 10.1 | 12.7 | 1.77 | 4.84 |
| 0.25 | 7.31 | 4.79 | 0.742 | 1.96 |
| 0.30 | 4.58 | 1.96 | 0.345 | 0.803 |
| 0.35 | 2.66 | 1.04 | 0.204 | 0.349 |
| 0.40 | 1.56 | 0.818 | 0.183 | 0.176 |
| 0.45 | 1.02 | 0.854 | 0.23 | 0.126 |
| 0.50 | 0.848 | 1.02 | 0.338 | 0.143 |
| 0.55 | 0.924 | 1.32 | 0.531 | 0.216 |
| 0.60 | 1.23 | 1.8 | 0.871 | 0.366 |
| 0.65 | 1.83 | 2.55 | 1.46 | 0.658 |
| 0.70 | 2.83 | 3.7 | 2.45 | 1.24 |
| 0.75 | 4.47 | 5.44 | 4.11 | 2.34 |
| 0.80 | 6.97 | 7.86 | 6.72 | 4.42 |
| 0.85 | 10.3 | 11 | 10.3 | 7.95 |

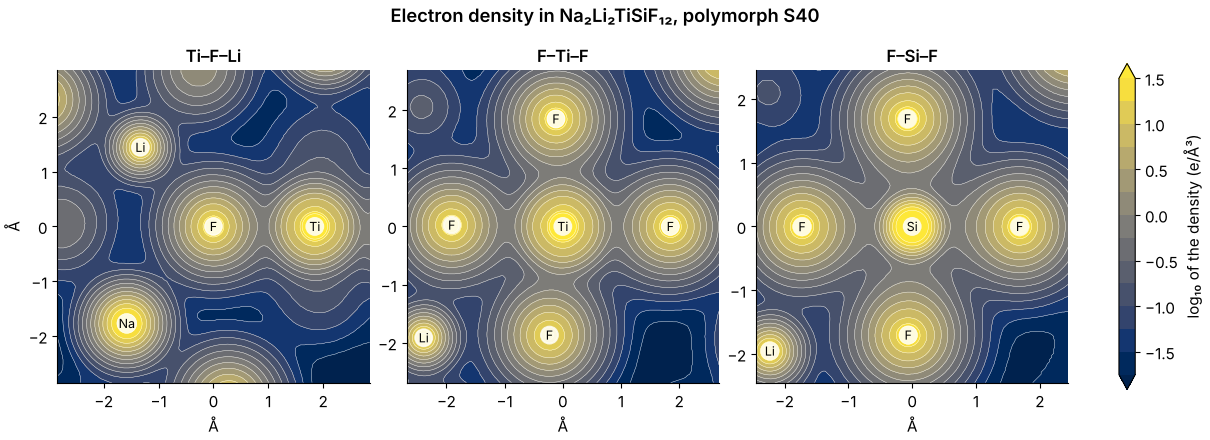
The density of all electrons in planes through Ti–F–Li, F–Ti–F and F–Si–F, with contours a quarter of a decade apart. Atoms within 0.35 Å of a plane are labelled.

The electron localisation function, ELF, is near 1 where electrons pair, 0.5 in a uniform gas, and near 0 between closed shells. It was found from the smooth valence orbitals on a grid of 32×48×64 points, so it is only qualitative near a nucleus, and means nothing inside the cores. These are its values along the same lines.

| Share | Ti–F | Si–F | Li–F | Na–F |
| --- | --- | --- | --- | --- |
| 0.25 | 0.84 | 0.20 | 0.64 | 0.33 |
| 0.30 | 0.83 | 0.37 | 0.13 | 0.32 |
| 0.35 | 0.69 | 0.56 | 0.00 | 0.16 |
| 0.40 | 0.44 | 0.69 | 0.03 | 0.03 |
| 0.45 | 0.21 | 0.76 | 0.15 | 0.01 |
| 0.50 | 0.16 | 0.80 | 0.43 | 0.06 |
| 0.55 | 0.31 | 0.82 | 0.68 | 0.29 |
| 0.60 | 0.56 | 0.83 | 0.79 | 0.59 |
| 0.65 | 0.76 | 0.83 | 0.83 | 0.76 |
| 0.70 | 0.82 | 0.82 | 0.84 | 0.82 |
| 0.75 | 0.80 | 0.77 | 0.84 | 0.85 |

| Pair | Mean ELF where the density is least |
| --- | --- |
| Ti–F | 0.18 |
| Si–F | 0.70 |
| Li–F | 0.01 |
| Na–F | 0.01 |

Only the outer shell of Si counts in this ELF, which raises it beside that element even where a bond is ionic. A high value there doesn't show covalent bonding.

Its maxima above 0.6 that lie over 0.45 Å from every nucleus mark bonding pairs, lone pairs, or the closed outer shell of an anion or a cation. One this close to a heavy atom can lie inside its core. In a void with almost no density the function is unreliable. Those over 0.5 Å beyond the nearest atom's covalent radius aren't listed. This is the highest beside each site.

| Nearest site | ELF | Fractional position | Distance (Å) | Next nearest | Its distance (Å) |
| --- | --- | --- | --- | --- | --- |
| F5 | 0.86 | 0.312 0.542 0.703 | 0.59 | Li1 | 1.43 |
| F7 | 0.86 | 0.250 0.896 0.188 | 0.57 | Na1 | 1.92 |
| F8 | 0.86 | 0.500 0.417 0.062 | 0.56 | Na2 | 1.83 |
| F4 | 0.85 | 0.219 0.271 0.844 | 0.55 | Na1 | 1.78 |
| F12 | 0.85 | 0.125 0.625 0.984 | 0.56 | Li2 | 1.90 |
| F6 | 0.85 | 0.094 0.229 0.125 | 0.54 | Na2 | 1.78 |
| F10 | 0.85 | 0.250 0.604 0.234 | 0.55 | Na1 | 1.76 |
| F9 | 0.85 | 0.875 0.125 0.562 | 0.56 | Na1 | 1.96 |
| F2 | 0.85 | 0.594 0.688 0.609 | 0.57 | Li1 | 1.40 |
| F1 | 0.85 | 0.406 0.896 0.422 | 0.57 | Na1 | 1.81 |
| F3 | 0.85 | 0.812 0.750 0.359 | 0.57 | Na1 | 1.79 |
| F11 | 0.85 | 0.688 0.375 0.281 | 0.57 | Na2 | 1.91 |
| Ti | 0.85 | 0.062 0.500 0.344 | 0.52 | F10 | 1.39 |

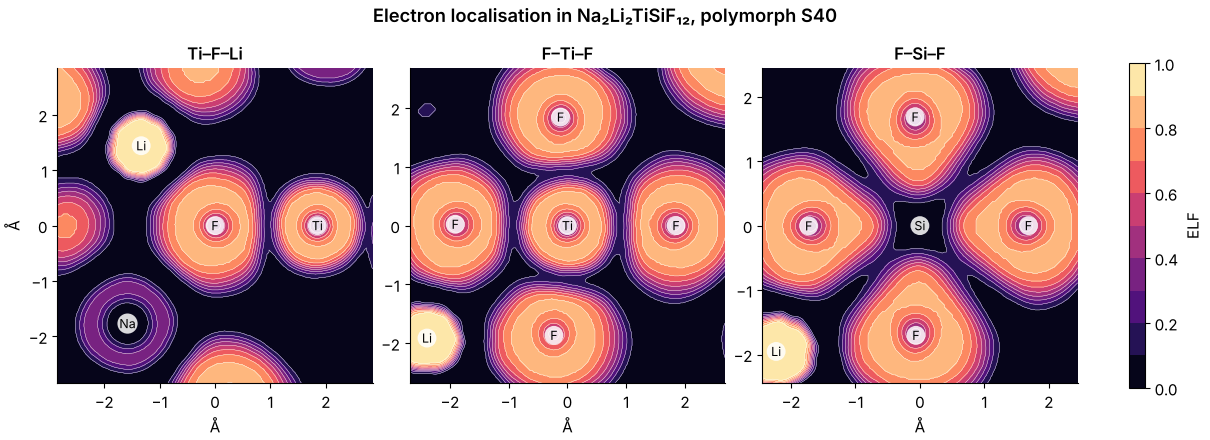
The electron localisation function of the valence electrons in planes through Ti–F–Li, F–Ti–F and F–Si–F. Atoms within 0.35 Å of a plane are labelled, and values inside their cores mean nothing. Any specks or ragged edges where the density is low are numerical noise.

VASP averages an electron's electrostatic energy in the smooth density over a small sphere round each nucleus. Between atoms of one element, a lower energy tends to bind the core electrons more tightly. It isn't a core level, which also feels exchange and correlation, and the true shape of the atom's own shells inside its sphere. So calculated core levels can split by more or less. These are VASP's values in eV, with the atoms in order of atomic number.

```
 average (electrostatic) potential at core
       1 -41.5852       2 -41.5852       3 -41.7891       4 -41.7891       5-120.4848
       6-120.4848       7-120.2558       8-120.1997       9-120.2558      10-120.1997
      11-120.2432      12-120.3811      13-120.3811      14-120.2041      15-120.3752
      16-120.3752      17-120.3923      18-120.3923      19-120.3113      20-120.3113
      21-120.0668      22-120.0668      23-120.2561      24-120.2561      25-120.3302
      26-120.3302      27-120.2041      28-120.2432      29 -50.2029      30 -50.1705
      31 -50.2029      32 -50.1705      33 -90.9715      34 -90.9715      35-109.3865
      36-109.3865
```

| Site | Energy at the core (eV) | Below the element's mean (eV) | Madelung potential of the Bader charges (V) | Of the nominal charges (V) |
| --- | --- | --- | --- | --- |
| Na1 | -50.203 | +0.02 | -10.26 | -11.95 |
| Na2 | -50.170 | -0.02 | -10.21 | -11.98 |
| Li1 | -41.585 | -0.10 | -12.27 | -14.54 |
| Li2 | -41.789 | +0.10 | -12.56 | -14.46 |
| Ti | -109.386 | 0.00 | -25.40 | -38.02 |
| Si | -90.972 | 0.00 | -35.17 | -42.10 |
| F1 | -120.485 | +0.19 | +9.18 | +13.67 |
| F2 | -120.256 | -0.04 | +9.36 | +13.81 |
| F3 | -120.200 | -0.09 | +9.50 | +13.88 |
| F4 | -120.243 | -0.05 | +12.96 | +14.72 |
| F5 | -120.381 | +0.09 | +13.06 | +14.77 |
| F6 | -120.204 | -0.09 | +12.96 | +14.72 |
| F7 | -120.375 | +0.08 | +13.04 | +14.70 |
| F8 | -120.392 | +0.10 | +12.89 | +14.55 |
| F9 | -120.311 | +0.02 | +9.25 | +13.85 |
| F10 | -120.067 | -0.22 | +9.59 | +13.46 |
| F11 | -120.256 | -0.04 | +9.43 | +13.65 |
| F12 | -120.330 | +0.04 | +13.09 | +14.78 |

The Madelung potentials are Ewald sums over point charges at the other nuclei. A higher one binds electrons more tightly, but it leaves out the atom's own charge and the shapes of its neighbours, so it need not follow small shifts. Their energy, E = ½ Σ qV, is -9.22 eV per atom with the Bader charges and -15.11 with the nominal ones.

## Elastic constants of Na2Li2TiSiF12, polymorph S40

The elastic tensor says how hard the crystal is to deform in each way, and so whether it is mechanically stable, how stiff a polycrystal or a film of it would be, and how fast sound travels in it. It is found here by straining the cell a little, relaxing the atoms and reading the stress.

### The set-up

The calculations are in VASP, with the projector augmented-wave method, plane waves up to 600 eV and r²SCAN+rVV10. The cell has 36 atoms, and its k-mesh is 4×3×2, centred on Γ. There is no spin polarisation or spin–orbit coupling. Every distorted cell keeps that mesh and the same Fourier grids, of which the finer is 128×192×270, so that the errors of the grids cancel between cells. VASP calculates one fixed geometry at a time, which is called a point, and a quasi-Newton optimiser outside it moves the atoms between points, with a first guess at the curvatures that it corrects as it goes. The first point of a run starts from rough orbitals in PBE.

These settings move the minimum a little, so the cell was relaxed again, from where an earlier relaxation had ended, and then the atoms alone. The points' volumes were 388.29, 380.58, 388.46, 388.46, 388.46, 388.46, 388.46, 388.46, 388.46, 388.46 and 388.46 Å³. The second is a deliberate change, which tests the stress against the energy. A soft crystal's stress depends strongly on where its atoms sit, so the limit on forces is 3 meV/Å, or 6 after eight points. VASP's input for the last of these points was:

```
ENCUT = 600
PREC = Normal
LASPH = True
GGA_COMPAT = False
LMAXMIX = 6
LREAL = False
ISIF = 2
ALGO = Normal
EDIFF = 1.8e-06
NELM = 100
NELMIN = 5
NBANDS = 153
ISMEAR = 0
SIGMA = 0.03
NGXF = 128
NGYF = 192
NGZF = 270
NGX = 32
NGY = 48
NGZ = 72
AMIX = 0.4
AMIX_MAG = 0.6
BMIX_MAG = 0.3
AMIN = 0.1
METAGGA = R2SCAN
LUSE_VDW = True
IVDW_NL = 2
BPARAM = 11.95
CPARAM = 0.0093
```

At the first point the electrons settled in these cycles, whose columns are the step, the energy in eV, its change, the change of the band energy, the number of evaluations, and the residuals of the orbitals and of the density:

```
DAV:   1    -0.268938044318E+03   -0.26894E+03   -0.48910E+00  6780   0.181E+01    0.450E+00
DAV:   2    -0.268568674165E+03    0.36937E+00   -0.81001E-01  7530   0.108E+01    0.280E+00
DAV:   3    -0.268553217368E+03    0.15457E-01   -0.98453E-02  8595   0.344E+00    0.179E+00
DAV:   4    -0.268555413581E+03   -0.21962E-02   -0.40485E-02  8565   0.146E+00    0.350E-01
DAV:   5    -0.268553541645E+03    0.18719E-02   -0.78511E-03  7965   0.925E-01    0.125E-01
DAV:   6    -0.268553821475E+03   -0.27983E-03   -0.12233E-03  7530   0.177E-01    0.627E-02
DAV:   7    -0.268553832353E+03   -0.10878E-04   -0.82351E-05  8505   0.111E-01    0.447E-02
DAV:   8    -0.268553851556E+03   -0.19203E-04   -0.28792E-05  7365   0.352E-02    0.657E-03
DAV:   9    -0.268553862157E+03   -0.10602E-04   -0.50498E-06  4890   0.181E-02    0.320E-03
DAV:  10    -0.268553863123E+03   -0.96587E-06   -0.62423E-07  3540   0.109E-02
```

For each point the next listing has VASP's last cycle, its energy in eV and its stress, and then the largest force. The stress is in kbar, in the order xx, yy, zz, xy, yz, zx, and is positive in compression. Below, stresses are multiplied by −0.1, to be in GPa and positive in tension, and are put in the order xx, yy, zz, yz, xz, xy.

```
point 1
DAV:  10    -0.268553863123E+03   -0.96587E-06   -0.62423E-07  3540   0.109E-02
   1 F= -.26855386E+03 E0= -.26855386E+03  d E =-.572534E-55
  in kB      -5.20384    -5.32958    -4.99872     0.00000     0.00000    -0.06189
  largest force 21.1 meV/Å
point 2
DAV:  10    -0.268526579109E+03    0.76786E-06   -0.14306E-06  3360   0.106E-02
   1 F= -.26852658E+03 E0= -.26852658E+03  d E =-.424835E-14
  in kB       5.71759     5.88818     6.21516     0.00000     0.00000    -0.06737
  largest force 31.4 meV/Å
point 3
DAV:  12    -0.268554180179E+03   -0.80674E-06   -0.23950E-07  2940   0.548E-03
   1 F= -.26855418E+03 E0= -.26855418E+03  d E =-.742349E-49
  in kB      -5.62608    -5.54541    -5.62721     0.00000     0.00000    -0.01225
  largest force 13.5 meV/Å
point 4
DAV:   5    -0.268554180570E+03   -0.10371E-06   -0.73422E-08  2940   0.298E-03
   1 F= -.26855418E+03 E0= -.26855418E+03  d E =-.333536E-48
  in kB      -5.62435    -5.54334    -5.62404     0.00000     0.00000    -0.01194
  largest force 13.4 meV/Å
point 5
DAV:   6    -0.268554232728E+03    0.32167E-07   -0.91813E-06  6270   0.243E-02
   1 F= -.26855423E+03 E0= -.26855423E+03  d E =-.121826E-47
  in kB      -5.64280    -5.83237    -5.69415     0.00000     0.00000    -0.01225
  largest force 12.2 meV/Å
point 6
DAV:   8    -0.268554273793E+03   -0.69122E-06   -0.28633E-07  2940   0.564E-03
   1 F= -.26855427E+03 E0= -.26855427E+03  d E =-.443026E-47
  in kB      -5.59254    -5.74884    -5.70390     0.00000     0.00000    -0.02605
  largest force 3.4 meV/Å
point 7
DAV:   6    -0.268554256052E+03   -0.97743E-06   -0.17504E-06  3360   0.168E-02
   1 F= -.26855426E+03 E0= -.26855426E+03  d E =-.696347E-47
  in kB      -5.60552    -5.60167    -5.66820     0.00000     0.00000    -0.01562
  largest force 7.5 meV/Å
point 8
DAV:   6    -0.268554265434E+03    0.11674E-05   -0.95733E-07  3030   0.129E-02
   1 F= -.26855427E+03 E0= -.26855427E+03  d E =-.872368E-47
  in kB      -5.60603    -5.66368    -5.69554     0.00000     0.00000    -0.01642
  largest force 2.2 meV/Å
point 9
DAV:   7    -0.268553815436E+03    0.34779E-07   -0.19148E-06  3885   0.134E-02
   1 F= -.26855382E+03 E0= -.26855382E+03  d E =-.133629E-46
  in kB      -5.65483    -5.20291    -5.59375     0.00000     0.00000    -0.01103
  largest force 25.6 meV/Å
point 10
DAV:   7    -0.268554254336E+03    0.24760E-06   -0.10294E-06  3480   0.112E-02
   1 F= -.26855425E+03 E0= -.26855425E+03  d E =-.984948E-47
  in kB      -5.63147    -5.61501    -5.66353     0.00000     0.00000    -0.02392
  largest force 2.6 meV/Å
point 11
DAV:   5    -0.268554253500E+03    0.31592E-07   -0.12805E-07  2940   0.355E-03
   1 F= -.26855425E+03 E0= -.26855425E+03  d E =-.927819E-47
  in kB      -5.62303    -5.60872    -5.65640     0.00000     0.00000    -0.02290
  largest force 2.7 meV/Å
```

The last point's cell, and its atoms' positions in Å and forces in eV/Å, follow. The atoms are in the order 4 Li, 24 F, 4 Na, 2 Si and 2 Ti.

```
  volume of cell :      388.46
      direct lattice vectors                 reciprocal lattice vectors
    -5.102001713 -0.000000000  0.000448807    -0.196001431  0.000000000  0.000808308
    -0.029713162  0.000000000 -7.204950071    -0.000012209 -0.000000000 -0.138793417
    -0.000000000-10.567523397  0.000000000    -0.000000000 -0.094629552 -0.000000000

 POSITION                                       TOTAL-FORCE (eV/Angst)
 -----------------------------------------------------------------------------------
     -2.62393     -6.46330     -3.61548        -0.000503     -0.000208     -0.000092
     -0.05807     -4.10422     -0.01323        -0.000503      0.000208     -0.000092
     -4.62105     -1.07851     -3.64111        -0.000723      0.000603      0.002572
     -2.05519     -9.48901     -0.03886        -0.000723     -0.000603      0.002572
     -4.36840     -5.69563     -3.15639         0.001118      0.000605     -0.000398
     -1.83225     -4.87189     -6.75908         0.001118     -0.000605     -0.000398
     -0.68633     -3.87642     -1.82242         0.000859      0.000453     -0.000773
     -4.60453     -4.15545     -5.33995         0.000577      0.000018     -0.000077
     -3.25219     -6.69110     -5.42467         0.000859     -0.000453     -0.000773
     -2.03868     -6.41208     -1.73770         0.000577     -0.000018     -0.000077
     -4.12508     -1.30796     -5.58005        -0.000213     -0.000668      0.000702
     -3.76916     -2.67625     -0.29784        -0.000688     -0.000569     -0.000428
     -1.23302     -7.89127     -3.90053        -0.000688      0.000569     -0.000428
     -2.54741     -9.44665     -5.21147        -0.000850      0.000928     -0.000161
     -0.91847     -2.12146     -6.85755         0.000202      0.000679      0.000153
     -3.45462     -8.44607     -3.25485         0.000202     -0.000679      0.000153
     -2.86708     -0.24558     -3.25636        -0.000332      0.000486     -0.000176
     -0.33094    -10.32194     -6.85906        -0.000332     -0.000486     -0.000176
     -4.20804     -5.68340     -0.46553         0.000254     -0.000093     -0.000109
     -1.67190     -4.88412     -4.06823         0.000254      0.000093     -0.000109
     -0.96618     -2.42896     -3.90778         0.000100     -0.000235      0.000538
     -3.50232     -8.13857     -0.30508         0.000100      0.000235      0.000538
     -1.14375     -7.57826     -6.85440        -0.000439     -0.000723     -0.000298
     -3.67989     -2.98926     -3.25170        -0.000439      0.000723     -0.000298
     -0.63473    -10.17517     -3.99080         0.000045     -0.000761     -0.000870
     -3.17087     -0.39235     -0.38810         0.000045      0.000761     -0.000870
     -5.08355     -1.12087     -1.60877        -0.000850     -0.000928     -0.000161
     -1.55922     -9.25956     -1.97780        -0.000213      0.000668      0.000702
     -5.09412     -7.54140     -1.84905        -0.000459     -0.000299     -0.000171
     -2.12236     -2.00259     -1.84253        -0.000023     -0.000224     -0.000006
     -2.55798     -3.02612     -5.45175        -0.000459      0.000299     -0.000171
     -4.68822     -8.56493     -5.44478        -0.000023      0.000224     -0.000006
     -2.06373     -9.37214     -3.58841        -0.000252     -0.000268     -0.000234
     -4.62959     -1.19538     -7.19066        -0.000252      0.000268     -0.000234
     -2.64549     -6.48039     -7.16439         0.001329     -0.000543     -0.000171
     -0.07963     -4.08713     -3.56214         0.001329      0.000543     -0.000171
 -----------------------------------------------------------------------------------
    total drift:                               -0.005435      0.000000     -0.017895
```

This is the unstrained structure of polymorph S40. Reduced by its symmetry, with the conventional cell in Å and degrees and one atom of each site, it is:

```
Pc; a 5.102, b 10.568, c 8.812, α 90.0, β 125.1, γ 90.0
Na 2a 0.746 0.286 0.743
Na 2a 0.330 0.810 0.744
Li 2a 0.987 0.388 0.498
Li 2a 0.592 0.898 0.495
Ti 2a 0.493 0.387 0.006
Si 2a 0.100 0.113 0.502
F 2a 0.708 0.461 0.562
F 2a 0.614 0.633 0.747
F 2a 0.361 0.607 0.259
F 2a 0.421 0.876 0.225
F 2a 0.220 0.747 0.959
F 2a 0.782 0.106 0.277
F 2a 0.874 0.799 0.048
F 2a 0.989 0.977 0.548
F 2a 0.111 0.462 0.935
F 2a 0.271 0.770 0.458
F 2a 0.830 0.283 0.049
F 2a 0.325 0.037 0.446
Na has 8 F at 2.30–2.52 Å; Li has 6 F at 1.88–2.18 Å; Ti has 6 F at 1.85–1.91 Å; Si has 6 F at 1.68–1.73 Å.
```

Tensors and directions refer to the frame that has x along a and y along b. In it the conventional cell's vectors, in Å, are:

```
a = 5.1020 0.0000 -0.0004
b = 0.0000 10.5675 0.0000
c = -5.0723 0.0000 7.2054
```

### The strained cells

Hooke's law in Voigt's notation is σ = C ε, where the indices 1 to 6 stand for xx, yy, zz, yz, xz and xy, and a shear is the engineering strain, twice the tensor's entry. The symmetry of this cell leaves 13 independent constants. Each strain gives six stresses, and 4 strains fix them all. Each is taken with both signs, and half the difference of the two stresses is used, which cancels the stress at rest and the term of second order. In each run the first point has the atoms carried along by the strain, and the later ones relax them at a fixed cell. The last geometry is calculated again, from its own orbitals, since the stress settles later than the energy. The forces' change between such repeats is their noise, and can take them a little over the limit.

Strain 1 is ε₁ = 1%.

```
point 1
DAV:  10    -0.268529351634E+03   -0.14353E-05   -0.65549E-07  3540   0.108E-02
   1 F= -.26852935E+03 E0= -.26852935E+03  d E =-.927400E-33
  in kB     -25.45488   -13.86997   -11.76024     0.00000     0.00000    -0.49783
  largest force 237.1 meV/Å
point 2
DAV:   9    -0.268543106920E+03   -0.55293E-06   -0.18268E-06  3465   0.138E-02
   1 F= -.26854311E+03 E0= -.26854311E+03  d E =-.313414E-37
  in kB     -13.83771    -9.14701    -8.44920     0.00000     0.00000    -0.09600
  largest force 19.8 meV/Å
point 3
DAV:   8    -0.268543215086E+03    0.12285E-05   -0.11085E-06  3105   0.907E-03
   1 F= -.26854322E+03 E0= -.26854322E+03  d E =-.927359E-37
  in kB     -13.86833    -9.12307    -8.29665     0.00000     0.00000    -0.07368
  largest force 21.3 meV/Å
point 4
DAV:   8    -0.268543328585E+03   -0.38571E-06   -0.58465E-07  2985   0.651E-03
   1 F= -.26854333E+03 E0= -.26854333E+03  d E =-.610801E-36
  in kB     -13.96235    -9.13589    -8.39981     0.00000     0.00000    -0.11447
  largest force 5.7 meV/Å
point 5
DAV:   7    -0.268543166352E+03   -0.20148E-06   -0.15003E-06  3420   0.158E-02
   1 F= -.26854317E+03 E0= -.26854317E+03  d E =-.943925E-36
  in kB     -13.95032    -9.16082    -8.37334     0.00000     0.00000    -0.03313
  largest force 20.9 meV/Å
point 6
DAV:   7    -0.268543323073E+03   -0.38654E-06   -0.11110E-06  2970   0.125E-02
   1 F= -.26854332E+03 E0= -.26854332E+03  d E =-.147981E-35
  in kB     -13.89498    -9.12035    -8.38550     0.00000     0.00000    -0.07047
  largest force 3.8 meV/Å
point 7
DAV:   5    -0.268543346489E+03    0.12095E-05   -0.11833E-05  5910   0.150E-02
   1 F= -.26854335E+03 E0= -.26854335E+03  d E =-.171574E-35
  in kB     -13.91219    -9.16948    -8.41655     0.00000     0.00000    -0.07422
  largest force 2.7 meV/Å
point 8
DAV:   5    -0.268543346339E+03   -0.33404E-07   -0.14295E-07  2940   0.390E-03
   1 F= -.26854335E+03 E0= -.26854335E+03  d E =-.241682E-35
  in kB     -13.89120    -9.14955    -8.39299     0.00000     0.00000    -0.07460
  largest force 2.9 meV/Å
```

The last point's cell, positions and forces are:

```
  volume of cell :      392.34
      direct lattice vectors                 reciprocal lattice vectors
    -5.153021700 -0.000000000  0.000448800    -0.194060824  0.000000000  0.000808309
    -0.030010300 -0.000000000 -7.204950100    -0.000012088  0.000000000 -0.138793416
    -0.000000000-10.567523400  0.000000000     0.000000000 -0.094629552  0.000000000

 POSITION                                       TOTAL-FORCE (eV/Angst)
 -----------------------------------------------------------------------------------
     -2.64902     -6.46037     -3.60969        -0.000832      0.001770     -0.000376
     -0.05750     -4.10715     -0.00744        -0.000832     -0.001770     -0.000376
     -4.66748     -1.07401     -3.64061        -0.000040      0.000674     -0.000758
     -2.07596     -9.49352     -0.03836        -0.000040     -0.000674     -0.000758
     -4.40968     -5.69600     -3.15729         0.000582      0.000526      0.001340
     -1.84817     -4.87152     -6.75999         0.000582     -0.000526      0.001340
     -0.68120     -3.88013     -1.82073        -0.000069      0.000843      0.000738
     -4.65122     -4.15669     -5.33921        -0.000063      0.000320      0.000440
     -3.27272     -6.68739     -5.42298        -0.000069     -0.000843      0.000738
     -2.05970     -6.41083     -1.73696        -0.000063     -0.000320      0.000440
     -4.17603     -1.30328     -5.58156         0.000509      0.000215      0.000209
     -3.81495     -2.67215     -0.29742         0.000409     -0.000200     -0.000416
     -1.25344     -7.89537     -3.90012         0.000409      0.000200     -0.000416
     -2.57292     -9.44692     -5.21404         0.000150      0.000078     -0.000643
     -0.91918     -2.11930     -6.85931        -0.000009     -0.000619      0.000267
     -3.48069     -8.44822     -3.25661        -0.000009      0.000619      0.000267
     -2.89460     -0.24819     -3.26140        -0.000625      0.001246     -0.000456
     -0.33310    -10.31933     -6.86410        -0.000625     -0.001246     -0.000456
     -4.23262     -5.67783     -0.46075        -0.000270      0.000278      0.000649
     -1.67112     -4.88970     -4.06345        -0.000270     -0.000278      0.000649
     -0.97097     -2.43446     -3.90628        -0.000259      0.000468     -0.000296
     -3.53248     -8.13306     -0.30358        -0.000259     -0.000468     -0.000296
     -1.16374     -7.57667     -6.85733        -0.000315     -0.000814     -0.000318
     -3.72524     -2.99085     -3.25464        -0.000315      0.000814     -0.000318
     -0.65748    -10.17953     -3.99237         0.000214      0.000129      0.000205
     -3.21898     -0.38799     -0.38967         0.000214     -0.000129      0.000205
     -5.13443     -1.12061     -1.61134         0.000150     -0.000078     -0.000643
     -1.58451     -9.26424     -1.97931         0.000509     -0.000215      0.000209
     -5.14860     -7.54621     -1.84449         0.000143     -0.000291      0.000187
     -2.14308     -2.00788     -1.84307        -0.000171      0.000314     -0.000225
     -2.58709     -3.02131     -5.44719         0.000143      0.000291      0.000187
     -4.73459     -8.55965     -5.44532        -0.000171     -0.000314     -0.000225
     -2.08780     -9.37449     -3.59140        -0.000054      0.000048      0.000115
     -4.67931     -1.19303     -7.19365        -0.000054     -0.000048      0.000115
     -2.66939     -6.47824     -7.16455         0.000701     -0.002694     -0.000660
     -0.07787     -4.08928     -3.56230         0.000701      0.002694     -0.000660
 -----------------------------------------------------------------------------------
    total drift:                                0.023542      0.000001     -0.005600
```

Strain 1 reversed is ε₁ = −1%.

```
point 1
DAV:  12    -0.268529092421E+03    0.90459E-06   -0.19718E-06  3360   0.835E-03
   1 F= -.26852909E+03 E0= -.26852909E+03  d E =-.505788E-70
  in kB      15.36495     3.29365     0.83768     0.00000     0.00000     0.49140
  largest force 257.3 meV/Å
point 2
DAV:  10    -0.268544145471E+03    0.68424E-06   -0.10042E-06  3075   0.108E-02
   1 F= -.26854415E+03 E0= -.26854415E+03  d E =-.105054E-11
  in kB       3.50415    -1.66376    -2.61754     0.00000     0.00000     0.08915
  largest force 17.1 meV/Å
point 3
DAV:   8    -0.268544242243E+03    0.67086E-06   -0.75621E-07  3000   0.618E-03
   1 F= -.26854424E+03 E0= -.26854424E+03  d E =-.314671E-11
  in kB       2.97047    -2.07427    -2.61224     0.00000     0.00000     0.13505
  largest force 9.2 meV/Å
point 4
DAV:   6    -0.268544310471E+03   -0.60444E-06   -0.41579E-06  4110   0.201E-02
   1 F= -.26854431E+03 E0= -.26854431E+03  d E =-.274512E-11
  in kB       2.90922    -2.17791    -2.61842     0.00000     0.00000     0.08087
  largest force 3.4 meV/Å
point 5
DAV:   6    -0.268544337547E+03   -0.12184E-06   -0.65161E-07  3120   0.988E-03
   1 F= -.26854434E+03 E0= -.26854434E+03  d E =-.329155E-11
  in kB       2.99940    -2.10234    -2.58028     0.00000     0.00000     0.11400
  largest force 3.4 meV/Å
point 6
DAV:   6    -0.268544341993E+03    0.44500E-06   -0.10384E-06  2955   0.114E-02
   1 F= -.26854434E+03 E0= -.26854434E+03  d E =-.260695E-11
  in kB       2.98290    -2.14704    -2.57193     0.00000     0.00000     0.10795
  largest force 2.6 meV/Å
point 7
DAV:   8    -0.268541998179E+03   -0.14310E-05   -0.39560E-06  4035   0.184E-02
   1 F= -.26854200E+03 E0= -.26854200E+03  d E =-.196396E-13
  in kB       2.72842    -2.99925    -2.57034     0.00000     0.00000     0.02390
  largest force 41.2 meV/Å
point 8
DAV:  10    -0.268544330538E+03    0.51202E-06   -0.10783E-06  3030   0.115E-02
   1 F= -.26854433E+03 E0= -.26854433E+03  d E =-.192684E-11
  in kB       2.95888    -2.22015    -2.57634     0.00000     0.00000     0.09138
  largest force 3.3 meV/Å
point 9
DAV:   9    -0.268539264127E+03   -0.15862E-05   -0.49663E-06  4665   0.201E-02
   1 F= -.26853926E+03 E0= -.26853926E+03  d E =-.176276E-13
  in kB       2.65759    -3.59081    -2.78130     0.00000     0.00000    -0.04166
  largest force 55.6 meV/Å
point 10
DAV:  10    -0.268544292596E+03    0.53181E-06   -0.65436E-07  3060   0.862E-03
   1 F= -.26854429E+03 E0= -.26854429E+03  d E =-.160277E-11
  in kB       2.94948    -2.25812    -2.56682     0.00000     0.00000     0.07988
  largest force 3.9 meV/Å
point 11
DAV:   5    -0.268544294072E+03   -0.66389E-07   -0.83752E-08  2940   0.259E-03
   1 F= -.26854429E+03 E0= -.26854429E+03  d E =-.167166E-11
  in kB       2.94262    -2.26466    -2.57369     0.00000     0.00000     0.07940
  largest force 4.5 meV/Å
```

The last point's cell, positions and forces are:

```
  volume of cell :      384.57
      direct lattice vectors                 reciprocal lattice vectors
    -5.050981700  0.000000000  0.000448800    -0.197981243 -0.000000000  0.000808310
    -0.029416100  0.000000000 -7.204950100    -0.000012332  0.000000000 -0.138793416
     0.000000000-10.567523400 -0.000000000    -0.000000000 -0.094629552  0.000000000

 POSITION                                       TOTAL-FORCE (eV/Angst)
 -----------------------------------------------------------------------------------
     -2.60305     -6.47537     -3.61649         0.002652     -0.000734     -0.002908
     -0.06285     -4.09215     -0.01424         0.002652      0.000734     -0.002908
     -4.56367     -1.08997     -3.64557         0.000192      0.000019      0.001447
     -2.02347     -9.47755     -0.04332         0.000192     -0.000019      0.001447
     -4.33283     -5.70089     -3.15506         0.001623      0.003994      0.001144
     -1.82205     -4.86664     -6.75776         0.001623     -0.003994      0.001144
     -0.69229     -3.87294     -1.82273        -0.002027      0.000963     -0.000637
     -4.56218     -4.15592     -5.34012        -0.000010      0.000738      0.000135
     -3.23249     -6.69459     -5.42498        -0.002027     -0.000963     -0.000637
     -2.02198     -6.41161     -1.73787        -0.000010     -0.000738      0.000135
     -4.07373     -1.31024     -5.57935         0.001503      0.000394     -0.000657
     -3.72281     -2.67704     -0.29861         0.000459     -0.000977     -0.000091
     -1.21203     -7.89049     -3.90131         0.000459      0.000977     -0.000091
     -2.51822     -9.45027     -5.21041        -0.001249      0.001171      0.000010
     -0.91658     -2.11794     -6.85748         0.000612     -0.000555      0.001186
     -3.42736     -8.44959     -3.25478         0.000612      0.000555      0.001186
     -2.83492     -0.24841     -3.25300        -0.001650      0.002165     -0.001006
     -0.32414    -10.31911     -6.85570        -0.001650     -0.002165     -0.001006
     -4.18673     -5.68357     -0.46783         0.000695     -0.002459      0.000315
     -1.67595     -4.88395     -4.07053         0.000695      0.002459      0.000315
     -0.96275     -2.42722     -3.90976         0.000653      0.002051      0.000601
     -3.47353     -8.14030     -0.30706         0.000653     -0.002051      0.000601
     -1.12611     -7.57580     -6.85191         0.000064     -0.000742      0.001605
     -3.63689     -2.99172     -3.24921         0.000064      0.000742      0.001605
     -0.60844    -10.17459     -3.98880        -0.002269     -0.000632     -0.001174
     -3.11922     -0.39294     -0.38610        -0.002269      0.000632     -0.001174
     -5.02900     -1.11726     -1.60771        -0.001249     -0.001171      0.000010
     -1.53353     -9.25728     -1.97710         0.001503     -0.000394     -0.000657
     -5.04380     -7.53803     -1.85214        -0.000003      0.000498     -0.000031
     -2.09924     -1.99782     -1.84181        -0.000540      0.000601     -0.000936
     -2.53302     -3.02949     -5.45484        -0.000003     -0.000498     -0.000031
     -4.63944     -8.56971     -5.44406        -0.000540     -0.000601     -0.000936
     -2.03685     -9.37432     -3.58720        -0.000153     -0.000136      0.000236
     -4.57704     -1.19321     -7.18945        -0.000153      0.000136      0.000236
     -2.62558     -6.47808     -7.16323        -0.000551      0.000902      0.000760
     -0.08538     -4.08944     -3.56097        -0.000551     -0.000902      0.000760
 -----------------------------------------------------------------------------------
    total drift:                                0.023690      0.000001     -0.006318
```

Strain 2 is ε₂ = 1%.

```
point 1
DAV:  10    -0.268528443588E+03   -0.16410E-05   -0.70660E-07  3525   0.106E-02
   1 F= -.26852844E+03 E0= -.26852844E+03  d E =-.472007E-30
  in kB     -13.88577   -26.60556   -10.15133     0.00000     0.00000    -0.40472
  largest force 248.0 meV/Å
point 2
DAV:   7    -0.268543406327E+03   -0.15659E-05   -0.14198E-05  7140   0.467E-02
   1 F= -.26854341E+03 E0= -.26854341E+03  d E =-.301249E-33
  in kB      -9.25154   -14.24942    -8.43271     0.00000     0.00000    -0.02277
  largest force 19.8 meV/Å
point 3
DAV:   8    -0.268543598088E+03   -0.89894E-06   -0.12333E-06  3075   0.109E-02
   1 F= -.26854360E+03 E0= -.26854360E+03  d E =-.496899E-33
  in kB      -8.67752   -13.49288    -8.07100     0.00000     0.00000    -0.04902
  largest force 17.8 meV/Å
point 4
DAV:   6    -0.268543835979E+03   -0.75877E-06   -0.16860E-05  7410   0.339E-02
   1 F= -.26854384E+03 E0= -.26854384E+03  d E =-.430037E-31
  in kB      -8.99680   -14.07419    -8.28093     0.00000     0.00000    -0.11113
  largest force 11.5 meV/Å
point 5
DAV:   9    -0.268540411603E+03    0.10203E-05   -0.12348E-05  6645   0.168E-02
   1 F= -.26854041E+03 E0= -.26854041E+03  d E =-.136689E-28
  in kB     -10.07555   -16.00161    -8.73721     0.00000     0.00000    -0.39081
  largest force 35.5 meV/Å
point 6
DAV:   9    -0.268543746636E+03    0.10251E-05   -0.59380E-06  4800   0.154E-02
   1 F= -.26854375E+03 E0= -.26854375E+03  d E =-.617556E-30
  in kB      -9.12991   -14.38591    -8.24494     0.00000     0.00000    -0.14034
  largest force 8.9 meV/Å
point 7
DAV:   6    -0.268543860221E+03   -0.73806E-06   -0.28029E-06  3540   0.203E-02
   1 F= -.26854386E+03 E0= -.26854386E+03  d E =-.621611E-30
  in kB      -9.11003   -14.40917    -8.28765     0.00000     0.00000    -0.11506
  largest force 5.2 meV/Å
point 8
DAV:   6    -0.268543847764E+03   -0.30681E-06   -0.15422E-06  3285   0.171E-02
   1 F= -.26854385E+03 E0= -.26854385E+03  d E =-.991147E-30
  in kB      -9.02529   -14.23294    -8.23584     0.00000     0.00000    -0.12330
  largest force 3.9 meV/Å
point 9
DAV:   5    -0.268543861115E+03   -0.71297E-06   -0.61491E-06  4665   0.107E-02
   1 F= -.26854386E+03 E0= -.26854386E+03  d E =-.105000E-29
  in kB      -9.06262   -14.31119    -8.26335     0.00000     0.00000    -0.10931
  largest force 2.5 meV/Å
point 10
DAV:   5    -0.268543861061E+03   -0.32316E-07   -0.11104E-07  2940   0.321E-03
   1 F= -.26854386E+03 E0= -.26854386E+03  d E =-.113960E-29
  in kB      -9.05639   -14.30588    -8.25896     0.00000     0.00000    -0.10939
  largest force 2.5 meV/Å
```

The last point's cell, positions and forces are:

```
  volume of cell :      392.34
      direct lattice vectors                 reciprocal lattice vectors
    -5.102001700 -0.000000000  0.000448800    -0.196001432  0.000000000  0.000808310
    -0.029713200 -0.000000000 -7.204950100    -0.000012209 -0.000000000 -0.138793416
     0.000000000-10.673198600  0.000000000     0.000000000 -0.093692626  0.000000000

 POSITION                                       TOTAL-FORCE (eV/Angst)
 -----------------------------------------------------------------------------------
     -2.61593     -6.52196     -3.61564        -0.001618     -0.001041      0.000898
     -0.05007     -4.15124     -0.01339        -0.001618      0.001041      0.000898
     -4.63140     -1.08954     -3.64514         0.002017     -0.000740      0.001236
     -2.06554     -9.58366     -0.04288         0.002017      0.000740      0.001236
     -4.36457     -5.73552     -3.15816         0.001898      0.001045     -0.001120
     -1.82843     -4.93768     -6.76086         0.001898     -0.001045     -0.001120
     -0.68041     -3.91214     -1.81928         0.002034     -0.000487     -0.000475
     -4.60296     -4.18944     -5.34060         0.001381      0.001210     -0.000495
     -3.24627     -6.76106     -5.42153         0.002034      0.000487     -0.000475
     -2.03711     -6.48376     -1.73835         0.001381     -0.001210     -0.000495
     -4.12890     -1.32230     -5.57836        -0.001486     -0.001369     -0.000035
     -3.76916     -2.68911     -0.29636        -0.000913      0.000700      0.000283
     -1.23302     -7.98409     -3.89906        -0.000913     -0.000700      0.000283
     -2.54846     -9.53710     -5.21224        -0.001224     -0.000239      0.000791
     -0.92035     -2.13739     -6.85854        -0.000691     -0.000587     -0.000310
     -3.45649     -8.53581     -3.25584        -0.000691      0.000587     -0.000310
     -2.87207     -0.23397     -3.25666        -0.001984     -0.000080      0.000639
     -0.33593    -10.43923     -6.85936        -0.001984      0.000080      0.000639
     -4.20249     -5.74416     -0.46038         0.001216      0.000478     -0.000078
     -1.66635     -4.92904     -4.06308         0.001216     -0.000478     -0.000078
     -0.96609     -2.46479     -3.90617        -0.000120     -0.000729     -0.000170
     -3.50224     -8.20840     -0.30347        -0.000120      0.000729     -0.000170
     -1.14246     -7.65134     -6.85475         0.000545     -0.000877     -0.000967
     -3.67860     -3.02186     -3.25205         0.000545      0.000877     -0.000967
     -0.63945    -10.27419     -3.98782        -0.001944     -0.000761      0.000747
     -3.17559     -0.39901     -0.38512        -0.001944      0.000761      0.000747
     -5.08461     -1.13610     -1.60954        -0.001224      0.000239      0.000791
     -1.56305     -9.35090     -1.97611        -0.001486      0.001369     -0.000035
     -5.09470     -7.61695     -1.85644        -0.000033      0.000032     -0.000016
     -2.12173     -2.01719     -1.84563        -0.000131     -0.000299      0.000206
     -2.55855     -3.05625     -5.45914        -0.000033     -0.000032     -0.000016
     -4.68758     -8.65601     -5.44788        -0.000131      0.000299      0.000206
     -2.06711     -9.46525     -3.58728         0.000189     -0.000251      0.000144
     -4.63297     -1.20794     -7.18953         0.000189      0.000251      0.000144
     -2.64161     -6.54882     -7.16207         0.000864     -0.001497     -0.001277
     -0.07575     -4.12438     -3.55982         0.000864      0.001497     -0.001277
 -----------------------------------------------------------------------------------
    total drift:                               -0.017941      0.000000      0.002000
```

Strain 2 reversed is ε₂ = −1%.

```
point 1
DAV:  10    -0.268526851823E+03   -0.15397E-05   -0.55015E-07  3540   0.119E-02
   1 F= -.26852685E+03 E0= -.26852685E+03  d E =-.749862E-70
  in kB       3.31404    16.91675    -0.89708     0.00000     0.00000     0.39930
  largest force 269.3 meV/Å
point 2
DAV:  10    -0.268542642095E+03    0.50928E-06   -0.14361E-06  3090   0.921E-03
   1 F= -.26854264E+03 E0= -.26854264E+03  d E =-.261419E-14
  in kB      -1.67980     4.02281    -3.13814     0.00000     0.00000     0.01074
  largest force 21.9 meV/Å
point 3
DAV:   7    -0.268543048350E+03   -0.12203E-05   -0.30190E-06  4230   0.173E-02
   1 F= -.26854305E+03 E0= -.26854305E+03  d E =-.969499E-14
  in kB      -2.22172     3.10273    -2.92390     0.00000     0.00000     0.09568
  largest force 13.9 meV/Å
point 4
DAV:   7    -0.268543159805E+03   -0.15974E-05   -0.94028E-07  3270   0.106E-02
   1 F= -.26854316E+03 E0= -.26854316E+03  d E =-.198329E-13
  in kB      -2.07029     3.41397    -2.91464     0.00000     0.00000     0.08621
  largest force 7.1 meV/Å
point 5
DAV:   6    -0.268543199411E+03    0.53141E-06   -0.10628E-06  3090   0.129E-02
   1 F= -.26854320E+03 E0= -.26854320E+03  d E =-.295786E-13
  in kB      -2.07309     3.42302    -2.91826     0.00000     0.00000     0.07801
  largest force 3.1 meV/Å
point 6
DAV:   6    -0.268543193056E+03    0.36413E-06   -0.94912E-07  3060   0.113E-02
   1 F= -.26854319E+03 E0= -.26854319E+03  d E =-.341189E-13
  in kB      -2.06903     3.45703    -2.89561     0.00000     0.00000     0.07977
  largest force 1.8 meV/Å
point 7
DAV:   5    -0.268543192739E+03   -0.15523E-07   -0.94212E-08  2940   0.304E-03
   1 F= -.26854319E+03 E0= -.26854319E+03  d E =-.386865E-13
  in kB      -2.07376     3.45296    -2.89949     0.00000     0.00000     0.07915
  largest force 1.7 meV/Å
```

The last point's cell, positions and forces are:

```
  volume of cell :      384.57
      direct lattice vectors                 reciprocal lattice vectors
    -5.102001700 -0.000000000  0.000448800    -0.196001432 -0.000000000  0.000808310
    -0.029713200 -0.000000000 -7.204950100    -0.000012209  0.000000000 -0.138793416
     0.000000000-10.461848200 -0.000000000     0.000000000 -0.095585405  0.000000000

 POSITION                                       TOTAL-FORCE (eV/Angst)
 -----------------------------------------------------------------------------------
     -2.64224     -6.40952     -3.61276         0.000940      0.000987     -0.001060
     -0.07638     -4.05233     -0.01051         0.000940     -0.000987     -0.001060
     -4.60383     -1.07110     -3.64000         0.000101      0.000350     -0.000526
     -2.03797     -9.39075     -0.03774         0.000101     -0.000350     -0.000526
     -4.37759     -5.65888     -3.15429        -0.000775     -0.000480     -0.000443
     -1.84145     -4.80297     -6.75699        -0.000775      0.000480     -0.000443
     -0.69434     -3.84066     -1.82498        -0.000278     -0.001004      0.000546
     -4.61042     -4.12160     -5.33927        -0.000508     -0.000653      0.000389
     -3.26020     -6.62118     -5.42723        -0.000278      0.001004      0.000546
     -2.04456     -6.34025     -1.73702        -0.000508      0.000653      0.000389
     -4.11907     -1.29182     -5.58253         0.000375      0.001064     -0.000340
     -3.76863     -2.66267     -0.29909        -0.000837     -0.000051      0.000959
     -1.23249     -7.79918     -3.90179        -0.000837      0.000051      0.000959
     -2.54259     -9.35731     -5.21207         0.000701     -0.000292      0.000174
     -0.91521     -2.10125     -6.85693         0.000019      0.000446     -0.000475
     -3.45135     -8.36060     -3.25423         0.000019     -0.000446     -0.000475
     -2.85694     -0.26012     -3.25844         0.001024     -0.000796     -0.000677
     -0.32080    -10.20173     -6.86114         0.001024      0.000796     -0.000677
     -4.21730     -5.62068     -0.46886        -0.000340     -0.000783     -0.000022
     -1.68115     -4.84117     -4.07156        -0.000340      0.000783     -0.000022
     -0.96569     -2.39375     -3.90933        -0.000146     -0.000730      0.000082
     -3.50184     -8.06810     -0.30664        -0.000146      0.000730      0.000082
     -1.14559     -7.50027     -6.85356        -0.000072      0.001173      0.000781
     -3.68173     -2.96158     -3.25086        -0.000072     -0.001173      0.000781
     -0.62545    -10.07623     -3.99465         0.000944      0.001139     -0.000076
     -3.16159     -0.38562     -0.39195         0.000944     -0.001139     -0.000076
     -5.07873     -1.10453     -1.60937         0.000701      0.000292      0.000174
     -1.55321     -9.17003     -1.98028         0.000375     -0.001064     -0.000340
     -5.09502     -7.46871     -1.83891        -0.000051     -0.000313      0.000453
     -2.12028     -1.98880     -1.83824        -0.000263     -0.000226      0.000037
     -2.55887     -2.99313     -5.44161        -0.000051      0.000313      0.000453
     -4.68614     -8.47304     -5.44049        -0.000263      0.000226      0.000037
     -2.05687     -9.28092     -3.59106        -0.000107     -0.000169      0.000081
     -4.62273     -1.18093     -7.19331        -0.000107      0.000169      0.000081
     -2.65280     -6.40964     -7.16652        -0.000726      0.001046      0.000116
     -0.08695     -4.05221     -3.56427        -0.000726     -0.001046      0.000116
 -----------------------------------------------------------------------------------
    total drift:                               -0.001343      0.000001     -0.028157
```

Strain 3 is ε₃ = 1%, ε₄ = 1.5%.

```
point 1
DAV:  10    -0.268510117311E+03   -0.10837E-05   -0.63406E-07  3570   0.109E-02
   1 F= -.26851012E+03 E0= -.26851012E+03  d E =-.224567E-21
  in kB     -11.62793   -10.00319   -29.22571    -0.50756    -8.12567     0.84217
  largest force 323.8 meV/Å
point 2
DAV:  10    -0.268534443961E+03    0.17750E-06   -0.33338E-06  3300   0.120E-02
   1 F= -.26853444E+03 E0= -.26853444E+03  d E =-.252410E-24
  in kB      -8.35356    -7.91091   -15.04140     0.00363    -3.93804    -0.01939
  largest force 26.8 meV/Å
point 3
DAV:   9    -0.268534621484E+03    0.67012E-07   -0.91185E-07  3000   0.990E-03
   1 F= -.26853462E+03 E0= -.26853462E+03  d E =-.396113E-23
  in kB      -8.29103    -8.23551   -15.02790     0.04061    -4.14455    -0.00549
  largest force 37.0 meV/Å
point 4
DAV:   8    -0.268534907174E+03   -0.13168E-05   -0.84733E-07  3090   0.875E-03
   1 F= -.26853491E+03 E0= -.26853491E+03  d E =-.387006E-23
  in kB      -8.38499    -8.25389   -15.21623     0.02882    -4.08903     0.00912
  largest force 7.5 meV/Å
point 5
DAV:   6    -0.268534877725E+03    0.57803E-06   -0.10386E-05  6435   0.289E-02
   1 F= -.26853488E+03 E0= -.26853488E+03  d E =-.831544E-23
  in kB      -8.38651    -8.27173   -15.13377     0.01487    -4.09851     0.01912
  largest force 7.1 meV/Å
point 6
DAV:   7    -0.268534575110E+03    0.13899E-05   -0.41994E-06  4830   0.175E-02
   1 F= -.26853458E+03 E0= -.26853458E+03  d E =-.415083E-22
  in kB      -8.38447    -8.26271   -15.01098    -0.03057    -4.07358     0.02319
  largest force 8.1 meV/Å
point 7
DAV:   7    -0.268534845433E+03    0.10364E-05   -0.15402E-06  3630   0.103E-02
   1 F= -.26853485E+03 E0= -.26853485E+03  d E =-.194672E-22
  in kB      -8.38557    -8.24705   -15.08965    -0.00227    -4.06949     0.01882
  largest force 5.4 meV/Å
point 8
DAV:   6    -0.268534886001E+03    0.10926E-06   -0.10264E-06  3120   0.129E-02
   1 F= -.26853489E+03 E0= -.26853489E+03  d E =-.134936E-22
  in kB      -8.37228    -8.23545   -15.09166     0.00173    -4.06380     0.01627
  largest force 2.6 meV/Å
point 9
DAV:   5    -0.268534886235E+03   -0.28362E-07   -0.13269E-07  2940   0.354E-03
   1 F= -.26853489E+03 E0= -.26853489E+03  d E =-.141071E-22
  in kB      -8.36299    -8.22629   -15.08226     0.00186    -4.06380     0.01631
  largest force 2.8 meV/Å
```

The last point's cell, positions and forces are:

```
  volume of cell :      392.32
      direct lattice vectors                 reciprocal lattice vectors
    -5.102001700  0.000003400  0.000453300    -0.196001432 -0.000006003  0.000800351
    -0.029713200 -0.054037100 -7.276999600    -0.000012209  0.001030701 -0.137426878
    -0.000000000-10.567523400 -0.079256400    -0.000000001 -0.094634822  0.000702733

 POSITION                                       TOTAL-FORCE (eV/Angst)
 -----------------------------------------------------------------------------------
     -2.63801     -6.49538     -3.70387         0.000673     -0.000734      0.002601
     -0.05442     -4.10346     -0.04394        -0.000532      0.000338      0.000159
     -4.60701     -1.10702     -3.70363         0.000097      0.000078      0.000134
     -2.05514     -9.49182     -0.11429        -0.000547      0.000107     -0.002789
     -4.37213     -5.72069     -3.22488         0.000291      0.000402     -0.001048
     -1.82234     -4.93021     -6.87197         0.000236     -0.000343      0.000132
     -0.67723     -3.89358     -1.87984         0.000013      0.000770      0.000528
     -4.61331     -4.18852     -5.40621         0.000530     -0.000074      0.000556
     -3.24290     -6.73281     -5.54113        -0.000484     -0.000677     -0.001064
     -2.04598     -6.42590     -1.79421        -0.000042     -0.000121     -0.000656
     -4.12893     -1.35672     -5.66218         0.000005      0.000456      0.000556
     -3.76536     -2.67634     -0.30931        -0.000357     -0.000228     -0.000286
     -1.23190     -7.91269     -3.99781         0.000193      0.000636     -0.000553
     -2.54426     -9.47221     -5.31393         0.000100     -0.000312     -0.000700
     -0.91711     -2.18322     -6.94608        -0.000014     -0.000997      0.000525
     -3.45345     -8.46806     -3.35369         0.000386     -0.000639     -0.000207
     -2.86525     -0.26901     -3.28328        -0.000088     -0.000098      0.000118
     -0.33802    -10.37962     -7.02011        -0.000238      0.000434      0.001289
     -4.20201     -5.67666     -0.50850        -0.000458     -0.000206     -0.000458
     -1.67924     -4.90701     -4.13485         0.000654      0.001120     -0.000723
     -0.97023     -2.45166     -3.96901         0.000050      0.000465      0.000952
     -3.50283     -8.13833     -0.35318         0.000069      0.000182     -0.000655
     -1.14182     -7.63954     -6.98639        -0.000306     -0.000459     -0.000447
     -3.68523     -3.00918     -3.31549         0.000152      0.000232      0.000644
     -0.63071    -10.19753     -4.09480        -0.000161     -0.000894     -0.000157
     -3.17441     -0.38918     -0.39805         0.000073     -0.000737      0.000172
     -5.08197     -1.12893     -1.62377         0.000009     -0.000272      0.000245
     -1.56140     -9.28176     -2.07708         0.000396      0.000884      0.000345
     -5.09266     -7.56536     -1.91861         0.000385      0.000332      0.000443
     -2.12406     -2.02199     -1.87841        -0.000253      0.000232     -0.000044
     -2.55591     -3.07615     -5.52890        -0.000122      0.000243      0.000002
     -4.69334     -8.60993     -5.56476        -0.000078      0.000077      0.000103
     -2.06132     -9.39342     -3.69004        -0.000298      0.000010     -0.000112
     -4.63130     -1.25043     -7.27670         0.000160      0.000193      0.000005
     -2.64145     -6.53423     -7.28689        -0.000195     -0.000124      0.001254
     -0.08533     -4.10946     -3.62616        -0.000300     -0.000277     -0.000861
 -----------------------------------------------------------------------------------
    total drift:                                0.002746     -0.004133      0.000876
```

Strain 3 reversed is ε₃ = −1%, ε₄ = −1.5%.

```
point 1
DAV:  12    -0.268507554025E+03    0.67447E-06   -0.16784E-06  3330   0.748E-03
   1 F= -.26850755E+03 E0= -.26850755E+03  d E =-.130677E-10
  in kB       0.97580    -0.76317    20.33641     0.51916     8.48374    -0.97187
  largest force 357.7 meV/Å
point 2
DAV:   9    -0.268532620612E+03    0.15981E-05   -0.12426E-05  6735   0.211E-02
   1 F= -.26853262E+03 E0= -.26853262E+03  d E =-.318356E-17
  in kB      -2.32598    -2.82818     6.31742    -0.01090     4.34501     0.08026
  largest force 27.8 meV/Å
point 3
DAV:   8    -0.268532730625E+03    0.14324E-05   -0.76493E-07  3285   0.922E-03
   1 F= -.26853273E+03 E0= -.26853273E+03  d E =-.123657E-16
  in kB      -2.56212    -2.81176     5.38552    -0.09099     4.46330     0.08595
  largest force 13.8 meV/Å
point 4
DAV:   7    -0.268532786550E+03   -0.10616E-05   -0.14194E-06  2985   0.114E-02
   1 F= -.26853279E+03 E0= -.26853279E+03  d E =-.719984E-16
  in kB      -2.51564    -2.76892     5.41384    -0.07376     4.44367     0.08783
  largest force 6.6 meV/Å
point 5
DAV:   6    -0.268532808559E+03    0.10958E-06   -0.15191E-06  3240   0.155E-02
   1 F= -.26853281E+03 E0= -.26853281E+03  d E =-.228076E-15
  in kB      -2.51048    -2.78911     5.48327    -0.07331     4.44701     0.09473
  largest force 4.7 meV/Å
point 6
DAV:   5    -0.268532813171E+03    0.72329E-06   -0.82994E-06  5730   0.133E-02
   1 F= -.26853281E+03 E0= -.26853281E+03  d E =-.468362E-15
  in kB      -2.51635    -2.79728     5.47379    -0.09015     4.45534     0.08914
  largest force 3.2 meV/Å
point 7
DAV:   5    -0.268532821110E+03    0.12431E-06   -0.49057E-06  3870   0.133E-02
   1 F= -.26853282E+03 E0= -.26853282E+03  d E =-.984125E-15
  in kB      -2.50988    -2.79701     5.46526    -0.09796     4.44658     0.09043
  largest force 5.5 meV/Å
point 8
DAV:  11    -0.268518085057E+03    0.51820E-06   -0.73342E-07  3015   0.959E-03
   1 F= -.26851809E+03 E0= -.26851809E+03  d E =-.858425E-13
  in kB      -3.07116    -3.72085     4.61393    -0.36518     3.96916     0.06796
  largest force 140.6 meV/Å
point 9
DAV:   9    -0.268532812162E+03    0.14246E-06   -0.17177E-05  7800   0.395E-02
   1 F= -.26853281E+03 E0= -.26853281E+03  d E =-.109531E-13
  in kB      -2.61315    -2.92534     5.34950    -0.11011     4.39309     0.09501
  largest force 7.8 meV/Å
point 10
DAV:   5    -0.268532865345E+03    0.12212E-05   -0.17647E-05  6150   0.183E-02
   1 F= -.26853287E+03 E0= -.26853287E+03  d E =-.160125E-13
  in kB      -2.57951    -2.87018     5.43562    -0.12287     4.41049     0.09838
  largest force 7.8 meV/Å
point 11
DAV:   5    -0.268532887689E+03    0.14417E-05   -0.10965E-05  5745   0.190E-02
   1 F= -.26853289E+03 E0= -.26853289E+03  d E =-.264235E-13
  in kB      -2.61039    -2.90678     5.46780    -0.15866     4.38591     0.10977
  largest force 4.7 meV/Å
point 12
DAV:   5    -0.268532887104E+03    0.16164E-07   -0.17537E-07  2940   0.422E-03
   1 F= -.26853289E+03 E0= -.26853289E+03  d E =-.436504E-13
  in kB      -2.60517    -2.90013     5.47327    -0.15819     4.38689     0.10938
  largest force 6.4 meV/Å
```

The last point's cell, positions and forces are:

```
  volume of cell :      384.55
      direct lattice vectors                 reciprocal lattice vectors
    -5.102001700 -0.000003400  0.000444300    -0.196001432  0.000006124  0.000816521
    -0.029713200  0.054037100 -7.132900600    -0.000012209 -0.001051525 -0.140203336
     0.000000000-10.567523400  0.079256400     0.000000001 -0.094634928 -0.000716931

 POSITION                                       TOTAL-FORCE (eV/Angst)
 -----------------------------------------------------------------------------------
     -2.61639     -6.43589     -3.51567         0.002960     -0.000418     -0.001557
     -0.06267     -4.10488      0.01640        -0.000589     -0.000417     -0.000403
     -4.62813     -1.05063     -3.59359        -0.000951      0.000921      0.000981
     -2.04344     -9.49154      0.03589        -0.006295      0.000834      0.000891
     -4.36582     -5.66915     -3.08201        -0.000543     -0.002201      0.000888
     -1.84624     -4.80885     -6.64709         0.002573     -0.000397      0.001365
     -0.69847     -3.85645     -1.76720         0.000377     -0.000257      0.000817
     -4.59794     -4.12471     -5.27447         0.001953     -0.000738      0.000319
     -3.26303     -6.64899     -5.30274         0.000491      0.000154     -0.001253
     -2.02929     -6.39997     -1.67357         0.001247      0.000679     -0.000568
     -4.12128     -1.25683     -5.50423         0.000194     -0.000089     -0.000146
     -3.77716     -2.67549     -0.29071         0.000774      0.000496     -0.000110
     -1.23423     -7.87027     -3.80010         0.000050     -0.000903     -0.001055
     -2.55074     -9.42059     -5.10621         0.000043      0.001304      0.000236
     -0.92263     -2.05297     -6.77165         0.001255     -0.000656      0.000250
     -3.45474     -8.42556     -3.15153         0.000055     -0.000304     -0.000499
     -2.86683     -0.22337     -3.22925         0.000128      0.000532      0.000228
     -0.32097    -10.25951     -6.70331        -0.001532     -0.001334      0.000393
     -4.21463     -5.69254     -0.41929         0.002395      0.001627      0.000371
     -1.66559     -4.86742     -3.99878        -0.000917     -0.000717      0.001467
     -0.96396     -2.40840     -3.85330         0.000036      0.000479     -0.000374
     -3.49694     -8.14056     -0.25077        -0.001603      0.001861     -0.000690
     -1.14263     -7.51188     -6.71365        -0.000171     -0.001356     -0.001373
     -3.67676     -2.96835     -3.19440        -0.000410     -0.000404      0.000612
     -0.63737    -10.15310     -3.88760        -0.000244     -0.000201     -0.000226
     -3.16750     -0.39518     -0.38453        -0.000993      0.000380     -0.000541
     -5.08793     -1.11042     -1.59811         0.000054     -0.000314      0.000196
     -1.55396     -9.23961     -1.87750        -0.000404      0.000133     -0.000153
     -5.09408     -7.52151     -1.77219        -0.000342      0.000137      0.000202
     -2.12242     -1.98611     -1.81251        -0.000098      0.000058      0.000080
     -2.56330     -2.97131     -5.37912        -0.000274      0.000206     -0.000287
     -4.68121     -8.51877     -5.32107        -0.000463     -0.000833      0.000442
     -2.06442     -9.35151     -3.48517         0.000128      0.000120     -0.000388
     -4.62898     -1.13794     -7.11109        -0.000279     -0.000614     -0.000133
     -2.64933     -6.42632     -7.03525        -0.001032      0.001121      0.001167
     -0.07698     -4.06627     -3.49974         0.002427      0.001110     -0.001147
 -----------------------------------------------------------------------------------
    total drift:                                0.036812     -0.017181     -0.015214
```

Strain 4 is ε₅ = 1.5%, ε₆ = 1.5%.

```
point 1
DAV:  10    -0.268510566856E+03   -0.15940E-05   -0.68989E-07  3540   0.104E-02
   1 F= -.26851057E+03 E0= -.26851057E+03  d E =-.150458E-46
  in kB      -5.77385    -5.65747    -3.98602   -13.46398    -0.39904   -10.43361
  largest force 251.8 meV/Å
point 2
DAV:   9    -0.268536076359E+03   -0.10341E-06   -0.46032E-06  4530   0.171E-02
   1 F= -.26853608E+03 E0= -.26853608E+03  d E =-.802341E-44
  in kB      -5.16890    -5.17699    -5.35399    -5.30515     0.19035    -4.52570
  largest force 21.6 meV/Å
point 3
DAV:   7    -0.268536352624E+03   -0.73517E-06   -0.33269E-06  4080   0.203E-02
   1 F= -.26853635E+03 E0= -.26853635E+03  d E =-.160915E-41
  in kB      -5.54871    -5.56960    -5.42008    -5.15302     0.15654    -4.60303
  largest force 16.8 meV/Å
point 4
DAV:   6    -0.268536464551E+03    0.11779E-05   -0.60504E-06  4905   0.157E-02
   1 F= -.26853646E+03 E0= -.26853646E+03  d E =-.538817E-40
  in kB      -5.64460    -5.64381    -5.48291    -5.15973     0.13255    -4.67025
  largest force 4.7 meV/Å
point 5
DAV:   6    -0.268536438340E+03   -0.33230E-06   -0.29731E-06  3615   0.201E-02
   1 F= -.26853644E+03 E0= -.26853644E+03  d E =-.946493E-39
  in kB      -5.58324    -5.65747    -5.49402    -5.21188     0.13452    -4.65223
  largest force 8.3 meV/Å
point 6
DAV:   6    -0.268536511378E+03   -0.55643E-06   -0.19903E-06  3315   0.153E-02
   1 F= -.26853651E+03 E0= -.26853651E+03  d E =-.234151E-38
  in kB      -5.56491    -5.64276    -5.47027    -5.19246     0.14178    -4.63454
  largest force 3.4 meV/Å
point 7
DAV:   6    -0.268536414542E+03    0.60069E-06   -0.15496E-05  6990   0.345E-02
   1 F= -.26853641E+03 E0= -.26853641E+03  d E =-.199700E-37
  in kB      -5.48026    -5.65063    -5.51970    -5.24959     0.15985    -4.55484
  largest force 6.6 meV/Å
point 8
DAV:  12    -0.268494987654E+03    0.95261E-06   -0.71327E-06  5520   0.215E-02
   1 F= -.26849499E+03 E0= -.26849499E+03  d E =-.435123E-32
  in kB      -3.56253    -4.69646    -5.16814    -5.77914     0.45241    -3.39080
  largest force 147.9 meV/Å
point 9
DAV:  12    -0.268536266379E+03    0.11043E-05   -0.69779E-06  5340   0.228E-02
   1 F= -.26853627E+03 E0= -.26853627E+03  d E =-.240496E-37
  in kB      -5.29606    -5.48502    -5.39840    -5.22875     0.17182    -4.53098
  largest force 11.2 meV/Å
point 10
DAV:   5    -0.268536379114E+03   -0.15551E-06   -0.17683E-05  6015   0.179E-02
   1 F= -.26853638E+03 E0= -.26853638E+03  d E =-.253644E-37
  in kB      -5.42256    -5.59622    -5.46575    -5.21397     0.15603    -4.56210
  largest force 7.1 meV/Å
point 11
DAV:   5    -0.268536398856E+03    0.64203E-06   -0.21521E-06  3120   0.121E-02
   1 F= -.26853640E+03 E0= -.26853640E+03  d E =-.252993E-37
  in kB      -5.44447    -5.59474    -5.46350    -5.19466     0.15591    -4.57492
  largest force 8.5 meV/Å
point 12
DAV:  10    -0.268533673096E+03   -0.85586E-06   -0.12639E-06  3045   0.955E-03
   1 F= -.26853367E+03 E0= -.26853367E+03  d E =-.217672E-39
  in kB      -5.96585    -5.69453    -5.64475    -4.96125     0.20769    -4.92440
  largest force 40.6 meV/Å
point 13
DAV:   9    -0.268536422276E+03    0.41003E-06   -0.44525E-06  4170   0.124E-02
   1 F= -.26853642E+03 E0= -.26853642E+03  d E =-.276406E-37
  in kB      -5.45076    -5.54231    -5.42890    -5.17057     0.16195    -4.63193
  largest force 4.4 meV/Å
point 14
DAV:   5    -0.268536423724E+03   -0.84874E-07   -0.13785E-07  2940   0.387E-03
   1 F= -.26853642E+03 E0= -.26853642E+03  d E =-.306402E-37
  in kB      -5.51024    -5.59875    -5.48654    -5.17141     0.16209    -4.63293
  largest force 5.0 meV/Å
```

The last point's cell, positions and forces are:

```
  volume of cell :      388.42
      direct lattice vectors                 reciprocal lattice vectors
    -5.101998300 -0.038265000 -0.037816200    -0.196029549  0.001470221  0.002278530
    -0.083750300 -0.000222800 -7.205172900     0.001028857 -0.000007716 -0.138801133
    -0.079256400-10.567523400  0.000000000     0.000709801 -0.094634875 -0.000005324

 POSITION                                       TOTAL-FORCE (eV/Angst)
 -----------------------------------------------------------------------------------
     -2.68836     -6.47727     -3.62958        -0.001282     -0.000108     -0.000954
     -0.10190     -4.08588     -0.01178        -0.000780     -0.001060     -0.002399
     -4.63889     -1.12468     -3.67930         0.000901     -0.000566      0.002215
     -2.13410     -9.51395     -0.05466        -0.000772      0.000553      0.000029
     -4.43063     -5.72921     -3.17759         0.000515     -0.000965      0.000858
     -1.92530     -4.89072     -6.76862        -0.001928      0.001545      0.000567
     -0.74041     -3.86702     -1.81994        -0.000226     -0.001953     -0.000607
     -4.66941     -4.18835     -5.37795         0.001364     -0.000817      0.000710
     -3.34455     -6.70966     -5.43867         0.000870      0.003019     -0.001572
     -2.09118     -6.42483     -1.75487         0.000524      0.001756      0.000650
     -4.17917     -1.34151     -5.61872        -0.000458     -0.001988     -0.000268
     -3.77998     -2.70972     -0.33660         0.000859      0.000440     -0.000616
     -1.33322     -7.91123     -3.91853         0.002154      0.001477      0.000186
     -2.65159     -9.46727     -5.23115         0.000715      0.003185      0.000870
     -0.97987     -2.11961     -6.84980        -0.001184     -0.002210      0.000505
     -3.55327     -8.47163     -3.27206         0.003062      0.002346      0.003225
     -2.88903     -0.26931     -3.28270         0.001217      0.001429      0.003147
     -0.46851    -10.31910     -6.86085        -0.000773     -0.002360     -0.000013
     -4.25681     -5.70258     -0.48741        -0.003717     -0.003007     -0.000107
     -1.72580     -4.89420     -4.07012         0.000283     -0.001688     -0.001658
     -1.02296     -2.43104     -3.91130        -0.001522     -0.003831      0.002148
     -3.55600     -8.15408     -0.31906         0.000136      0.001359      0.000111
     -1.24873     -7.59213     -6.87621        -0.002518      0.001020     -0.003584
     -3.73612     -3.02212     -3.29197        -0.000814     -0.001103     -0.001852
     -0.73399    -10.19209     -4.01044         0.000476      0.000182     -0.000660
     -3.18039     -0.42107     -0.42424        -0.000647      0.000670     -0.003192
     -5.09715     -1.15936     -1.64474        -0.000789     -0.000025     -0.001299
     -1.65581     -9.28361     -1.99833         0.002915      0.001772      0.001061
     -5.16530     -7.59854     -1.87683        -0.000307      0.000569     -0.000072
     -2.15192     -2.00672     -1.86759         0.000345      0.000110     -0.000029
     -2.61967     -3.04888     -5.46528         0.000087     -0.000104      0.000095
     -4.79285     -8.59519     -5.48486         0.000777      0.000235      0.000555
     -2.16356     -9.39396     -3.60808         0.000220     -0.000254     -0.000046
     -4.69182     -1.23127     -7.22810        -0.000019      0.000617      0.000544
     -2.75045     -6.49308     -7.18076         0.000622     -0.000379      0.001993
     -0.13851     -4.08626     -3.56149        -0.000307      0.000133     -0.000540
 -----------------------------------------------------------------------------------
    total drift:                               -0.015985      0.015968      0.012285
```

Strain 4 reversed is ε₅ = −1.5%, ε₆ = −1.5%.

```
point 1
DAV:  10    -0.268510288652E+03   -0.17217E-05   -0.67540E-07  3555   0.108E-02
   1 F= -.26851029E+03 E0= -.26851029E+03  d E =-.216107E-13
  in kB      -4.28486    -4.45856    -6.68865    13.49893     0.62116    10.42227
  largest force 261.4 meV/Å
point 2
DAV:   9    -0.268535739405E+03   -0.41237E-06   -0.44646E-06  4500   0.158E-02
   1 F= -.26853574E+03 E0= -.26853574E+03  d E =-.151167E-52
  in kB      -4.86236    -4.94319    -5.16643     5.29180     0.03298     4.53434
  largest force 22.6 meV/Å
point 3
DAV:   8    -0.268536268795E+03   -0.48482E-06   -0.12701E-06  3210   0.992E-03
   1 F= -.26853627E+03 E0= -.26853627E+03  d E =-.138421E-49
  in kB      -5.20796    -5.50421    -5.28890     5.12919     0.03354     4.56103
  largest force 14.7 meV/Å
point 4
DAV:   6    -0.268536276253E+03   -0.49065E-07   -0.13469E-05  7065   0.272E-02
   1 F= -.26853628E+03 E0= -.26853628E+03  d E =-.230429E-48
  in kB      -5.25860    -5.54717    -5.33942     5.17479     0.06002     4.55869
  largest force 14.8 meV/Å
point 5
DAV:   7    -0.268535979329E+03   -0.63261E-06   -0.22974E-06  3945   0.155E-02
   1 F= -.26853598E+03 E0= -.26853598E+03  d E =-.342067E-47
  in kB      -5.30001    -5.52419    -5.39040     5.20018     0.08184     4.54134
  largest force 17.3 meV/Å
point 6
DAV:   7    -0.268536265947E+03   -0.88026E-06   -0.13812E-06  3240   0.118E-02
   1 F= -.26853627E+03 E0= -.26853627E+03  d E =-.209421E-46
  in kB      -5.23781    -5.49367    -5.30738     5.15070     0.06505     4.50958
  largest force 3.9 meV/Å
point 7
DAV:   6    -0.268536304744E+03   -0.40900E-06   -0.17482E-06  3270   0.161E-02
   1 F= -.26853630E+03 E0= -.26853630E+03  d E =-.592291E-46
  in kB      -5.24570    -5.46148    -5.28107     5.14921     0.08620     4.53778
  largest force 6.5 meV/Å
point 8
DAV:   5    -0.268536326785E+03    0.89752E-06   -0.10970E-05  5700   0.157E-02
   1 F= -.26853633E+03 E0= -.26853633E+03  d E =-.765373E-46
  in kB      -5.27628    -5.51754    -5.30172     5.15019     0.06901     4.54102
  largest force 3.1 meV/Å
point 9
DAV:   5    -0.268536334986E+03   -0.17542E-05   -0.53189E-06  4155   0.134E-02
   1 F= -.26853633E+03 E0= -.26853633E+03  d E =-.139910E-45
  in kB      -5.26975    -5.50420    -5.29538     5.14684     0.07135     4.53987
  largest force 4.9 meV/Å
point 10
DAV:  10    -0.268525187851E+03    0.25953E-07   -0.64602E-07  3480   0.108E-02
   1 F= -.26852519E+03 E0= -.26852519E+03  d E =-.356021E-39
  in kB      -5.25376    -5.33192    -5.36805     5.23697     0.38738     4.55178
  largest force 76.0 meV/Å
point 11
DAV:   9    -0.268536259248E+03    0.13045E-05   -0.14598E-05  7065   0.193E-02
   1 F= -.26853626E+03 E0= -.26853626E+03  d E =-.129617E-44
  in kB      -5.17320    -5.35445    -5.19150     5.16060     0.10161     4.56533
  largest force 11.9 meV/Å
point 12
DAV:   6    -0.268536342705E+03   -0.32877E-06   -0.19783E-06  3360   0.178E-02
   1 F= -.26853634E+03 E0= -.26853634E+03  d E =-.152111E-44
  in kB      -5.27133    -5.48818    -5.29467     5.15962     0.10044     4.56020
  largest force 4.1 meV/Å
point 13
DAV:   5    -0.268536343448E+03   -0.57473E-07   -0.16595E-07  2925   0.402E-03
   1 F= -.26853634E+03 E0= -.26853634E+03  d E =-.210118E-44
  in kB      -5.26446    -5.48349    -5.28875     5.16167     0.10089     4.56007
  largest force 4.3 meV/Å
```

The last point's cell, positions and forces are:

```
  volume of cell :      388.42
      direct lattice vectors                 reciprocal lattice vectors
    -5.102005100  0.038265000  0.038713800    -0.196017420 -0.001470130 -0.000661820
     0.024323900  0.000222800 -7.204727300    -0.001053278 -0.000007900 -0.138801315
     0.079256400-10.567523400 -0.000000000    -0.000709801 -0.094634875 -0.000005323

 POSITION                                       TOTAL-FORCE (eV/Angst)
 -----------------------------------------------------------------------------------
     -2.56950     -6.45627     -3.59777         0.002061     -0.001793     -0.000908
     -0.01950     -4.11355     -0.01354         0.001069      0.000051     -0.000393
     -4.59312     -1.03628     -3.61012        -0.000149     -0.000093     -0.001440
     -1.96819     -9.45903     -0.02315        -0.000513      0.000108     -0.000092
     -4.31021     -5.66528     -3.13317        -0.000659     -0.000245      0.001174
     -1.73878     -4.85170     -6.74784         0.000641      0.000521      0.000688
     -0.63373     -3.88416     -1.82409        -0.000620      0.000093      0.001252
     -4.54125     -4.12231     -5.30098        -0.000146     -0.000473      0.001477
     -3.16150     -6.67469     -5.41061         0.000517      0.000726     -0.000241
     -1.98775     -6.39973     -1.71993         0.000562     -0.000609     -0.000114
     -4.06872     -1.27233     -5.54227        -0.000068     -0.000503      0.000687
     -3.75677     -2.64008     -0.25901        -0.000907     -0.001001      0.000231
     -1.13525     -7.87486     -3.88428         0.000146     -0.000640      0.000050
     -2.44283     -9.42980     -5.19428        -0.000607      0.000228     -0.000166
     -0.85505     -2.11889     -6.86506        -0.000325      0.000123      0.000339
     -3.35768     -8.42647     -3.24069        -0.000091      0.000532      0.000113
     -2.84384     -0.22647     -3.23302        -0.000813      0.001070     -0.000634
     -0.18931    -10.32097     -6.85864         0.000817      0.000568     -0.000385
     -4.15786     -5.65690     -0.44153         0.000175      0.000725     -0.000176
     -1.62032     -4.87777     -4.06349        -0.000763     -0.000284      0.001382
     -0.90823     -2.42851     -3.90621        -0.000273     -0.000471     -0.000363
     -3.44843     -8.12010     -0.29269         0.000485     -0.000075      0.000022
     -1.03863     -7.56198     -6.83115         0.000281      0.000270     -0.000563
     -3.62425     -2.96060     -3.21070        -0.000369     -0.000101      0.000323
     -0.53479    -10.16202     -3.97218        -0.001362      0.001154     -0.001027
     -3.15784     -0.36045     -0.35112         0.000826     -0.000408      0.000642
     -5.06649     -1.07998     -1.57329         0.000840      0.000869      0.000728
     -1.46450     -9.23880     -1.95917        -0.000743     -0.001325     -0.000750
     -5.02723     -7.48680     -1.81589        -0.000006     -0.000589     -0.000303
     -2.09234     -1.99504     -1.81611        -0.000449      0.000005     -0.000234
     -2.49811     -3.00043     -5.43635        -0.000395      0.000249      0.000130
     -4.58334     -8.53544     -5.40350         0.000364      0.000069      0.000471
     -1.96356     -9.35429     -3.57140         0.000137      0.000116     -0.000057
     -4.56428     -1.15622     -7.15443        -0.000115      0.001077     -0.000048
     -2.54198     -6.46481     -7.14712        -0.000004      0.000473      0.002472
     -0.02363     -4.09076     -3.56206         0.000455     -0.000417     -0.004290
 -----------------------------------------------------------------------------------
    total drift:                                0.006128     -0.019938     -0.027406
```

### From the stresses to their changes

With a finite basis, VASP's normal stresses carry an offset, which its energies don't, and which falls as one over the volume. It can be read from any strain that changes the volume, provided that both its cells settled and stayed in the same state. Between the two signs, Simpson's rule gives the work per volume as (σ₊ + 4σ₀ + σ₋)·ε/3, and the excess of that over the rise in energy per volume, divided by the change in relative volume, is the offset.

| strain | work (MPa) | rise in energy (MPa) | change in relative volume | offset (GPa) |
| --- | --- | --- | --- | --- |
| 1 | 11.15 | 0.39 | 0.020 | 0.538 |
| 2 | 11.10 | -0.28 | 0.020 | 0.569 |
| 3 | 10.58 | -0.82 | 0.020 | 0.570 |

Their median, 0.569 GPa, times the unstrained volume over the cell's own, is taken off every normal stress from here on. The values span 0.033 GPa. That leaves the unstrained cell with a stress of -0.006 -0.008 -0.003 0.000 0.002 0.000 GPa.

Strain 1. Less the offset, the relaxed stress is 0.826 0.352 0.276 0.000 0.007 0.000 GPa, and the opposite strain's -0.869 -0.348 -0.317 0.000 -0.008 0.000. Half their difference is 0.847 0.350 0.297 0.000 0.008 0.000 GPa. From the first points, with the atoms clamped, it is 2.047 0.864 0.636 0.000 0.049 0.000 GPa. The atoms relaxed away from where the strain put them. Taking half the difference between the two signs, the root mean square and the largest shift of each element are, in mÅ: Li 9.5 and 10.1; F 10.5 and 19.7; Na 5.5 and 5.8; Si 5.3 and 5.3; Ti 4.6 and 4.6.

Strain 2. Less the offset, the relaxed stress is 0.343 0.868 0.263 0.000 0.011 0.000 GPa, and the opposite strain's -0.367 -0.920 -0.284 0.000 -0.008 0.000. Half their difference is 0.355 0.894 0.274 0.000 0.009 0.000 GPa. From the first points, with the atoms clamped, it is 0.866 2.182 0.468 0.000 0.040 0.000 GPa. The atoms relaxed away from where the strain put them. Taking half the difference between the two signs, the root mean square and the largest shift of each element are, in mÅ: Li 14.9 and 15.7; F 10.8 and 19.8; Na 8.0 and 8.9; Si 5.7 and 5.7; Ti 7.7 and 7.7.

Strain 3. Less the offset, the relaxed stress is 0.273 0.260 0.945 0.406 -0.002 0.000 GPa, and the opposite strain's -0.314 -0.284 -1.122 -0.439 -0.011 0.016. Half their difference is 0.294 0.272 1.033 0.423 0.005 -0.008 GPa. From the first points, with the atoms clamped, it is 0.636 0.468 2.484 0.830 -0.091 0.051 GPa. The atoms relaxed away from where the strain put them. Taking half the difference between the two signs, the root mean square and the largest shift of each element are, in mÅ: Li 11.2 and 14.9; F 14.1 and 23.5; Na 8.8 and 12.3; Si 5.6 and 7.2; Ti 7.1 and 7.3.

Strain 4. Less the offset, the relaxed stress is -0.018 -0.009 -0.020 -0.016 0.463 0.517 GPa, and the opposite strain's -0.042 -0.020 -0.040 -0.010 -0.456 -0.516. Half their difference is 0.012 0.006 0.010 -0.003 0.460 0.517 GPa. From the first points, with the atoms clamped, it is 0.074 0.060 -0.135 0.051 1.043 1.348 GPa. The atoms relaxed away from where the strain put them. Taking half the difference between the two signs, the root mean square and the largest shift of each element are, in mÅ: Li 17.3 and 19.0; F 13.9 and 18.9; Na 13.1 and 19.3; Si 4.9 and 5.9; Ti 5.2 and 6.7.

### Checks

The energies give a second estimate of each strain's stiffness, ε·Cε/|ε|², which owes nothing to the stresses. It can be much noisier, since the number of plane waves changes in steps with the cell, and so is only a check against gross errors. The sag is the work done on a cell, by the trapezoid rule, less its rise in energy, as a mean over the two signs. It is near zero if the response is linear, and large if the atoms or electrons fell into another state.

| strain | stiffness from the stresses (GPa) | from the energies (GPa) | mean sag (meV/atom) | largest shift of an atom (mÅ) | largest stress that the fit misses (GPa) |
| --- | --- | --- | --- | --- | --- |
| 1 | 84.7 | 86.1 | -0.004 | 20.9 | 0.002 |
| 2 | 89.4 | 88.5 | 0.003 | 22.3 | 0.004 |
| 3 | 51.3 | 51.7 | -0.004 | 24.8 | 0.002 |
| 4 | 32.5 | 32.8 | -0.003 | 24.7 | 0.003 |

To test the k-mesh, strain 1's relaxed cells were calculated again on a 5×4×3 mesh, without relaxing further. Less the offset, the stress came out, in GPa, as:

```
strain 1          0.8249 0.3499 0.2756 0.0000 0.0079 0.0000
strain 1 reversed -0.8651 -0.3447 -0.3149 0.0000 -0.0073 0.0000
```

Divided by the strain's smallest component, 1%, the change in half their difference moves a constant by at most 0.26 GPa.

To test the strain's size, strain 4 was repeated at half of it.

For ε₅ = 0.75%, ε₆ = 0.75%, the points were:

```
point 1
DAV:  10    -0.268542874419E+03   -0.17751E-05   -0.77013E-07  3555   0.104E-02
   1 F= -.26854287E+03 E0= -.26854287E+03  d E =-.112607E-51
  in kB      -5.85341    -5.76072    -4.89905    -6.74568    -0.22449    -5.22770
  largest force 123.6 meV/Å
point 2
DAV:   7    -0.268549209734E+03   -0.15124E-05   -0.71282E-06  4935   0.237E-02
   1 F= -.26854921E+03 E0= -.26854921E+03  d E =-.353838E-49
  in kB      -5.73138    -5.64832    -5.79130    -2.61853     0.07154    -2.29324
  largest force 18.5 meV/Å
point 3
DAV:   7    -0.268549157475E+03    0.43637E-06   -0.13169E-06  3570   0.123E-02
   1 F= -.26854916E+03 E0= -.26854916E+03  d E =-.132421E-47
  in kB      -5.58830    -5.70033    -5.69621    -2.23566     0.09003    -1.85510
  largest force 14.2 meV/Å
point 4
DAV:   6    -0.268549396625E+03   -0.16451E-05   -0.12483E-05  6360   0.286E-02
   1 F= -.26854940E+03 E0= -.26854940E+03  d E =-.704151E-48
  in kB      -5.66777    -5.74944    -5.66735    -2.44178     0.04242    -2.09889
  largest force 8.6 meV/Å
point 5
DAV:   9    -0.268548036367E+03    0.66941E-06   -0.48585E-06  4335   0.187E-02
   1 F= -.26854804E+03 E0= -.26854804E+03  d E =-.209485E-49
  in kB      -5.94445    -5.83682    -5.55483    -3.13573    -0.03134    -3.04754
  largest force 27.2 meV/Å
point 6
DAV:   9    -0.268549417732E+03    0.13959E-05   -0.28415E-06  3360   0.128E-02
   1 F= -.26854942E+03 E0= -.26854942E+03  d E =-.696073E-47
  in kB      -5.68947    -5.70434    -5.62657    -2.62532     0.03182    -2.34597
  largest force 7.9 meV/Å
point 7
DAV:   6    -0.268549298311E+03   -0.91782E-06   -0.12843E-05  6780   0.311E-02
   1 F= -.26854930E+03 E0= -.26854930E+03  d E =-.571065E-47
  in kB      -5.79849    -5.79745    -5.61715    -2.71229     0.02716    -2.47134
  largest force 8.0 meV/Å
point 8
DAV:   6    -0.268549341065E+03    0.55317E-06   -0.11573E-06  3135   0.116E-02
   1 F= -.26854934E+03 E0= -.26854934E+03  d E =-.190219E-46
  in kB      -5.81177    -5.78468    -5.59081    -2.64574     0.03207    -2.41436
  largest force 5.8 meV/Å
point 9
DAV:   9    -0.268548865943E+03   -0.24352E-06   -0.14940E-06  2970   0.130E-02
   1 F= -.26854887E+03 E0= -.26854887E+03  d E =-.109980E-44
  in kB      -5.85449    -5.70268    -5.59660    -2.13982     0.05477    -1.81417
  largest force 20.2 meV/Å
point 10
DAV:   8    -0.268549371792E+03   -0.12845E-05   -0.20192E-06  3270   0.123E-02
   1 F= -.26854937E+03 E0= -.26854937E+03  d E =-.160363E-45
  in kB      -5.78634    -5.73621    -5.60782    -2.53015     0.03293    -2.29877
  largest force 15.1 meV/Å
point 11
DAV:  10    -0.268509586715E+03    0.49258E-06   -0.14587E-06  3600   0.169E-02
   1 F= -.26850959E+03 E0= -.26850959E+03  d E =-.730309E-32
  in kB      -5.05920    -4.89982    -5.59992     1.07195     0.00064     1.13543
  largest force 156.5 meV/Å
point 12
DAV:  11    -0.268549290221E+03   -0.13501E-05   -0.12601E-06  3660   0.118E-02
   1 F= -.26854929E+03 E0= -.26854929E+03  d E =-.299558E-45
  in kB      -5.70656    -5.66246    -5.62652    -2.43157     0.05665    -2.13421
  largest force 16.5 meV/Å
point 13
DAV:   6    -0.268549401214E+03   -0.17952E-05   -0.26777E-06  3570   0.154E-02
   1 F= -.26854940E+03 E0= -.26854940E+03  d E =-.570825E-45
  in kB      -5.71487    -5.71599    -5.63901    -2.45328     0.03889    -2.17763
  largest force 12.5 meV/Å
point 14
DAV:   6    -0.268549430070E+03   -0.11980E-05   -0.30133E-06  3795   0.140E-02
   1 F= -.26854943E+03 E0= -.26854943E+03  d E =-.650317E-45
  in kB      -5.72996    -5.72262    -5.64360    -2.52427     0.03379    -2.26855
  largest force 4.3 meV/Å
point 15
DAV:   5    -0.268549431049E+03   -0.21340E-07   -0.14103E-07  2940   0.385E-03
   1 F= -.26854943E+03 E0= -.26854943E+03  d E =-.119103E-44
  in kB      -5.71980    -5.71326    -5.63361    -2.52248     0.03486    -2.26787
  largest force 4.4 meV/Å
```

For ε₅ = −0.75%, ε₆ = −0.75%, the points were:

```
point 1
DAV:  10    -0.268542959337E+03   -0.13761E-05   -0.61631E-07  3540   0.107E-02
   1 F= -.26854296E+03 E0= -.26854296E+03  d E =-.348453E-14
  in kB      -5.10087    -5.16614    -6.23604     6.74536     0.28146     5.19635
  largest force 127.4 meV/Å
point 2
DAV:   7    -0.268549210090E+03   -0.17691E-05   -0.78889E-06  5415   0.247E-02
   1 F= -.26854921E+03 E0= -.26854921E+03  d E =-.520351E-58
  in kB      -5.64176    -5.65352    -5.76055     2.60740    -0.00079     2.26059
  largest force 15.5 meV/Å
point 3
DAV:   8    -0.268549149196E+03    0.72907E-06   -0.85300E-07  3000   0.829E-03
   1 F= -.26854915E+03 E0= -.26854915E+03  d E =-.376255E-53
  in kB      -5.60364    -5.62926    -5.60908     2.29063     0.00463     1.87093
  largest force 15.0 meV/Å
point 4
DAV:   6    -0.268549334943E+03   -0.75240E-06   -0.12169E-05  6330   0.268E-02
   1 F= -.26854933E+03 E0= -.26854933E+03  d E =-.487084E-51
  in kB      -5.58705    -5.59078    -5.64241     2.46668    -0.00771     2.09660
  largest force 10.8 meV/Å
point 5
DAV:   7    -0.268549151778E+03    0.52707E-06   -0.87656E-07  3525   0.111E-02
   1 F= -.26854915E+03 E0= -.26854915E+03  d E =-.542548E-48
  in kB      -5.58248    -5.55837    -5.56002     2.41570    -0.00977     2.10571
  largest force 20.0 meV/Å
point 6
DAV:   7    -0.268549359242E+03   -0.12224E-05   -0.11414E-06  3015   0.115E-02
   1 F= -.26854936E+03 E0= -.26854936E+03  d E =-.563657E-47
  in kB      -5.52151    -5.53336    -5.58170     2.51945    -0.01532     2.20571
  largest force 5.7 meV/Å
point 7
DAV:   6    -0.268549384917E+03    0.40782E-06   -0.13977E-06  3030   0.118E-02
   1 F= -.26854938E+03 E0= -.26854938E+03  d E =-.198649E-46
  in kB      -5.52483    -5.53948    -5.59470     2.61652    -0.01138     2.27306
  largest force 3.8 meV/Å
point 8
DAV:   5    -0.268549389869E+03    0.89646E-06   -0.73590E-06  5445   0.125E-02
   1 F= -.26854939E+03 E0= -.26854939E+03  d E =-.257081E-46
  in kB      -5.51667    -5.53712    -5.61438     2.68853    -0.01314     2.31199
  largest force 2.8 meV/Å
point 9
DAV:   5    -0.268549389608E+03   -0.12846E-07   -0.12246E-07  2940   0.372E-03
   1 F= -.26854939E+03 E0= -.26854939E+03  d E =-.490618E-46
  in kB      -5.50998    -5.53051    -5.60633     2.68684    -0.01327     2.31158
  largest force 2.7 meV/Å
```

Less the offset, the relaxed stress is 0.003 0.003 -0.005 -0.003 0.227 0.252 GPa, and the opposite strain's -0.018 -0.016 -0.008 0.001 -0.231 -0.269. Half their difference is 0.010 0.009 0.001 -0.002 0.229 0.260 GPa. Doubled, that is 0.021 0.018 0.003 -0.005 0.458 0.521 GPa, against the whole strain's 0.012 0.006 0.010 -0.003 0.460 0.517. The difference has a part of 0.0047 GPa that is common to the three normal stresses, and at most 0.0118 GPa besides. The first is read as noise in the pressure, which any strain would have, and over a normal strain of 1% it is 0.47 GPa in a constant. The second holds noise as well as any curvature, and over the whole strain's smallest component, 1.5%, it is 0.79 GPa.

### The tensor

A least-squares fit of a tensor with the crystal's symmetry to all these stresses has 7 to spare. It leaves at most 0.39 GPa unexplained in a constant, and a standard deviation of 0.26 GPa. With the atoms relaxed it is, in GPa:

```
    84.7     35.2     29.5      0.0      0.8      0.0
    35.2     89.4     27.3      0.0      0.6      0.0
    29.5     27.3    103.3      0.0      0.6      0.0
     0.0      0.0      0.0     28.2      0.0     -0.4
     0.8      0.6      0.6      0.0     30.6      0.0
     0.0      0.0      0.0     -0.4      0.0     34.4
```

With the atoms clamped it is:

```
   204.7     86.5     63.6      0.0      5.0      0.0
    86.5    218.2     46.8      0.0      4.0      0.0
    63.6     46.8    248.4      0.0     -9.0      0.0
     0.0      0.0      0.0     55.4      0.0      3.4
     5.0      4.0     -9.0      0.0     69.5      0.0
     0.0      0.0      0.0      3.4      0.0     89.9
```

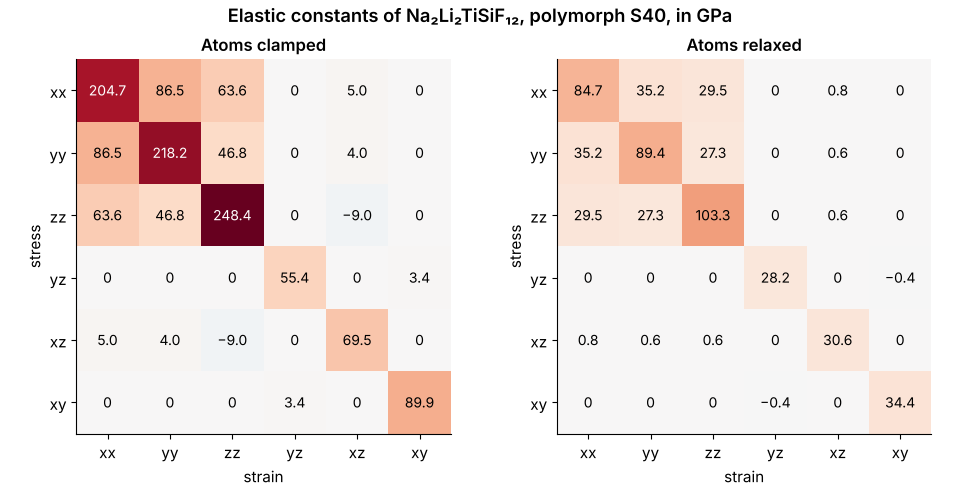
The elastic constants of polymorph S40 in GPa, with the atoms carried along by the strain (left) and after they relax (right). The atoms' own relaxation lowers the six diagonal constants by 49 to 62%.

The error bar of a constant is taken as the root of the summed squares of the fit's scatter, the change with the mesh and the change with the size of the strain, which is √(0.26² + 0.26² + 0.79²) = 0.87 GPa. A constant with an index of 1, 2 or 3 also has the noise in the pressure, which makes √(0.87² + 0.47²) = 0.99 GPa. It covers those alone, as far as the runs here test them. It leaves out the cutoff, the Fourier grids, the limit on forces, the stress left in the unstrained cell, the functional's error and the effect of temperature.

A crystal is mechanically stable if every strain costs energy, which needs all six eigenvalues to be positive in Kelvin's form, where each shear's row and column is multiplied by √2. They are 51.4, 56.3, 61.3, 68.9, 71.9 and 154.1 GPa. It is mechanically stable, since the tensor's least eigenvalue is 51.4 GPa, for a strain in the proportions ε₁ = 1, ε₂ = −0.84, ε₃ = −0.13, ε₅ = −0.05. This tests uniform strains only. The atoms relax within each strained cell's own size and symmetry, so an unstable vibration need not show.

### A polycrystal's moduli

The compliance is the tensor's inverse. In 1/TPa it is:

```
   14.90    -4.97    -2.94     0.00    -0.24     0.00
   -4.97    13.83    -2.23     0.00    -0.08     0.00
   -2.94    -2.23    11.10     0.00    -0.10     0.00
    0.00     0.00     0.00    35.51     0.00     0.38
   -0.24    -0.08    -0.10     0.00    32.64     0.00
    0.00     0.00     0.00     0.38     0.00    29.04
```

Voigt's bound gives every grain the same strain. With A = C₁₁ + C₂₂ + C₃₃ = 277.4, B = C₁₂ + C₁₃ + C₂₃ = 92.0 and D = C₄₄ + C₅₅ + C₆₆ = 93.3 GPa, the bulk modulus is (A + 2B)/9 = 51.3 GPa and the shear modulus (A − B + 3D)/15 = 31.0 GPa. Reuss's bound gives every grain the same stress. The same sums of the compliance are A′ = 39.83, B′ = -10.14 and D′ = 97.19 per TPa, so the bulk modulus is 1/(A′ + 2B′) = 51.2 GPa and the shear modulus 15/(4A′ − 4B′ + 3D′) = 30.5 GPa.

Hill's means of the two bounds are K = 51.2 GPa and G = 30.8 GPa. Young's modulus is then 9KG/(3K + G) = 76.9 GPa, and Poisson's ratio (3K − 2G)/(6K + 2G) = 0.250. The universal index of anisotropy comes from the ratios of the bounds, as 5 × 31.012/30.521 + 51.279/51.164 − 6 = 0.08, where an isotropic solid has 0.

Pugh's ratio K/G is 1.66. The larger it is, the more easily the crystal shears for its resistance to compression.

### How it depends on direction

Written with four indices, C_ijkl is the entry of Voigt's matrix, and S_ijkl is that of the compliance above, halved for each of its two pairs of indices that is a shear. Along a unit vector n, Young's modulus is 1/(S_ijkl n_i n_j n_k n_l), and the linear compressibility, by which a pressure shortens that direction, is S_ijkk n_i n_j. The shear modulus and Poisson's ratio also depend on a second direction at right angles, so the table has their ranges. The squares of the three sound speeds are the eigenvalues of C_ijkl n_j n_l over the density. The directions are those of the conventional cell.

| direction | Young's modulus (GPa) | linear compressibility (1/TPa) | shear modulus (GPa) | Poisson's ratio | sound speeds (km/s) |
| --- | --- | --- | --- | --- | --- |
| [1 0 0] | 67.1 | 6.98 | 30.6 to 34.4 | 0.20 to 0.33 | 3.14, 3.33, 5.22 |
| [0 1 0] | 72.3 | 6.63 | 28.1 to 34.5 | 0.16 to 0.36 | 3.01, 3.33, 5.36 |
| [0 0 1] | 78.9 | 6.48 | 30.3 to 31.2 | 0.24 to 0.25 | 3.14, 3.19, 5.52 |
| [1 1 0] | 79.6 | 6.69 | 28.5 to 28.7 | 0.19 to 0.28 | 3.03, 3.06, 5.49 |
| [1 0 1] | 90.1 | 5.93 | 28.2 to 30.6 | 0.20 to 0.26 | 3.01, 3.14, 5.76 |
| [1 0 −1] | 71.5 | 6.83 | 31.4 to 32.4 | 0.22 to 0.29 | 3.20, 3.24, 5.33 |
| [0 1 1] | 74.5 | 6.57 | 28.8 to 33.6 | 0.23 to 0.28 | 3.06, 3.31, 5.41 |
| [1 1 1] | 70.0 | 6.41 | 33.0 to 33.2 | 0.25 to 0.30 | 3.27, 3.29, 5.33 |
| [1 1 −1] | 78.7 | 6.75 | 26.3 to 33.0 | 0.19 to 0.28 | 2.91, 3.27, 5.47 |

Over all directions, given as Cartesian unit vectors, Young's modulus runs from 67.0 GPa along (1.00, 0.00, -0.08) to 90.1 GPa along (0.02, 0.00, 1.00), and the linear compressibility runs from 5.89 per TPa along (0.19, 0.00, 0.98) to 7.02 per TPa along (0.98, 0.00, -0.19). The shear modulus runs from 25.9 to 35.6 GPa, and Poisson's ratio from 0.16 to 0.36.

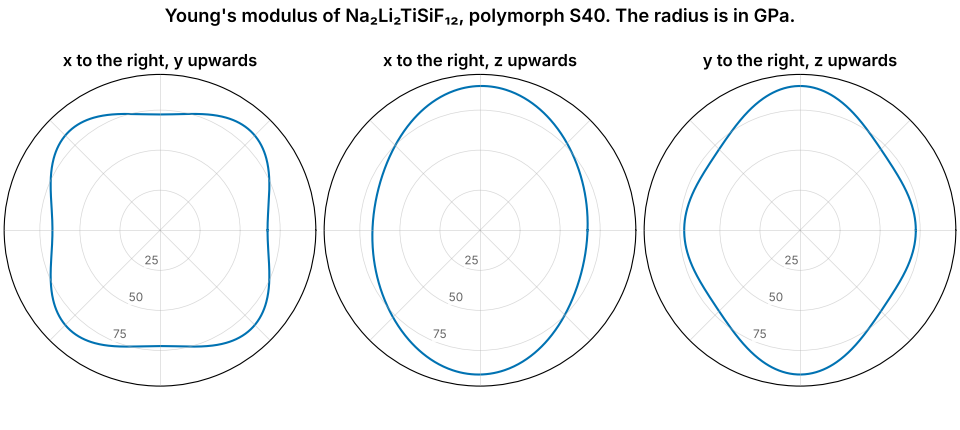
Young's modulus of polymorph S40 along each direction in the three Cartesian planes. An isotropic solid would give three equal circles. Over all directions, in these planes or not, it runs from 67.0 to 90.1 GPa.

### Sound and the Debye temperature

With the standard atomic masses, the cell's 727.58 u in 388.46 Å³ make a density ρ of 3.110 g/cm³. In a polycrystal the longitudinal speed is √((K + 4G/3)/ρ) = 5.446 km/s and the transverse √(G/ρ) = 3.145 km/s. With these as v_l and v_t, Debye's mean speed is v = [(2/v_t³ + 1/v_l³)/3]^(−1/3) = 3.492 km/s. Averaging the single crystal's own 1/v³ over directions gives 3.486 km/s instead. With 36 atoms in the cell, Debye's wave number is k_D = (6π² N/V)^(1/3) = 1.7639 per Å, and the Debye temperature is ħ k_D v/k_B = 470 K. It governs the lattice's heat capacity at low temperatures, and ignores the optical branches.

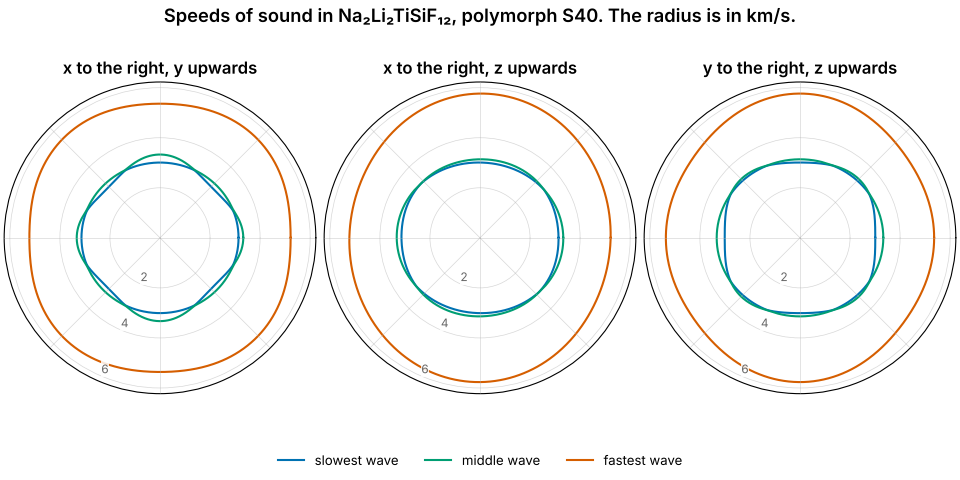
The phase speeds of the three sound waves of polymorph S40 along each direction in the three Cartesian planes. In these planes the slowest falls to 2.88 km/s, and the fastest reaches 5.77 km/s.

For error bars, the working above was repeated on 1,000 tensors. In each, every independent constant was shifted by a Gaussian draw with a standard deviation of 0.87 GPa. The noise in the pressure, 0.47 GPa, was drawn once for all the constants whose indices are both at most 3, and separately for each that has one such index. Half the range that holds the middle 68% of the results gives K = 51.2 ± 0.6 GPa, G = 30.8 ± 0.3 GPa, a Young's modulus of 76.9 ± 0.7 GPa, a Poisson's ratio of 0.250 ± 0.003, a longitudinal speed of 5.45 ± 0.02 km/s, a transverse speed of 3.15 ± 0.02 km/s and a Debye temperature of 470 ± 3 K. These leave out the uncertainty of Hill's mean itself, which the bounds put within ±0.1 GPa for K and ±0.2 GPa for G.

### Films

A film that is held to a substrate has an equal strain e in its plane and no stress on its faces. Its energy per volume is M e², where M is the plane's biaxial modulus, and its strain along the normal is proportional to e. The tensor gives these for the low-index planes:

| plane | biaxial modulus (GPa) | normal strain over e | energy at a misfit of 2% (meV/atom) |
| --- | --- | --- | --- |
| (1 0 0) | 98.7 | -0.71 | 2.7 |
| (0 1 0) | 101.7 | -0.70 | 2.7 |
| (0 0 1) | 106.7 | -0.55 | 2.9 |
| (1 1 0) | 101.3 | -0.67 | 2.7 |
| (1 0 1) | 101.2 | -0.64 | 2.7 |
| (1 0 −1) | 98.9 | -0.76 | 2.7 |
| (0 1 1) | 97.5 | -0.70 | 2.6 |
| (1 1 1) | 100.8 | -0.65 | 2.7 |
| (1 1 −1) | 106.1 | -0.66 | 2.9 |

### How far to trust it

These are the constants of a perfect crystal at 0 K without vibrations. Warming usually softens a crystal, and pores soften a polycrystal much more. No error bar here covers the functional's own error. The cell has no centre of inversion, so a strain may polarise it. These constants are at zero electric field, and the sound speeds leave out the stiffening that such a polarisation would bring.

Further known sources of error: the PAW files or their frozen cores.

## Compression and biaxial strain of Na2Li2TiSiF12, polymorph S40

The elastic constants hold for small strains. These calculations go further, to see how the crystal stiffens under pressure, which of its bonds give way, and what it would cost to hold it to a substrate. They also follow its gap.

### The set-up

The settings and the unstrained structure are those of the elastic constants: VASP with plane waves up to 600 eV and r²SCAN+rVV10, in a cell of 36 atoms with a 4×3×2 k-mesh. There is no spin polarisation or spin–orbit coupling. Normal stresses first have the finite basis's offset taken off, which the strained cells put at 0.569 GPa, with tension positive, times the unstrained volume over the cell's own. The unstrained cell keeps a stress of -0.006 -0.008 -0.003 0.000 0.002 0.000 GPa, with tension positive and in the order xx, yy, zz, yz, xz, xy. All pressures, stresses and energies here are counted from the unstrained cell's. A gap is the least over the k-mesh and the two k-points at which an earlier k-mesh had its band edges, so an edge that moved elsewhere, or to another k-point that was equivalent before the strain, would be missed. The k-points are in the calculated cell's reciprocal vectors. A relaxation starts from a guess in the open learned potential PET-OMat, as far as that stays near the start, and DFT takes it to forces under 10 meV/Å, or 20 after eight points. One that doesn't get there may end by repeating its best geometry. For each point the listings have VASP's last cycle, its energy in eV and its stress, and then the largest force. The stress is in kbar, in the order xx, yy, zz, xy, yz, zx, and is positive in compression, so a tenth of the mean of the first three is a pressure in GPa. The unstrained cell's last point was:

```
DAV:   5    -0.268554253500E+03    0.31592E-07   -0.12805E-07  2940   0.355E-03
   1 F= -.26855425E+03 E0= -.26855425E+03  d E =-.927819E-47
  in kB      -5.62303    -5.60872    -5.65640     0.00000     0.00000    -0.02290
```

The levels, in eV, are:

```
on the mesh  k = 0.5000 0.3333 0.5000  highest filled -1.4402  lowest empty 3.8486
on the mesh  k = 0.5000 0.3333 0.0000  highest filled -1.4431  lowest empty 3.8485
at an edge   k = 0.4000 0.3333 0.5000  highest filled -1.4420  lowest empty 3.8525
at an edge   k = -0.4000 0.3333 0.0000  highest filled -1.4458  lowest empty 3.8523
```

The gap is 3.8485 − (-1.4402) = 5.2887 eV.

### Under pressure

At each pressure the cell and the atoms relax to the least enthalpy, E + PV. The cell keeps its atoms and whatever symmetry it has, so a transition that needs a larger or less symmetric one would not show. Space groups are those found within 0.01 Å.

At a target of 2.00 GPa the points were:

```
point 1
DAV:  11    -0.268498380850E+03   -0.14436E-05   -0.49703E-07  3570   0.974E-03
   1 F= -.26849838E+03 E0= -.26849838E+03  d E =-.214240E-23
  in kB      10.85834    11.23822    11.13779     0.00000     0.00000    -0.02833
  largest force 27.5 meV/Å
point 2
DAV:   9    -0.268476659045E+03    0.16668E-05   -0.11581E-06  3060   0.121E-02
   1 F= -.26847666E+03 E0= -.26847666E+03  d E =-.604291E-27
  in kB      14.03235    14.04155    13.96647     0.00000     0.00000    -0.00016
  largest force 19.1 meV/Å
point 3
DAV:   7    -0.268473104014E+03   -0.15619E-05   -0.16671E-06  3420   0.129E-02
   1 F= -.26847310E+03 E0= -.26847310E+03  d E =-.191011E-27
  in kB      14.48255    14.41859    14.34967     0.00000     0.00000    -0.01742
  largest force 18.2 meV/Å
point 4
DAV:   6    -0.268474384308E+03    0.98260E-06   -0.20861E-06  3270   0.141E-02
   1 F= -.26847438E+03 E0= -.26847438E+03  d E =-.887701E-27
  in kB      14.30670    14.35678    14.23181     0.00000     0.00000    -0.02349
  largest force 5.0 meV/Å
```

The last point's cell, positions and forces are:

```
  volume of cell :      375.04
      direct lattice vectors                 reciprocal lattice vectors
    -5.039605881 -0.000000000 -0.001746418    -0.198428528  0.000000000  0.000903076
    -0.032441495 -0.000000000 -7.128210069     0.000048615 -0.000000000 -0.140287894
    -0.000000000-10.439988692  0.000000000     0.000000000 -0.095785544  0.000000000

 POSITION                                       TOTAL-FORCE (eV/Angst)
 -----------------------------------------------------------------------------------
     -2.61254     -6.40334     -3.56730        -0.004808     -0.000545     -0.001087
     -0.07652     -4.03665     -0.00232        -0.004808      0.000545     -0.001087
     -4.54439     -1.07755     -3.60210         0.003791      0.000455     -0.000105
     -2.00836     -9.36244     -0.03712         0.003791     -0.000455     -0.000105
     -4.33506     -5.65648     -3.11469         0.000885      0.000039      0.000456
     -1.83148     -4.78350     -6.67792         0.000885     -0.000039      0.000456
     -0.71196     -3.82726     -1.79238         0.001918     -0.001788     -0.000672
     -4.54685     -4.12021     -5.29428         0.001127     -0.000617      0.000485
     -3.24798     -6.61272     -5.35735         0.001918      0.001788     -0.000672
     -2.01083     -6.31978     -1.72930         0.001127      0.000617      0.000485
     -4.05497     -1.28931     -5.51387        -0.000610     -0.000831     -0.000581
     -3.71538     -2.65990     -0.30542        -0.000871     -0.001548     -0.000128
     -1.21180     -7.78009     -3.86865        -0.000871      0.001548     -0.000128
     -2.51494     -9.34252     -5.17357        -0.001067      0.000992     -0.000295
     -0.91743     -2.08939     -6.77787         0.000369     -0.000609      0.000377
     -3.42101     -8.35060     -3.21464         0.000369      0.000609      0.000377
     -2.81851     -0.26727     -3.22185        -0.000204      0.000785      0.000802
     -0.31493    -10.17272     -6.78508        -0.000204     -0.000785      0.000802
     -4.18813     -5.61093     -0.47409         0.001538      0.000735      0.000348
     -1.68455     -4.82906     -4.03732         0.001538     -0.000735      0.000348
     -0.95907     -2.38547     -3.87682         0.000692     -0.002429      0.000703
     -3.46265     -8.05452     -0.31359         0.000692      0.002429      0.000703
     -1.12396     -7.47786     -6.76997        -0.000284      0.001085      0.000558
     -3.62754     -2.96213     -3.20674        -0.000284     -0.001085      0.000558
     -0.59790    -10.05394     -3.96199        -0.000936      0.000174     -0.000872
     -3.10148     -0.38605     -0.39876        -0.000936     -0.000174     -0.000872
     -5.01852     -1.09747     -1.61034        -0.001067     -0.000992     -0.000295
     -1.51895     -9.15068     -1.94889        -0.000610      0.000831     -0.000581
     -5.03698     -7.45209     -1.82556         0.000026      0.000035      0.000056
     -2.09289     -1.98172     -1.82051         0.000533      0.000132      0.000255
     -2.53340     -2.98789     -5.38879         0.000026     -0.000035      0.000056
     -4.62891     -8.45827     -5.38549         0.000533     -0.000132      0.000255
     -2.02766     -9.26539     -3.55482         0.000026     -0.000208      0.000047
     -4.56369     -1.17460     -7.11979         0.000026      0.000208      0.000047
     -2.62898     -6.39227     -7.08679        -0.002126     -0.001354     -0.000347
     -0.09296     -4.04772     -3.52182        -0.002126      0.001354     -0.000347
 -----------------------------------------------------------------------------------
    total drift:                               -0.030985     -0.000001     -0.016988
```

The levels, in eV, are:

```
on the mesh  k = 0.5000 0.3333 0.5000  highest filled -1.2038  lowest empty 4.1371
on the mesh  k = 0.5000 0.3333 0.0000  highest filled -1.2075  lowest empty 4.1371
at an edge   k = 0.4000 0.3333 0.5000  highest filled -1.2058  lowest empty 4.1414
at an edge   k = -0.4000 0.3333 0.0000  highest filled -1.2110  lowest empty 4.1416
```

The gap is 4.1371 − (-1.2038) = 5.3409 eV.

At a target of 5.00 GPa the points were:

```
point 1
DAV:  10    -0.268246330765E+03   -0.10303E-05   -0.74273E-07  3570   0.109E-02
   1 F= -.26824633E+03 E0= -.26824633E+03  d E =-.572864E-12
  in kB      36.88770    37.49369    37.24719     0.00000     0.00000    -0.08052
  largest force 33.4 meV/Å
point 2
DAV:   9    -0.268149593794E+03   -0.13847E-05   -0.22901E-06  3495   0.128E-02
   1 F= -.26814959E+03 E0= -.26814959E+03  d E =-.171897E-19
  in kB      43.61736    43.86028    43.91693     0.00000     0.00000     0.00152
  largest force 10.2 meV/Å
point 3
DAV:   8    -0.268144754457E+03   -0.34008E-06   -0.52383E-07  2985   0.778E-03
   1 F= -.26814475E+03 E0= -.26814475E+03  d E =-.125948E-19
  in kB      44.09670    44.20357    44.13950     0.00000     0.00000    -0.02585
  largest force 9.5 meV/Å
```

The last point's cell, positions and forces are:

```
  volume of cell :      359.64
      direct lattice vectors                 reciprocal lattice vectors
    -4.963257150 -0.000000000 -0.003918817    -0.201481387  0.000000000  0.001003478
    -0.035045640 -0.000000000 -7.036568001     0.000112209 -0.000000000 -0.142115294
    -0.000000000-10.297641415  0.000000000     0.000000000 -0.097109616  0.000000000

 POSITION                                       TOTAL-FORCE (eV/Angst)
 -----------------------------------------------------------------------------------
     -2.58395     -6.32912     -3.52419         0.002276     -0.009265      0.000175
     -0.08480     -3.96852     -0.00395         0.002276      0.009265      0.000175
     -4.46249     -1.08383     -3.54736        -0.000350     -0.001679      0.001189
     -1.96334     -9.21382     -0.02712        -0.000350      0.001679      0.001189
     -4.28763     -5.60991     -3.07065         0.000961      0.000095      0.001659
     -1.82352     -4.68773     -6.58697         0.000961     -0.000095      0.001659
     -0.73888     -3.77404     -1.76034         0.002513      0.001192      0.000844
     -4.47382     -4.07656     -5.24213         0.000629     -0.002625      0.001008
     -3.23803     -6.52360     -5.28058         0.002513     -0.001192      0.000844
     -1.97466     -6.22108     -1.72188         0.000629      0.002625      0.001008
     -3.97463     -1.26847     -5.43173        -0.001218      0.001158     -0.000898
     -3.64979     -2.63915     -0.31298         0.000527      0.000924     -0.000370
     -1.18568     -7.65849     -3.82930         0.000527     -0.000924     -0.000370
     -2.47673     -9.22745     -5.12492        -0.000316      0.000466     -0.000909
     -0.91755     -2.05389     -6.68297         0.000761     -0.000756     -0.000601
     -3.38166     -8.24375     -3.16664         0.000761      0.000756     -0.000601
     -2.76588     -0.28939     -3.17745        -0.001335      0.000442     -0.000946
     -0.30177    -10.00825     -6.69377        -0.001335     -0.000442     -0.000946
     -4.15920     -5.53339     -0.48816         0.000749      0.001301      0.001139
     -1.69509     -4.76425     -4.00449         0.000749     -0.001301      0.001139
     -0.95072     -2.33655     -3.83689        -0.000817     -0.002081     -0.001235
     -3.41483     -7.96110     -0.32056        -0.000817      0.002081     -0.001235
     -1.09879     -7.36739     -6.66760        -0.001538     -0.000639     -0.001172
     -3.56289     -2.93025     -3.15128        -0.001538      0.000639     -0.001172
     -0.55896     -9.92155     -3.92157        -0.001012     -0.001510     -0.000901
     -3.02307     -0.37609     -0.40525        -0.001012      0.001510     -0.000901
     -4.94083     -1.07019     -1.60860        -0.000316     -0.000466     -0.000909
     -1.47548     -9.02917     -1.91149        -0.001218     -0.001158     -0.000898
     -4.96248     -7.35839     -1.79694        -0.000378     -0.001432     -0.000895
     -2.05581     -1.94918     -1.79083         0.000213      0.000616      0.000588
     -2.49838     -2.93925     -5.31326        -0.000378      0.001432     -0.000895
     -4.55496     -8.34846     -5.31108         0.000213     -0.000616      0.000588
     -1.98747     -9.14655     -3.51088        -0.000160     -0.000499      0.000466
     -4.48662     -1.15109     -7.03113        -0.000160      0.000499      0.000466
     -2.60342     -6.29456     -6.99688        -0.001504      0.000190      0.000859
     -0.10427     -4.00308     -3.47664        -0.001504     -0.000190      0.000859
 -----------------------------------------------------------------------------------
    total drift:                                0.003939     -0.000000     -0.043572
```

The levels, in eV, are:

```
on the mesh  k = 0.5000 0.3333 0.5000  highest filled -0.9008  lowest empty 4.5035
on the mesh  k = 0.5000 0.3333 0.0000  highest filled -0.9053  lowest empty 4.5034
at an edge   k = 0.4000 0.3333 0.5000  highest filled -0.9029  lowest empty 4.5080
at an edge   k = -0.4000 0.3333 0.0000  highest filled -0.9094  lowest empty 4.5089
```

The gap is 4.5034 − (-0.9008) = 5.4042 eV.

At a target of 10.00 GPa the points were:

```
point 1
DAV:  10    -0.267534056455E+03    0.37748E-06   -0.63847E-07  3570   0.119E-02
   1 F= -.26753406E+03 E0= -.26753406E+03  d E =-.135615E-21
  in kB      81.31725    82.41570    82.12186     0.00000     0.00000     0.01036
  largest force 48.5 meV/Å
point 2
DAV:  10    -0.267274419444E+03   -0.17758E-05   -0.13978E-06  3300   0.937E-03
   1 F= -.26727442E+03 E0= -.26727442E+03  d E =-.441596E-33
  in kB      93.85485    94.27593    94.15401     0.00000     0.00000     0.02768
  largest force 41.8 meV/Å
point 3
DAV:   7    -0.267275074509E+03    0.16294E-05   -0.14966E-06  3555   0.179E-02
   1 F= -.26727507E+03 E0= -.26727507E+03  d E =-.463612E-32
  in kB      94.11662    94.24572    94.12862     0.00000     0.00000    -0.04163
  largest force 33.3 meV/Å
point 4
DAV:   6    -0.267284241898E+03    0.90054E-06   -0.30344E-06  3945   0.138E-02
   1 F= -.26728424E+03 E0= -.26728424E+03  d E =-.654838E-31
  in kB      93.55150    93.63399    93.56648     0.00000     0.00000    -0.03064
  largest force 4.5 meV/Å
```

The last point's cell, positions and forces are:

```
  volume of cell :      340.80
      direct lattice vectors                 reciprocal lattice vectors
    -4.862739630  0.000000000 -0.006867746    -0.205647012  0.000000000  0.001146772
    -0.038594805  0.000000000 -6.921083810     0.000204062 -0.000000000 -0.144487179
    -0.000000000-10.126356076  0.000000000     0.000000000 -0.098752206  0.000000000

 POSITION                                       TOTAL-FORCE (eV/Angst)
 -----------------------------------------------------------------------------------
     -2.54844     -6.24493     -3.46675        -0.001430     -0.003650      0.002155
     -0.09777     -3.88143     -0.00277        -0.001430      0.003650      0.002155
     -4.35763     -1.08694     -3.48047         0.002086      0.001908     -0.001209
     -1.90696     -9.03941     -0.01649         0.002086     -0.001908     -0.001209
     -4.21945     -5.55032     -3.01644        -0.000200      0.000048     -0.000119
     -1.80738     -4.57604     -6.47355        -0.000200     -0.000048     -0.000119
     -0.77058     -3.71115     -1.72026         0.000066      0.000235      0.000218
     -4.38076     -4.02479     -5.17601        -0.000282     -0.000099      0.000193
     -3.22125     -6.41520     -5.18424         0.000066     -0.000235      0.000218
     -1.93010     -6.10156     -1.71204        -0.000282      0.000099      0.000193
     -3.86926     -1.24354     -5.32923        -0.000538     -0.000954      0.000164
     -3.56218     -2.61476     -0.32188         0.000140     -0.000098     -0.000526
     -1.15010     -7.51159     -3.77899         0.000140      0.000098     -0.000526
     -2.42708     -9.08614     -5.06142        -0.000412     -0.001095     -0.000655
     -0.91650     -2.01348     -6.56207         0.000190     -0.000768     -0.000461
     -3.32857     -8.11288     -3.10496         0.000190      0.000768     -0.000461
     -2.69896     -0.31156     -3.12225        -0.000977     -0.000063      0.000743
     -0.28689     -9.81480     -6.57936        -0.000977      0.000063      0.000743
     -4.11710     -5.43371     -0.50301        -0.000730      0.000652      0.000195
     -1.70502     -4.69265     -3.96012        -0.000730     -0.000652      0.000195
     -0.93945     -2.27922     -3.78684        -0.000255     -0.000213     -0.000084
     -3.35152     -7.84714     -0.32973        -0.000255      0.000213     -0.000084
     -1.06538     -7.23089     -6.53990        -0.001329     -0.000460     -0.000448
     -3.47746     -2.89547     -3.08279        -0.001329      0.000460     -0.000448
     -0.51075     -9.76226     -3.87095         0.000192      0.000008      0.000814
     -2.92282     -0.36410     -0.41384         0.000192     -0.000008      0.000814
     -4.83915     -1.04021     -1.60431        -0.000412      0.001095     -0.000655
     -1.41859     -8.88282     -1.86525        -0.000538      0.000954      0.000164
     -4.86636     -7.23680     -1.76050         0.000646     -0.000962      0.000026
     -2.00771     -1.91133     -1.76023         0.000048     -0.000407      0.000091
     -2.45429     -2.88956     -5.21761         0.000646      0.000962      0.000026
     -4.45838     -8.21502     -5.22420         0.000048      0.000407      0.000091
     -1.93502     -9.00133     -3.45496         0.000804     -0.000698      0.000335
     -4.38569     -1.12503     -6.91893         0.000804      0.000698      0.000335
     -2.56960     -6.17627     -6.88296         0.001979     -0.002770     -0.001432
     -0.11894     -3.95009     -3.41899         0.001979      0.002770     -0.001432
 -----------------------------------------------------------------------------------
    total drift:                                0.004229      0.000001     -0.007858
```

The levels, in eV, are:

```
on the mesh  k = 0.5000 0.3333 0.5000  highest filled -0.4823  lowest empty 5.0112
on the mesh  k = 0.5000 0.3333 0.0000  highest filled -0.4876  lowest empty 5.0110
at an edge   k = 0.4000 0.3333 0.5000  highest filled -0.4849  lowest empty 5.0158
at an edge   k = -0.4000 0.3333 0.0000  highest filled -0.4930  lowest empty 5.0178
```

The gap is 5.0110 − (-0.4823) = 5.4933 eV.

Together, the points are:

| pressure (GPa) | volume (Å³/atom) | energy (meV/atom) | a, b, c (Å) | space group | gap (eV) | Li–F (Å) | Na–F (Å) | Si–F (Å) | Ti–F (Å) |
| --- | --- | --- | --- | --- | --- | --- | --- | --- | --- |
| 0.000 | 10.791 | 0.00 | 5.1020, 10.5675, 8.8117 | Pc | 5.289 | 2.0057 | 2.3829 | 1.6980 | 1.8703 |
| 2.013 | 10.418 | 2.22 | 5.0396, 10.4400, 8.7097 | Pc | 5.341 | 1.9780 | 2.3468 | 1.6943 | 1.8658 |
| 5.023 | 9.990 | 11.37 | 4.9633, 10.2976, 8.5875 | Pc | 5.404 | 1.9459 | 2.3052 | 1.6892 | 1.8598 |
| 10.001 | 9.467 | 35.28 | 4.8627, 10.1264, 8.4308 | Pc | 5.493 | 1.9061 | 2.2537 | 1.6817 | 1.8509 |

By 10.00 GPa the crystal's lengths have changed by -4.27% on average, and its mean bond lengths by -4.97% for Li–F, -5.42% for Na–F, -0.96% for Si–F and -1.03% for Ti–F. The columns of bonds follow the same pairs of atoms at every pressure, those that at rest are within 1.2 times an atom's nearest distance and under 1 Å longer than the sum of the covalent radii, or else under 1.1 times that sum, counting only a cation's distances to anions.

The Birch–Murnaghan equation of third order is P = (3K/2)(x⁷ − x⁵)[1 + (3/4)(K′ − 4)(x² − 1)], with x = (V₀/V)^(1/3). With V₀ held at 10.791 Å³/atom, a fit to 4 points gives K = 51.7 ± 0.2 GPa and K′ = 6.02 ± 0.05, where the error bars are the standard errors of the fit. It returns the pressures 0.000 2.019 5.019 10.002 GPa, and misses none by more than 0.006. A single crystal under pressure has the same stress everywhere, so K should equal Reuss's bound from the elastic tensor, which is 51.2 GPa.

The parabola through the three points nearest to zero pressure gives the gap a slope of +27.9 ± 2.1 meV/GPa. Against the logarithm of the volume the slope, which is the gap's deformation potential, is -1.47 ± 0.05 eV. The error bar is the largest change as further points join the fit.

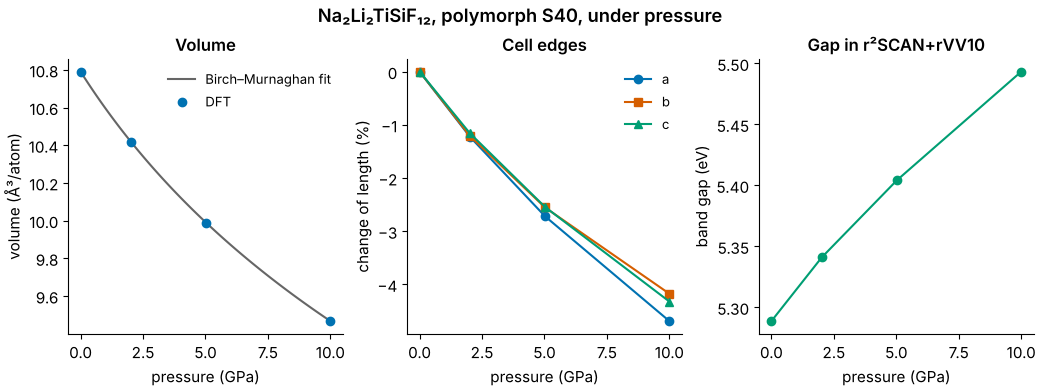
The volume of polymorph S40 against pressure (left), and the change in its cell's edges (middle) and its gap in DFT (right). That is the conventional Pc cell of these runs, whose a, b and c at rest are 5.10, 10.57 and 8.81 Å. At 10.00 GPa the volume is 12.3% smaller than at rest.

### As a strained film

The (0 1 0) planes are the lattice's most widely spaced, with the normal (0.00, 1.00, 0.00), and are the one orientation tried for a film. That plane is stretched or squeezed equally in all directions, as a substrate would hold it, with a positive misfit for a stretch, while the atoms, the thickness and the tilt of the cell's third axis relax. The cell is bulk crystal, with no surface or interface.

At a misfit of -2.0% the points were:

```
point 1
DAV:  10    -0.268446296430E+03   -0.15974E-05   -0.67460E-07  3555   0.112E-02
   1 F= -.26844630E+03 E0= -.26844630E+03  d E =-.647104E-66
  in kB      12.84205    -8.47848    19.12817     0.00000     0.00000     0.18214
  largest force 20.1 meV/Å
point 2
DAV:   9    -0.268448344973E+03    0.40167E-07   -0.90458E-07  3360   0.105E-02
   1 F= -.26844834E+03 E0= -.26844834E+03  d E =-.116877E-11
  in kB      13.72043    -5.96729    20.16210     0.00000     0.00000     0.36776
  largest force 14.4 meV/Å
point 3
DAV:   8    -0.268448523747E+03   -0.89155E-06   -0.14126E-06  2970   0.127E-02
   1 F= -.26844852E+03 E0= -.26844852E+03  d E =-.735387E-12
  in kB      13.98202    -5.47552    20.43358     0.00000     0.00000     0.35258
  largest force 9.5 meV/Å
```

The last point's cell, positions and forces are:

```
  volume of cell :      378.36
      direct lattice vectors                 reciprocal lattice vectors
    -4.999961700  0.000000000  0.000439800    -0.200001459  0.000000000  0.000824805
    -0.029118900  0.000000000 -7.060851100    -0.000012458  0.000000000 -0.141625935
    -0.000000000-10.717180517  0.000000000    -0.000000000 -0.093308123  0.000000000

 POSITION                                       TOTAL-FORCE (eV/Angst)
 -----------------------------------------------------------------------------------
     -2.56636     -6.55287     -3.54300         0.001266      0.002325      0.004744
     -0.05182     -4.16431     -0.01279         0.001266     -0.002325      0.004744
     -4.52941     -1.10341     -3.56905        -0.007075      0.006247      0.001287
     -2.01487     -9.61377     -0.03884        -0.007075     -0.006247      0.001287
     -4.29606     -5.76336     -3.08375         0.000503     -0.001410     -0.000265
     -1.81064     -4.95382     -6.61440         0.000503      0.001410     -0.000265
     -0.71545     -3.91512     -1.76005         0.000657      0.001013      0.002016
     -4.49774     -4.21567     -5.25493         0.001112      0.000128     -0.000105
     -3.22999     -6.80206     -5.29025         0.000657     -0.001013      0.002016
     -1.98320     -6.50151     -1.72472         0.001112     -0.000128     -0.000105
     -4.01461     -1.33358     -5.44228         0.001314     -0.000361     -0.000709
     -3.68462     -2.69667     -0.30437        -0.000688      0.000317      0.000290
     -1.19920     -8.02051     -3.83502        -0.000688     -0.000317      0.000290
     -2.50079     -9.58557     -5.13542         0.000676      0.000420      0.001241
     -0.91934     -2.12678     -6.70926         0.000990     -0.000735     -0.000510
     -3.40476     -8.59041     -3.17862         0.000990      0.000735     -0.000510
     -2.80424     -0.23767     -3.17961         0.000444      0.000267     -0.000808
     -0.31882    -10.47951     -6.71026         0.000444     -0.000267     -0.000808
     -4.15625     -5.77757     -0.46517         0.000363      0.001276     -0.000208
     -1.67083     -4.93961     -3.99582         0.000363     -0.001276     -0.000208
     -0.94835     -2.47510     -3.84346         0.002646     -0.000297     -0.000246
     -3.43377     -8.24208     -0.31282         0.002646      0.000297     -0.000246
     -1.10126     -7.66387     -6.69579         0.000474     -0.001614     -0.000092
     -3.58669     -3.05331     -3.16514         0.000474      0.001614     -0.000092
     -0.59130    -10.31027     -3.91982        -0.001444      0.000315     -0.001504
     -3.07673     -0.40691     -0.38917        -0.001444     -0.000315     -0.001504
     -4.98621     -1.13161     -1.60477         0.000676     -0.000420      0.001241
     -1.50007     -9.38360     -1.91207         0.001314      0.000361     -0.000709
     -4.99488     -7.64045     -1.82484        -0.002791     -0.001854     -0.001655
     -2.07554     -2.01656     -1.81601        -0.000328     -0.001189     -0.000482
     -2.50946     -3.07673     -5.35548        -0.002791      0.001854     -0.001655
     -4.59008     -8.70062     -5.34621        -0.000328      0.001189     -0.000482
     -2.01597     -9.50939     -3.51381        -0.000251      0.001869     -0.000270
     -4.53051     -1.20779     -7.04402        -0.000251     -0.001869     -0.000270
     -2.59747     -6.57205     -7.01206         0.002133     -0.001098     -0.002723
     -0.08293     -4.14513     -3.48186         0.002133      0.001098     -0.002723
 -----------------------------------------------------------------------------------
    total drift:                               -0.032664      0.000000      0.026566
```

The levels, in eV, are:

```
on the mesh  k = 0.5000 0.3333 0.5000  highest filled -1.2551  lowest empty 4.0359
on the mesh  k = 0.5000 0.3333 0.0000  highest filled -1.2571  lowest empty 4.0359
at an edge   k = 0.4000 0.3333 0.5000  highest filled -1.2563  lowest empty 4.0403
at an edge   k = -0.4000 0.3333 0.0000  highest filled -1.2594  lowest empty 4.0394
```

The gap is 4.0359 − (-1.2551) = 5.2910 eV.

At a misfit of +2.0% the points were:

```
point 1
DAV:  10    -0.268457691431E+03   -0.12813E-05   -0.77659E-07  3540   0.116E-02
   1 F= -.26845769E+03 E0= -.26845769E+03  d E =-.115648E-14
  in kB     -21.77050    -2.63321   -25.51131     0.00000     0.00000    -0.22710
  largest force 23.4 meV/Å
point 2
DAV:   9    -0.268459344280E+03    0.55483E-06   -0.14054E-06  3390   0.115E-02
   1 F= -.26845934E+03 E0= -.26845934E+03  d E =-.287694E-68
  in kB     -22.12195    -5.25177   -26.09828     0.00000     0.00000    -0.17008
  largest force 19.6 meV/Å
point 3
DAV:   9    -0.268459309806E+03   -0.10850E-05   -0.39387E-07  2940   0.748E-03
   1 F= -.26845931E+03 E0= -.26845931E+03  d E =-.307910E-68
  in kB     -22.30066    -5.91673   -26.01618     0.00000     0.00000    -0.18728
  largest force 19.5 meV/Å
point 4
DAV:   7    -0.268459473278E+03   -0.18902E-06   -0.78319E-07  3405   0.122E-02
   1 F= -.26845947E+03 E0= -.26845947E+03  d E =-.559969E-68
  in kB     -22.23049    -5.44434   -25.98415     0.00000     0.00000    -0.18352
  largest force 7.6 meV/Å
```

The last point's cell, positions and forces are:

```
  volume of cell :      398.97
      direct lattice vectors                 reciprocal lattice vectors
    -5.204041700 -0.000000000  0.000457800    -0.192158268  0.000000000  0.000792461
    -0.030307500 -0.000000000 -7.349049100    -0.000011970 -0.000000000 -0.136071977
     0.000000000-10.431884286  0.000000000     0.000000000 -0.095859959  0.000000000

 POSITION                                       TOTAL-FORCE (eV/Angst)
 -----------------------------------------------------------------------------------
     -2.68939     -6.38723     -3.68749         0.000527     -0.000015     -0.002664
     -0.07222     -4.04466     -0.01320         0.000527      0.000015     -0.002664
     -4.70656     -1.06211     -3.70934        -0.006814      0.001847      0.002867
     -2.08939     -9.36977     -0.03504        -0.006814     -0.001847      0.002867
     -4.44868     -5.64028     -3.22815         0.000782      0.000603      0.000515
     -1.86181     -4.79160     -6.90290         0.000782     -0.000603      0.000515
     -0.66550     -3.84103     -1.88516         0.001331     -0.001112     -0.000147
     -4.71578     -4.10523     -5.42038         0.000959     -0.000580      0.000599
     -3.28268     -6.59085     -5.55945         0.001331      0.001112     -0.000147
     -2.09860     -6.32665     -1.74609         0.000959      0.000580      0.000599
     -4.23009     -1.27937     -5.72056        -0.000179      0.000009     -0.000342
     -3.85633     -2.65576     -0.29116         0.000084     -0.000382      0.000358
     -1.26946     -7.77613     -3.96591         0.000084      0.000382      0.000358
     -2.58667     -9.32548     -5.28921        -0.000635      0.001082      0.000799
     -0.91509     -2.10568     -7.00679         0.000471     -0.001022      0.000649
     -3.50195     -8.32620     -3.33204         0.000471      0.001022      0.000649
     -2.92006     -0.26099     -3.33777        -0.000265      0.000448     -0.000575
     -0.33320    -10.17090     -7.01252        -0.000265     -0.000448     -0.000575
     -4.26584     -5.59335     -0.46134         0.001183      0.000665      0.000180
     -1.67897     -4.83854     -4.13609         0.001183     -0.000665      0.000180
     -0.98073     -2.39008     -3.97271         0.000521     -0.001562     -0.000039
     -3.56760     -8.04180     -0.29796         0.000521      0.001562     -0.000039
     -1.18978     -7.49312     -7.01061         0.000205      0.001006     -0.000120
     -3.77665     -2.93877     -3.33586         0.000205     -0.001006     -0.000120
     -0.67047    -10.05472     -4.06264        -0.001183     -0.000139     -0.000893
     -3.25734     -0.37716     -0.38789        -0.001183      0.000139     -0.000893
     -5.17353     -1.10640     -1.61446        -0.000635     -0.001082      0.000799
     -1.61292     -9.15251     -2.04627        -0.000179     -0.000009     -0.000342
     -5.19772     -7.45837     -1.87266         0.000957      0.001221     -0.000221
     -2.16667     -1.99021     -1.87521         0.001270     -0.000802     -0.000101
     -2.61085     -2.97351     -5.54742         0.000957     -0.001221     -0.000221
     -4.78385     -8.44167     -5.54950         0.001270      0.000802     -0.000101
     -2.10587     -9.25355     -3.66478         0.000487     -0.000685      0.000000
     -4.72305     -1.17833     -7.33908         0.000487      0.000685      0.000000
     -2.69880     -6.39143     -7.31438         0.000297      0.000178     -0.000865
     -0.08163     -4.04045     -3.64009         0.000297     -0.000178     -0.000865
 -----------------------------------------------------------------------------------
    total drift:                               -0.019432     -0.000000     -0.014753
```

The levels, in eV, are:

```
on the mesh  k = 0.5000 0.3333 0.5000  highest filled -1.6046  lowest empty 3.6679
on the mesh  k = 0.5000 0.3333 0.0000  highest filled -1.6084  lowest empty 3.6676
at an edge   k = 0.4000 0.3333 0.5000  highest filled -1.6064  lowest empty 3.6710
at an edge   k = -0.4000 0.3333 0.0000  highest filled -1.6112  lowest empty 3.6715
```

The gap is 3.6676 − (-1.6046) = 5.2722 eV.

The stress that the unstrained cell keeps does work on any strain, which would favour one sign. So the strain energy is the energy less V₀ σ₀:ε, where ε is the whole strain of the relaxed cell. Together, the points are:

| misfit (%) | energy (meV/atom) | strain energy (meV/atom) | from the elastic tensor (meV/atom) | mean tension in the plane (GPa) | strain along the normal (%) | space group | gap (eV) |
| --- | --- | --- | --- | --- | --- | --- | --- |
| -2.0 | 2.94 | 2.93 | 2.74 | -2.300 | 1.42 | Pc | 5.291 |
| 0.0 | 0.00 | 0.00 | 0.00 | 0.000 | 0.00 | Pc | 5.289 |
| 2.0 | 2.63 | 2.64 | 2.74 | 1.862 | -1.28 | Pc | 5.272 |

The elastic tensor gives this plane a biaxial modulus M of 101.7 GPa, an energy of M e² per volume, and a strain along the normal of -0.70 e. The strain energies depart from that as the response stops being linear.

A strain can split a band edge or change which band it is, so the gap's slope is given for each side, from the unstrained point and the nearest other. For each 1% by which the misfit rises it is -1 meV when squeezed and -8 meV when stretched.

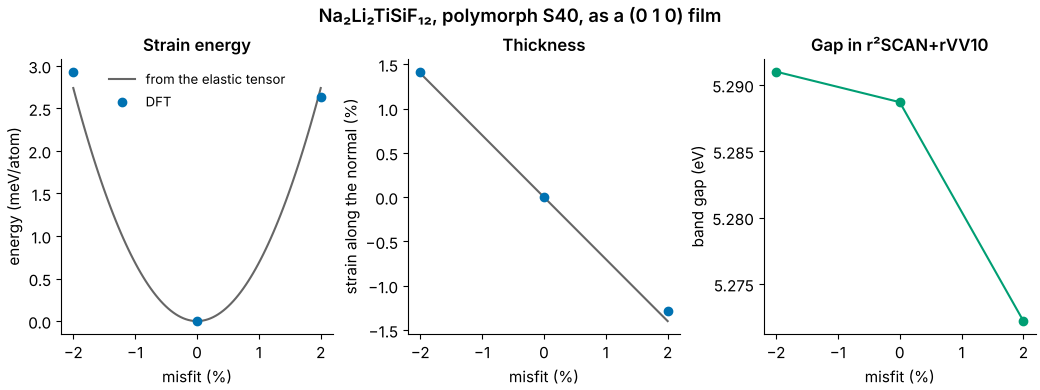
The strain energy of polymorph S40 when its (0 1 0) plane is stretched or squeezed equally in all directions (left), and its strain along the normal (middle) and its gap in DFT (right). The grey lines are what the elastic tensor predicts.

### How far to trust it

The error bars are those of the fits, and leave out the functional's error and the effect of temperature. These runs follow this polymorph alone, in its own cell and symmetry, so they would miss most transitions. These gaps are those of r²SCAN+rVV10, which are usually too small, so their changes mean more than their sizes.

Further known sources of error: the PAW files or their frozen cores.

## Ideal strength of Na2Li2TiSiF12, polymorph S40

The ideal strength is the highest stress that a perfect crystal bears before it gives way. A real one fails at its flaws far sooner, but the ideal strength sets the limit, and shows which bonds go first and whether shear or tension is the easier way to fail.

The settings and the unstrained structure are those of the elastic constants: VASP with plane waves up to 600 eV and r²SCAN+rVV10, in a cell of 36 atoms with a 4×3×2 k-mesh. There is no spin polarisation or spin–orbit coupling. A load is applied in steps, each to the last one's relaxed cell. One strain is imposed, and the other five and the atoms relax until those stresses match the unstrained cell's, to forces under 10 meV/Å, or 20 after eight points. A relaxation starts from a guess in the open learned potential PET-OMat, where that stays near the start. That guess could break a bond too soon, so where the stress falls by over 3% straight after its highest, the step is done again without it. A load ends once its stress has fallen by about 2% from its highest, or after twelve steps, or at a step that doesn't settle. So only the first peak is found, which may be a slip or a change of structure rather than a fracture. The first pull is across the most widely spaced planes. The shear slides the most widely spaced planes along their shortest repeat, in one sense only. The cell keeps whatever symmetry the load leaves it, so a weaker way of failing that breaks that symmetry, or needs a larger cell, would be missed. The numbers of k-points and of points in the Fourier grids stay as they were, so along a stretch the k-mesh gets finer and the grids coarser.

For each point the listings have VASP's last cycle, its energy in eV and its stress, and then the largest force. The stress is in kbar, in the order xx, yy, zz, xy, yz, zx, and is positive in compression. In the tables it is multiplied by −0.1 and resolved on the load. It is the true stress, and the strain is the engineering one. Normal stresses first have the finite basis's offset taken off, which is 0.569 GPa, with tension positive, times the unstrained volume over the cell's own. The unstrained cell keeps a stress of -0.006 -0.008 -0.003 0.000 0.002 0.000 GPa, with tension positive and in the order xx, yy, zz, yz, xz, xy. Indices are the conventional cell's, and Cartesian directions refer to the frame that has x along a and y along b. The unstrained cell's last point was:

```
DAV:   5    -0.268554253500E+03    0.31592E-07   -0.12805E-07  2940   0.355E-03
   1 F= -.26855425E+03 E0= -.26855425E+03  d E =-.927819E-47
  in kB      -5.62303    -5.60872    -5.65640     0.00000     0.00000    -0.02290
```

Gaps are followed on the k-mesh alone, whose points are in the calculated cell's reciprocal vectors, so the true one may be smaller.

The levels, in eV, are:

```
on the mesh  k = 0.5000 0.3333 0.5000  highest filled -1.4402  lowest empty 3.8486
on the mesh  k = 0.5000 0.3333 0.0000  highest filled -1.4431  lowest empty 3.8485
```

The gap is 3.8485 − (-1.4402) = 5.2887 eV.

### The pull along [0 1 0]

In Cartesian axes the pull is along (0.00, 1.00, 0.00). Each step adds a strain of 4% to the last cell. At step 3 the stress fell when the relaxation started from the guess, so that run is set aside, and from that step on the listings are of runs without one.

Step 1:

```
point 1
DAV:  10    -0.268425963143E+03   -0.40459E-06   -0.80714E-07  3540   0.105E-02
   1 F= -.26842596E+03 E0= -.26842596E+03  d E =-.726538E-14
  in kB      -3.87669   -29.89348    -3.18966     0.00000     0.00000     0.10192
  largest force 31.1 meV/Å
point 2
DAV:   7    -0.268427706302E+03    0.79680E-06   -0.90628E-06  5310   0.281E-02
   1 F= -.26842771E+03 E0= -.26842771E+03  d E =-.182376E-17
  in kB      -5.29759   -30.59221    -5.35148     0.00000     0.00000     0.02034
  largest force 29.8 meV/Å
point 3
DAV:   9    -0.268427912812E+03    0.65211E-06   -0.34451E-07  2925   0.604E-03
   1 F= -.26842791E+03 E0= -.26842791E+03  d E =-.958026E-16
  in kB      -5.65414   -30.49305    -5.86529     0.00000     0.00000    -0.08935
  largest force 14.3 meV/Å
point 4
DAV:   8    -0.268428097245E+03   -0.92397E-06   -0.36939E-07  2955   0.800E-03
   1 F= -.26842810E+03 E0= -.26842810E+03  d E =-.107973E-15
  in kB      -5.49600   -30.48902    -5.53080     0.00000     0.00000    -0.03501
  largest force 3.4 meV/Å
```

The last point's cell, positions and forces are:

```
  volume of cell :      396.43
      direct lattice vectors                 reciprocal lattice vectors
    -5.039839831 -0.000000000  0.000077073    -0.198418991  0.000000000  0.000828569
    -0.029887488 -0.000000000 -7.157215820    -0.000002137 -0.000000000 -0.139719126
     0.000000000-10.990224300  0.000000000     0.000000000 -0.090989954  0.000000000

 POSITION                                       TOTAL-FORCE (eV/Angst)
 -----------------------------------------------------------------------------------
     -2.56138     -6.68662     -3.59968         0.000171      0.002251      0.000122
     -0.02651     -4.30361     -0.02111         0.000171     -0.002251      0.000122
     -4.59716     -1.09728     -3.63281        -0.000190     -0.002868      0.001755
     -2.06230     -9.89295     -0.05424        -0.000190      0.002868      0.001755
     -4.30409     -5.85024     -3.13842         0.000227     -0.000326      0.000045
     -1.79912     -5.13999     -6.71707         0.000227      0.000326      0.000045
     -0.67737     -4.01332     -1.79061         0.000308     -0.000130     -0.000175
     -4.53948     -4.29100     -5.31676        -0.000279      0.000265      0.000032
     -3.21223     -6.97691     -5.36918         0.000308      0.000130     -0.000175
     -2.00462     -6.69923     -1.73819        -0.000279     -0.000265      0.000032
     -4.07611     -1.36994     -5.52786        -0.000915     -0.000628     -0.000555
     -3.72213     -2.73414     -0.29457        -0.000786     -0.000321      0.000463
     -1.21716     -8.25609     -3.87321        -0.000786      0.000321      0.000463
     -2.52553     -9.81070     -5.18880        -0.000560      0.000550      0.001000
     -0.93230     -2.17579     -6.80953         0.000006     -0.000493     -0.000035
     -3.43728     -8.81443     -3.23089         0.000006      0.000493     -0.000035
     -2.84888     -0.19886     -3.23000        -0.000331      0.000513      0.000036
     -0.34390    -10.79136     -6.80865        -0.000331     -0.000513      0.000036
     -4.15642     -5.94089     -0.45226         0.000385     -0.000284     -0.000251
     -1.65144     -5.04934     -4.03091         0.000385      0.000284     -0.000251
     -0.95138     -2.56126     -3.87881        -0.000375     -0.001189     -0.000280
     -3.45635     -8.42896     -0.30016        -0.000375      0.001189     -0.000280
     -1.10733     -7.86102     -6.80021        -0.000376      0.000796     -0.000062
     -3.61231     -3.12920     -3.22157        -0.000376     -0.000796     -0.000062
     -0.62710    -10.55880     -3.95990        -0.000556      0.000696      0.000248
     -3.13208     -0.43142     -0.38126        -0.000556     -0.000696      0.000248
     -5.03050     -1.17953     -1.61015        -0.000560     -0.000550      0.001000
     -1.54125     -9.62028     -1.94929        -0.000915      0.000628     -0.000555
     -5.02738     -7.83391     -1.86014         0.001063     -0.001405      0.000092
     -2.10056     -2.06154     -1.84689         0.000498     -0.000356     -0.000135
     -2.52240     -3.15632     -5.43879         0.001063      0.001405      0.000092
     -4.63543     -8.92868     -5.42546         0.000498      0.000356     -0.000135
     -2.05017     -9.74069     -3.55831        -0.000099     -0.000909     -0.000235
     -4.58503     -1.24953     -7.13688        -0.000099      0.000909     -0.000235
     -2.60087     -6.76059     -7.10610         0.001809      0.000810     -0.002064
     -0.06600     -4.22964     -3.52753         0.001809     -0.000810     -0.002064
 -----------------------------------------------------------------------------------
    total drift:                                0.010133     -0.000001      0.013913
```

The levels, in eV, are:

```
on the mesh  k = 0.5000 0.3333 0.5000  highest filled -1.5715  lowest empty 3.6656
on the mesh  k = 0.5000 0.3333 0.0000  highest filled -1.5727  lowest empty 3.6656
```

The gap is 3.6656 − (-1.5715) = 5.2371 eV.

Step 2:

```
point 1
DAV:  10    -0.268103688471E+03   -0.17649E-06   -0.62916E-07  3495   0.914E-03
   1 F= -.26810369E+03 E0= -.26810369E+03  d E =-.363137E-28
  in kB      -3.85901   -43.68836    -3.09847     0.00000     0.00000    -0.03320
  largest force 24.5 meV/Å
point 2
DAV:   9    -0.268106739376E+03    0.13177E-05   -0.21432E-06  4065   0.211E-02
   1 F= -.26810674E+03 E0= -.26810674E+03  d E =-.184339E-23
  in kB      -5.31442   -42.89295    -5.22523     0.00000     0.00000     0.06108
  largest force 20.0 meV/Å
point 3
DAV:   7    -0.268107262846E+03   -0.13406E-05   -0.88768E-06  5805   0.355E-02
   1 F= -.26810726E+03 E0= -.26810726E+03  d E =-.165305E-21
  in kB      -5.69804   -43.02915    -5.90788     0.00000     0.00000    -0.07599
  largest force 10.7 meV/Å
point 4
DAV:   7    -0.268106933760E+03   -0.59499E-07   -0.22343E-06  3930   0.164E-02
   1 F= -.26810693E+03 E0= -.26810693E+03  d E =-.187615E-21
  in kB      -5.29080   -42.84494    -5.34332     0.00000     0.00000    -0.04585
  largest force 9.5 meV/Å
```

The last point's cell, positions and forces are:

```
  volume of cell :      405.44
      direct lattice vectors                 reciprocal lattice vectors
    -5.003818540 -0.000000000  0.001974064    -0.199847075 -0.000000000  0.000760664
    -0.026982065 -0.000000000 -7.088916991    -0.000055652  0.000000000 -0.141065060
     0.000000000-11.429833300 -0.000000000     0.000000000 -0.087490340  0.000000000

 POSITION                                       TOTAL-FORCE (eV/Angst)
 -----------------------------------------------------------------------------------
     -2.50517     -6.84078     -3.57573        -0.001673     -0.000845      0.007350
     -4.99359     -4.58906     -0.03028        -0.001673      0.000845      0.007350
     -4.60267     -1.06861     -3.60814        -0.002270      0.001816      0.000508
     -2.08727    -10.36122     -0.06467        -0.002270     -0.001816      0.000508
     -4.25229     -5.99147     -3.12316        -0.003416     -0.003331      0.002250
     -1.76387     -5.43836     -6.66861        -0.003416      0.003331      0.002250
     -0.65803     -4.16106     -1.74847        -0.002853     -0.001403      0.001396
     -4.49217     -4.41758     -5.28693        -0.000733     -0.002095      0.000644
     -3.17343     -7.26877     -5.29194        -0.002853      0.001403      0.001396
     -1.97677     -7.01225     -1.74346        -0.000733      0.002095      0.000644
     -4.05739     -1.41394     -5.45365         0.001006     -0.000605      0.001173
     -3.72003     -2.78407     -0.28402         0.003086     -0.002784     -0.000335
     -1.23161     -8.64577     -3.82947         0.003086      0.002784     -0.000335
     -2.52184    -10.20327     -5.15796         0.001855      0.006884     -0.004852
     -0.96389     -2.18915     -6.73625         0.000798     -0.002934     -0.001433
     -3.45231     -9.24068     -3.19080         0.000798      0.002934     -0.001433
     -2.83209     -0.17310     -3.20220        -0.000751     -0.000360     -0.000587
     -0.34367    -11.25673     -6.74764        -0.000751      0.000360     -0.000587
     -4.11540     -6.23799     -0.45104        -0.001427     -0.000185      0.000411
     -1.62698     -5.19185     -3.99649        -0.001427      0.000185      0.000411
     -0.92018     -2.68419     -3.83065        -0.001040     -0.002695     -0.001629
     -3.40860     -8.74564     -0.28520        -0.001040      0.002695     -0.001629
     -1.05718     -8.13817     -6.71722         0.000890      0.001060     -0.002811
     -3.54560     -3.29166     -3.17177         0.000890     -0.001060     -0.002811
     -0.62765    -10.94962     -3.92586         0.001226     -0.000079     -0.000722
     -3.11606     -0.48021     -0.38041         0.001226      0.000079     -0.000722
     -0.00644     -1.22656     -1.61449         0.001855     -0.006884     -0.004852
     -1.54199    -10.01589     -1.91018         0.001006      0.000605      0.001173
     -4.99650     -8.18851     -1.84777         0.004354     -0.008316     -0.001324
     -2.09093     -2.14160     -1.82443        -0.000484     -0.002435      0.001515
     -2.50808     -3.24132     -5.39322         0.004354      0.008316     -0.001324
     -4.60633     -9.28823     -5.36790        -0.000484      0.002435      0.001515
     -2.05452    -10.13600     -3.51977         0.000700     -0.001559     -0.000654
     -4.56992     -1.29383     -7.06324         0.000700      0.001559     -0.000654
     -2.55901     -7.06851     -7.03109         0.000734     -0.004985     -0.000901
     -0.04360     -4.36132     -3.48761         0.000734      0.004985     -0.000901
 -----------------------------------------------------------------------------------
    total drift:                               -0.019288      0.000000     -0.034561
```

The levels, in eV, are:

```
on the mesh  k = -0.2500 0.3333 0.0000  highest filled -1.6970  lowest empty 3.5029
on the mesh  k = 0.5000 0.3333 0.5000  highest filled -1.6971  lowest empty 3.4922
```

The gap is 3.4922 − (-1.6970) = 5.1892 eV.

Step 3:

```
point 1
DAV:  10    -0.267379811285E+03   -0.90978E-06   -0.83011E-07  3450   0.115E-02
   1 F= -.26737981E+03 E0= -.26737981E+03  d E =-.152200E-19
  in kB     -32.78463  -107.59551   -21.12149     0.00000     0.00000    -1.29082
  largest force 929.0 meV/Å
point 2
DAV:  14    -0.267709542022E+03   -0.10383E-05   -0.11251E-06  2970   0.744E-03
   1 F= -.26770954E+03 E0= -.26770954E+03  d E =-.510686E-44
  in kB      -4.59987   -44.55001    -7.79923     0.00000     0.00000    -0.32177
  largest force 93.6 meV/Å
point 3
DAV:  15    -0.267735907886E+03    0.10153E-05   -0.38364E-07  3045   0.671E-03
   1 F= -.26773591E+03 E0= -.26773591E+03  d E =-.169906E-47
  in kB      -3.29807   -36.72419    -7.88093     0.00000     0.00000    -0.38631
  largest force 100.2 meV/Å
point 4
DAV:  13    -0.267746869464E+03   -0.15028E-07   -0.30527E-06  4320   0.142E-02
   1 F= -.26774687E+03 E0= -.26774687E+03  d E =-.235098E-48
  in kB      -5.63622   -36.36849    -4.63652     0.00000     0.00000     0.05863
  largest force 112.5 meV/Å
point 5
DAV:   9    -0.267749607249E+03   -0.12240E-05   -0.12436E-06  3540   0.140E-02
   1 F= -.26774961E+03 E0= -.26774961E+03  d E =-.287510E-46
  in kB      -5.30150   -35.86932    -5.09484     0.00000     0.00000    -0.10582
  largest force 19.6 meV/Å
point 6
DAV:   7    -0.267749834224E+03   -0.79831E-06   -0.19629E-06  3765   0.200E-02
   1 F= -.26774983E+03 E0= -.26774983E+03  d E =-.848678E-46
  in kB      -5.24018   -35.99134    -5.47380     0.00000     0.00000    -0.05294
  largest force 14.6 meV/Å
point 7
DAV:   7    -0.267749884051E+03    0.16380E-05   -0.18484E-06  4155   0.148E-02
   1 F= -.26774988E+03 E0= -.26774988E+03  d E =-.284776E-45
  in kB      -5.23694   -36.06133    -5.50164     0.00000     0.00000     0.00461
  largest force 19.5 meV/Å
point 8
DAV:   7    -0.267750170812E+03   -0.47435E-06   -0.10261E-06  3405   0.120E-02
   1 F= -.26775017E+03 E0= -.26775017E+03  d E =-.189090E-46
  in kB      -5.19743   -35.93520    -5.19354     0.00000     0.00000     0.01868
  largest force 10.4 meV/Å
point 9
DAV:   9    -0.267750302533E+03    0.11204E-05   -0.37013E-06  4050   0.139E-02
   1 F= -.26775030E+03 E0= -.26775030E+03  d E =-.128938E-46
  in kB      -5.35739   -36.03935    -5.14372     0.00000     0.00000    -0.02150
  largest force 30.2 meV/Å
point 10
DAV:   7    -0.267750381731E+03    0.13681E-06   -0.32352E-06  4305   0.245E-02
   1 F= -.26775038E+03 E0= -.26775038E+03  d E =-.140595E-45
  in kB      -5.34593   -36.08220    -5.28605     0.00000     0.00000    -0.03039
  largest force 9.7 meV/Å
```

The last point's cell, positions and forces are:

```
  volume of cell :      416.53
      direct lattice vectors                 reciprocal lattice vectors
    -5.025751163 -0.000000000  0.016620732    -0.198974636 -0.000000000  0.000179918
    -0.006304390 -0.000000000 -6.972137554    -0.000474331  0.000000000 -0.143427608
     0.000000000-11.887026600 -0.000000000     0.000000000 -0.084125327  0.000000000

 POSITION                                       TOTAL-FORCE (eV/Angst)
 -----------------------------------------------------------------------------------
     -2.54960     -6.83932     -3.49278        -0.004242      0.007277      0.003246
     -0.03357     -5.04771     -0.01502        -0.004242     -0.007277      0.003246
     -4.60381     -1.05591     -3.51300         0.001008     -0.005176     -0.000161
     -2.08778    -10.83112     -0.03525         0.001008      0.005176     -0.000161
     -4.21616     -6.01326     -3.08229         0.000716     -0.000834     -0.001422
     -1.70644     -5.87377     -6.57667         0.000716      0.000834     -0.001422
     -0.58902     -4.28405     -1.66537         0.000098     -0.003339     -0.000307
     -4.51375     -4.48663     -5.23348         0.001563     -0.003496     -0.000240
     -3.10505     -7.60298     -5.14312         0.000098      0.003339     -0.000307
     -1.99772     -7.40039     -1.75573         0.001563      0.003496     -0.000240
     -4.06717     -1.39864     -5.32544         0.000065     -0.002693     -0.000821
     -3.72355     -2.73918     -0.27746         0.001285     -0.009646      0.000335
     -1.21383     -9.14785     -3.77184         0.001285      0.009646      0.000335
     -2.53116    -10.67126     -5.09714        -0.000728      0.002529     -0.000910
     -0.95387     -2.15409     -6.62249        -0.002158     -0.002488      0.000775
     -3.46359     -9.73294     -3.12811        -0.002158      0.002488      0.000775
     -2.83337     -0.19383     -3.14415        -0.000760      0.000670     -0.000280
     -0.32365    -11.69320     -6.63853        -0.000760     -0.000670     -0.000280
     -4.12081     -6.64129     -0.43201         0.000352      0.003202     -0.000489
     -1.61109     -5.24573     -3.92639         0.000352     -0.003202     -0.000489
     -0.92004     -2.74138     -3.74298         0.002436     -0.005724      0.000731
     -3.42976     -9.14565     -0.24860         0.002436      0.005724      0.000731
     -1.04177     -8.56587     -6.62542         0.000284      0.006822      0.000802
     -3.55150     -3.32116     -3.13105         0.000284     -0.006822      0.000802
     -0.64098    -11.44212     -3.86441        -0.000320      0.002679     -0.000897
     -3.15070     -0.44491     -0.37003        -0.000320     -0.002679     -0.000897
     -0.01513     -1.21577     -1.61938        -0.000728     -0.002529     -0.000910
     -1.55114    -10.48839     -1.84768         0.000065      0.002693     -0.000821
     -0.01820     -8.70401     -1.81942         0.000780     -0.001750     -0.000598
     -2.09622     -2.13187     -1.78093         0.000188      0.003113      0.000299
     -2.53423     -3.18302     -5.29718         0.000780      0.001750     -0.000598
     -4.61225     -9.75515     -5.25869         0.000188     -0.003113      0.000299
     -2.05798    -10.60648     -3.46009        -0.001157     -0.005671      0.000014
     -4.57401     -1.28054     -6.93784        -0.001157      0.005671      0.000014
     -2.54107     -7.48692     -6.90994         0.000591     -0.004393     -0.000077
     -0.02504     -4.40010     -3.43219         0.000591      0.004393     -0.000077
 -----------------------------------------------------------------------------------
    total drift:                                0.000143      0.000002      0.040660
```

The levels, in eV, are:

```
on the mesh  k = -0.2500 0.3333 0.0000  highest filled -1.8063  lowest empty 3.2547
on the mesh  k = 0.5000 0.3333 0.0000  highest filled -1.8133  lowest empty 3.2481
```

The gap is 3.2481 − (-1.8063) = 5.0544 eV.

The table follows the longest of each kind of bond that the unstrained crystal has, which are the contacts within 1.2 times an atom's nearest distance and under 1 Å longer than the sum of the covalent radii, or else under 1.1 times that sum, counting only a cation's distances to anions. Together, the steps are:

| strain (%) | stress (GPa) | energy (meV/atom) | volume (Å³/atom) | space group | gap on the mesh (eV) | longest Li–F (Å) | longest Na–F (Å) | longest Si–F (Å) | longest Ti–F (Å) |
| --- | --- | --- | --- | --- | --- | --- | --- | --- | --- |
| 0.00 | -0.008 | 0.00 | 10.791 | Pc | 5.289 | 2.180 | 2.516 | 1.726 | 1.912 |
| 4.00 | 2.492 | 3.50 | 11.012 | Pc | 5.237 | 2.330 | 2.515 | 1.731 | 1.921 |
| 8.16 | 3.740 | 12.43 | 11.262 | Pc | 5.189 | 2.609 | 2.647 | 1.730 | 1.923 |
| 12.49 | 3.078 | 22.33 | 11.570 | Pc | 5.054 | 3.056 | 3.092 | 1.714 | 1.910 |

In the relaxed steps the other five stresses stay within 0.011 GPa of the unstrained cell's. The first step's rise in stress over its strain is 62.5 GPa, where the elastic tensor, calculated separately, gives 72.3 for a very small one. The work of a step is the mean of stress times volume at its two ends, times its logarithmic strain, summed over the components. Up to step 2 that comes to 11.9 meV per atom, against a rise in energy of 12.4.

The highest stress is 3.74 GPa, at step 2, so the peak lies at a strain between 4.0 and 12.5%. If the curve bends downwards, no step rises by more than the one before it, so the peak is at most 2 × 2.492 − (-0.008) = 4.99 GPa. The strength is then 3.74 to 4.99 GPa. At step 3 the bond that has stretched most in proportion, which need not be the longest, is Li–F, from 2.18 Å at rest to 3.06.

### The shear on (0 1 0) along [−1 0 0]

In Cartesian axes the plane's normal is (0.00, 1.00, 0.00), and the side that it faces slides along (-1.00, 0.00, 0.00). Each step adds a strain of 5.3% to the last cell. Step 3, where the stress falls, started without a guess.

Step 1:

```
point 1
DAV:  12    -0.268433815175E+03    0.47414E-07   -0.18843E-06  3555   0.794E-03
   1 F= -.26843382E+03 E0= -.26843382E+03  d E =-.938550E-32
  in kB      -5.27939    -5.22129    -5.29850    17.77580    -0.17887    -0.02385
  largest force 28.2 meV/Å
point 2
DAV:  10    -0.268435008805E+03    0.15390E-06   -0.94606E-07  2955   0.980E-03
   1 F= -.26843501E+03 E0= -.26843501E+03  d E =-.232029E-20
  in kB      -5.63650    -5.54901    -5.69093    18.03636    -0.01998    -0.01296
  largest force 18.1 meV/Å
point 3
DAV:   7    -0.268435192224E+03   -0.22912E-06   -0.11634E-06  3660   0.149E-02
   1 F= -.26843519E+03 E0= -.26843519E+03  d E =-.675037E-19
  in kB      -5.61224    -5.59882    -5.62301    18.05437    -0.00958    -0.02419
  largest force 10.2 meV/Å
point 4
DAV:   6    -0.268435124917E+03    0.10845E-05   -0.14345E-05  6840   0.340E-02
   1 F= -.26843512E+03 E0= -.26843512E+03  d E =-.104657E-18
  in kB      -5.58485    -5.57389    -5.58425    18.02946     0.01149    -0.03580
  largest force 8.2 meV/Å
```

The last point's cell, positions and forces are:

```
  volume of cell :      389.84
      direct lattice vectors                 reciprocal lattice vectors
    -5.103578320  0.000000160 -0.000454448    -0.195941028 -0.010419993  0.000837240
    -0.030998026  0.003940637 -7.205490852     0.000012358 -0.000075865 -0.138783145
     0.563775923-10.600960842  0.005845153     0.000000002 -0.094331100 -0.000051589

 POSITION                                       TOTAL-FORCE (eV/Angst)
 -----------------------------------------------------------------------------------
     -2.30628     -6.52057     -3.59833         0.001343      0.002548      0.000008
      0.20575     -4.15537     -0.01655         0.001151      0.000232      0.003785
     -4.60899     -1.03906     -3.65888        -0.004161     -0.002634     -0.002883
     -1.52686     -9.47621     -0.03526         0.000275      0.002380      0.007820
     -4.07664     -5.69409     -3.16386         0.000177     -0.002534     -0.000992
     -1.54935     -4.87773     -6.74338         0.001220      0.001801      0.001785
     -0.45245     -3.92485     -1.82070         0.001346      0.000862      0.001476
     -4.37661     -4.17561     -5.34377         0.001534      0.000059     -0.000137
     -2.90615     -6.74424     -5.41680         0.000866      0.000295      0.001501
     -1.69590     -6.44431     -1.72871        -0.000313     -0.000160     -0.000265
     -4.07871     -1.28465     -5.58582        -0.000698     -0.000826     -0.000848
     -3.66504     -2.64721     -0.29842        -0.000484     -0.001400     -0.000040
     -0.77361     -7.89626     -3.89536         0.000157      0.001330      0.000279
     -2.04910     -9.46927     -5.20314         0.000039      0.000763      0.000694
     -0.83603     -2.14438     -6.87360        -0.003114     -0.000104      0.000262
     -2.98153     -8.49163     -3.24168         0.000233      0.001365      0.000446
     -2.88934     -0.24555     -3.25107        -0.000671      0.000175      0.000916
      0.23206    -10.36731     -6.86149         0.000084      0.002237     -0.003767
     -3.86892     -5.72034     -0.45632         0.000879      0.000240      0.000951
     -1.42989     -4.93001     -4.06739         0.000309     -0.000050      0.000814
     -0.79820     -2.47248     -3.89828         0.000378     -0.000917     -0.000115
     -3.10992     -8.18116     -0.30757         0.000064     -0.001237     -0.000952
     -0.76419     -7.57615     -6.84279         0.000263     -0.000421     -0.000992
     -3.49126     -2.98277     -3.26459         0.001482     -0.000197      0.000011
     -0.12251    -10.17991     -3.98114        -0.000766     -0.000358     -0.000495
     -3.14132     -0.35681     -0.39197         0.001019     -0.002399     -0.000643
     -5.02729     -1.12276     -1.61747        -0.000995     -0.000372     -0.000622
     -1.06007     -9.26441     -1.96937        -0.000027     -0.001235      0.000822
     -4.69138     -7.52565     -1.84377         0.000049      0.001091     -0.001057
     -2.01313     -2.02804     -1.83627        -0.000213      0.000361     -0.001430
     -2.40292     -2.99248     -5.44471        -0.001311      0.000017     -0.000961
     -4.23864     -8.61976     -5.44653        -0.000685     -0.000003      0.000097
     -1.56659     -9.38824     -3.58058         0.000514     -0.001116     -0.001363
     -4.57831     -1.18270     -7.19740         0.001150     -0.001365     -0.000683
     -2.29758     -6.50933     -7.15473        -0.000285     -0.000212     -0.002383
      0.14463     -4.11506     -3.56205        -0.000807      0.001782     -0.001041
 -----------------------------------------------------------------------------------
    total drift:                               -0.003442     -0.012857      0.018654
```

The levels, in eV, are:

```
on the mesh  k = 0.5000 0.3333 0.5000  highest filled -1.4548  lowest empty 3.8009
on the mesh  k = 0.5000 0.3333 0.0000  highest filled -1.4570  lowest empty 3.8009
```

The gap is 3.8009 − (-1.4548) = 5.2557 eV.

Step 2:

```
point 1
DAV:  11    -0.268099454228E+03   -0.10395E-05   -0.86995E-07  3990   0.168E-02
   1 F= -.26809945E+03 E0= -.26809945E+03  d E =-.780676E-17
  in kB      -4.34894    -4.33321    -4.79313    32.48471     0.05304    -0.05290
  largest force 41.0 meV/Å
point 2
DAV:  11    -0.268101559609E+03    0.11859E-05   -0.57480E-07  3015   0.641E-03
   1 F= -.26810156E+03 E0= -.26810156E+03  d E =-.508004E-70
  in kB      -5.58482    -5.40571    -5.51792    32.38504     0.02533     0.00577
  largest force 29.0 meV/Å
point 3
DAV:   9    -0.268102092931E+03    0.59546E-06   -0.99875E-07  2970   0.906E-03
   1 F= -.26810209E+03 E0= -.26810209E+03  d E =-.448116E-18
  in kB      -5.60534    -5.60305    -5.59440    32.20612    -0.00459    -0.05552
  largest force 23.2 meV/Å
point 4
DAV:   7    -0.268102180722E+03    0.55330E-07   -0.10583E-06  3510   0.124E-02
   1 F= -.26810218E+03 E0= -.26810218E+03  d E =-.769290E-18
  in kB      -5.49372    -5.51626    -5.57892    32.12608     0.00745    -0.01901
  largest force 9.3 meV/Å
```

The last point's cell, positions and forces are:

```
  volume of cell :      394.19
      direct lattice vectors                 reciprocal lattice vectors
    -5.111616598  0.000000479  0.001842928    -0.195632561 -0.020680057  0.000740896
    -0.028012072  0.006742019 -7.208367003    -0.000050016 -0.000126593 -0.138727600
     1.130936209-10.698278599  0.009354766    -0.000000040 -0.093473062 -0.000087426

 POSITION                                       TOTAL-FORCE (eV/Angst)
 -----------------------------------------------------------------------------------
     -1.99339     -6.60507     -3.59431         0.001555      0.001570     -0.001309
     -4.62192     -4.24255     -0.01399        -0.003383      0.006944     -0.005192
     -4.61684     -0.99407     -3.67259         0.004821      0.003101     -0.004784
     -1.01078     -9.52161     -0.03538         0.001405     -0.000794      0.004593
     -3.79174     -5.72239     -3.17631         0.000424     -0.001732      0.000045
     -1.23762     -4.94419     -6.73220         0.000530     -0.001415     -0.000521
     -0.19138     -4.00707     -1.80988        -0.000257      0.000122     -0.000551
     -4.14170     -4.21068     -5.34015         0.000158      0.000339     -0.001446
     -2.54303     -6.84753     -5.41720        -0.000115     -0.000227      0.000874
     -1.36134     -6.51913     -1.73434        -0.001207     -0.000057      0.000929
     -4.05253     -1.26718     -5.58043         0.000877     -0.001015      0.000220
     -3.57654     -2.62591     -0.27761        -0.000403     -0.002831     -0.000706
     -0.29421     -7.97129     -3.90163        -0.000193      0.000430      0.000133
     -1.53909     -9.55385     -5.20936         0.000229      0.000309      0.000574
     -0.76489     -2.16787     -6.89094        -0.003884      0.000104      0.001276
     -2.50153     -8.59009     -3.25261         0.000228      0.000257      0.000320
     -2.92684     -0.23347     -3.25108        -0.000155     -0.000065      0.000429
      0.80379    -10.48392     -6.87237         0.000421      0.002820      0.000415
     -3.52291     -5.78639     -0.44338        -0.000465      0.001572      0.000795
     -1.17390     -5.00415     -4.06276        -0.000068     -0.000419      0.000816
     -0.61689     -2.53990     -3.87560         0.000650     -0.000008     -0.001080
     -2.73274     -8.26002     -0.32185        -0.001195     -0.001321      0.000374
     -0.38289     -7.62566     -6.85645        -0.001192     -0.000598      0.000431
     -3.28764     -3.00991     -3.26432         0.001203     -0.001062      0.000450
      0.38528    -10.25955     -3.97253        -0.000990      0.000216      0.000241
     -3.12171     -0.32988     -0.38104         0.002304     -0.000508      0.000410
     -4.97214     -1.13976     -1.61972        -0.000317      0.000010     -0.000448
     -0.56751     -9.32700     -1.96821        -0.000578     -0.000047      0.001205
     -4.31922     -7.53191     -1.84133         0.000633      0.000743     -0.000716
     -1.92421     -2.02495     -1.81286         0.001360     -0.000343      0.002230
     -2.24844     -2.96695     -5.41921        -0.000403     -0.004312      0.001291
     -3.77649     -8.74219     -5.45197         0.000542     -0.001229     -0.001165
     -1.06784     -9.46227     -3.58258        -0.000176     -0.000814      0.000233
     -4.53622     -1.18128     -7.19575         0.001023     -0.001235      0.000298
     -1.94300     -6.58384     -7.15608        -0.003801      0.000850      0.001156
      0.38009     -4.16417     -3.55597         0.000418      0.000644     -0.001820
 -----------------------------------------------------------------------------------
    total drift:                               -0.019597      0.035633      0.001501
```

The levels, in eV, are:

```
on the mesh  k = 0.0000 0.3333 0.0000  highest filled -1.4984  lowest empty 3.7049
on the mesh  k = 0.5000 0.3333 0.5000  highest filled -1.5158  lowest empty 3.6943
```

The gap is 3.6943 − (-1.4984) = 5.1927 eV.

Step 3:

```
point 1
DAV:  11    -0.267375487277E+03    0.45726E-06   -0.13781E-06  4095   0.203E-02
   1 F= -.26737549E+03 E0= -.26737549E+03  d E =-.188081E-52
  in kB       0.14186     8.25958    -1.84922    78.59868     1.88549     0.11013
  largest force 731.7 meV/Å
point 2
DAV:  11    -0.267623487570E+03    0.58491E-07   -0.17204E-05  6615   0.470E-02
   1 F= -.26762349E+03 E0= -.26762349E+03  d E =-.526234E-48
  in kB      -2.42548    -1.83628    -4.41976    37.60353    -0.08759    -0.44875
  largest force 107.3 meV/Å
point 3
DAV:  10    -0.267631581328E+03    0.12235E-05   -0.34472E-06  4365   0.168E-02
   1 F= -.26763158E+03 E0= -.26763158E+03  d E =-.377295E-42
  in kB      -4.46598    -3.53172    -5.04622    36.17776     0.03415    -0.11460
  largest force 67.7 meV/Å
point 4
DAV:  10    -0.267635932385E+03   -0.48097E-06   -0.21123E-06  3435   0.115E-02
   1 F= -.26763593E+03 E0= -.26763593E+03  d E =-.213641E-46
  in kB      -5.59081    -6.30113    -5.81017    35.02775    -0.05219    -0.05972
  largest force 29.2 meV/Å
point 5
DAV:   9    -0.267636118972E+03    0.17504E-05   -0.37349E-06  4380   0.143E-02
   1 F= -.26763612E+03 E0= -.26763612E+03  d E =-.112054E-45
  in kB      -5.72192    -6.19875    -5.58747    34.86126    -0.09900    -0.05778
  largest force 37.5 meV/Å
point 6
DAV:  10    -0.267638065504E+03   -0.12406E-06   -0.91404E-07  2940   0.116E-02
   1 F= -.26763807E+03 E0= -.26763807E+03  d E =-.111823E-47
  in kB      -5.41417    -5.69002    -5.47710    34.55169    -0.12846     0.06781
  largest force 29.2 meV/Å
point 7
DAV:   8    -0.267638190493E+03    0.62115E-07   -0.15358E-06  3450   0.204E-02
   1 F= -.26763819E+03 E0= -.26763819E+03  d E =-.137706E-50
  in kB      -5.24982    -5.31881    -5.45448    34.22863    -0.10358     0.04409
  largest force 35.6 meV/Å
point 8
DAV:   8    -0.267639360663E+03   -0.13690E-07   -0.22086E-06  3765   0.203E-02
   1 F= -.26763936E+03 E0= -.26763936E+03  d E =-.209742E-52
  in kB      -5.27835    -5.35998    -5.45367    33.68727    -0.03303     0.10440
  largest force 26.5 meV/Å
point 9
DAV:  11    -0.267641612206E+03   -0.38297E-07   -0.33190E-06  4785   0.238E-02
   1 F= -.26764161E+03 E0= -.26764161E+03  d E =-.157065E-56
  in kB      -5.42222    -5.23078    -5.78819    29.58060     0.04207     0.29184
  largest force 89.1 meV/Å
point 10
DAV:  13    -0.267644599615E+03   -0.12002E-05   -0.44458E-06  4185   0.152E-02
   1 F= -.26764460E+03 E0= -.26764460E+03  d E =-.960229E-36
  in kB      -5.94247    -5.88464    -5.98686    25.98492     0.20335     0.38144
  largest force 140.7 meV/Å
point 11
DAV:   9    -0.267653889148E+03    0.10316E-05   -0.57439E-06  5460   0.186E-02
   1 F= -.26765389E+03 E0= -.26765389E+03  d E =-.418831E-35
  in kB      -5.94800    -5.76531    -5.34227    27.51778     0.05316     0.09315
  largest force 80.3 meV/Å
point 12
DAV:  13    -0.267660481954E+03    0.12863E-05   -0.53368E-06  4770   0.153E-02
   1 F= -.26766048E+03 E0= -.26766048E+03  d E =-.178795E-39
  in kB      -5.01194    -5.31655    -5.31506    24.53558     0.07184     0.15512
  largest force 125.3 meV/Å
point 13
DAV:   9    -0.267669397496E+03   -0.30811E-06   -0.14918E-05  7545   0.293E-02
   1 F= -.26766940E+03 E0= -.26766940E+03  d E =-.163777E-39
  in kB      -5.26604    -5.63821    -5.34533    24.65299     0.24625     0.20006
  largest force 109.0 meV/Å
point 14
DAV:  13    -0.267672157065E+03   -0.67216E-06   -0.28900E-06  3825   0.162E-02
   1 F= -.26767216E+03 E0= -.26767216E+03  d E =-.110576E-44
  in kB      -6.51427    -6.34122    -5.81660    21.41027     0.30060    -0.32363
  largest force 74.3 meV/Å
point 15
DAV:   9    -0.267676396904E+03   -0.11681E-05   -0.54312E-06  5055   0.189E-02
   1 F= -.26767640E+03 E0= -.26767640E+03  d E =-.226377E-47
  in kB      -6.14354    -5.89110    -5.82269    20.63267     0.24751     0.06940
  largest force 84.5 meV/Å
point 16
DAV:  10    -0.267677582416E+03    0.56163E-07   -0.22092E-06  2970   0.107E-02
   1 F= -.26767758E+03 E0= -.26767758E+03  d E =-.185531E-52
  in kB      -5.98176    -5.17899    -5.78480    20.43497     0.00789     0.01886
  largest force 31.4 meV/Å
point 17
DAV:   8    -0.267678678510E+03   -0.14105E-05   -0.19109E-06  4170   0.203E-02
   1 F= -.26767868E+03 E0= -.26767868E+03  d E =-.412736E-50
  in kB      -5.27537    -5.39631    -5.50962    20.18644    -0.03235    -0.09836
  largest force 36.3 meV/Å
point 18
DAV:   7    -0.267678439099E+03   -0.15477E-05   -0.73591E-06  5325   0.209E-02
   1 F= -.26767844E+03 E0= -.26767844E+03  d E =-.136482E-50
  in kB      -5.50427    -5.36903    -5.40057    20.40112    -0.05514    -0.03262
  largest force 33.1 meV/Å
```

The last point's cell, positions and forces are:

```
  volume of cell :      404.84
      direct lattice vectors                 reciprocal lattice vectors
    -5.182540199 -0.000002166 -0.009931292    -0.192957708 -0.030825956  0.001122426
    -0.045378780  0.020619623 -7.234833352     0.000264877 -0.000389906 -0.138222957
     1.725144201-10.797458377  0.033763884     0.000000545 -0.092615126 -0.000263961

 POSITION                                       TOTAL-FORCE (eV/Angst)
 -----------------------------------------------------------------------------------
     -2.01823     -6.59038     -3.58968        -0.017090      0.008366      0.005154
      0.53440     -4.20210      0.00017        -0.012743      0.017917     -0.000261
     -4.44726     -1.08915     -3.62251        -0.006129      0.004311     -0.003627
     -0.09001     -9.70280      0.00299        -0.004260      0.003052      0.009946
     -3.71512     -5.65413     -3.17936        -0.003303      0.001300     -0.002770
     -1.20267     -4.97708     -6.76536        -0.009655     -0.014381     -0.002605
     -0.09148     -3.99817     -1.82701         0.002631     -0.000360     -0.000893
     -4.11459     -4.18190     -5.36670         0.000058     -0.000175     -0.000914
     -2.42203     -6.90747     -5.40690         0.005968     -0.001895     -0.000460
     -1.42732     -6.50012     -1.76708         0.004294     -0.001533     -0.001204
     -3.93628     -1.29170     -5.60747         0.000010      0.000818      0.001366
     -3.41090     -2.62843     -0.30183        -0.000465     -0.004207      0.001661
      0.62229     -8.18306     -3.89503         0.005022      0.008478     -0.009696
     -0.62240     -9.73858     -5.24469         0.000672      0.001512     -0.012424
     -0.55253     -2.25420     -6.90801         0.004874      0.006539     -0.001217
     -1.66162     -8.69520     -3.38729        -0.016549      0.002573     -0.000107
     -2.77204     -0.24862     -3.28923        -0.013612     -0.009278      0.005333
      1.52491    -10.66559     -6.83363        -0.001009      0.005749      0.000116
     -3.52435     -5.70349     -0.37891         0.012542     -0.011346     -0.002185
     -1.04592     -5.05027     -4.06349         0.000482      0.001223      0.001016
     -0.54409     -2.54634     -3.89918         0.005050     -0.003296      0.003566
     -2.90138     -8.18062     -0.32930        -0.000517      0.003321      0.001762
     -0.45701     -7.66746     -7.00752        -0.017014      0.008821     -0.005480
     -3.27689     -2.94837     -3.30100         0.004344     -0.003602     -0.002148
      1.18896    -10.48599     -3.86152         0.018759     -0.010369     -0.001863
     -3.04082     -0.28715     -0.36535         0.002496     -0.002256     -0.004277
     -4.86062     -1.18111     -1.61293        -0.003583     -0.000875     -0.003291
      0.13251     -9.44196     -1.93982         0.002512     -0.002178      0.010033
      0.72963     -7.27722     -1.75876        -0.006890      0.000352      0.006280
     -1.78381     -2.02659     -1.87716         0.006742     -0.012388      0.003297
     -2.15854     -3.00308     -5.48452         0.008300     -0.006381     -0.005143
     -2.89897     -9.11470     -5.33923         0.007510     -0.000124      0.001556
     -0.24281     -9.60304     -3.58762         0.003422     -0.000793     -0.001980
     -4.42357     -1.21344     -7.22387        -0.008522     -0.003782      0.001688
     -1.98976     -6.60165     -7.19068         0.032232      0.006431      0.003538
      0.47603     -4.14200     -3.58120        -0.006577      0.008460      0.006237
 -----------------------------------------------------------------------------------
    total drift:                               -0.008012      0.010258      0.008628
```

The levels, in eV, are:

```
on the mesh  k = 0.5000 0.0000 0.5000  highest filled -1.6957  lowest empty 3.5496
on the mesh  k = 0.0000 0.3333 0.0000  highest filled -1.7111  lowest empty 3.5416
```

The gap is 3.5416 − (-1.6957) = 5.2373 eV.

The table follows the longest of each kind of bond that the unstrained crystal has, which are the contacts within 1.2 times an atom's nearest distance and under 1 Å longer than the sum of the covalent radii, or else under 1.1 times that sum, counting only a cation's distances to anions. Together, the steps are:

| strain (%) | stress (GPa) | energy (meV/atom) | volume (Å³/atom) | space group | gap on the mesh (eV) | longest Li–F (Å) | longest Na–F (Å) | longest Si–F (Å) | longest Ti–F (Å) |
| --- | --- | --- | --- | --- | --- | --- | --- | --- | --- |
| 0.00 | 0.000 | 0.00 | 10.791 | Pc | 5.289 | 2.180 | 2.516 | 1.726 | 1.912 |
| 5.33 | 1.803 | 3.31 | 10.829 | P1 | 5.256 | 2.277 | 2.569 | 1.734 | 1.924 |
| 10.70 | 3.213 | 12.56 | 10.950 | P1 | 5.193 | 2.449 | 2.673 | 1.738 | 1.932 |
| 16.32 | 2.040 | 24.33 | 11.246 | P1 | 5.237 | 3.214 | 3.524 | 1.726 | 1.920 |

In the relaxed steps the other five stresses stay within 0.011 GPa of the unstrained cell's. The first step's rise in stress over its strain is 33.8 GPa, where the elastic tensor, calculated separately, gives 34.4 for a very small one. The work of a step is the mean of stress times volume at its two ends, times its logarithmic strain, summed over the components. Up to step 2 that comes to 12.3 meV per atom, against a rise in energy of 12.6.

The highest stress is 3.21 GPa, at step 2, so the peak lies at a strain between 5.3 and 16.3%. If the curve bends downwards, no step rises by more than the one before it, so the peak is at most 2 × 3.213 − 1.803 = 4.62 GPa. The strength is then 3.21 to 4.62 GPa. At step 3 the bond that has stretched most in proportion, which need not be the longest, is Li–F, from 2.00 Å at rest to 3.21.

### All the loads

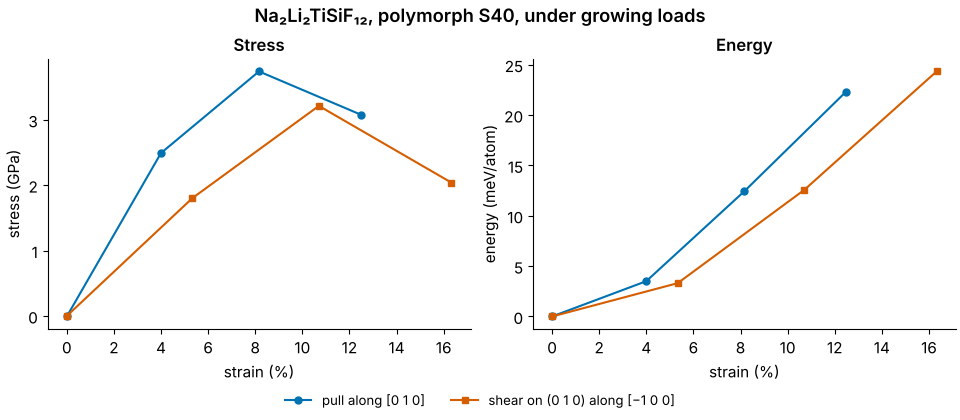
The stress (left) and the energy (right) of polymorph S40 along each load, with the other strains and the atoms relaxed at every step. A curve's peak, which lies near its highest point, is its ideal strength.

In the shear on (0 1 0) along [−1 0 0], step 3 stopped short of the limits, with a force of 33 meV/Å. These strengths are for a perfect crystal at 0 K, with its symmetry kept, and along these loads alone. The weakest direction may be another, and vibrations and flaws would lower them all. Their ranges come from the steps' size alone, and leave out the k-mesh and the functional's error.

## Vibrations at the zone centre, in DFT: polymorph S40 of Na2Li2TiSiF12

### The relaxed cell

Frequencies are curvatures of the energy at its minimum, and a low one moves a lot with a small error in the structure. So the cell and the atoms were relaxed again with the settings that give the forces: r²SCAN+rVV10 in our DFT code, with projector-augmented waves up to 500 eV and a mesh of 5×3×2 k-points through Γ. All the runs here are without spin polarisation or spin–orbit coupling. Our DFT code's steps follow, between which the energy can also shift slightly as the basis follows the cell. The aim was forces under 0.004 eV/Å and stresses under 0.01 GPa.

| Step | Energy above the lowest (meV/atom) | Largest force component (eV/Å) | Pressure (GPa) |
| --- | --- | --- | --- |
| 1 | 0.077 | 0.0411 | 0.132 |
| 2 | 0.052 | 0.0231 | 0.056 |
| 3 | 0.043 | 0.0068 | -0.020 |
| 4 | 0.040 | 0.0050 | -0.011 |
| 5 | 0.041 | 0.0142 | -0.008 |
| 6 | 0.038 | 0.0055 | 0.000 |
| 7 | 0.038 | 0.0021 | -0.001 |
| 8 | 0.000 | 0.0021 | -0.004 |

The volume went from 10.786 to 10.825 Å³ per atom. The total energy at rest is -903.8063 eV per atom, which compares only with runs of the same build and settings. The space group is Pc and the point group m. The gap on this mesh is 5.29 eV. The primitive cell that it returned, averaged over that symmetry, has these vectors, as rows in Å. They fix the Cartesian axes x, y and z of every tensor below:

```
 -5.1113    0.0000    0.0005
 -0.0297    0.0000   -7.2120
  0.0000  -10.5716    0.0000
```

The conventional cell, to whose axes a, b and c the modes' labels refer, is:

```
 5.1113   0.0000  -0.0005
 0.0000  10.5716   0.0000
-5.0816   0.0000   7.2125
```

| Atom | Fractional coordinates in the primitive cell |
| --- | --- |
| Li1 | 0.51140 0.50132 0.61175 |
| Li2 | 0.01140 0.00132 0.38825 |
| Li3 | 0.90254 0.50568 0.10205 |
| Li4 | 0.40254 0.00568 0.89795 |
| F1 | 0.85322 0.43814 0.53914 |
| F2 | 0.35322 0.93814 0.46086 |
| F3 | 0.13177 0.25273 0.36698 |
| F4 | 0.89842 0.74104 0.39319 |
| F5 | 0.63177 0.75273 0.63302 |
| F6 | 0.39842 0.24104 0.60681 |
| F7 | 0.80561 0.77496 0.12319 |
| F8 | 0.73909 0.04108 0.25271 |
| F9 | 0.23909 0.54108 0.74729 |
| F10 | 0.49439 0.72341 0.89406 |
| F11 | 0.17431 0.95233 0.20027 |
| F12 | 0.67431 0.45233 0.79973 |
| F13 | 0.55987 0.45290 0.02339 |
| F14 | 0.05987 0.95290 0.97661 |
| F15 | 0.82366 0.06416 0.53751 |
| F16 | 0.32366 0.56416 0.46249 |
| F17 | 0.18564 0.54210 0.23004 |
| F18 | 0.68564 0.04210 0.76996 |
| F19 | 0.21872 0.95159 0.71708 |
| F20 | 0.71872 0.45159 0.28292 |
| F21 | 0.12232 0.55355 0.96332 |
| F22 | 0.62232 0.05355 0.03668 |
| F23 | 0.99439 0.22341 0.10594 |
| F24 | 0.30561 0.27496 0.87681 |
| Na1 | 0.99705 0.25657 0.71443 |
| Na2 | 0.41430 0.25567 0.18947 |
| Na3 | 0.49705 0.75657 0.28557 |
| Na4 | 0.91430 0.75567 0.81053 |
| Si1 | 0.40198 0.49837 0.88722 |
| Si2 | 0.90198 0.99837 0.11278 |
| Ti1 | 0.51241 0.99425 0.61304 |
| Ti2 | 0.01241 0.49425 0.38696 |

### Displaced cells and force constants

Each atom that symmetry doesn't relate to an earlier one was moved by 0.015 Å, in as many directions as its site's symmetry needs, and in both senses unless symmetry turns one into the other. That takes 108 cells, where there would be 216 without symmetry. Our DFT code returned these energies in eV (at zero smearing) and forces along x, y and z in eV/Å, with the shifts in Å:

```
at rest; energy -32537.027624
Li1 0.00007 -0.00014 0.00012
Li2 0.00007 0.00014 0.00012
Li3 -0.00005 0.00009 0.00018
Li4 -0.00005 -0.00009 0.00018
F1 0.00010 -0.00019 -0.00004
F2 0.00010 0.00019 -0.00004
F3 -0.00012 0.00000 -0.00005
F4 0.00010 -0.00002 -0.00018
F5 -0.00012 0.00000 -0.00005
F6 0.00010 0.00002 -0.00018
F7 0.00008 -0.00029 -0.00009
F8 -0.00037 -0.00091 0.00004
F9 -0.00037 0.00091 0.00004
F10 0.00021 0.00029 0.00014
F11 0.00070 -0.00042 -0.00034
F12 0.00070 0.00042 -0.00034
F13 0.00004 -0.00012 -0.00012
F14 0.00004 0.00012 -0.00012
F15 -0.00001 0.00010 0.00009
F16 -0.00001 -0.00010 0.00009
F17 0.00048 -0.00044 0.00025
F18 0.00048 0.00044 0.00025
F19 -0.00044 0.00023 -0.00021
F20 -0.00044 -0.00023 -0.00021
F21 0.00008 0.00006 -0.00007
F22 0.00008 -0.00006 -0.00007
F23 0.00021 -0.00029 0.00014
F24 0.00008 0.00029 -0.00009
Na1 -0.00017 0.00000 0.00012
Na2 0.00019 0.00038 -0.00028
Na3 -0.00017 0.00000 0.00012
Na4 0.00019 -0.00038 -0.00028
Si1 -0.00106 -0.00213 0.00040
Si2 -0.00106 0.00213 0.00040
Ti1 0.00013 -0.00101 -0.00018
Ti2 0.00013 0.00101 -0.00018

Li1 moved by -0.01500 0.00000 0.00000; energy -32537.027239
Li1 0.05145 -0.00051 0.00252
Li2 -0.00040 0.00016 0.00018
Li3 -0.00041 0.00074 0.00003
Li4 0.00031 0.00007 0.00016
F1 -0.00611 -0.00602 0.00639
F2 -0.00053 0.00012 -0.00003
F3 0.00176 -0.00054 -0.00082
F4 0.00165 -0.00092 0.00093
F5 -0.00802 -0.00152 -0.00049
F6 -0.00703 0.00008 0.00229
F7 0.00013 -0.00061 -0.00006
F8 -0.00034 -0.00124 0.00000
F9 -0.00929 -0.00229 0.00182
F10 -0.00214 -0.00057 -0.00024
F11 0.00074 -0.00065 -0.00034
F12 -0.00692 0.00522 0.00074
F13 -0.00082 0.00059 -0.00001
F14 0.00025 -0.00023 -0.00023
F15 -0.00108 0.00051 -0.00040
F16 -0.00004 -0.00529 0.00563
F17 0.00242 -0.00152 0.00076
F18 -0.00012 0.00065 0.00056
F19 -0.00135 0.00069 -0.00056
F20 -0.00030 -0.00103 -0.00007
F21 0.00123 -0.00322 -0.00012
F22 -0.00003 -0.00028 -0.00012
F23 0.00029 -0.00054 0.00010
F24 -0.00144 -0.00124 0.00154
Na1 -0.00732 -0.00106 0.00044
Na2 0.00031 0.00063 -0.00019
Na3 0.00049 -0.00016 0.00022
Na4 -0.00268 -0.00159 -0.00080
Si1 0.01428 0.00872 -0.00311
Si2 -0.00127 0.00316 0.00055
Ti1 0.00956 -0.00103 -0.01122
Ti2 -0.02724 0.01074 -0.00649

Li1 moved by 0.01500 0.00000 0.00000; energy -32537.027246
Li1 -0.05033 -0.00060 -0.00250
Li2 0.00054 0.00010 0.00006
Li3 0.00032 -0.00055 0.00032
Li4 -0.00040 -0.00024 0.00020
F1 0.00466 0.00628 -0.00599
F2 0.00076 0.00030 -0.00005
F3 -0.00199 0.00052 0.00070
F4 -0.00145 0.00087 -0.00126
F5 0.00782 0.00152 0.00026
F6 0.00721 -0.00005 -0.00256
F7 0.00003 0.00003 -0.00011
F8 -0.00040 -0.00057 0.00009
F9 0.00920 0.00352 -0.00186
F10 0.00257 0.00114 0.00053
F11 0.00067 -0.00020 -0.00034
F12 0.00824 -0.00446 -0.00141
F13 0.00091 -0.00084 -0.00024
F14 -0.00016 0.00047 -0.00002
F15 0.00102 -0.00029 0.00055
F16 0.00035 0.00576 -0.00560
F17 -0.00144 0.00062 -0.00024
F18 0.00107 0.00020 -0.00006
F19 0.00049 -0.00024 0.00016
F20 -0.00059 0.00055 -0.00035
F21 -0.00107 0.00334 -0.00002
F22 0.00020 0.00016 -0.00003
F23 0.00012 -0.00003 0.00018
F24 0.00161 0.00182 -0.00173
Na1 0.00699 0.00098 -0.00007
Na2 0.00008 0.00014 -0.00037
Na3 -0.00082 0.00016 0.00002
Na4 0.00309 0.00079 0.00019
Si1 -0.01652 -0.01290 0.00391
Si2 -0.00085 0.00111 0.00024
Ti1 -0.00929 -0.00102 0.01086
Ti2 0.02733 -0.00839 0.00608

Li1 moved by -0.00006 0.00000 -0.01500; energy -32537.027202
Li1 0.00298 -0.00111 0.05624
Li2 0.00013 0.00003 -0.00120
Li3 0.00008 0.00011 0.00044
Li4 -0.00002 -0.00009 -0.00108
F1 0.00090 0.00346 -0.00662
F2 -0.00036 0.00042 0.00395
F3 0.00037 0.00077 -0.00145
F4 0.00103 -0.00104 -0.00174
F5 -0.01194 -0.00425 -0.00196
F6 -0.00810 -0.00086 0.00548
F7 0.00011 -0.00029 0.00007
F8 -0.00042 -0.00081 0.00038
F9 0.00125 0.00184 -0.00577
F10 0.00031 0.00132 -0.00109
F11 0.00063 -0.00050 -0.00009
F12 0.00190 -0.00192 -0.00562
F13 0.00016 -0.00073 -0.00062
F14 0.00000 0.00028 0.00020
F15 0.00043 -0.00030 0.00474
F16 -0.00109 0.00312 -0.00639
F17 -0.00017 -0.00038 -0.00038
F18 0.00028 0.00079 0.00497
F19 -0.00016 -0.00037 0.00475
F20 -0.00108 -0.00045 -0.00111
F21 -0.00017 0.00074 -0.00064
F22 0.00001 -0.00008 0.00017
F23 0.00025 -0.00030 0.00033
F24 0.00044 -0.00058 -0.00130
Na1 0.00054 0.00301 -0.00155
Na2 0.00017 0.00011 -0.00030
Na3 -0.00014 0.00132 -0.00017
Na4 -0.00085 -0.00323 -0.00085
Si1 -0.00462 -0.00269 0.00866
Si2 -0.00089 0.00201 -0.00045
Ti1 0.01148 0.00238 -0.06087
Ti2 0.00653 -0.00173 0.01044

Li1 moved by 0.00006 0.00000 0.01500; energy -32537.027207
Li1 -0.00254 0.00112 -0.05572
Li2 0.00001 0.00029 0.00144
Li3 -0.00017 0.00007 -0.00008
Li4 -0.00006 -0.00013 0.00143
F1 -0.00067 -0.00381 0.00649
F2 0.00054 -0.00010 -0.00404
F3 -0.00064 -0.00078 0.00142
F4 -0.00080 0.00100 0.00131
F5 0.01084 0.00396 -0.00047
F6 0.00896 0.00095 -0.00384
F7 0.00005 -0.00028 -0.00026
F8 -0.00031 -0.00101 -0.00029
F9 -0.00205 -0.00001 0.00588
F10 0.00009 -0.00075 0.00131
F11 0.00077 -0.00036 -0.00058
F12 -0.00049 0.00273 0.00497
F13 -0.00008 0.00047 0.00038
F14 0.00008 -0.00002 -0.00045
F15 -0.00041 0.00046 -0.00457
F16 0.00110 -0.00333 0.00666
F17 0.00113 -0.00046 0.00089
F18 0.00070 0.00013 -0.00447
F19 -0.00075 0.00088 -0.00516
F20 0.00021 0.00001 0.00070
F21 0.00033 -0.00065 0.00049
F22 0.00016 -0.00002 -0.00032
F23 0.00017 -0.00026 -0.00004
F24 -0.00027 0.00116 0.00119
Na1 -0.00089 -0.00305 0.00172
Na2 0.00022 0.00066 -0.00028
Na3 -0.00020 -0.00130 0.00044
Na4 0.00123 0.00243 0.00034
Si1 0.00247 -0.00137 -0.00787
Si2 -0.00124 0.00224 0.00124
Ti1 -0.01123 -0.00440 0.06050
Ti2 -0.00632 0.00355 -0.01082

Li1 moved by 0.00000 -0.01500 0.00000; energy -32537.027183
Li1 -0.00064 0.05881 -0.00070
Li2 0.00004 0.00056 0.00025
Li3 -0.00049 -0.00608 0.00019
Li4 -0.00007 -0.00095 0.00025
F1 0.00439 -0.00841 -0.00050
F2 -0.00195 -0.00507 -0.00205
F3 -0.00031 0.00182 0.00501
F4 0.00122 0.00126 -0.00493
F5 -0.00197 -0.00699 0.00039
F6 -0.00032 -0.00685 0.00084
F7 0.00006 0.00249 -0.00042
F8 -0.00068 0.00198 0.00032
F9 0.00197 -0.00403 -0.00048
F10 0.00022 0.00387 0.00489
F11 0.00135 0.00217 -0.00070
F12 0.00005 0.00688 -0.00081
F13 0.00081 0.00725 -0.00080
F14 -0.00087 0.00310 0.00036
F15 0.00240 -0.00353 0.00155
F16 -0.00078 -0.01577 0.00724
F17 -0.00048 0.00665 -0.00013
F18 -0.00070 -0.00357 -0.00103
F19 0.00133 -0.00329 0.00127
F20 0.00178 0.00599 0.00048
F21 -0.00127 0.00545 0.00026
F22 0.00115 0.00256 -0.00029
F23 0.00029 0.00236 0.00023
F24 -0.00152 0.00338 -0.00464
Na1 -0.00090 0.00534 0.00447
Na2 0.00032 -0.00400 -0.00134
Na3 -0.00004 -0.00381 0.00307
Na4 -0.00068 -0.00082 -0.00529
Si1 0.00819 -0.03836 -0.00006
Si2 -0.00153 -0.00811 0.00060
Ti1 0.00039 0.01722 -0.00381
Ti2 -0.01080 -0.01953 -0.00413

Li1 moved by 0.00000 0.01500 0.00000; energy -32537.027176
Li1 -0.00079 -0.05969 0.00156
Li2 0.00010 -0.00032 -0.00001
Li3 0.00039 0.00625 0.00016
Li4 -0.00002 0.00079 0.00010
F1 -0.00448 0.00820 0.00044
F2 0.00218 0.00552 0.00199
F3 0.00005 -0.00181 -0.00513
F4 -0.00101 -0.00128 0.00459
F5 0.00181 0.00705 -0.00036
F6 0.00045 0.00687 -0.00132
F7 0.00010 -0.00307 0.00025
F8 -0.00005 -0.00378 -0.00024
F9 -0.00218 0.00519 0.00046
F10 0.00018 -0.00328 -0.00456
F11 0.00005 -0.00301 0.00002
F12 0.00121 -0.00650 0.00019
F13 -0.00073 -0.00747 0.00055
F14 0.00095 -0.00286 -0.00060
F15 -0.00244 0.00376 -0.00138
F16 0.00200 0.01738 -0.00767
F17 0.00143 -0.00749 0.00064
F18 0.00165 0.00438 0.00152
F19 -0.00218 0.00371 -0.00168
F20 -0.00263 -0.00645 -0.00089
F21 0.00144 -0.00535 -0.00040
F22 -0.00098 -0.00268 0.00014
F23 0.00012 -0.00292 0.00004
F24 0.00164 -0.00280 0.00442
Na1 0.00055 -0.00526 -0.00421
Na2 0.00008 0.00476 0.00078
Na3 -0.00030 0.00382 -0.00285
Na4 0.00106 0.00010 0.00468
Si1 -0.01009 0.03368 0.00083
Si2 -0.00060 0.01235 0.00020
Ti1 -0.00014 -0.01923 0.00347
Ti2 0.01111 0.02142 0.00382

Li3 moved by -0.01500 0.00000 0.00000; energy -32537.027233
Li1 -0.00030 -0.00057 0.00025
Li2 0.00043 0.00017 0.00014
Li3 0.05215 -0.00402 0.00323
Li4 -0.00075 -0.00039 0.00016
F1 -0.00122 0.00134 -0.00057
F2 0.00030 0.00042 0.00004
F3 -0.00088 0.00095 -0.00124
F4 -0.00150 0.00011 0.00039
F5 -0.00009 0.00024 -0.00002
F6 0.00023 0.00017 -0.00031
F7 -0.00544 0.00029 -0.00103
F8 -0.00111 -0.00129 -0.00090
F9 0.00106 -0.00119 -0.00019
F10 0.00343 0.00193 -0.00119
F11 -0.00027 -0.00069 -0.00072
F12 0.00002 0.00374 -0.00036
F13 -0.00397 0.00273 -0.00396
F14 -0.00099 0.00054 -0.00062
F15 -0.00014 0.00021 0.00006
F16 0.00004 0.00132 -0.00013
F17 -0.01055 0.00403 -0.00157
F18 0.00056 0.00095 0.00035
F19 -0.00036 0.00039 -0.00015
F20 -0.00933 -0.00825 -0.00083
F21 -0.00584 0.01217 -0.00493
F22 -0.00087 -0.00019 -0.00028
F23 -0.00480 -0.00028 -0.00212
F24 0.00361 0.00158 0.00002
Na1 0.00016 -0.00015 0.00028
Na2 -0.00757 0.00163 -0.00079
Na3 -0.00345 0.00212 0.00124
Na4 0.00159 -0.00030 -0.00065
Si1 -0.02706 -0.01060 0.00543
Si2 0.00553 0.00197 0.00701
Ti1 -0.00017 -0.00189 -0.00031
Ti2 0.01746 -0.00919 0.00381

Li3 moved by 0.01500 0.00000 0.00000; energy -32537.027230
Li1 0.00044 0.00031 -0.00001
Li2 -0.00029 0.00012 0.00010
Li3 -0.05261 0.00313 -0.00297
Li4 0.00066 0.00021 0.00019
F1 0.00142 -0.00172 0.00048
F2 -0.00010 -0.00005 -0.00012
F3 0.00062 -0.00096 0.00112
F4 0.00169 -0.00015 -0.00073
F5 -0.00015 -0.00024 -0.00009
F6 -0.00003 -0.00014 -0.00005
F7 0.00557 -0.00087 0.00081
F8 0.00039 -0.00055 0.00097
F9 -0.00180 0.00301 0.00028
F10 -0.00303 -0.00139 0.00150
F11 0.00164 -0.00018 0.00007
F12 0.00140 -0.00293 -0.00032
F13 0.00554 -0.00227 0.00405
F14 0.00105 -0.00026 0.00038
F15 0.00013 -0.00002 0.00011
F16 -0.00005 -0.00152 0.00030
F17 0.01073 -0.00554 0.00194
F18 0.00040 -0.00008 0.00015
F19 -0.00052 0.00008 -0.00027
F20 0.00855 0.00767 0.00043
F21 0.00538 -0.01105 0.00459
F22 0.00107 0.00010 0.00011
F23 0.00522 -0.00030 0.00244
F24 -0.00348 -0.00102 -0.00022
Na1 -0.00050 0.00014 -0.00003
Na2 0.00796 -0.00094 0.00037
Na3 0.00309 -0.00215 -0.00105
Na4 -0.00121 -0.00049 0.00008
Si1 0.02508 0.00663 -0.00467
Si2 -0.00766 0.00228 -0.00620
Ti1 0.00042 -0.00013 -0.00004
Ti2 -0.01709 0.01127 -0.00416

Li3 moved by -0.00006 0.00000 -0.01500; energy -32537.027379
Li1 -0.00008 -0.00012 0.00038
Li2 0.00005 0.00004 -0.00114
Li3 0.00309 -0.00287 0.03252
Li4 -0.00007 -0.00021 -0.00195
F1 -0.00010 -0.00010 -0.00048
F2 0.00017 0.00053 0.00030
F3 -0.00007 -0.00144 -0.00163
F4 0.00053 0.00132 -0.00199
F5 -0.00022 -0.00011 0.00016
F6 0.00001 0.00004 0.00013
F7 0.00433 -0.00103 0.00135
F8 0.00046 -0.00070 0.00709
F9 -0.00008 -0.00013 -0.00083
F10 -0.00054 -0.00063 -0.00185
F11 0.00122 -0.00104 0.00709
F12 0.00076 0.00130 -0.00164
F13 -0.00075 0.00192 -0.00649
F14 0.00141 0.00025 0.00696
F15 0.00011 0.00004 0.00033
F16 -0.00033 0.00002 -0.00052
F17 -0.00123 0.00086 -0.00681
F18 0.00058 0.00068 0.00086
F19 -0.00029 0.00003 0.00018
F20 -0.00204 -0.00344 -0.00639
F21 -0.00011 0.00405 -0.00575
F22 0.00050 -0.00045 0.00737
F23 0.00246 -0.00134 0.00982
F24 0.00003 0.00135 -0.00177
Na1 -0.00010 -0.00078 0.00008
Na2 0.00017 0.00392 -0.00245
Na3 0.00185 -0.00400 -0.00056
Na4 0.00010 0.00239 -0.00084
Si1 -0.00529 -0.00459 0.01029
Si2 -0.01025 0.00421 -0.05053
Ti1 -0.00013 -0.00121 -0.00142
Ti2 0.00379 0.00123 0.00972

Li3 moved by 0.00006 0.00000 0.01500; energy -32537.027387
Li1 0.00022 -0.00015 -0.00014
Li2 0.00008 0.00019 0.00138
Li3 -0.00349 0.00338 -0.03167
Li4 -0.00003 0.00008 0.00230
F1 0.00032 -0.00031 0.00040
F2 0.00003 -0.00013 -0.00038
F3 -0.00019 0.00145 0.00159
F4 -0.00031 -0.00134 0.00157
F5 -0.00003 0.00012 -0.00029
F6 0.00018 -0.00001 -0.00047
F7 -0.00382 0.00028 -0.00311
F8 -0.00122 -0.00105 -0.00701
F9 -0.00066 0.00197 0.00092
F10 0.00091 0.00120 0.00205
F11 0.00022 0.00024 -0.00778
F12 0.00064 -0.00042 0.00096
F13 0.00078 -0.00216 0.00620
F14 -0.00129 -0.00008 -0.00721
F15 -0.00013 0.00016 -0.00015
F16 0.00030 -0.00024 0.00068
F17 0.00228 -0.00175 0.00733
F18 0.00038 0.00018 -0.00035
F19 -0.00059 0.00043 -0.00060
F20 0.00114 0.00291 0.00601
F21 0.00035 -0.00403 0.00571
F22 -0.00038 0.00030 -0.00752
F23 -0.00226 0.00075 -0.00846
F24 0.00014 -0.00076 0.00168
Na1 -0.00024 0.00078 0.00015
Na2 0.00023 -0.00319 0.00179
Na3 -0.00217 0.00396 0.00087
Na4 0.00029 -0.00313 0.00032
Si1 0.00322 0.00014 -0.00951
Si2 0.00814 0.00002 0.05132
Ti1 0.00039 -0.00082 0.00106
Ti2 -0.00350 0.00103 -0.01010

Li3 moved by 0.00000 -0.01500 0.00000; energy -32537.027158
Li1 0.00072 -0.00630 0.00014
Li2 -0.00008 -0.00072 0.00010
Li3 -0.00278 0.06201 -0.00272
Li4 0.00026 -0.00027 0.00033
F1 -0.00233 0.00831 -0.00153
F2 0.00169 0.00424 0.00096
F3 0.00118 0.00154 -0.00456
F4 -0.00017 0.00244 0.00432
F5 0.00001 0.00283 -0.00037
F6 0.00003 0.00258 -0.00057
F7 0.00113 -0.00713 0.00013
F8 0.00033 -0.00441 -0.00062
F9 -0.00020 0.00826 -0.00008
F10 -0.00168 0.00285 -0.00463
F11 -0.00022 -0.00367 0.00092
F12 0.00122 0.00516 0.00026
F13 -0.00498 -0.00787 0.00050
F14 0.00141 -0.00392 -0.00154
F15 -0.00190 0.00288 -0.00053
F16 0.00347 0.00496 0.00132
F17 -0.00381 -0.00582 -0.00070
F18 0.00141 0.00441 0.00075
F19 -0.00198 0.00351 -0.00079
F20 0.00238 0.00639 -0.00101
F21 0.00898 -0.01704 0.00517
F22 -0.00141 -0.00345 0.00113
F23 0.00015 -0.00658 0.00079
F24 -0.00048 0.00321 0.00512
Na1 -0.00039 -0.00474 -0.00115
Na2 0.00054 0.00696 0.00280
Na3 0.00117 0.00053 -0.00455
Na4 -0.00013 -0.00576 0.00389
Si1 0.00670 -0.02185 -0.00264
Si2 -0.00133 0.01620 -0.00158
Ti1 0.00092 -0.01391 0.00025
Ti2 -0.00990 -0.03585 0.00026

Li3 moved by 0.00000 0.01500 0.00000; energy -32537.027158
Li1 -0.00057 0.00603 0.00010
Li2 0.00022 0.00102 0.00014
Li3 0.00442 -0.06226 0.00352
Li4 -0.00034 0.00005 0.00003
F1 0.00253 -0.00869 0.00145
F2 -0.00148 -0.00387 -0.00104
F3 -0.00141 -0.00156 0.00443
F4 0.00037 -0.00247 -0.00464
F5 -0.00026 -0.00281 0.00029
F6 0.00017 -0.00254 0.00020
F7 -0.00102 0.00657 -0.00027
F8 -0.00104 0.00253 0.00069
F9 -0.00053 -0.00642 0.00017
F10 0.00207 -0.00225 0.00491
F11 0.00159 0.00277 -0.00158
F12 0.00013 -0.00430 -0.00093
F13 0.00539 0.00782 -0.00072
F14 -0.00135 0.00423 0.00131
F15 0.00188 -0.00268 0.00071
F16 -0.00348 -0.00517 -0.00114
F17 0.00425 0.00432 0.00111
F18 -0.00044 -0.00351 -0.00024
F19 0.00109 -0.00303 0.00038
F20 -0.00310 -0.00734 0.00066
F21 -0.01029 0.01872 -0.00574
F22 0.00161 0.00336 -0.00129
F23 0.00029 0.00600 -0.00052
F24 0.00066 -0.00260 -0.00530
Na1 0.00004 0.00474 0.00140
Na2 -0.00015 -0.00612 -0.00336
Na3 -0.00150 -0.00048 0.00475
Na4 0.00052 0.00501 -0.00450
Si1 -0.00881 0.01744 0.00345
Si2 -0.00079 -0.01192 0.00239
Ti1 -0.00066 0.01187 -0.00061
Ti2 0.00994 0.03752 -0.00063

F1 moved by -0.01500 0.00000 0.00000; energy -32537.026880
Li1 -0.00452 0.00395 0.00070
Li2 -0.00058 0.00220 -0.00033
Li3 -0.00135 -0.00233 -0.00003
Li4 0.00016 -0.00167 0.00025
F1 0.09891 -0.09861 0.01543
F2 -0.00189 -0.00382 -0.00112
F3 -0.00495 0.00888 0.01040
F4 0.00534 -0.00134 -0.00596
F5 -0.00311 0.00159 0.00792
F6 -0.00871 0.00149 -0.00610
F7 0.00021 0.00067 -0.00076
F8 0.00001 -0.00073 0.00000
F9 -0.00252 0.00070 0.00010
F10 -0.00027 0.00146 0.00046
F11 0.00102 0.00039 -0.00047
F12 -0.00175 0.00600 0.00041
F13 0.00014 0.00265 -0.00025
F14 -0.00036 0.00178 0.00004
F15 0.00159 -0.00130 -0.00252
F16 -0.02850 0.00074 -0.00683
F17 -0.00915 0.01059 -0.00155
F18 0.00054 0.00142 0.00013
F19 -0.00128 0.00106 -0.00082
F20 0.00477 -0.00499 0.00183
F21 -0.00034 0.00183 0.00001
F22 0.00052 0.00106 -0.00010
F23 0.00068 0.00082 0.00082
F24 -0.00031 0.00149 -0.00010
Na1 -0.00393 -0.00419 0.00317
Na2 0.00138 -0.00077 -0.00132
Na3 0.00075 0.00063 0.00139
Na4 -0.00045 -0.00186 -0.00068
Si1 0.00248 -0.00891 -0.00062
Si2 -0.00191 -0.00148 0.00050
Ti1 0.00345 0.00234 0.00266
Ti2 -0.04609 0.07825 -0.01710

F1 moved by 0.01500 0.00000 0.00000; energy -32537.026875
Li1 0.00625 -0.00495 -0.00093
Li2 0.00071 -0.00193 0.00057
Li3 0.00128 0.00253 0.00039
Li4 -0.00025 0.00150 0.00011
F1 -0.10028 0.09613 -0.01433
F2 0.00210 0.00422 0.00104
F3 0.00473 -0.00874 -0.01040
F4 -0.00510 0.00121 0.00571
F5 0.00284 -0.00162 -0.00809
F6 0.00909 -0.00157 0.00601
F7 -0.00005 -0.00125 0.00059
F8 -0.00075 -0.00108 0.00009
F9 0.00179 0.00105 -0.00002
F10 0.00069 -0.00090 -0.00019
F11 0.00038 -0.00125 -0.00020
F12 0.00313 -0.00517 -0.00109
F13 -0.00006 -0.00291 0.00000
F14 0.00044 -0.00154 -0.00029
F15 -0.00167 0.00152 0.00261
F16 0.02822 -0.00056 0.00668
F17 0.01008 -0.01164 0.00209
F18 0.00042 -0.00055 0.00037
F19 0.00040 -0.00060 0.00042
F20 -0.00568 0.00453 -0.00224
F21 0.00051 -0.00173 -0.00016
F22 -0.00035 -0.00119 -0.00004
F23 -0.00027 -0.00139 -0.00056
F24 0.00048 -0.00092 -0.00007
Na1 0.00361 0.00409 -0.00287
Na2 -0.00099 0.00153 0.00078
Na3 -0.00109 -0.00065 -0.00115
Na4 0.00085 0.00109 0.00012
Si1 -0.00461 0.00471 0.00141
Si2 -0.00021 0.00576 0.00029
Ti1 -0.00310 -0.00439 -0.00310
Ti2 0.04641 -0.07333 0.01599

F1 moved by -0.00006 0.00000 -0.01500; energy -32537.027114
Li1 0.00622 -0.00061 -0.00640
Li2 0.00009 0.00215 0.00412
Li3 -0.00057 -0.00138 -0.00026
Li4 0.00004 -0.00109 0.00052
F1 0.01525 -0.04716 0.06776
F2 -0.00098 -0.00219 -0.00218
F3 0.00631 -0.01095 0.00252
F4 -0.00270 0.01247 -0.01377
F5 0.00552 -0.00340 -0.01332
F6 -0.00190 0.00151 -0.00622
F7 0.00009 0.00056 -0.00097
F8 -0.00010 -0.00109 -0.00081
F9 -0.00074 0.00053 0.00098
F10 0.00012 0.00076 0.00026
F11 0.00075 0.00006 -0.00124
F12 -0.00014 0.00168 0.00090
F13 0.00025 0.00116 0.00001
F14 -0.00021 0.00106 -0.00025
F15 -0.00485 0.00081 -0.01549
F16 -0.00648 0.00137 0.00139
F17 -0.00257 0.00579 -0.00341
F18 -0.00001 0.00120 -0.00117
F19 -0.00092 0.00111 -0.00191
F20 0.00139 0.00036 0.00362
F21 -0.00019 0.00096 0.00016
F22 0.00032 0.00051 -0.00029
F23 0.00022 -0.00001 0.00037
F24 0.00031 0.00117 0.00054
Na1 0.00065 0.00093 -0.00293
Na2 0.00017 0.00061 -0.00111
Na3 -0.00048 -0.00080 0.00158
Na4 0.00022 -0.00004 0.00026
Si1 -0.00022 -0.00493 -0.00117
Si2 -0.00139 0.00035 0.00202
Ti1 0.00386 -0.00265 0.01665
Ti2 -0.01742 0.03917 -0.03101

F1 moved by 0.00006 0.00000 0.01500; energy -32537.027107
Li1 -0.00610 0.00030 0.00675
Li2 0.00007 -0.00191 -0.00386
Li3 0.00049 0.00161 0.00062
Li4 -0.00013 0.00093 -0.00016
F1 -0.01533 0.04736 -0.06900
F2 0.00120 0.00261 0.00211
F3 -0.00669 0.01114 -0.00266
F4 0.00280 -0.01202 0.01306
F5 -0.00558 0.00326 0.01297
F6 0.00216 -0.00151 0.00586
F7 0.00007 -0.00114 0.00082
F8 -0.00063 -0.00071 0.00089
F9 0.00000 0.00128 -0.00089
F10 0.00030 -0.00020 0.00003
F11 0.00065 -0.00091 0.00056
F12 0.00153 -0.00082 -0.00158
F13 -0.00017 -0.00143 -0.00025
F14 0.00030 -0.00083 0.00001
F15 0.00498 -0.00062 0.01650
F16 0.00647 -0.00152 -0.00113
F17 0.00366 -0.00690 0.00390
F18 0.00098 -0.00036 0.00168
F19 0.00005 -0.00068 0.00151
F20 -0.00231 -0.00092 -0.00404
F21 0.00036 -0.00087 -0.00031
F22 -0.00016 -0.00064 0.00014
F23 0.00018 -0.00057 -0.00012
F24 -0.00016 -0.00061 -0.00073
Na1 -0.00110 -0.00119 0.00332
Na2 0.00021 0.00016 0.00058
Na3 0.00012 0.00078 -0.00139
Na4 0.00017 -0.00071 -0.00083
Si1 -0.00190 0.00072 0.00197
Si2 -0.00073 0.00392 -0.00122
Ti1 -0.00375 0.00067 -0.01704
Ti2 0.01793 -0.03770 0.03168

F1 moved by 0.00000 -0.01500 0.00000; energy -32537.026012
Li1 -0.00589 -0.00859 0.00373
Li2 0.00015 -0.00512 -0.00013
Li3 0.00147 0.00857 0.00028
Li4 -0.00028 0.00394 -0.00016
F1 -0.09333 0.21313 -0.04508
F2 0.00411 0.00978 0.00234
F3 0.01029 -0.00539 -0.01735
F4 -0.00145 -0.00047 0.01975
F5 0.00491 0.00121 -0.00990
F6 0.00245 0.00209 0.00713
F7 0.00007 -0.00350 0.00208
F8 -0.00069 -0.00238 -0.00023
F9 -0.00387 -0.00695 -0.00137
F10 0.00038 -0.00366 -0.00205
F11 0.00021 -0.00271 0.00028
F12 0.00786 -0.01335 -0.00213
F13 -0.00116 -0.00873 0.00036
F14 0.00136 -0.00472 -0.00062
F15 -0.00089 0.00629 0.00441
F16 0.01562 0.01541 0.00406
F17 0.01202 -0.02604 0.00402
F18 0.00142 -0.00030 0.00172
F19 -0.00054 0.00000 0.00048
F20 -0.00739 -0.01538 -0.00058
F21 0.00168 -0.00618 -0.00040
F22 -0.00128 -0.00356 0.00008
F23 -0.00032 -0.00346 -0.00179
F24 0.00030 -0.00390 0.00103
Na1 0.00058 -0.00065 -0.00219
Na2 -0.00056 0.00452 0.00290
Na3 -0.00025 -0.00063 -0.00416
Na4 0.00059 0.00437 0.00276
Si1 -0.00553 0.02173 0.00218
Si2 -0.00011 0.01368 0.00002
Ti1 -0.00391 -0.01410 -0.00655
Ti2 0.06189 -0.16496 0.03463

F1 moved by 0.00000 0.01500 0.00000; energy -32537.025945
Li1 0.00645 0.00801 -0.00359
Li2 -0.00002 0.00548 0.00040
Li3 -0.00158 -0.00843 0.00007
Li4 0.00019 -0.00416 0.00051
F1 0.10159 -0.22576 0.04877
F2 -0.00393 -0.00945 -0.00243
F3 -0.01075 0.00538 0.01761
F4 0.00172 0.00028 -0.02040
F5 -0.00515 -0.00112 0.00980
F6 -0.00225 -0.00197 -0.00755
F7 0.00009 0.00292 -0.00229
F8 -0.00003 0.00052 0.00031
F9 0.00308 0.00876 0.00143
F10 0.00003 0.00425 0.00229
F11 0.00119 0.00184 -0.00097
F12 -0.00631 0.01396 0.00143
F13 0.00125 0.00850 -0.00061
F14 -0.00129 0.00499 0.00038
F15 0.00080 -0.00604 -0.00442
F16 -0.01585 -0.01605 -0.00386
F17 -0.01128 0.02578 -0.00357
F18 -0.00043 0.00126 -0.00119
F19 -0.00038 0.00053 -0.00091
F20 0.00672 0.01530 0.00017
F21 -0.00153 0.00634 0.00025
F22 0.00145 0.00345 -0.00022
F23 0.00074 0.00290 0.00211
F24 -0.00013 0.00450 -0.00118
Na1 -0.00117 -0.00004 0.00286
Na2 0.00096 -0.00373 -0.00350
Na3 -0.00008 0.00071 0.00442
Na4 -0.00020 -0.00518 -0.00328
Si1 0.00335 -0.02608 -0.00137
Si2 -0.00203 -0.00941 0.00078
Ti1 0.00428 0.01192 0.00628
Ti2 -0.06954 0.17983 -0.03898

F3 moved by -0.01500 0.00000 0.00000; energy -32537.027121
Li1 0.00195 -0.00032 0.00062
Li2 -0.00791 0.00202 -0.01115
Li3 -0.00078 0.00139 0.00024
Li4 -0.00001 -0.00023 0.00008
F1 -0.00475 0.01025 0.00641
F2 -0.00286 -0.00486 0.00556
F3 0.06726 -0.01132 -0.05428
F4 -0.00653 -0.00052 0.01001
F5 -0.00128 0.00003 0.00164
F6 -0.00211 -0.00384 0.00117
F7 0.00078 -0.00086 0.00072
F8 -0.00453 -0.00475 -0.00282
F9 -0.00017 0.00119 -0.00005
F10 0.00019 0.00038 0.00031
F11 0.00280 0.00148 0.00184
F12 0.00039 0.00084 -0.00039
F13 -0.00022 -0.00010 -0.00044
F14 0.00019 0.00043 0.00002
F15 -0.00456 0.00499 -0.00302
F16 0.00422 -0.00235 -0.01020
F17 0.00681 -0.00038 -0.00581
F18 -0.00004 0.00018 0.00042
F19 -0.00037 0.00015 0.00005
F20 -0.01483 -0.00810 0.00905
F21 0.00014 0.00009 -0.00012
F22 -0.00033 -0.00025 0.00036
F23 0.00130 -0.00113 -0.00030
F24 0.00004 0.00034 -0.00039
Na1 -0.00080 -0.00061 0.00076
Na2 -0.00140 0.00193 0.00049
Na3 0.00145 0.00026 -0.00124
Na4 0.00015 -0.00066 -0.00055
Si1 -0.00086 -0.00274 0.00072
Si2 -0.00403 0.00274 -0.00037
Ti1 0.00662 0.00231 -0.00336
Ti2 -0.03599 0.01204 0.05357

F3 moved by 0.01500 0.00000 0.00000; energy -32537.027121
Li1 -0.00180 0.00005 -0.00037
Li2 0.00793 -0.00176 0.01154
Li3 0.00072 -0.00120 0.00011
Li4 -0.00008 0.00004 0.00027
F1 0.00493 -0.01079 -0.00663
F2 0.00309 0.00520 -0.00557
F3 -0.06682 0.01123 0.05489
F4 0.00675 0.00048 -0.01012
F5 0.00103 -0.00001 -0.00173
F6 0.00230 0.00379 -0.00151
F7 -0.00063 0.00029 -0.00088
F8 0.00386 0.00305 0.00305
F9 -0.00057 0.00063 0.00013
F10 0.00022 0.00020 -0.00004
F11 -0.00139 -0.00236 -0.00254
F12 0.00101 0.00002 -0.00029
F13 0.00031 -0.00014 0.00019
F14 -0.00011 -0.00018 -0.00027
F15 0.00455 -0.00487 0.00326
F16 -0.00417 0.00211 0.01030
F17 -0.00576 -0.00059 0.00646
F18 0.00101 0.00070 0.00009
F19 -0.00052 0.00032 -0.00047
F20 0.01415 0.00781 -0.00988
F21 0.00003 0.00002 -0.00002
F22 0.00049 0.00014 -0.00051
F23 -0.00091 0.00054 0.00056
F24 0.00012 0.00024 0.00021
Na1 0.00046 0.00059 -0.00052
Na2 0.00154 -0.00081 -0.00105
Na3 -0.00180 -0.00025 0.00147
Na4 0.00024 -0.00011 0.00000
Si1 -0.00128 -0.00153 0.00008
Si2 0.00197 0.00152 0.00117
Ti1 -0.00634 -0.00432 0.00296
Ti2 0.03544 -0.01004 -0.05482

F3 moved by -0.00006 0.00000 -0.01500; energy -32537.025558
Li1 -0.00069 0.00494 -0.00134
Li2 0.00011 -0.00039 0.00062
Li3 -0.00123 -0.00439 -0.00146
Li4 -0.00001 0.00024 0.00041
F1 0.01054 -0.01776 0.00265
F2 0.00798 0.00989 -0.01308
F3 -0.05817 0.01442 0.27814
F4 0.00895 0.00183 -0.04268
F5 0.00156 -0.00043 -0.00681
F6 0.00135 0.00228 0.00314
F7 -0.00086 0.00022 -0.00602
F8 -0.00516 -0.00747 -0.00655
F9 -0.00094 -0.00057 0.00030
F10 -0.00001 0.00023 -0.00115
F11 -0.00099 -0.00977 -0.01084
F12 0.00111 -0.00033 -0.00009
F13 0.00020 0.00108 0.00048
F14 -0.00022 -0.00144 -0.00101
F15 -0.00804 0.00827 -0.00466
F16 -0.01433 -0.01299 -0.01579
F17 -0.00497 0.02325 -0.01906
F18 0.00100 0.00222 -0.00001
F19 -0.00155 0.00191 -0.00116
F20 0.01448 0.01007 0.00238
F21 -0.00010 0.00092 0.00006
F22 -0.00012 -0.00179 -0.00070
F23 -0.00086 -0.00399 0.00326
F24 0.00035 0.00022 0.00157
Na1 0.00046 0.00015 -0.00276
Na2 -0.00376 0.00562 -0.00859
Na3 -0.00098 -0.00228 0.00832
Na4 0.00017 0.00009 0.00118
Si1 -0.00085 -0.00203 -0.00059
Si2 0.00337 0.01424 0.00810
Ti1 -0.00138 -0.01362 0.00787
Ti2 0.05355 -0.02286 -0.17459

F3 moved by 0.00006 0.00000 0.01500; energy -32537.025627
Li1 0.00082 -0.00520 0.00152
Li2 0.00096 0.00032 0.00221
Li3 0.00114 0.00458 0.00174
Li4 -0.00008 -0.00042 -0.00004
F1 -0.01022 0.01712 -0.00250
F2 -0.00802 -0.00977 0.01322
F3 0.05057 -0.01198 -0.26424
F4 -0.00860 -0.00179 0.04145
F5 -0.00180 0.00042 0.00667
F6 -0.00107 -0.00215 -0.00360
F7 0.00103 -0.00078 0.00582
F8 0.00452 0.00573 0.00658
F9 0.00020 0.00237 -0.00020
F10 0.00043 0.00034 0.00143
F11 0.00241 0.00918 0.01030
F12 0.00030 0.00118 -0.00058
F13 -0.00012 -0.00135 -0.00071
F14 0.00031 0.00169 0.00073
F15 0.00805 -0.00811 0.00477
F16 0.01388 0.01244 0.01565
F17 0.00574 -0.02344 0.01921
F18 -0.00003 -0.00136 0.00050
F19 0.00067 -0.00145 0.00072
F20 -0.01512 -0.01036 -0.00252
F21 0.00026 -0.00080 -0.00020
F22 0.00028 0.00166 0.00052
F23 0.00122 0.00331 -0.00309
F24 -0.00019 0.00035 -0.00174
Na1 -0.00079 -0.00017 0.00299
Na2 0.00405 -0.00470 0.00810
Na3 0.00064 0.00224 -0.00809
Na4 0.00022 -0.00084 -0.00174
Si1 -0.00127 -0.00219 0.00135
Si2 -0.00553 -0.01003 -0.00706
Ti1 0.00165 0.01169 -0.00794
Ti2 -0.04656 0.02229 0.15831

F3 moved by 0.00000 -0.01500 0.00000; energy -32537.027148
Li1 -0.00046 0.00167 0.00090
Li2 0.00155 -0.00684 0.00411
Li3 0.00091 0.00165 -0.00126
Li4 -0.00028 0.00272 0.00029
F1 0.00906 -0.00566 -0.01128
F2 -0.00151 0.00138 0.00332
F3 -0.01100 0.06324 0.01266
F4 0.00200 -0.00144 -0.00604
F5 -0.00014 -0.00101 0.00038
F6 -0.00354 -0.00516 0.00232
F7 -0.00051 -0.00079 -0.00096
F8 -0.00353 -0.00106 -0.00341
F9 -0.00072 -0.00153 0.00005
F10 0.00029 -0.00122 0.00016
F11 0.00002 -0.00407 -0.00630
F12 0.00130 -0.00177 -0.00056
F13 -0.00044 -0.00255 0.00051
F14 0.00059 -0.00270 -0.00115
F15 0.00581 -0.00409 0.00430
F16 -0.00219 0.00181 -0.00866
F17 -0.00011 -0.00189 0.01962
F18 -0.00015 -0.00244 0.00037
F19 0.00063 -0.00194 0.00037
F20 -0.00289 0.00483 0.00641
F21 0.00071 -0.00190 0.00005
F22 -0.00068 -0.00182 -0.00083
F23 -0.00296 -0.00807 -0.00232
F24 0.00013 -0.00158 -0.00007
Na1 -0.00025 0.00332 0.00012
Na2 0.00274 -0.00573 -0.00037
Na3 -0.00081 -0.00321 0.00057
Na4 0.00031 0.00180 -0.00038
Si1 -0.00141 0.00560 0.00009
Si2 0.00258 0.00789 0.00675
Ti1 -0.00095 0.00349 -0.00498
Ti2 0.00586 -0.03095 -0.01526

F3 moved by 0.00000 0.01500 0.00000; energy -32537.027142
Li1 0.00059 -0.00197 -0.00065
Li2 -0.00149 0.00720 -0.00408
Li3 -0.00100 -0.00145 0.00164
Li4 0.00020 -0.00292 0.00006
F1 -0.00856 0.00512 0.01088
F2 0.00170 -0.00095 -0.00335
F3 0.01156 -0.06449 -0.01377
F4 -0.00189 0.00135 0.00599
F5 -0.00011 0.00103 -0.00047
F6 0.00361 0.00502 -0.00265
F7 0.00067 0.00019 0.00081
F8 0.00284 -0.00079 0.00354
F9 -0.00001 0.00335 0.00003
F10 0.00012 0.00180 0.00012
F11 0.00138 0.00327 0.00578
F12 0.00011 0.00262 -0.00012
F13 0.00053 0.00230 -0.00077
F14 -0.00051 0.00296 0.00092
F15 -0.00570 0.00421 -0.00402
F16 0.00218 -0.00191 0.00877
F17 0.00104 0.00102 -0.01951
F18 0.00111 0.00333 0.00014
F19 -0.00152 0.00241 -0.00078
F20 0.00198 -0.00541 -0.00686
F21 -0.00054 0.00201 -0.00020
F22 0.00085 0.00170 0.00070
F23 0.00349 0.00783 0.00266
F24 0.00003 0.00216 -0.00011
Na1 -0.00009 -0.00332 0.00012
Na2 -0.00287 0.00711 -0.00018
Na3 0.00049 0.00324 -0.00035
Na4 0.00008 -0.00257 -0.00019
Si1 -0.00072 -0.00988 0.00072
Si2 -0.00476 -0.00359 -0.00607
Ti1 0.00122 -0.00558 0.00455
Ti2 -0.00607 0.03360 0.01623

F4 moved by -0.01500 0.00000 0.00000; energy -32537.027077
Li1 0.00163 0.00099 0.00102
Li2 -0.00700 0.00052 -0.00841
Li3 -0.00164 -0.00017 0.00061
Li4 0.00009 -0.00002 0.00009
F1 0.00529 -0.00174 -0.00286
F2 -0.00885 -0.00224 -0.00214
F3 -0.00676 0.00192 0.00861
F4 0.07273 0.00595 -0.05229
F5 -0.00233 0.00354 0.00116
F6 -0.00049 -0.00056 0.00166
F7 0.00127 -0.00289 0.00044
F8 0.00044 -0.00531 0.00466
F9 -0.00056 0.00045 -0.00004
F10 0.00000 0.00028 -0.00021
F11 0.00091 0.00255 -0.00191
F12 0.00071 0.00030 -0.00045
F13 -0.00021 -0.00003 -0.00021
F14 0.00046 0.00010 0.00016
F15 -0.00009 0.00204 0.00257
F16 -0.02137 -0.00801 0.01238
F17 -0.00446 0.01012 0.00816
F18 0.00027 0.00050 0.00053
F19 -0.00072 0.00033 -0.00008
F20 0.00262 -0.00478 -0.01427
F21 0.00010 0.00030 -0.00019
F22 -0.00020 -0.00075 0.00029
F23 0.00131 -0.00034 0.00099
F24 0.00004 0.00024 0.00012
Na1 -0.00030 0.00029 -0.00032
Na2 0.00177 -0.00032 -0.00122
Na3 -0.00188 -0.00372 0.00139
Na4 -0.00006 -0.00043 -0.00005
Si1 -0.00056 -0.00202 0.00067
Si2 -0.00559 0.00461 -0.00152
Ti1 0.00506 -0.00212 -0.00484
Ti2 -0.03168 0.00045 0.04506

F4 moved by 0.01500 0.00000 0.00000; energy -32537.027075
Li1 -0.00146 -0.00123 -0.00080
Li2 0.00724 -0.00025 0.00856
Li3 0.00155 0.00037 -0.00025
Li4 -0.00017 -0.00016 0.00026
F1 -0.00515 0.00144 0.00268
F2 0.00895 0.00247 0.00185
F3 0.00652 -0.00197 -0.00900
F4 -0.07353 -0.00646 0.05124
F5 0.00208 -0.00361 -0.00127
F6 0.00069 0.00059 -0.00203
F7 -0.00114 0.00230 -0.00061
F8 -0.00121 0.00351 -0.00459
F9 -0.00017 0.00136 0.00013
F10 0.00041 0.00029 0.00049
F11 0.00050 -0.00337 0.00120
F12 0.00069 0.00055 -0.00023
F13 0.00029 -0.00022 -0.00004
F14 -0.00038 0.00015 -0.00041
F15 0.00002 -0.00181 -0.00240
F16 0.02092 0.00754 -0.01165
F17 0.00545 -0.01086 -0.00749
F18 0.00069 0.00036 -0.00003
F19 -0.00016 0.00014 -0.00034
F20 -0.00363 0.00436 0.01392
F21 0.00007 -0.00019 0.00005
F22 0.00037 0.00063 -0.00043
F23 -0.00090 -0.00024 -0.00073
F24 0.00012 0.00034 -0.00029
Na1 -0.00005 -0.00030 0.00056
Na2 -0.00139 0.00110 0.00066
Na3 0.00248 0.00427 -0.00121
Na4 0.00045 -0.00033 -0.00051
Si1 -0.00157 -0.00223 0.00012
Si2 0.00347 -0.00032 0.00232
Ti1 -0.00476 0.00018 0.00457
Ti2 0.03263 0.00162 -0.04476

F4 moved by -0.00006 0.00000 -0.01500; energy -32537.025781
Li1 0.00117 -0.00490 -0.00137
Li2 0.00211 -0.00091 0.00360
Li3 0.00051 0.00457 -0.00157
Li4 -0.00017 0.00029 0.00047
F1 -0.00563 0.01963 -0.01333
F2 -0.00601 -0.00716 -0.00603
F3 0.00981 -0.00594 -0.04165
F4 -0.04819 0.01029 0.24390
F5 0.00117 -0.00242 0.00338
F6 0.00193 0.00094 -0.00721
F7 0.00039 0.00311 0.00292
F8 0.00222 0.01085 -0.01288
F9 0.00008 0.00182 0.00051
F10 0.00058 0.00006 0.00184
F11 -0.00132 0.00619 -0.00507
F12 0.00030 0.00094 -0.00010
F13 -0.00035 -0.00223 0.00022
F14 0.00002 0.00098 -0.00061
F15 0.00404 -0.00880 -0.01103
F16 0.01835 0.00852 0.00316
F17 0.00960 -0.01489 0.00128
F18 -0.00008 -0.00197 -0.00061
F19 0.00029 -0.00167 -0.00064
F20 -0.01440 -0.01848 -0.01883
F21 0.00014 -0.00086 0.00036
F22 0.00042 0.00155 -0.00099
F23 -0.00095 -0.00051 -0.00532
F24 -0.00011 0.00000 -0.00135
Na1 -0.00040 -0.00157 0.00317
Na2 -0.00071 0.00378 0.00522
Na3 -0.00414 -0.00385 -0.00930
Na4 0.00033 0.00026 -0.00182
Si1 -0.00088 -0.00068 -0.00060
Si2 0.00023 -0.01007 0.00692
Ti1 -0.00525 0.01340 0.00854
Ti2 0.03487 -0.00029 -0.14562

F4 moved by 0.00006 0.00000 0.01500; energy -32537.025707
Li1 -0.00103 0.00461 0.00168
Li2 -0.00265 0.00125 -0.00563
Li3 -0.00060 -0.00438 0.00200
Li4 0.00009 -0.00048 -0.00012
F1 0.00600 -0.02051 0.01347
F2 0.00617 0.00754 0.00602
F3 -0.01026 0.00608 0.04248
F4 0.05484 -0.01129 -0.25805
F5 -0.00149 0.00252 -0.00336
F6 -0.00174 -0.00092 0.00689
F7 -0.00022 -0.00380 -0.00300
F8 -0.00285 -0.01237 0.01278
F9 -0.00081 0.00000 -0.00044
F10 -0.00017 0.00052 -0.00157
F11 0.00269 -0.00698 0.00445
F12 0.00111 -0.00009 -0.00059
F13 0.00044 0.00200 -0.00048
F14 0.00008 -0.00074 0.00038
F15 -0.00393 0.00876 0.01105
F16 -0.01870 -0.00886 -0.00330
F17 -0.00872 0.01419 -0.00104
F18 0.00105 0.00284 0.00114
F19 -0.00117 0.00213 0.00025
F20 0.01399 0.01854 0.01876
F21 0.00003 0.00098 -0.00051
F22 -0.00025 -0.00165 0.00087
F23 0.00135 -0.00003 0.00562
F24 0.00027 0.00058 0.00117
Na1 0.00007 0.00160 -0.00294
Na2 0.00111 -0.00307 -0.00578
Na3 0.00387 0.00396 0.00945
Na4 0.00005 -0.00104 0.00126
Si1 -0.00125 -0.00360 0.00143
Si2 -0.00235 0.01426 -0.00637
Ti1 0.00545 -0.01538 -0.00921
Ti2 -0.04050 0.00285 0.16078

F4 moved by 0.00000 -0.01500 0.00000; energy -32537.027209
Li1 -0.00083 0.00112 -0.00090
Li2 0.00004 -0.00674 0.00113
Li3 0.00009 0.00255 0.00150
Li4 -0.00020 0.00247 0.00016
F1 -0.00117 -0.00057 0.01235
F2 -0.00142 0.00226 -0.00155
F3 -0.00057 -0.00143 0.00160
F4 0.00584 0.05530 0.01118
F5 0.00377 -0.00517 -0.00231
F6 0.00068 -0.00031 -0.00113
F7 -0.00036 -0.00728 0.00226
F8 -0.00222 -0.00321 0.00580
F9 -0.00075 -0.00140 0.00035
F10 0.00020 -0.00140 0.00013
F11 0.00242 -0.00360 0.00297
F12 0.00118 -0.00143 -0.00039
F13 -0.00052 -0.00238 -0.00005
F14 0.00094 -0.00262 0.00007
F15 0.00200 -0.00221 -0.00431
F16 -0.00510 0.00456 0.00650
F17 0.00788 -0.00371 -0.01114
F18 0.00003 -0.00200 -0.00025
F19 0.00020 -0.00158 -0.00056
F20 -0.00339 0.00037 -0.01436
F21 0.00083 -0.00192 -0.00025
F22 -0.00064 -0.00183 0.00058
F23 0.00023 -0.00121 0.00058
F24 0.00003 -0.00121 -0.00018
Na1 0.00004 0.00165 0.00028
Na2 0.00040 0.00023 -0.00015
Na3 -0.00524 -0.00712 -0.00003
Na4 0.00030 0.00253 -0.00041
Si1 -0.00125 0.00509 0.00044
Si2 -0.00135 0.00897 -0.00492
Ti1 -0.00362 0.00237 0.00509
Ti2 0.00145 -0.02913 -0.01055

F4 moved by 0.00000 0.01500 0.00000; energy -32537.027208
Li1 0.00096 -0.00142 0.00113
Li2 0.00017 0.00698 -0.00068
Li3 -0.00017 -0.00236 -0.00116
Li4 0.00011 -0.00265 0.00020
F1 0.00138 0.00018 -0.01215
F2 0.00163 -0.00181 0.00146
F3 0.00043 0.00136 -0.00203
F4 -0.00655 -0.05545 -0.01032
F5 -0.00387 0.00500 0.00216
F6 -0.00047 0.00036 0.00074
F7 0.00055 0.00698 -0.00250
F8 0.00153 0.00141 -0.00584
F9 0.00002 0.00321 -0.00026
F10 0.00021 0.00197 0.00016
F11 -0.00108 0.00282 -0.00375
F12 0.00022 0.00228 -0.00028
F13 0.00060 0.00213 -0.00019
F14 -0.00087 0.00287 -0.00033
F15 -0.00200 0.00238 0.00437
F16 0.00510 -0.00463 -0.00630
F17 -0.00713 0.00291 0.01192
F18 0.00093 0.00288 0.00075
F19 -0.00109 0.00205 0.00014
F20 0.00256 -0.00093 0.01411
F21 -0.00066 0.00203 0.00010
F22 0.00081 0.00171 -0.00074
F23 0.00018 0.00063 -0.00032
F24 0.00012 0.00178 0.00001
Na1 -0.00038 -0.00167 -0.00004
Na2 -0.00002 0.00057 -0.00041
Na3 0.00516 0.00721 0.00023
Na4 0.00009 -0.00329 -0.00016
Si1 -0.00087 -0.00934 0.00034
Si2 -0.00076 -0.00469 0.00581
Ti1 0.00383 -0.00446 -0.00536
Ti2 -0.00073 0.03099 0.00873

F7 moved by -0.01500 0.00000 0.00000; energy -32537.026783
Li1 0.00012 -0.00016 0.00015
Li2 -0.00147 0.00171 0.00048
Li3 -0.00548 0.00116 0.00426
Li4 0.00350 0.00049 0.00012
F1 0.00023 -0.00020 -0.00003
F2 -0.00030 -0.00003 0.00020
F3 0.00059 -0.00060 -0.00099
F4 0.00131 -0.00046 0.00011
F5 -0.00017 -0.00005 0.00022
F6 0.00006 0.00006 -0.00037
F7 0.11206 -0.01104 0.05199
F8 0.00659 0.00638 0.01033
F9 -0.00086 0.00096 -0.00021
F10 -0.00214 -0.00304 -0.00082
F11 -0.03248 -0.01863 -0.02853
F12 0.00092 -0.00022 -0.00065
F13 -0.00226 -0.00315 -0.00322
F14 -0.01334 0.02465 -0.02156
F15 -0.00007 0.00026 0.00004
F16 -0.00012 -0.00005 -0.00009
F17 -0.00324 -0.00436 0.00434
F18 0.00076 0.00039 0.00023
F19 -0.00101 0.00101 -0.00016
F20 0.00124 0.00209 -0.00201
F21 -0.00363 0.00320 0.00275
F22 -0.00331 -0.01117 0.02395
F23 0.00243 -0.00037 -0.00267
F24 -0.00115 -0.00005 -0.00073
Na1 -0.00031 -0.00027 0.00046
Na2 0.00211 -0.00029 0.00088
Na3 -0.00358 0.00458 -0.00109
Na4 -0.00087 -0.00111 -0.00113
Si1 0.00390 0.00054 0.00207
Si2 -0.05764 0.00777 -0.03853
Ti1 0.00083 -0.00149 -0.00025
Ti2 -0.00328 0.00146 0.00003

F7 moved by 0.01500 0.00000 0.00000; energy -32537.026787
Li1 0.00002 -0.00011 0.00009
Li2 0.00158 -0.00145 -0.00024
Li3 0.00552 -0.00099 -0.00391
Li4 -0.00359 -0.00065 0.00025
F1 -0.00003 -0.00019 -0.00005
F2 0.00049 0.00040 -0.00028
F3 -0.00083 0.00058 0.00090
F4 -0.00110 0.00045 -0.00049
F5 -0.00008 0.00005 -0.00033
F6 0.00014 -0.00003 0.00001
F7 -0.11163 0.01070 -0.05026
F8 -0.00748 -0.00797 -0.00992
F9 0.00013 0.00085 0.00030
F10 0.00258 0.00369 0.00110
F11 0.03304 0.01720 0.02692
F12 0.00048 0.00108 -0.00002
F13 0.00236 0.00296 0.00305
F14 0.01343 -0.02395 0.02095
F15 0.00006 -0.00006 0.00014
F16 0.00011 -0.00016 0.00027
F17 0.00415 0.00338 -0.00370
F18 0.00021 0.00048 0.00028
F19 0.00012 -0.00054 -0.00026
F20 -0.00214 -0.00257 0.00161
F21 0.00379 -0.00302 -0.00284
F22 0.00326 0.01112 -0.02419
F23 -0.00199 -0.00020 0.00297
F24 0.00131 0.00062 0.00057
Na1 -0.00003 0.00027 -0.00022
Na2 -0.00170 0.00105 -0.00146
Na3 0.00365 -0.00511 0.00140
Na4 0.00125 0.00037 0.00058
Si1 -0.00604 -0.00483 -0.00132
Si2 0.05595 -0.00347 0.03810
Ti1 -0.00056 -0.00053 -0.00010
Ti2 0.00351 0.00060 -0.00039

F7 moved by -0.00006 0.00000 -0.01500; energy -32537.025257
Li1 0.00009 -0.00047 0.00029
Li2 0.00171 0.00466 -0.00115
Li3 -0.00117 0.00038 0.00322
Li4 0.00008 -0.00529 -0.00157
F1 -0.00057 0.00198 -0.00093
F2 0.00009 -0.00090 0.00060
F3 0.00067 -0.00089 -0.00597
F4 0.00065 0.00239 0.00273
F5 -0.00042 -0.00002 0.00160
F6 0.00030 0.00011 -0.00143
F7 0.05535 -0.00932 0.31906
F8 0.00592 -0.03488 -0.03997
F9 -0.00023 -0.00052 -0.00049
F10 -0.00082 -0.00234 0.00334
F11 -0.02343 -0.01155 -0.01014
F12 0.00069 -0.00092 -0.00117
F13 -0.00525 -0.00640 -0.00872
F14 -0.01981 0.02273 -0.01113
F15 0.00002 -0.00060 0.00006
F16 0.00103 0.00161 0.00021
F17 0.00481 0.00764 -0.00563
F18 0.00099 0.00249 0.00050
F19 -0.00084 0.00128 0.00016
F20 0.00093 0.00749 -0.00825
F21 0.00624 -0.00637 -0.00355
F22 0.02104 0.02208 -0.04176
F23 -0.00276 -0.00002 -0.01072
F24 -0.00056 -0.00018 -0.00581
Na1 -0.00020 -0.00058 0.00158
Na2 -0.00082 0.00135 0.00772
Na3 0.00201 -0.00251 -0.00765
Na4 -0.00041 0.00064 -0.00353
Si1 -0.00093 0.00829 0.00561
Si2 -0.04137 0.01184 -0.18302
Ti1 -0.00006 -0.00152 -0.00127
Ti2 -0.00302 -0.01168 0.00674

F7 moved by 0.00006 0.00000 0.01500; energy -32537.025358
Li1 0.00004 0.00020 -0.00004
Li2 -0.00155 -0.00442 0.00135
Li3 0.00070 -0.00001 -0.00130
Li4 -0.00019 0.00513 0.00188
F1 0.00078 -0.00238 0.00085
F2 0.00012 0.00131 -0.00067
F3 -0.00093 0.00088 0.00588
F4 -0.00042 -0.00236 -0.00319
F5 0.00018 0.00003 -0.00171
F6 -0.00010 -0.00008 0.00109
F7 -0.04810 0.00712 -0.29858
F8 -0.00640 0.03197 0.03903
F9 -0.00050 0.00234 0.00056
F10 0.00119 0.00287 -0.00315
F11 0.02458 0.01061 0.00959
F12 0.00071 0.00179 0.00048
F13 0.00550 0.00633 0.00865
F14 0.01970 -0.02228 0.01097
F15 -0.00003 0.00079 0.00013
F16 -0.00106 -0.00182 -0.00005
F17 -0.00397 -0.00862 0.00616
F18 -0.00003 -0.00162 0.00002
F19 -0.00004 -0.00082 -0.00057
F20 -0.00183 -0.00817 0.00798
F21 -0.00615 0.00657 0.00340
F22 -0.02013 -0.02144 0.04044
F23 0.00314 -0.00055 0.01106
F24 0.00074 0.00078 0.00567
Na1 -0.00014 0.00057 -0.00135
Na2 0.00118 -0.00057 -0.00833
Na3 -0.00237 0.00250 0.00797
Na4 0.00080 -0.00137 0.00299
Si1 -0.00122 -0.01268 -0.00470
Si2 0.03210 -0.00593 0.16311
Ti1 0.00031 -0.00051 0.00089
Ti2 0.00333 0.01384 -0.00697

F7 moved by 0.00000 -0.01500 0.00000; energy -32537.026848
Li1 -0.00025 0.00264 0.00011
Li2 0.00160 0.00321 0.00099
Li3 0.00057 -0.00678 -0.00054
Li4 -0.00134 0.00283 -0.00087
F1 0.00106 -0.00340 0.00081
F2 -0.00110 -0.00400 -0.00093
F3 -0.00070 -0.00049 0.00047
F4 -0.00253 -0.00728 0.00332
F5 -0.00017 -0.00187 0.00001
F6 0.00015 -0.00148 0.00011
F7 -0.01106 0.10389 -0.00812
F8 0.00437 -0.01365 -0.03590
F9 -0.00092 -0.00194 -0.00033
F10 -0.00295 -0.00407 -0.00273
F11 -0.01462 0.00332 -0.01245
F12 0.00123 -0.00116 -0.00105
F13 -0.00045 0.00146 -0.00241
F14 0.02575 -0.01918 0.02600
F15 0.00146 -0.00245 0.00036
F16 -0.00110 -0.00183 0.00027
F17 -0.00204 -0.00003 0.00356
F18 -0.00054 -0.00358 0.00026
F19 0.00110 -0.00313 0.00020
F20 -0.00091 -0.00165 0.00291
F21 0.00403 -0.00218 -0.00380
F22 -0.00985 0.00095 0.02347
F23 0.00039 0.00459 0.00077
F24 0.00041 -0.00078 0.00040
Na1 0.00000 0.00239 0.00000
Na2 -0.00023 -0.00376 0.00021
Na3 0.00540 -0.00860 -0.00038
Na4 0.00003 0.00470 0.00027
Si1 -0.00204 0.00126 0.00460
Si2 0.00252 -0.05485 0.00618
Ti1 -0.00057 0.01042 -0.00022
Ti2 0.00323 0.00648 -0.00603

F7 moved by 0.00000 0.01500 0.00000; energy -32537.026843
Li1 0.00039 -0.00291 0.00012
Li2 -0.00145 -0.00297 -0.00074
Li3 -0.00060 0.00691 0.00077
Li4 0.00126 -0.00298 0.00124
F1 -0.00086 0.00301 -0.00088
F2 0.00131 0.00440 0.00085
F3 0.00045 0.00049 -0.00054
F4 0.00265 0.00698 -0.00361
F5 -0.00007 0.00188 -0.00012
F6 0.00005 0.00151 -0.00047
F7 0.01070 -0.10376 0.00818
F8 -0.00497 0.01174 0.03529
F9 0.00019 0.00375 0.00042
F10 0.00349 0.00477 0.00305
F11 0.01605 -0.00395 0.01182
F12 0.00017 0.00200 0.00038
F13 0.00054 -0.00172 0.00220
F14 -0.02634 0.01975 -0.02689
F15 -0.00148 0.00265 -0.00019
F16 0.00108 0.00164 -0.00009
F17 0.00297 -0.00082 -0.00303
F18 0.00150 0.00444 0.00024
F19 -0.00199 0.00360 -0.00062
F20 0.00003 0.00115 -0.00326
F21 -0.00395 0.00234 0.00373
F22 0.01008 -0.00128 -0.02371
F23 0.00004 -0.00517 -0.00044
F24 -0.00026 0.00135 -0.00056
Na1 -0.00034 -0.00239 0.00023
Na2 0.00062 0.00451 -0.00081
Na3 -0.00513 0.00805 0.00071
Na4 0.00037 -0.00550 -0.00082
Si1 -0.00008 -0.00551 -0.00387
Si2 -0.00434 0.05893 -0.00450
Ti1 0.00083 -0.01245 -0.00012
Ti2 -0.00292 -0.00448 0.00557

F8 moved by -0.01500 0.00000 0.00000; energy -32537.026498
Li1 0.00010 -0.00044 0.00007
Li2 -0.00946 -0.00228 0.00188
Li3 -0.00080 0.00077 0.00103
Li4 0.00140 -0.00024 0.00046
F1 0.00048 -0.00052 0.00022
F2 -0.00204 0.00359 -0.00040
F3 -0.00434 -0.00324 -0.00495
F4 0.00095 -0.00188 0.00233
F5 0.00007 0.00036 -0.00062
F6 -0.00009 0.00039 0.00027
F7 0.00721 0.00425 0.00584
F8 0.15107 -0.06031 -0.02190
F9 -0.00037 0.00150 0.00001
F10 0.00001 0.00064 -0.00009
F11 -0.06526 0.01499 0.01844
F12 0.00064 0.00079 -0.00030
F13 0.00026 -0.00023 0.00023
F14 0.00048 0.00355 0.00067
F15 0.00044 0.00098 0.00000
F16 -0.00059 -0.00038 -0.00029
F17 0.00021 -0.00155 0.00060
F18 0.00074 0.00102 0.00030
F19 -0.00094 0.00115 -0.00033
F20 0.00150 -0.00014 0.00152
F21 -0.00054 0.00083 -0.00026
F22 0.00241 -0.02327 0.00017
F23 -0.01091 0.02134 -0.01776
F24 -0.00042 0.00084 0.00005
Na1 -0.00024 -0.00055 -0.00013
Na2 -0.00113 0.00039 0.00268
Na3 -0.00001 0.00144 0.00021
Na4 -0.00002 -0.00114 -0.00013
Si1 0.00001 -0.00369 0.00031
Si2 -0.06890 0.04415 0.00927
Ti1 -0.00001 -0.00554 -0.00005
Ti2 -0.00197 0.00241 0.00021

F8 moved by 0.01500 0.00000 0.00000; energy -32537.026505
Li1 0.00004 0.00018 0.00018
Li2 0.00903 0.00187 -0.00149
Li3 0.00070 -0.00060 -0.00065
Li4 -0.00146 0.00009 -0.00010
F1 -0.00028 0.00013 -0.00031
F2 0.00226 -0.00335 0.00033
F3 0.00405 0.00313 0.00470
F4 -0.00070 0.00187 -0.00274
F5 -0.00033 -0.00036 0.00052
F6 0.00029 -0.00038 -0.00063
F7 -0.00687 -0.00510 -0.00643
F8 -0.14829 0.05463 0.02118
F9 -0.00036 0.00029 0.00008
F10 0.00040 -0.00008 0.00036
F11 0.06465 -0.01501 -0.01827
F12 0.00077 0.00005 -0.00037
F13 -0.00018 -0.00001 -0.00048
F14 -0.00036 -0.00329 -0.00091
F15 -0.00047 -0.00077 0.00018
F16 0.00058 0.00019 0.00046
F17 0.00077 0.00069 -0.00009
F18 0.00021 -0.00019 0.00020
F19 0.00007 -0.00071 -0.00009
F20 -0.00239 -0.00031 -0.00192
F21 0.00071 -0.00073 0.00011
F22 -0.00258 0.02286 -0.00031
F23 0.01138 -0.02154 0.01774
F24 0.00057 -0.00027 -0.00022
Na1 -0.00010 0.00055 0.00038
Na2 0.00195 0.00053 -0.00367
Na3 -0.00018 -0.00149 0.00020
Na4 0.00041 0.00040 -0.00044
Si1 -0.00213 -0.00054 0.00048
Si2 0.06531 -0.03599 -0.00761
Ti1 0.00032 0.00364 -0.00029
Ti2 0.00216 -0.00040 -0.00051

F8 moved by -0.00006 0.00000 -0.01500; energy -32537.026767
Li1 0.00003 0.00015 0.00045
Li2 0.00190 0.00058 -0.00574
Li3 -0.00098 -0.00058 0.00722
Li4 -0.00026 0.00006 -0.00069
F1 0.00006 -0.00047 -0.00089
F2 0.00016 0.00160 0.00089
F3 -0.00312 -0.00352 -0.00664
F4 0.00467 0.00570 -0.01292
F5 -0.00021 -0.00001 0.00019
F6 0.00002 -0.00030 0.00031
F7 0.01007 -0.03524 -0.03902
F8 -0.02131 0.02347 0.11423
F9 -0.00040 0.00059 -0.00029
F10 -0.00018 -0.00033 -0.00055
F11 0.01817 -0.00599 0.00515
F12 0.00073 0.00036 -0.00074
F13 -0.00006 0.00055 -0.00188
F14 0.00102 -0.00150 0.00313
F15 0.00042 -0.00094 0.00094
F16 -0.00048 -0.00030 -0.00134
F17 0.00027 0.00031 -0.00269
F18 0.00051 0.00032 0.00050
F19 -0.00027 -0.00004 0.00003
F20 -0.00288 -0.00222 -0.00848
F21 0.00089 -0.00035 -0.00153
F22 0.00140 0.00446 0.01037
F23 -0.02093 0.02400 -0.01113
F24 -0.00018 0.00066 -0.00060
Na1 -0.00017 0.00011 0.00011
Na2 0.00409 0.00197 -0.00555
Na3 -0.00095 -0.00186 -0.00332
Na4 0.00012 0.00056 -0.00027
Si1 -0.00115 -0.00197 0.00335
Si2 0.00874 -0.01291 -0.05627
Ti1 -0.00084 -0.00081 -0.00225
Ti2 0.00109 0.00389 0.01543

F8 moved by 0.00006 0.00000 0.01500; energy -32537.026764
Li1 0.00011 -0.00040 -0.00021
Li2 -0.00170 -0.00033 0.00591
Li3 0.00090 0.00073 -0.00689
Li4 0.00020 -0.00019 0.00105
F1 0.00015 0.00006 0.00081
F2 0.00005 -0.00122 -0.00097
F3 0.00278 0.00346 0.00651
F4 -0.00459 -0.00593 0.01277
F5 -0.00003 0.00001 -0.00031
F6 0.00018 0.00032 -0.00065
F7 -0.01023 0.03593 0.04002
F8 0.02047 -0.02622 -0.11489
F9 -0.00033 0.00121 0.00038
F10 0.00060 0.00090 0.00081
F11 -0.01654 0.00509 -0.00610
F12 0.00068 0.00048 0.00007
F13 0.00015 -0.00078 0.00165
F14 -0.00092 0.00171 -0.00340
F15 -0.00043 0.00112 -0.00075
F16 0.00045 0.00009 0.00150
F17 0.00069 -0.00115 0.00319
F18 0.00045 0.00052 0.00000
F19 -0.00061 0.00048 -0.00045
F20 0.00195 0.00171 0.00784
F21 -0.00073 0.00047 0.00139
F22 -0.00135 -0.00508 -0.01047
F23 0.02099 -0.02416 0.01141
F24 0.00033 -0.00009 0.00045
Na1 -0.00017 -0.00010 0.00013
Na2 -0.00329 -0.00109 0.00464
Na3 0.00098 0.00174 0.00417
Na4 0.00027 -0.00131 -0.00029
Si1 -0.00098 -0.00228 -0.00257
Si2 -0.01088 0.01727 0.05673
Ti1 0.00110 -0.00115 0.00188
Ti2 -0.00075 -0.00182 -0.01578

F8 moved by 0.00000 -0.01500 0.00000; energy -32537.025895
Li1 -0.00027 0.00274 0.00023
Li2 0.00268 -0.00481 -0.00076
Li3 -0.00042 -0.00337 0.00036
Li4 0.00204 0.00725 0.00121
F1 0.00027 -0.00162 -0.00024
F2 0.00031 -0.00769 0.00035
F3 -0.00406 -0.00011 -0.00666
F4 -0.00434 -0.00232 0.01153
F5 -0.00041 -0.00244 0.00143
F6 0.00056 -0.00229 -0.00111
F7 0.00720 -0.01299 -0.03329
F8 -0.05408 0.22926 0.02373
F9 -0.00097 -0.00268 0.00036
F10 -0.00009 -0.00206 -0.00124
F11 0.01511 0.00959 -0.00474
F12 0.00149 -0.00235 -0.00050
F13 -0.00064 -0.00086 0.00051
F14 0.00367 -0.00370 -0.00188
F15 0.00332 -0.00934 0.00081
F16 -0.00043 -0.00035 0.00006
F17 -0.00054 0.00605 -0.00035
F18 -0.00083 -0.00750 -0.00028
F19 0.00168 -0.00469 0.00024
F20 0.00026 0.00440 -0.00216
F21 0.00106 -0.00162 -0.00003
F22 -0.01640 -0.06189 0.00072
F23 0.02272 -0.01608 0.02083
F24 0.00002 -0.00256 0.00134
Na1 0.00004 0.00388 0.00080
Na2 -0.00403 -0.01051 0.00155
Na3 -0.00173 -0.00711 -0.00225
Na4 0.00016 0.00375 -0.00020
Si1 -0.00151 0.00621 -0.00041
Si2 0.02933 -0.11668 -0.01061
Ti1 -0.00341 0.02038 -0.00130
Ti2 0.00220 -0.00589 0.00148

F8 moved by 0.00000 0.01500 0.00000; energy -32537.025800
Li1 0.00041 -0.00302 0.00002
Li2 -0.00313 0.00441 0.00112
Li3 0.00032 0.00357 0.00000
Li4 -0.00216 -0.00743 -0.00087
F1 -0.00008 0.00128 0.00014
F2 -0.00004 0.00802 -0.00039
F3 0.00375 0.00016 0.00652
F4 0.00448 0.00230 -0.01172
F5 0.00016 0.00244 -0.00150
F6 -0.00035 0.00232 0.00072
F7 -0.00716 0.01240 0.03361
F8 0.06101 -0.24467 -0.02651
F9 0.00024 0.00447 -0.00027
F10 0.00050 0.00261 0.00154
F11 -0.01333 -0.01070 0.00393
F12 -0.00008 0.00318 -0.00018
F13 0.00072 0.00058 -0.00075
F14 -0.00360 0.00389 0.00164
F15 -0.00332 0.00933 -0.00063
F16 0.00043 0.00018 0.00012
F17 0.00148 -0.00688 0.00084
F18 0.00180 0.00836 0.00079
F19 -0.00255 0.00513 -0.00065
F20 -0.00110 -0.00480 0.00178
F21 -0.00088 0.00171 -0.00012
F22 0.01739 0.06437 -0.00095
F23 -0.02280 0.01570 -0.02098
F24 0.00014 0.00313 -0.00153
Na1 -0.00038 -0.00387 -0.00054
Na2 0.00449 0.01124 -0.00223
Na3 0.00139 0.00702 0.00255
Na4 0.00023 -0.00450 -0.00038
Si1 -0.00061 -0.01039 0.00122
Si2 -0.03903 0.13303 0.01417
Ti1 0.00358 -0.02231 0.00090
Ti2 -0.00195 0.00775 -0.00184

F10 moved by -0.01500 0.00000 0.00000; energy -32537.026731
Li1 -0.00229 -0.00010 0.00024
Li2 0.00015 0.00005 0.00016
Li3 0.00316 -0.00177 -0.00058
Li4 -0.00510 -0.00002 0.00256
F1 -0.00038 -0.00002 -0.00013
F2 0.00058 0.00073 -0.00002
F3 -0.00014 0.00008 -0.00028
F4 -0.00011 -0.00002 0.00020
F5 0.00099 0.00323 -0.00109
F6 0.00121 -0.00001 -0.00134
F7 -0.00229 -0.00356 -0.00109
F8 -0.00056 -0.00120 -0.00035
F9 -0.01152 -0.02166 -0.02070
F10 0.11892 -0.00583 0.05440
F11 0.00044 -0.00024 -0.00058
F12 -0.00208 0.01416 0.02600
F13 0.00680 -0.00668 0.00840
F14 -0.00523 0.00255 0.00213
F15 -0.00016 0.00046 -0.00002
F16 0.00000 -0.00039 0.00015
F17 0.00035 0.00057 0.00027
F18 0.00087 0.00428 -0.00316
F19 -0.00027 -0.00361 0.00259
F20 -0.00062 -0.00027 -0.00017
F21 -0.04054 0.01882 -0.03088
F22 -0.00075 -0.00165 -0.00199
F23 -0.00040 0.00023 -0.00088
F24 0.00227 0.00011 -0.00306
Na1 0.00172 0.00009 0.00110
Na2 -0.00025 0.00033 0.00003
Na3 -0.00052 0.00009 -0.00011
Na4 -0.00496 0.00517 -0.00241
Si1 -0.05864 -0.00305 -0.03438
Si2 0.00306 0.00209 0.00334
Ti1 -0.00481 -0.00360 0.00142
Ti2 0.00100 0.00065 -0.00022

F10 moved by 0.01500 0.00000 0.00000; energy -32537.026738
Li1 0.00243 -0.00014 0.00000
Li2 -0.00001 0.00022 0.00008
Li3 -0.00329 0.00197 0.00090
Li4 0.00492 -0.00016 -0.00219
F1 0.00058 -0.00038 0.00005
F2 -0.00037 -0.00034 -0.00006
F3 -0.00011 -0.00009 0.00017
F4 0.00031 -0.00001 -0.00055
F5 -0.00122 -0.00322 0.00100
F6 -0.00101 0.00004 0.00097
F7 0.00243 0.00289 0.00090
F8 -0.00017 -0.00062 0.00043
F9 0.01077 0.02385 0.02112
F10 -0.11829 0.00586 -0.05606
F11 0.00095 -0.00062 -0.00010
F12 0.00373 -0.01326 -0.02659
F13 -0.00656 0.00666 -0.00899
F14 0.00538 -0.00239 -0.00249
F15 0.00014 -0.00026 0.00019
F16 -0.00001 0.00019 0.00002
F17 0.00061 -0.00145 0.00024
F18 0.00011 -0.00335 0.00361
F19 -0.00064 0.00413 -0.00305
F20 -0.00026 -0.00019 -0.00024
F21 0.04180 -0.01937 0.03186
F22 0.00094 0.00151 0.00180
F23 0.00082 -0.00081 0.00114
F24 -0.00215 0.00046 0.00285
Na1 -0.00206 -0.00009 -0.00084
Na2 0.00065 0.00042 -0.00058
Na3 0.00018 -0.00008 0.00034
Na4 0.00413 -0.00540 0.00168
Si1 0.05613 -0.00116 0.03632
Si2 -0.00519 0.00224 -0.00249
Ti1 0.00505 0.00154 -0.00177
Ti2 -0.00075 0.00139 -0.00014

F10 moved by -0.00006 0.00000 -0.01500; energy -32537.025437
Li1 -0.00033 0.00460 -0.00106
Li2 0.00003 0.00004 0.00031
Li3 -0.00137 -0.00471 -0.00174
Li4 -0.00225 -0.00077 0.00883
F1 0.00042 -0.00236 0.00007
F2 0.00080 0.00215 0.00021
F3 0.00005 0.00001 -0.00135
F4 -0.00025 -0.00003 0.00153
F5 -0.00056 0.00246 0.00317
F6 0.00097 -0.00043 -0.00567
F7 -0.00088 -0.00317 0.00321
F8 -0.00059 -0.00231 -0.00063
F9 -0.01806 -0.01998 -0.01129
F10 0.05276 0.01007 0.28794
F11 0.00080 -0.00194 -0.00100
F12 0.02118 -0.02620 -0.04244
F13 0.00577 0.03043 -0.03713
F14 0.00502 -0.00561 -0.00416
F15 -0.00129 0.00172 -0.00087
F16 0.00021 -0.00050 0.00054
F17 0.00005 0.00098 0.00086
F18 -0.00201 0.01030 -0.01016
F19 0.00077 0.00893 -0.00475
F20 0.00020 0.00108 0.00001
F21 -0.02759 0.01082 -0.00994
F22 -0.00314 -0.00700 -0.00834
F23 -0.00081 -0.00057 -0.00546
F24 -0.00272 -0.00031 -0.01101
Na1 -0.00082 0.00199 0.00603
Na2 0.00063 -0.00128 0.00312
Na3 -0.00022 0.00054 -0.00147
Na4 0.00131 -0.00248 -0.00938
Si1 -0.03058 -0.00667 -0.15854
Si2 0.00201 0.01341 0.00617
Ti1 0.00087 -0.01446 0.00507
Ti2 -0.00041 0.00126 -0.00110

F10 moved by 0.00006 0.00000 0.01500; energy -32537.025336
Li1 0.00046 -0.00485 0.00133
Li2 0.00011 0.00023 -0.00007
Li3 0.00129 0.00484 0.00215
Li4 0.00235 0.00054 -0.00950
F1 -0.00022 0.00198 -0.00016
F2 -0.00059 -0.00175 -0.00028
F3 -0.00029 -0.00003 0.00123
F4 0.00045 0.00000 -0.00189
F5 0.00030 -0.00254 -0.00317
F6 -0.00076 0.00046 0.00529
F7 0.00107 0.00263 -0.00329
F8 -0.00015 0.00048 0.00073
F9 0.01754 0.02201 0.01128
F10 -0.05893 -0.01057 -0.30866
F11 0.00061 0.00109 0.00034
F12 -0.02054 0.02793 0.04291
F13 -0.00588 -0.03164 0.03785
F14 -0.00486 0.00581 0.00391
F15 0.00126 -0.00150 0.00105
F16 -0.00023 0.00030 -0.00037
F17 0.00092 -0.00184 -0.00037
F18 0.00288 -0.00916 0.01045
F19 -0.00159 -0.00835 0.00433
F20 -0.00109 -0.00155 -0.00043
F21 0.02803 -0.01077 0.00964
F22 0.00321 0.00670 0.00802
F23 0.00120 -0.00001 0.00571
F24 0.00290 0.00090 0.01077
Na1 0.00049 -0.00200 -0.00576
Na2 -0.00025 0.00207 -0.00367
Na3 -0.00011 -0.00055 0.00170
Na4 -0.00088 0.00173 0.00872
Si1 0.03525 0.00340 0.18002
Si2 -0.00407 -0.00905 -0.00550
Ti1 -0.00061 0.01229 -0.00557
Ti2 0.00068 0.00077 0.00077

F10 moved by 0.00000 -0.01500 0.00000; energy -32537.026889
Li1 -0.00078 0.00346 0.00115
Li2 0.00032 0.00278 0.00014
Li3 0.00162 0.00262 -0.00075
Li4 -0.00008 -0.00639 0.00128
F1 0.00129 -0.00415 0.00043
F2 -0.00100 -0.00299 -0.00032
F3 -0.00003 -0.00152 -0.00011
F4 0.00010 -0.00170 -0.00040
F5 0.00068 -0.00779 0.00356
F6 0.00015 -0.00091 0.00005
F7 -0.00335 -0.00477 -0.00270
F8 0.00000 -0.00324 -0.00058
F9 -0.02153 -0.01484 -0.02367
F10 -0.00544 0.09769 0.01041
F11 0.00023 -0.00195 -0.00086
F12 0.01130 -0.00137 -0.02604
F13 -0.00452 -0.01284 0.03315
F14 0.00127 0.00162 -0.00188
F15 0.00116 -0.00155 0.00069
F16 -0.00149 -0.00261 -0.00032
F17 0.00153 -0.00424 0.00077
F18 0.00155 0.00056 0.00317
F19 -0.00187 -0.00269 0.00368
F20 -0.00183 -0.00315 -0.00035
F21 0.01858 0.00400 0.01271
F22 -0.00111 -0.00104 -0.00277
F23 -0.00032 -0.00089 0.00041
F24 0.00016 0.00516 -0.00038
Na1 -0.00024 -0.00052 0.00134
Na2 -0.00033 0.00267 -0.00071
Na3 -0.00037 0.00336 0.00018
Na4 0.00564 -0.00787 -0.00077
Si1 -0.00313 -0.05684 -0.00929
Si2 0.00121 0.00500 0.00438
Ti1 -0.00004 0.00519 -0.00585
Ti2 0.00064 0.01174 -0.00020

F10 moved by 0.00000 0.01500 0.00000; energy -32537.026896
Li1 0.00092 -0.00370 -0.00092
Li2 -0.00018 -0.00250 0.00010
Li3 -0.00170 -0.00248 0.00109
Li4 -0.00006 0.00619 -0.00081
F1 -0.00108 0.00375 -0.00051
F2 0.00121 0.00337 0.00023
F3 -0.00021 0.00151 0.00000
F4 0.00010 0.00167 0.00006
F5 -0.00099 0.00811 -0.00373
F6 0.00005 0.00093 -0.00043
F7 0.00338 0.00407 0.00249
F8 -0.00073 0.00143 0.00065
F9 0.02136 0.01694 0.02431
F10 0.00621 -0.09738 -0.01024
F11 0.00117 0.00110 0.00017
F12 -0.01001 0.00202 0.02555
F13 0.00448 0.01250 -0.03276
F14 -0.00118 -0.00135 0.00162
F15 -0.00118 0.00174 -0.00052
F16 0.00148 0.00242 0.00050
F17 -0.00057 0.00337 -0.00026
F18 -0.00060 0.00032 -0.00271
F19 0.00105 0.00322 -0.00418
F20 0.00095 0.00269 -0.00007
F21 -0.01845 -0.00364 -0.01291
F22 0.00126 0.00090 0.00256
F23 0.00072 0.00032 -0.00015
F24 -0.00001 -0.00459 0.00015
Na1 -0.00011 0.00053 -0.00108
Na2 0.00072 -0.00192 0.00015
Na3 0.00002 -0.00334 0.00006
Na4 -0.00538 0.00709 0.00014
Si1 0.00072 0.05236 0.00912
Si2 -0.00330 -0.00075 -0.00353
Ti1 0.00028 -0.00720 0.00557
Ti2 -0.00039 -0.00971 -0.00017

F11 moved by -0.01500 0.00000 0.00000; energy -32537.025888
Li1 0.00010 0.00051 0.00005
Li2 -0.00746 0.00060 0.00131
Li3 -0.00099 -0.00081 0.00066
Li4 -0.00076 -0.00065 0.00024
F1 0.00042 -0.00068 0.00000
F2 -0.00232 -0.00692 -0.00087
F3 0.00197 -0.00065 -0.00172
F4 0.00028 0.00174 -0.00220
F5 -0.00043 -0.00059 0.00035
F6 0.00011 -0.00047 -0.00059
F7 -0.03231 -0.01535 -0.02356
F8 -0.06435 0.01300 0.01725
F9 -0.00043 0.00012 0.00007
F10 -0.00004 -0.00018 0.00024
F11 0.22862 0.08249 -0.04143
F12 0.00077 -0.00015 -0.00036
F13 -0.00081 -0.00045 -0.00050
F14 0.00305 -0.01065 0.00038
F15 -0.00030 0.00032 -0.00006
F16 0.00048 -0.00042 0.00062
F17 0.00244 -0.00014 0.00248
F18 -0.00018 -0.00112 0.00011
F19 0.00025 -0.00109 -0.00011
F20 -0.00009 0.00117 0.00034
F21 0.00094 -0.00050 0.00004
F22 -0.01015 -0.00057 0.00033
F23 -0.00285 -0.01094 0.02105
F24 0.00031 -0.00024 -0.00009
Na1 -0.00017 0.00077 0.00020
Na2 0.00166 -0.00059 0.00276
Na3 -0.00059 -0.00284 0.00289
Na4 0.00035 0.00095 -0.00011
Si1 -0.00129 -0.00032 0.00023
Si2 -0.11486 -0.05078 0.01880
Ti1 0.00222 0.00443 0.00078
Ti2 -0.00362 0.00102 -0.00005

F11 moved by 0.01500 0.00000 0.00000; energy -32537.025844
Li1 0.00004 -0.00078 0.00019
Li2 0.00770 -0.00056 -0.00114
Li3 0.00093 0.00100 -0.00035
Li4 0.00062 0.00045 0.00011
F1 -0.00022 0.00030 -0.00009
F2 0.00256 0.00724 0.00078
F3 -0.00222 0.00070 0.00170
F4 -0.00013 -0.00176 0.00182
F5 0.00018 0.00060 -0.00046
F6 0.00009 0.00050 0.00023
F7 0.03320 0.01534 0.02419
F8 0.06556 -0.01547 -0.01801
F9 -0.00030 0.00169 0.00002
F10 0.00046 0.00077 0.00004
F11 -0.24024 -0.09126 0.04369
F12 0.00063 0.00100 -0.00032
F13 0.00090 0.00022 0.00026
F14 -0.00318 0.01051 -0.00064
F15 0.00027 -0.00013 0.00023
F16 -0.00049 0.00022 -0.00044
F17 -0.00146 -0.00073 -0.00202
F18 0.00114 0.00199 0.00040
F19 -0.00112 0.00154 -0.00031
F20 -0.00083 -0.00165 -0.00077
F21 -0.00077 0.00062 -0.00018
F22 0.01015 0.00062 -0.00054
F23 0.00296 0.01037 -0.02070
F24 -0.00014 0.00082 -0.00008
Na1 -0.00017 -0.00078 0.00005
Na2 -0.00141 0.00135 -0.00341
Na3 -0.00023 0.00259 -0.00225
Na4 0.00005 -0.00171 -0.00044
Si1 -0.00086 -0.00396 0.00055
Si2 0.12427 0.06378 -0.02117
Ti1 -0.00196 -0.00641 -0.00114
Ti2 0.00392 0.00099 -0.00029

F11 moved by -0.00006 0.00000 -0.01500; energy -32537.026785
Li1 0.00007 -0.00049 0.00037
Li2 0.00110 0.00061 -0.00516
Li3 -0.00045 0.00133 0.00763
Li4 -0.00008 -0.00068 -0.00112
F1 -0.00002 0.00041 -0.00094
F2 0.00084 0.00194 0.00119
F3 0.00209 -0.00613 -0.01071
F4 -0.00143 0.00332 -0.00494
F5 -0.00018 0.00022 0.00019
F6 -0.00001 0.00007 0.00007
F7 -0.02757 -0.01239 -0.00996
F8 0.01759 -0.00516 0.00580
F9 -0.00033 0.00106 -0.00036
F10 -0.00004 -0.00023 -0.00054
F11 -0.04110 -0.02692 0.11250
F12 0.00068 0.00069 -0.00080
F13 0.00054 0.00036 -0.00210
F14 -0.00009 -0.00126 0.00861
F15 0.00024 -0.00016 0.00039
F16 -0.00032 0.00036 -0.00098
F17 -0.00121 0.00195 -0.00818
F18 0.00068 0.00107 0.00057
F19 -0.00052 0.00047 -0.00004
F20 -0.00086 -0.00108 -0.00273
F21 0.00022 -0.00013 -0.00168
F22 0.00031 0.00161 0.00401
F23 0.02695 0.02596 -0.04322
F24 -0.00024 0.00100 -0.00090
Na1 -0.00021 -0.00048 0.00015
Na2 0.00098 0.00169 -0.00063
Na3 0.00309 0.00037 -0.00472
Na4 0.00011 -0.00008 -0.00035
Si1 -0.00104 -0.00259 0.00409
Si2 0.02022 0.01732 -0.05771
Ti1 -0.00049 -0.00238 -0.00160
Ti2 0.00042 -0.00164 0.01335

F11 moved by 0.00006 0.00000 0.01500; energy -32537.026779
Li1 0.00007 0.00023 -0.00012
Li2 -0.00099 -0.00040 0.00543
Li3 0.00034 -0.00116 -0.00724
Li4 -0.00003 0.00052 0.00147
F1 0.00024 -0.00083 0.00086
F2 -0.00064 -0.00156 -0.00129
F3 -0.00231 0.00595 0.01046
F4 0.00168 -0.00341 0.00458
F5 -0.00007 -0.00022 -0.00031
F6 0.00021 -0.00004 -0.00041
F7 0.02814 0.01201 0.00974
F8 -0.01857 0.00339 -0.00545
F9 -0.00040 0.00075 0.00044
F10 0.00045 0.00081 0.00080
F11 0.04197 0.02565 -0.11245
F12 0.00072 0.00016 0.00012
F13 -0.00045 -0.00059 0.00185
F14 0.00007 0.00110 -0.00886
F15 -0.00025 0.00036 -0.00022
F16 0.00029 -0.00058 0.00115
F17 0.00221 -0.00290 0.00893
F18 0.00027 -0.00021 -0.00006
F19 -0.00035 -0.00002 -0.00037
F20 -0.00001 0.00061 0.00232
F21 -0.00006 0.00026 0.00152
F22 -0.00017 -0.00174 -0.00412
F23 -0.02562 -0.02556 0.04218
F24 0.00039 -0.00042 0.00075
Na1 -0.00013 0.00049 0.00008
Na2 -0.00080 -0.00089 -0.00037
Na3 -0.00372 -0.00056 0.00517
Na4 0.00028 -0.00066 -0.00020
Si1 -0.00108 -0.00169 -0.00329
Si2 -0.02225 -0.01299 0.05894
Ti1 0.00075 0.00039 0.00124
Ti2 -0.00022 0.00377 -0.01372

F11 moved by 0.00000 -0.01500 0.00000; energy -32537.026539
Li1 -0.00016 0.00245 0.00005
Li2 -0.00471 0.00658 0.00244
Li3 -0.00030 -0.00313 -0.00045
Li4 -0.00336 0.00467 -0.00066
F1 0.00092 -0.00246 0.00044
F2 -0.00555 -0.01361 -0.00127
F3 0.00181 -0.00370 -0.00962
F4 0.00310 -0.00325 0.00647
F5 -0.00054 -0.00219 0.00072
F6 0.00023 -0.00185 -0.00070
F7 -0.01786 0.00323 -0.01112
F8 0.01444 0.00939 -0.00551
F9 -0.00074 -0.00187 0.00011
F10 0.00040 -0.00125 -0.00137
F11 0.08459 0.14459 -0.02623
F12 0.00128 -0.00150 -0.00061
F13 -0.00021 0.00017 -0.00013
F14 -0.01616 -0.04989 0.00022
F15 0.00184 -0.00308 0.00006
F16 -0.00038 -0.00097 0.00050
F17 0.00047 0.00400 0.00181
F18 -0.00150 -0.00554 0.00001
F19 0.00200 -0.00467 0.00020
F20 0.00082 0.00315 0.00028
F21 0.00084 -0.00068 -0.00073
F22 -0.00028 0.00170 0.00144
F23 -0.01347 -0.00210 0.02719
F24 0.00073 -0.00131 0.00125
Na1 0.00000 0.00312 0.00005
Na2 0.00036 -0.00649 0.00133
Na3 -0.00066 -0.00537 0.00002
Na4 0.00100 0.00386 0.00111
Si1 -0.00227 0.00287 0.00120
Si2 -0.04633 -0.09019 0.01238
Ti1 0.00139 0.01658 0.00079
Ti2 -0.00180 -0.00124 -0.00208

F11 moved by 0.00000 0.01500 0.00000; energy -32537.026510
Li1 0.00030 -0.00272 0.00019
Li2 0.00497 -0.00680 -0.00225
Li3 0.00021 0.00331 0.00082
Li4 0.00331 -0.00480 0.00103
F1 -0.00072 0.00209 -0.00052
F2 0.00562 0.01370 0.00118
F3 -0.00203 0.00364 0.00934
F4 -0.00281 0.00316 -0.00669
F5 0.00028 0.00219 -0.00080
F6 -0.00002 0.00187 0.00032
F7 0.01796 -0.00404 0.01089
F8 -0.01554 -0.01089 0.00569
F9 0.00001 0.00366 -0.00002
F10 0.00001 0.00179 0.00166
F11 -0.08899 -0.14872 0.02705
F12 0.00013 0.00232 -0.00007
F13 0.00027 -0.00045 -0.00011
F14 0.01695 0.05223 -0.00048
F15 -0.00185 0.00327 0.00011
F16 0.00037 0.00078 -0.00032
F17 0.00048 -0.00479 -0.00133
F18 0.00246 0.00638 0.00049
F19 -0.00288 0.00513 -0.00062
F20 -0.00168 -0.00357 -0.00068
F21 -0.00067 0.00077 0.00058
F22 0.00042 -0.00187 -0.00160
F23 0.01394 0.00129 -0.02705
F24 -0.00058 0.00186 -0.00144
Na1 -0.00034 -0.00311 0.00021
Na2 0.00003 0.00721 -0.00193
Na3 0.00022 0.00528 0.00034
Na4 -0.00062 -0.00461 -0.00171
Si1 0.00015 -0.00702 -0.00041
Si2 0.04961 0.09686 -0.01288
Ti1 -0.00108 -0.01851 -0.00112
Ti2 0.00205 0.00313 0.00168

F13 moved by -0.01500 0.00000 0.00000; energy -32537.026496
Li1 -0.00079 0.00066 0.00024
Li2 0.00028 0.00106 0.00008
Li3 -0.00548 -0.00546 -0.00074
Li4 -0.00106 -0.00148 0.00152
F1 0.00021 -0.00142 0.00017
F2 -0.00030 -0.00114 -0.00030
F3 -0.00039 -0.00050 0.00011
F4 -0.00015 -0.00058 -0.00058
F5 0.00003 -0.00055 -0.00031
F6 0.00051 -0.00089 -0.00021
F7 -0.00223 -0.00079 -0.00550
F8 -0.00014 -0.00159 -0.00007
F9 0.00003 -0.00272 0.00101
F10 0.00681 -0.00434 0.00613
F11 -0.00017 -0.00067 0.00016
F12 0.00392 0.01683 -0.00043
F13 0.15012 0.10080 -0.01328
F14 -0.00143 0.00267 0.00054
F15 0.00052 -0.00074 0.00022
F16 -0.00074 -0.00107 -0.00020
F17 -0.00216 0.00171 0.00052
F18 0.00075 -0.00029 0.00021
F19 0.00012 -0.00102 -0.00046
F20 -0.00298 -0.00615 -0.00062
F21 -0.05254 -0.01369 0.01687
F22 0.00131 0.00121 0.00130
F23 -0.00515 -0.00155 0.00520
F24 -0.01333 -0.02554 -0.01962
Na1 0.00148 0.00119 0.00005
Na2 -0.00345 0.00275 -0.00297
Na3 -0.00093 0.00075 0.00059
Na4 0.00137 -0.00029 -0.00053
Si1 -0.07794 -0.06412 0.01080
Si2 0.00084 -0.00079 -0.00133
Ti1 -0.00092 0.00281 0.00017
Ti2 0.00392 0.00495 0.00077

F13 moved by 0.01500 0.00000 0.00000; energy -32537.026491
Li1 0.00094 -0.00089 -0.00001
Li2 -0.00013 -0.00077 0.00016
Li3 0.00402 0.00493 0.00076
Li4 0.00098 0.00129 -0.00118
F1 0.00001 0.00099 -0.00025
F2 0.00049 0.00150 0.00021
F3 0.00014 0.00048 -0.00021
F4 0.00035 0.00054 0.00021
F5 -0.00027 0.00054 0.00022
F6 -0.00032 0.00091 -0.00015
F7 0.00239 0.00019 0.00523
F8 -0.00058 -0.00023 0.00015
F9 -0.00081 0.00455 -0.00092
F10 -0.00656 0.00466 -0.00547
F11 0.00155 -0.00019 -0.00082
F12 -0.00230 -0.01627 -0.00024
F13 -0.15136 -0.10533 0.01443
F14 0.00150 -0.00240 -0.00079
F15 -0.00053 0.00092 -0.00005
F16 0.00071 0.00086 0.00037
F17 0.00311 -0.00267 -0.00003
F18 0.00021 0.00115 0.00030
F19 -0.00101 0.00147 0.00005
F20 0.00209 0.00560 0.00019
F21 0.05420 0.01454 -0.01776
F22 -0.00109 -0.00129 -0.00148
F23 0.00545 0.00090 -0.00473
F24 0.01344 0.02654 0.01978
Na1 -0.00183 -0.00119 0.00021
Na2 0.00379 -0.00205 0.00245
Na3 0.00059 -0.00074 -0.00035
Na4 -0.00101 -0.00052 -0.00002
Si1 0.07724 0.06455 -0.01114
Si2 -0.00301 0.00501 0.00207
Ti1 0.00118 -0.00478 -0.00054
Ti2 -0.00364 -0.00281 -0.00113

F13 moved by -0.00006 0.00000 -0.01500; energy -32537.026839
Li1 0.00019 -0.00079 -0.00038
Li2 -0.00003 -0.00033 0.00044
Li3 -0.00401 0.00067 -0.00608
Li4 -0.00056 0.00131 0.00728
F1 -0.00002 0.00027 0.00009
F2 0.00026 0.00068 -0.00017
F3 -0.00044 0.00063 0.00054
F4 0.00001 0.00005 0.00017
F5 0.00002 0.00104 -0.00092
F6 0.00039 -0.00019 -0.00068
F7 -0.00312 -0.00264 -0.00885
F8 -0.00001 -0.00029 -0.00172
F9 0.00042 0.00264 0.00332
F10 0.00906 0.03381 -0.03793
F11 0.00031 -0.00044 -0.00231
F12 0.00126 -0.00006 0.00840
F13 -0.01344 -0.04271 0.10484
F14 0.00069 -0.00092 -0.00290
F15 -0.00030 0.00043 -0.00019
F16 0.00032 0.00026 0.00035
F17 0.00106 -0.00154 0.00158
F18 0.00027 0.00033 -0.00146
F19 -0.00042 0.00096 -0.00176
F20 0.00049 0.00104 0.00123
F21 0.01471 0.00511 0.00395
F22 0.00274 0.00056 -0.00920
F23 0.00246 0.00145 -0.00386
F24 -0.02106 -0.02605 -0.01113
Na1 0.00050 0.00130 -0.00023
Na2 -0.00107 0.00184 -0.00402
Na3 -0.00030 0.00137 0.00070
Na4 0.00127 -0.00239 0.00093
Si1 0.01184 0.02453 -0.05449
Si2 -0.00311 0.00072 0.01341
Ti1 0.00020 -0.00251 0.00277
Ti2 -0.00065 -0.00014 -0.00217

F13 moved by 0.00006 0.00000 0.01500; energy -32537.026834
Li1 -0.00004 0.00056 0.00062
Li2 0.00017 0.00062 -0.00020
Li3 0.00402 -0.00052 0.00658
Li4 0.00045 -0.00153 -0.00690
F1 0.00023 -0.00069 -0.00017
F2 -0.00007 -0.00031 0.00009
F3 0.00019 -0.00065 -0.00066
F4 0.00018 -0.00009 -0.00053
F5 -0.00027 -0.00103 0.00083
F6 -0.00019 0.00021 0.00031
F7 0.00316 0.00198 0.00854
F8 -0.00072 -0.00155 0.00181
F9 -0.00116 -0.00085 -0.00321
F10 -0.00837 -0.03208 0.03708
F11 0.00108 -0.00042 0.00164
F12 0.00021 0.00049 -0.00907
F13 0.01299 0.04198 -0.10531
F14 -0.00063 0.00119 0.00267
F15 0.00029 -0.00025 0.00037
F16 -0.00034 -0.00047 -0.00018
F17 -0.00010 0.00067 -0.00107
F18 0.00069 0.00055 0.00195
F19 -0.00046 -0.00049 0.00133
F20 -0.00139 -0.00153 -0.00167
F21 -0.01464 -0.00503 -0.00389
F22 -0.00265 -0.00069 0.00936
F23 -0.00212 -0.00205 0.00418
F24 0.02157 0.02705 0.01096
Na1 -0.00085 -0.00129 0.00050
Na2 0.00157 -0.00139 0.00364
Na3 -0.00004 -0.00135 -0.00047
Na4 -0.00088 0.00162 -0.00154
Si1 -0.01401 -0.02898 0.05592
Si2 0.00107 0.00355 -0.01265
Ti1 0.00006 0.00051 -0.00312
Ti2 0.00091 0.00223 0.00183

F13 moved by 0.00000 -0.01500 0.00000; energy -32537.025677
Li1 0.00077 0.00722 -0.00048
Li2 0.00042 0.00311 -0.00003
Li3 0.00232 -0.00789 0.00219
Li4 -0.00044 -0.00416 0.00001
F1 0.00288 -0.00882 0.00124
F2 -0.00156 -0.00467 -0.00099
F3 -0.00010 -0.00243 0.00118
F4 0.00020 -0.00227 -0.00232
F5 -0.00042 -0.00283 0.00151
F6 0.00012 -0.00273 -0.00103
F7 -0.00298 0.00133 -0.00644
F8 -0.00048 -0.00161 0.00071
F9 -0.00377 -0.00292 0.00165
F10 -0.00640 -0.01239 0.03097
F11 0.00037 -0.00010 0.00014
F12 0.01101 -0.04963 0.00079
F13 0.09850 0.25720 -0.04121
F14 -0.00249 0.00592 0.00095
F15 0.00177 -0.00283 0.00049
F16 -0.00294 -0.00449 -0.00081
F17 0.00542 -0.00852 -0.00100
F18 0.00020 -0.00189 -0.00049
F19 0.00047 -0.00234 -0.00002
F20 -0.00816 -0.01474 -0.00118
F21 -0.01417 0.00709 0.00391
F22 0.00100 0.00440 0.00251
F23 -0.00227 0.00123 0.00586
F24 -0.02394 -0.01906 -0.02225
Na1 -0.00049 0.00364 0.00224
Na2 0.00013 -0.00323 -0.00047
Na3 -0.00068 0.00343 0.00306
Na4 -0.00101 -0.00080 -0.00336
Si1 -0.05763 -0.16113 0.02422
Si2 0.00087 -0.00675 -0.00296
Ti1 -0.00053 0.01128 0.00000
Ti2 0.00395 0.02239 0.00096

F13 moved by 0.00000 0.01500 0.00000; energy -32537.025595
Li1 -0.00066 -0.00750 0.00073
Li2 -0.00028 -0.00284 0.00027
Li3 -0.00271 0.00780 -0.00187
Li4 0.00036 0.00400 0.00034
F1 -0.00268 0.00842 -0.00132
F2 0.00175 0.00504 0.00090
F3 -0.00015 0.00242 -0.00125
F4 0.00000 0.00224 0.00192
F5 0.00018 0.00283 -0.00162
F6 0.00008 0.00275 0.00069
F7 0.00312 -0.00185 0.00625
F8 -0.00026 -0.00016 -0.00061
F9 0.00307 0.00467 -0.00158
F10 0.00693 0.01294 -0.03115
F11 0.00104 -0.00072 -0.00082
F12 -0.01016 0.05249 -0.00149
F13 -0.10781 -0.27318 0.04445
F14 0.00258 -0.00565 -0.00119
F15 -0.00178 0.00302 -0.00031
F16 0.00290 0.00427 0.00098
F17 -0.00435 0.00758 0.00147
F18 0.00076 0.00273 0.00100
F19 -0.00134 0.00278 -0.00039
F20 0.00710 0.01390 0.00075
F21 0.01408 -0.00723 -0.00395
F22 -0.00081 -0.00446 -0.00272
F23 0.00267 -0.00174 -0.00558
F24 0.02466 0.01986 0.02256
Na1 0.00017 -0.00360 -0.00201
Na2 0.00047 0.00346 0.00033
Na3 0.00034 -0.00343 -0.00277
Na4 0.00140 0.00011 0.00279
Si1 0.06513 0.17170 -0.02731
Si2 -0.00303 0.01088 0.00374
Ti1 0.00078 -0.01322 -0.00037
Ti2 -0.00360 -0.02028 -0.00129

F15 moved by -0.01500 0.00000 0.00000; energy -32537.026080
Li1 -0.00096 0.00226 0.00053
Li2 -0.00038 0.00187 -0.00086
Li3 -0.00018 -0.00178 0.00030
Li4 0.00002 -0.00353 -0.00013
F1 0.00176 -0.00104 -0.00489
F2 -0.02811 -0.01531 -0.00624
F3 -0.00468 0.00581 -0.00814
F4 0.00008 0.00197 0.00375
F5 0.00393 0.00222 -0.01410
F6 -0.02088 0.00502 0.01815
F7 0.00002 0.00117 -0.00007
F8 0.00010 0.00235 0.00045
F9 -0.00095 0.00133 -0.00041
F10 0.00006 0.00145 -0.00113
F11 0.00042 0.00141 -0.00010
F12 0.00118 0.00080 -0.00064
F13 0.00056 0.00163 -0.00042
F14 -0.00068 0.00302 0.00021
F15 0.20392 -0.09553 0.04739
F16 -0.00296 -0.00260 -0.00112
F17 -0.00029 0.00153 -0.00070
F18 0.00541 0.01078 0.00141
F19 -0.03212 0.01438 -0.00037
F20 0.00032 0.00095 -0.00044
F21 -0.00042 0.00131 -0.00019
F22 0.00074 0.00220 -0.00001
F23 0.00022 0.00118 0.00036
F24 -0.00004 0.00136 0.00095
Na1 0.00109 0.00601 0.00139
Na2 0.00041 -0.00133 -0.00045
Na3 -0.00089 0.00038 0.00079
Na4 0.00019 -0.00102 0.00096
Si1 -0.00101 -0.00584 0.00112
Si2 -0.00061 -0.00592 -0.00035
Ti1 -0.12828 0.06143 -0.04462
Ti2 0.00292 0.00010 0.00714

F15 moved by 0.01500 0.00000 0.00000; energy -32537.026020
Li1 0.00115 -0.00258 -0.00031
Li2 0.00002 -0.00089 0.00132
Li3 0.00009 0.00199 0.00006
Li4 -0.00007 0.00342 0.00050
F1 -0.00149 0.00064 0.00496
F2 0.02860 0.01617 0.00648
F3 0.00443 -0.00570 0.00791
F4 0.00019 -0.00203 -0.00423
F5 -0.00445 -0.00215 0.01414
F6 0.02140 -0.00518 -0.01908
F7 0.00015 -0.00177 -0.00012
F8 -0.00081 -0.00429 -0.00039
F9 0.00021 0.00047 0.00051
F10 0.00035 -0.00089 0.00142
F11 0.00100 -0.00227 -0.00059
F12 0.00021 0.00005 -0.00003
F13 -0.00049 -0.00191 0.00017
F14 0.00078 -0.00282 -0.00046
F15 -0.21589 0.10242 -0.05194
F16 0.00298 0.00244 0.00132
F17 0.00127 -0.00243 0.00120
F18 -0.00474 -0.00979 -0.00100
F19 0.03180 -0.01442 0.00001
F20 -0.00121 -0.00144 0.00003
F21 0.00060 -0.00122 0.00004
F22 -0.00058 -0.00236 -0.00014
F23 0.00021 -0.00178 -0.00008
F24 0.00019 -0.00081 -0.00114
Na1 -0.00160 -0.00615 -0.00121
Na2 0.00000 0.00213 -0.00011
Na3 0.00058 -0.00038 -0.00055
Na4 0.00017 0.00027 -0.00153
Si1 -0.00109 0.00165 -0.00034
Si2 -0.00158 0.01035 0.00117
Ti1 0.14043 -0.07069 0.04905
Ti2 -0.00284 0.00198 -0.00749

F15 moved by -0.00006 0.00000 -0.01500; energy -32537.027073
Li1 -0.00042 0.00135 0.00477
Li2 0.00569 -0.00731 -0.00652
Li3 -0.00007 -0.00054 0.00042
Li4 -0.00025 -0.00135 -0.00042
F1 -0.00251 0.00426 -0.01630
F2 -0.00677 -0.00385 0.00118
F3 -0.00332 0.00421 -0.00478
F4 0.00257 -0.00427 -0.01114
F5 -0.01017 0.00855 -0.01555
F6 0.01212 -0.00641 0.00311
F7 0.00003 0.00000 -0.00013
F8 -0.00045 -0.00018 0.00089
F9 -0.00074 0.00093 -0.00138
F10 0.00010 0.00089 -0.00084
F11 0.00055 -0.00044 -0.00003
F12 0.00124 0.00001 -0.00140
F13 0.00018 0.00029 -0.00040
F14 -0.00025 0.00104 0.00015
F15 0.05033 -0.02083 0.07338
F16 -0.00125 -0.00077 -0.00182
F17 0.00007 0.00073 -0.00094
F18 0.00195 0.00245 0.00664
F19 -0.00681 0.00759 -0.00296
F20 -0.00047 0.00047 -0.00133
F21 -0.00003 0.00041 -0.00037
F22 0.00022 0.00049 0.00009
F23 0.00027 0.00013 0.00060
F24 -0.00010 0.00012 0.00006
Na1 0.00085 0.00284 -0.00113
Na2 0.00020 -0.00062 -0.00060
Na3 -0.00004 0.00107 0.00101
Na4 0.00004 -0.00226 0.00082
Si1 -0.00125 -0.00267 0.00257
Si2 -0.00062 0.00041 -0.00057
Ti1 -0.04322 0.01845 -0.04179
Ti2 0.00227 -0.00517 0.01444

F15 moved by 0.00006 0.00000 0.01500; energy -32537.027084
Li1 0.00054 -0.00161 -0.00454
Li2 -0.00554 0.00757 0.00659
Li3 -0.00002 0.00071 -0.00006
Li4 0.00017 0.00114 0.00078
F1 0.00262 -0.00456 0.01571
F2 0.00696 0.00421 -0.00135
F3 0.00300 -0.00415 0.00469
F4 -0.00240 0.00440 0.01093
F5 0.01030 -0.00890 0.01594
F6 -0.01172 0.00635 -0.00340
F7 0.00013 -0.00057 -0.00006
F8 -0.00028 -0.00165 -0.00080
F9 0.00001 0.00087 0.00146
F10 0.00031 -0.00032 0.00109
F11 0.00085 -0.00041 -0.00065
F12 0.00018 0.00083 0.00073
F13 -0.00009 -0.00053 0.00016
F14 0.00032 -0.00077 -0.00039
F15 -0.05062 0.02123 -0.07167
F16 0.00122 0.00057 0.00198
F17 0.00088 -0.00157 0.00144
F18 -0.00105 -0.00138 -0.00615
F19 0.00578 -0.00698 0.00259
F20 -0.00041 -0.00092 0.00091
F21 0.00020 -0.00029 0.00022
F22 -0.00005 -0.00059 -0.00023
F23 0.00014 -0.00070 -0.00031
F24 0.00026 0.00046 -0.00021
Na1 -0.00126 -0.00296 0.00123
Na2 0.00019 0.00137 0.00002
Na3 -0.00030 -0.00107 -0.00075
Na4 0.00036 0.00150 -0.00134
Si1 -0.00088 -0.00158 -0.00177
Si2 -0.00151 0.00384 0.00136
Ti1 0.04360 -0.02060 0.04035
Ti2 -0.00193 0.00706 -0.01478

F15 moved by 0.00000 -0.01500 0.00000; energy -32537.026763
Li1 0.00047 -0.00377 -0.00027
Li2 0.00502 -0.01557 -0.00286
Li3 0.00007 0.00287 0.00012
Li4 -0.00148 0.00495 0.00005
F1 -0.00129 0.00592 0.00073
F2 -0.00054 0.01586 -0.00148
F3 0.00474 -0.00412 0.00804
F4 0.00201 -0.00231 -0.00890
F5 0.00210 0.00192 0.01265
F6 0.00784 0.00467 -0.00888
F7 0.00024 -0.00283 -0.00077
F8 0.00050 -0.01013 -0.00098
F9 -0.00008 0.00066 0.00023
F10 0.00057 -0.00135 0.00175
F11 0.00092 -0.00359 -0.00060
F12 0.00102 -0.00044 -0.00081
F13 -0.00079 -0.00304 0.00022
F14 0.00100 -0.00424 -0.00049
F15 -0.09952 0.11451 -0.02120
F16 0.00250 0.00290 0.00074
F17 0.00106 -0.00230 0.00081
F18 0.01347 -0.02930 0.00378
F19 0.00211 -0.01033 0.00129
F20 -0.00069 -0.00131 0.00032
F21 0.00086 -0.00188 -0.00011
F22 -0.00123 -0.00455 -0.00004
F23 0.00049 -0.00279 0.00053
F24 0.00003 -0.00143 -0.00180
Na1 -0.00017 -0.00541 0.00143
Na2 0.00042 0.00347 -0.00085
Na3 0.00083 0.00116 0.00120
Na4 0.00074 0.00161 -0.00283
Si1 -0.00157 0.00370 0.00068
Si2 -0.00268 0.01710 0.00140
Ti1 0.06295 -0.06730 0.02073
Ti2 -0.00197 -0.00332 -0.00427

F15 moved by 0.00000 0.01500 0.00000; energy -32537.026762
Li1 -0.00033 0.00351 0.00050
Li2 -0.00605 0.01758 0.00365
Li3 -0.00016 -0.00269 0.00024
Li4 0.00136 -0.00517 0.00030
F1 0.00153 -0.00641 -0.00071
F2 0.00076 -0.01559 0.00140
F3 -0.00512 0.00418 -0.00830
F4 -0.00184 0.00228 0.00867
F5 -0.00236 -0.00181 -0.01276
F6 -0.00771 -0.00452 0.00857
F7 -0.00008 0.00227 0.00062
F8 -0.00125 0.00854 0.00109
F9 -0.00065 0.00119 -0.00015
F10 -0.00015 0.00194 -0.00147
F11 0.00047 0.00276 -0.00007
F12 0.00038 0.00132 0.00013
F13 0.00088 0.00281 -0.00047
F14 -0.00093 0.00452 0.00025
F15 0.09828 -0.11516 0.02003
F16 -0.00254 -0.00314 -0.00058
F17 -0.00009 0.00141 -0.00031
F18 -0.01201 0.02902 -0.00314
F19 -0.00331 0.01085 -0.00172
F20 -0.00021 0.00082 -0.00076
F21 -0.00070 0.00201 -0.00004
F22 0.00141 0.00446 -0.00011
F23 -0.00009 0.00224 -0.00027
F24 0.00014 0.00204 0.00162
Na1 -0.00032 0.00507 -0.00148
Na2 -0.00004 -0.00272 0.00031
Na3 -0.00119 -0.00114 -0.00099
Na4 -0.00034 -0.00243 0.00228
Si1 -0.00056 -0.00805 0.00013
Si2 0.00061 -0.01298 -0.00063
Ti1 -0.06006 0.06546 -0.02028
Ti2 0.00222 0.00552 0.00398

F17 moved by -0.01500 0.00000 0.00000; energy -32537.026769
Li1 0.00200 -0.00109 -0.00054
Li2 -0.00051 0.00131 -0.00008
Li3 -0.01029 -0.00351 -0.00146
Li4 0.00004 -0.00102 0.00028
F1 -0.00946 0.01151 -0.00313
F2 0.00016 -0.00073 -0.00054
F3 0.00612 -0.00050 -0.00552
F4 -0.00487 0.00742 0.00894
F5 -0.00065 0.00064 0.00047
F6 -0.00011 0.00047 -0.00075
F7 -0.00360 -0.00276 0.00426
F8 -0.00066 -0.00191 -0.00017
F9 -0.00010 0.00222 0.00007
F10 0.00008 0.00134 -0.00030
F11 0.00265 -0.00044 -0.00204
F12 0.00004 0.00242 -0.00013
F13 -0.00261 0.00482 0.00048
F14 0.00031 0.00041 -0.00033
F15 -0.00079 0.00067 -0.00032
F16 0.00510 -0.01283 0.00155
F17 0.11326 -0.05262 0.02261
F18 0.00058 0.00145 0.00024
F19 -0.00078 0.00103 -0.00036
F20 -0.04538 0.00380 -0.00845
F21 0.00096 0.00143 -0.00006
F22 -0.00062 -0.00019 0.00048
F23 0.00057 -0.00136 -0.00232
F24 0.00036 0.00132 0.00042
Na1 -0.00056 -0.00152 0.00047
Na2 -0.00042 0.00171 -0.00101
Na3 -0.00490 -0.00042 -0.00584
Na4 0.00013 -0.00144 -0.00013
Si1 -0.00168 -0.00941 0.00032
Si2 -0.00278 0.00237 0.00039
Ti1 0.00158 -0.00259 0.00054
Ti2 -0.04323 0.04800 -0.00851

F17 moved by 0.01500 0.00000 0.00000; energy -32537.026778
Li1 -0.00186 0.00082 0.00078
Li2 0.00067 -0.00104 0.00033
Li3 0.01098 0.00455 0.00197
Li4 -0.00013 0.00083 0.00008
F1 0.00977 -0.01179 0.00302
F2 0.00005 0.00111 0.00045
F3 -0.00645 0.00064 0.00524
F4 0.00503 -0.00759 -0.00943
F5 0.00040 -0.00063 -0.00057
F6 0.00031 -0.00043 0.00038
F7 0.00379 0.00225 -0.00456
F8 -0.00010 0.00011 0.00025
F9 -0.00063 -0.00041 0.00002
F10 0.00034 -0.00076 0.00057
F11 -0.00125 -0.00043 0.00140
F12 0.00136 -0.00155 -0.00055
F13 0.00266 -0.00495 -0.00071
F14 -0.00023 -0.00016 0.00008
F15 0.00077 -0.00047 0.00049
F16 -0.00505 0.01264 -0.00141
F17 -0.11353 0.05399 -0.02247
F18 0.00039 -0.00057 0.00026
F19 -0.00011 -0.00055 -0.00006
F20 0.04529 -0.00481 0.00855
F21 -0.00077 -0.00138 -0.00009
F22 0.00078 0.00007 -0.00063
F23 -0.00020 0.00078 0.00256
F24 -0.00019 -0.00073 -0.00059
Na1 0.00022 0.00151 -0.00023
Na2 0.00066 -0.00091 0.00064
Na3 0.00398 0.00019 0.00544
Na4 0.00026 0.00067 -0.00043
Si1 -0.00051 0.00509 0.00049
Si2 0.00072 0.00190 0.00043
Ti1 -0.00132 0.00055 -0.00089
Ti2 0.04383 -0.04857 0.00873

F17 moved by -0.00006 0.00000 -0.01500; energy -32537.027055
Li1 0.00059 -0.00054 -0.00052
Li2 0.00037 0.00144 0.00483
Li3 -0.00186 -0.00082 -0.00692
Li4 0.00006 -0.00060 0.00078
F1 -0.00183 0.00380 -0.00371
F2 -0.00003 -0.00129 -0.00146
F3 -0.00615 0.01920 -0.01889
F4 0.00799 -0.01162 0.00100
F5 0.00003 -0.00011 -0.00028
F6 0.00037 0.00052 -0.00107
F7 0.00414 0.00303 -0.00600
F8 -0.00002 -0.00151 -0.00290
F9 -0.00031 0.00146 0.00029
F10 0.00022 0.00081 0.00076
F11 0.00299 0.00117 -0.00903
F12 0.00055 0.00069 -0.00002
F13 0.00031 -0.00134 0.00120
F14 0.00000 0.00089 -0.00182
F15 -0.00096 0.00065 -0.00111
F16 0.00125 -0.00352 0.00651
F17 0.02395 -0.02729 0.07557
F18 0.00047 0.00074 -0.00001
F19 -0.00063 0.00057 -0.00049
F20 -0.00896 0.00273 0.00445
F21 -0.00031 0.00119 0.00153
F22 -0.00018 -0.00001 -0.00223
F23 -0.00312 -0.00317 -0.01008
F24 0.00006 0.00029 0.00015
Na1 -0.00028 -0.00072 0.00033
Na2 0.00118 0.00133 -0.00431
Na3 -0.00654 -0.00166 -0.00808
Na4 0.00017 -0.00104 -0.00035
Si1 -0.00013 -0.00287 -0.00197
Si2 -0.00267 -0.00091 0.01500
Ti1 0.00077 -0.00095 0.00261
Ti2 -0.01157 0.01946 -0.03420

F17 moved by 0.00006 0.00000 0.01500; energy -32537.027063
Li1 -0.00043 0.00023 0.00076
Li2 -0.00024 -0.00112 -0.00460
Li3 0.00173 0.00102 0.00722
Li4 -0.00014 0.00039 -0.00043
F1 0.00188 -0.00389 0.00361
F2 0.00022 0.00163 0.00138
F3 0.00607 -0.01993 0.01938
F4 -0.00762 0.01137 -0.00133
F5 -0.00028 0.00012 0.00021
F6 -0.00018 -0.00049 0.00068
F7 -0.00386 -0.00354 0.00578
F8 -0.00070 -0.00032 0.00298
F9 -0.00042 0.00037 -0.00021
F10 0.00019 -0.00022 -0.00047
F11 -0.00153 -0.00197 0.00811
F12 0.00084 0.00019 -0.00066
F13 -0.00023 0.00109 -0.00145
F14 0.00008 -0.00060 0.00159
F15 0.00095 -0.00047 0.00128
F16 -0.00121 0.00350 -0.00628
F17 -0.02205 0.02632 -0.07501
F18 0.00050 0.00015 0.00052
F19 -0.00026 -0.00009 0.00007
F20 0.00797 -0.00320 -0.00504
F21 0.00048 -0.00110 -0.00167
F22 0.00035 -0.00009 0.00208
F23 0.00365 0.00272 0.01053
F24 0.00010 0.00030 -0.00034
Na1 -0.00007 0.00070 -0.00007
Na2 -0.00119 -0.00040 0.00444
Na3 0.00558 0.00147 0.00783
Na4 0.00021 0.00025 -0.00022
Si1 -0.00200 -0.00145 0.00275
Si2 0.00047 0.00511 -0.01420
Ti1 -0.00050 -0.00106 -0.00296
Ti2 0.01158 -0.01702 0.03328

F17 moved by 0.00000 -0.01500 0.00000; energy -32537.026174
Li1 -0.00101 0.00695 0.00016
Li2 -0.00015 -0.00387 -0.00022
Li3 0.00512 -0.00460 0.00153
Li4 -0.00056 0.00389 -0.00007
F1 0.01130 -0.02641 0.00632
F2 -0.00088 -0.00055 -0.00081
F3 -0.00004 -0.00137 0.02348
F4 0.01069 -0.00331 -0.01492
F5 0.00014 -0.00289 -0.00186
F6 0.00003 -0.00242 0.00225
F7 -0.00378 0.00007 0.00806
F8 -0.00148 0.00557 0.00078
F9 -0.00098 -0.00704 0.00015
F10 0.00121 -0.00353 0.00153
F11 0.00098 0.00394 0.00212
F12 0.00226 -0.00555 -0.00099
F13 0.00219 -0.00816 -0.00122
F14 0.00077 -0.00222 -0.00002
F15 0.00198 -0.00174 0.00123
F16 -0.01055 -0.02981 -0.00184
F17 -0.05610 0.19542 -0.02759
F18 -0.00053 -0.00465 -0.00004
F19 0.00123 -0.00368 0.00025
F20 0.01360 0.01793 0.00252
F21 0.00250 -0.01564 -0.00028
F22 -0.00089 -0.00055 0.00009
F23 -0.00360 -0.00019 -0.00955
F24 0.00012 -0.00373 -0.00213
Na1 0.00055 0.00552 -0.00055
Na2 -0.00241 -0.00726 0.00378
Na3 -0.00664 -0.01221 -0.00419
Na4 0.00065 0.00493 -0.00130
Si1 -0.00648 0.02201 0.00217
Si2 0.00090 -0.00447 -0.00216
Ti1 -0.00142 0.00980 -0.00059
Ti2 0.04124 -0.12016 0.01343

F17 moved by 0.00000 0.01500 0.00000; energy -32537.026206
Li1 0.00115 -0.00719 0.00007
Li2 0.00030 0.00408 0.00045
Li3 -0.00447 0.00554 -0.00103
Li4 0.00047 -0.00403 0.00043
F1 -0.01093 0.02541 -0.00628
F2 0.00110 0.00101 0.00074
F3 -0.00026 0.00154 -0.02320
F4 -0.01028 0.00331 0.01425
F5 -0.00037 0.00289 0.00172
F6 0.00017 0.00246 -0.00256
F7 0.00396 -0.00072 -0.00823
F8 0.00075 -0.00737 -0.00069
F9 0.00023 0.00883 -0.00006
F10 -0.00081 0.00408 -0.00128
F11 0.00039 -0.00484 -0.00273
F12 -0.00084 0.00637 0.00031
F13 -0.00220 0.00794 0.00101
F14 -0.00067 0.00241 -0.00024
F15 -0.00199 0.00196 -0.00105
F16 0.01003 0.02850 0.00191
F17 0.05066 -0.18709 0.02565
F18 0.00150 0.00552 0.00055
F19 -0.00211 0.00414 -0.00067
F20 -0.01441 -0.01796 -0.00300
F21 -0.00230 0.01612 0.00013
F22 0.00104 0.00040 -0.00023
F23 0.00402 -0.00042 0.00988
F24 0.00003 0.00429 0.00198
Na1 -0.00088 -0.00549 0.00075
Na2 0.00274 0.00811 -0.00421
Na3 0.00613 0.01221 0.00426
Na4 -0.00026 -0.00567 0.00076
Si1 0.00444 -0.02620 -0.00140
Si2 -0.00298 0.00887 0.00290
Ti1 0.00165 -0.01188 0.00023
Ti2 -0.03503 0.11289 -0.01157

F19 moved by -0.01500 0.00000 0.00000; energy -32537.026265
Li1 -0.00087 0.00163 0.00041
Li2 0.00022 -0.00209 -0.00053
Li3 0.00004 -0.00146 0.00033
Li4 -0.00908 -0.00305 -0.00143
F1 -0.00074 -0.00027 -0.00052
F2 0.00542 0.00728 0.00182
F3 -0.00005 0.00108 -0.00117
F4 -0.00018 0.00064 0.00057
F5 -0.01471 0.00250 0.01501
F6 0.00336 0.00294 -0.01442
F7 -0.00049 0.00127 -0.00049
F8 -0.00088 0.00123 0.00022
F9 0.00158 0.00022 -0.00241
F10 0.00042 -0.00117 0.00128
F11 0.00139 0.00203 -0.00043
F12 0.00110 -0.00084 -0.00077
F13 0.00062 0.00080 -0.00011
F14 -0.00253 0.00777 0.00083
F15 -0.03215 0.00286 -0.00615
F16 0.00076 0.00014 0.00006
F17 0.00015 0.00124 0.00007
F18 -0.04520 -0.01380 -0.00825
F19 0.18293 -0.08701 0.03413
F20 -0.00002 0.00094 -0.00021
F21 0.00035 0.00097 -0.00063
F22 -0.00023 0.00069 0.00019
F23 0.00002 0.00111 0.00078
F24 0.00179 0.00078 0.00134
Na1 0.00160 0.00309 -0.00336
Na2 0.00012 -0.00120 -0.00035
Na3 -0.00004 -0.00180 -0.00028
Na4 0.00028 0.00200 -0.00197
Si1 -0.00454 -0.00300 0.00103
Si2 0.00156 -0.00629 -0.00083
Ti1 -0.09200 0.08042 -0.01516
Ti2 -0.00004 -0.00168 0.00095

F19 moved by 0.01500 0.00000 0.00000; energy -32537.026291
Li1 0.00097 -0.00187 -0.00018
Li2 -0.00006 0.00231 0.00077
Li3 -0.00013 0.00161 0.00003
Li4 0.00880 0.00243 0.00168
F1 0.00094 -0.00011 0.00044
F2 -0.00502 -0.00683 -0.00184
F3 -0.00020 -0.00108 0.00105
F4 0.00037 -0.00065 -0.00090
F5 0.01426 -0.00237 -0.01471
F6 -0.00288 -0.00301 0.01398
F7 0.00064 -0.00182 0.00031
F8 0.00013 -0.00300 -0.00013
F9 -0.00231 0.00158 0.00243
F10 0.00005 0.00176 -0.00107
F11 0.00002 -0.00285 -0.00025
F12 0.00035 0.00166 0.00008
F13 -0.00052 -0.00102 -0.00014
F14 0.00255 -0.00749 -0.00107
F15 0.03176 -0.00256 0.00617
F16 -0.00077 -0.00034 0.00012
F17 0.00081 -0.00210 0.00044
F18 0.04547 0.01421 0.00830
F19 -0.17609 0.08115 -0.03267
F20 -0.00086 -0.00139 -0.00021
F21 -0.00020 -0.00083 0.00049
F22 0.00042 -0.00078 -0.00033
F23 0.00039 -0.00167 -0.00050
F24 -0.00160 -0.00016 -0.00141
Na1 -0.00176 -0.00304 0.00343
Na2 0.00027 0.00193 -0.00021
Na3 -0.00031 0.00177 0.00050
Na4 0.00062 -0.00307 0.00189
Si1 0.00236 -0.00129 -0.00019
Si2 -0.00367 0.01044 0.00162
Ti1 0.08483 -0.07517 0.01295
Ti2 0.00032 0.00365 -0.00131

F19 moved by -0.00006 0.00000 -0.01500; energy -32537.027126
Li1 -0.00028 0.00133 0.00508
Li2 0.00021 -0.00053 -0.00078
Li3 0.00001 -0.00049 0.00057
Li4 -0.00070 0.00070 -0.00602
F1 -0.00052 0.00052 -0.00175
F2 0.00216 0.00054 0.00377
F3 0.00014 0.00057 -0.00098
F4 0.00023 -0.00036 -0.00063
F5 0.00917 -0.00656 0.00240
F6 -0.01422 0.01453 -0.01926
F7 0.00012 0.00013 0.00027
F8 -0.00048 -0.00046 0.00028
F9 0.00134 0.00284 -0.00801
F10 0.00299 0.00416 -0.00440
F11 0.00080 -0.00001 -0.00017
F12 0.00125 -0.00006 -0.00286
F13 -0.00022 0.00005 -0.00166
F14 -0.00038 0.00114 0.00133
F15 -0.00016 0.00155 -0.00267
F16 -0.00024 -0.00063 -0.00104
F17 0.00033 0.00002 -0.00003
F18 -0.00814 -0.00235 0.00508
F19 0.03327 -0.02769 0.06646
F20 -0.00044 0.00001 -0.00048
F21 0.00014 0.00093 -0.00180
F22 -0.00019 -0.00020 0.00038
F23 0.00024 -0.00014 0.00037
F24 -0.00175 -0.00286 -0.00824
Na1 -0.00041 0.00102 -0.00131
Na2 0.00022 0.00010 -0.00020
Na3 -0.00015 -0.00020 -0.00001
Na4 -0.00357 0.00143 -0.00620
Si1 -0.00176 -0.00538 0.01279
Si2 -0.00057 0.00082 -0.00093
Ti1 -0.01902 0.01516 -0.03310
Ti2 0.00053 0.00037 0.00332

F19 moved by 0.00006 0.00000 0.01500; energy -32537.027120
Li1 0.00045 -0.00163 -0.00483
Li2 -0.00007 0.00086 0.00103
Li3 -0.00010 0.00070 -0.00022
Li4 0.00062 -0.00095 0.00639
F1 0.00072 -0.00087 0.00167
F2 -0.00195 -0.00027 -0.00389
F3 -0.00038 -0.00059 0.00091
F4 -0.00003 0.00033 0.00025
F5 -0.00963 0.00669 -0.00255
F6 0.01395 -0.01397 0.01834
F7 0.00003 -0.00071 -0.00046
F8 -0.00024 -0.00137 -0.00020
F9 -0.00212 -0.00109 0.00834
F10 -0.00265 -0.00368 0.00470
F11 0.00060 -0.00085 -0.00050
F12 0.00014 0.00091 0.00219
F13 0.00029 -0.00033 0.00142
F14 0.00045 -0.00086 -0.00158
F15 0.00048 -0.00148 0.00292
F16 0.00023 0.00045 0.00120
F17 0.00064 -0.00091 0.00054
F18 0.00922 0.00329 -0.00441
F19 -0.03496 0.02868 -0.06693
F20 -0.00044 -0.00048 0.00006
F21 0.00003 -0.00084 0.00165
F22 0.00036 0.00008 -0.00052
F23 0.00018 -0.00044 -0.00008
F24 0.00186 0.00331 0.00796
Na1 0.00033 -0.00104 0.00098
Na2 0.00017 0.00067 -0.00036
Na3 -0.00020 0.00022 0.00026
Na4 0.00433 -0.00244 0.00592
Si1 -0.00030 0.00121 -0.01201
Si2 -0.00155 0.00347 0.00172
Ti1 0.01977 -0.01770 0.03336
Ti2 -0.00028 0.00164 -0.00369

F19 moved by 0.00000 -0.01500 0.00000; energy -32537.026822
Li1 0.00053 -0.00363 -0.00050
Li2 0.00086 0.00637 0.00035
Li3 0.00011 0.00337 -0.00002
Li4 0.00783 0.00649 0.00328
F1 0.00094 -0.00047 0.00085
F2 0.00477 -0.01490 -0.00070
F3 -0.00021 -0.00219 0.00162
F4 0.00019 -0.00184 -0.00207
F5 0.00783 0.00506 -0.01028
F6 0.00467 0.00059 0.01823
F7 0.00086 -0.00367 0.00097
F8 0.00056 -0.00582 -0.00022
F9 -0.00044 0.00554 0.00199
F10 -0.00371 -0.00269 0.00887
F11 -0.00062 -0.00534 -0.00009
F12 -0.00072 0.00381 0.00052
F13 -0.00120 -0.00268 0.00061
F14 0.00599 -0.01436 -0.00144
F15 0.01431 -0.01037 0.00726
F16 -0.00121 -0.00118 -0.00060
F17 0.00128 -0.00436 0.00059
F18 -0.00374 0.01845 -0.00267
F19 -0.08208 0.10653 -0.02755
F20 -0.00162 -0.00308 -0.00045
F21 0.00083 -0.00104 0.00050
F22 -0.00086 -0.00359 -0.00062
F23 0.00025 -0.00321 -0.00119
F24 -0.00226 -0.00111 -0.00796
Na1 -0.00193 -0.00841 0.00263
Na2 0.00019 0.00404 0.00007
Na3 -0.00051 0.00404 0.00074
Na4 -0.00002 -0.00650 -0.00041
Si1 0.00091 -0.00525 -0.00299
Si2 -0.00387 0.01970 0.00209
Ti1 0.05088 -0.08708 0.00837
Ti2 0.00115 0.00878 -0.00022

F19 moved by 0.00000 0.01500 0.00000; energy -32537.026822
Li1 -0.00040 0.00337 0.00076
Li2 -0.00073 -0.00607 -0.00011
Li3 -0.00020 -0.00318 0.00037
Li4 -0.00808 -0.00724 -0.00300
F1 -0.00072 0.00005 -0.00093
F2 -0.00476 0.01579 0.00063
F3 -0.00003 0.00216 -0.00174
F4 0.00000 0.00179 0.00172
F5 -0.00807 -0.00517 0.01023
F6 -0.00447 -0.00071 -0.01875
F7 -0.00069 0.00307 -0.00112
F8 -0.00130 0.00399 0.00031
F9 -0.00027 -0.00366 -0.00194
F10 0.00403 0.00322 -0.00844
F11 0.00202 0.00446 -0.00059
F12 0.00211 -0.00292 -0.00118
F13 0.00128 0.00244 -0.00085
F14 -0.00577 0.01428 0.00118
F15 -0.01449 0.01082 -0.00719
F16 0.00118 0.00095 0.00077
F17 -0.00030 0.00345 -0.00007
F18 0.00486 -0.01744 0.00322
F19 0.08598 -0.10740 0.02814
F20 0.00072 0.00259 0.00003
F21 -0.00067 0.00118 -0.00064
F22 0.00102 0.00346 0.00046
F23 0.00017 0.00263 0.00144
F24 0.00240 0.00170 0.00768
Na1 0.00162 0.00836 -0.00246
Na2 0.00020 -0.00327 -0.00061
Na3 0.00017 -0.00404 -0.00053
Na4 0.00060 0.00559 0.00003
Si1 -0.00305 0.00085 0.00375
Si2 0.00170 -0.01535 -0.00127
Ti1 -0.05523 0.08688 -0.00961
Ti2 -0.00089 -0.00664 -0.00013

F21 moved by -0.01500 0.00000 0.00000; energy -32537.025682
Li1 0.00120 -0.00149 -0.00013
Li2 -0.00004 -0.00092 0.00005
Li3 -0.00532 0.00923 0.00008
Li4 -0.00103 0.00142 0.00064
F1 -0.00033 0.00142 -0.00031
F2 0.00054 0.00155 0.00020
F3 -0.00007 0.00062 -0.00024
F4 0.00011 0.00073 -0.00012
F5 -0.00052 0.00078 -0.00025
F6 -0.00018 0.00074 0.00015
F7 -0.00362 0.00364 0.00605
F8 -0.00099 0.00005 0.00085
F9 0.00228 0.01759 0.00140
F10 -0.04146 0.01914 -0.02801
F11 0.00155 0.00033 -0.00020
F12 -0.00937 0.00086 -0.00002
F13 -0.05404 -0.01452 0.01514
F14 0.00122 -0.00077 0.00259
F15 -0.00052 0.00088 -0.00003
F16 0.00065 0.00122 0.00022
F17 0.00134 0.00202 -0.00015
F18 -0.00022 0.00141 -0.00002
F19 -0.00016 0.00098 -0.00015
F20 -0.00078 0.00068 -0.00048
F21 0.26151 -0.11790 -0.04231
F22 -0.00201 -0.00184 0.00081
F23 -0.00066 0.00090 -0.00303
F24 -0.00307 0.01026 0.02047
Na1 -0.00129 0.00047 0.00057
Na2 -0.00071 0.00157 -0.00102
Na3 0.00008 -0.00070 0.00023
Na4 0.00028 0.00184 -0.00131
Si1 -0.14609 0.06426 0.03158
Si2 0.00081 0.00255 -0.00399
Ti1 0.00060 -0.00467 -0.00009
Ti2 0.00027 -0.00432 0.00039

F21 moved by 0.01500 0.00000 0.00000; energy -32537.025759
Li1 -0.00110 0.00122 0.00038
Li2 0.00019 0.00120 0.00019
Li3 0.00590 -0.01002 0.00050
Li4 0.00091 -0.00160 -0.00025
F1 0.00053 -0.00179 0.00023
F2 -0.00033 -0.00117 -0.00028
F3 -0.00018 -0.00063 0.00012
F4 0.00008 -0.00076 -0.00023
F5 0.00029 -0.00076 0.00014
F6 0.00039 -0.00071 -0.00052
F7 0.00380 -0.00434 -0.00637
F8 0.00026 -0.00188 -0.00078
F9 -0.00270 -0.01618 -0.00133
F10 0.04087 -0.01790 0.02729
F11 -0.00016 -0.00118 -0.00048
F12 0.01093 0.00016 -0.00059
F13 0.05270 0.01373 -0.01467
F14 -0.00119 0.00104 -0.00279
F15 0.00050 -0.00068 0.00020
F16 -0.00067 -0.00142 -0.00004
F17 -0.00039 -0.00278 0.00065
F18 0.00119 -0.00052 0.00051
F19 -0.00071 -0.00052 -0.00027
F20 -0.00013 -0.00119 0.00006
F21 -0.24627 0.10997 0.03791
F22 0.00218 0.00172 -0.00096
F23 0.00102 -0.00147 0.00331
F24 0.00350 -0.00967 -0.02072
Na1 0.00098 -0.00047 -0.00031
Na2 0.00106 -0.00080 0.00046
Na3 -0.00044 0.00071 0.00001
Na4 0.00023 -0.00250 0.00063
Si1 0.12988 -0.05947 -0.02630
Si2 -0.00284 0.00169 0.00483
Ti1 -0.00036 0.00263 -0.00025
Ti2 0.00005 0.00635 -0.00073

F21 moved by -0.00006 0.00000 -0.01500; energy -32537.026827
Li1 0.00001 0.00020 -0.00044
Li2 0.00002 0.00036 0.00037
Li3 -0.00488 0.00565 -0.00565
Li4 -0.00023 -0.00130 0.00761
F1 0.00019 -0.00051 0.00019
F2 0.00007 0.00005 -0.00025
F3 -0.00017 0.00012 0.00007
F4 -0.00002 -0.00019 0.00026
F5 0.00031 0.00077 -0.00066
F6 0.00046 -0.00064 -0.00112
F7 0.00289 -0.00408 -0.00357
F8 -0.00055 -0.00087 -0.00141
F9 -0.00003 -0.00010 0.01045
F10 -0.03156 0.01326 -0.00961
F11 0.00081 -0.00109 -0.00194
F12 0.00111 -0.00110 0.00371
F13 0.01718 0.00376 0.00369
F14 0.00146 -0.00253 -0.00955
F15 -0.00013 0.00007 -0.00021
F16 0.00006 -0.00014 0.00025
F17 0.00050 -0.00062 0.00186
F18 0.00103 0.00029 -0.00190
F19 -0.00101 0.00081 -0.00193
F20 -0.00018 0.00031 0.00024
F21 -0.03832 0.01710 0.10646
F22 0.00096 0.00000 -0.00262
F23 -0.00166 0.00233 -0.00799
F24 0.02370 -0.02283 -0.04053
Na1 0.00095 0.00259 0.00078
Na2 -0.00025 -0.00158 0.00080
Na3 -0.00017 0.00096 -0.00012
Na4 0.00132 -0.00078 -0.00294
Si1 0.02856 -0.01658 -0.05879
Si2 -0.00229 0.00626 0.01230
Ti1 0.00001 -0.00111 0.00319
Ti2 -0.00020 0.00115 -0.00144

F21 moved by 0.00006 0.00000 0.01500; energy -32537.026826
Li1 0.00010 -0.00044 0.00069
Li2 0.00012 -0.00007 -0.00013
Li3 0.00468 -0.00532 0.00577
Li4 0.00017 0.00111 -0.00728
F1 0.00002 0.00012 -0.00027
F2 0.00013 0.00033 0.00017
F3 -0.00007 -0.00013 -0.00018
F4 0.00022 0.00015 -0.00061
F5 -0.00055 -0.00077 0.00057
F6 -0.00026 0.00068 0.00074
F7 -0.00266 0.00342 0.00335
F8 -0.00017 -0.00097 0.00149
F9 -0.00054 0.00144 -0.01041
F10 0.03150 -0.01251 0.00994
F11 0.00059 0.00022 0.00126
F12 0.00031 0.00194 -0.00442
F13 -0.01699 -0.00399 -0.00413
F14 -0.00132 0.00271 0.00900
F15 0.00011 0.00013 0.00038
F16 -0.00008 -0.00007 -0.00007
F17 0.00046 -0.00022 -0.00134
F18 -0.00007 0.00060 0.00242
F19 0.00011 -0.00033 0.00152
F20 -0.00070 -0.00078 -0.00066
F21 0.03965 -0.01795 -0.10649
F22 -0.00078 -0.00012 0.00247
F23 0.00213 -0.00301 0.00838
F24 -0.02442 0.02428 0.04170
Na1 -0.00129 -0.00260 -0.00050
Na2 0.00065 0.00235 -0.00134
Na3 -0.00017 -0.00094 0.00036
Na4 -0.00077 0.00023 0.00218
Si1 -0.03099 0.01248 0.05895
Si2 0.00012 -0.00191 -0.01147
Ti1 0.00025 -0.00095 -0.00356
Ti2 0.00047 0.00090 0.00109

F21 moved by 0.00000 -0.01500 0.00000; energy -32537.026283
Li1 -0.00319 0.00527 0.00082
Li2 0.00029 0.00276 0.00015
Li3 0.01226 -0.01852 0.00437
Li4 0.00010 -0.00350 0.00055
F1 0.00190 -0.00647 0.00087
F2 -0.00103 -0.00333 -0.00062
F3 -0.00009 -0.00196 0.00082
F4 0.00035 -0.00200 -0.00112
F5 0.00007 -0.00177 0.00166
F6 0.00079 -0.00177 -0.00177
F7 0.00324 -0.00257 -0.00664
F8 0.00042 -0.00257 -0.00038
F9 0.02224 -0.06087 -0.00474
F10 0.01936 0.00396 0.01091
F11 0.00014 -0.00114 -0.00054
F12 0.00131 0.00218 -0.00202
F13 -0.01393 0.00718 0.00497
F14 -0.00122 0.00459 -0.00072
F15 0.00126 -0.00186 0.00043
F16 -0.00230 -0.00461 -0.00045
F17 0.00188 -0.01655 0.00140
F18 0.00061 -0.00006 0.00021
F19 0.00046 -0.00089 0.00067
F20 -0.00117 -0.00376 -0.00006
F21 -0.11205 0.17846 0.01715
F22 0.00188 0.00257 -0.00014
F23 0.00181 -0.00125 0.00702
F24 0.01122 0.00127 -0.02190
Na1 0.00140 0.00160 0.00291
Na2 0.00120 0.00184 -0.00230
Na3 0.00005 0.00272 0.00103
Na4 -0.00042 -0.00769 0.00028
Si1 0.05567 -0.09526 -0.01318
Si2 -0.00215 -0.00176 0.00223
Ti1 -0.00107 0.00624 -0.00110
Ti2 -0.00134 0.01951 -0.00127

F21 moved by 0.00000 0.01500 0.00000; energy -32537.026274
Li1 0.00338 -0.00553 -0.00059
Li2 -0.00015 -0.00248 0.00009
Li3 -0.01098 0.01724 -0.00363
Li4 -0.00019 0.00331 -0.00020
F1 -0.00167 0.00604 -0.00094
F2 0.00122 0.00368 0.00053
F3 -0.00016 0.00195 -0.00089
F4 -0.00014 0.00196 0.00073
F5 -0.00033 0.00175 -0.00178
F6 -0.00059 0.00178 0.00144
F7 -0.00298 0.00195 0.00634
F8 -0.00114 0.00077 0.00045
F9 -0.02392 0.06538 0.00499
F10 -0.01881 -0.00368 -0.01052
F11 0.00126 0.00031 -0.00015
F12 0.00012 -0.00139 0.00134
F13 0.01429 -0.00714 -0.00529
F14 0.00128 -0.00427 0.00051
F15 -0.00127 0.00203 -0.00025
F16 0.00227 0.00440 0.00062
F17 -0.00092 0.01521 -0.00087
F18 0.00035 0.00089 0.00029
F19 -0.00133 0.00132 -0.00109
F20 0.00030 0.00329 -0.00034
F21 0.11563 -0.18039 -0.01884
F22 -0.00169 -0.00265 -0.00002
F23 -0.00136 0.00069 -0.00666
F24 -0.01107 -0.00096 0.02170
Na1 -0.00175 -0.00155 -0.00268
Na2 -0.00078 -0.00111 0.00172
Na3 -0.00039 -0.00272 -0.00077
Na4 0.00101 0.00722 -0.00116
Si1 -0.06241 0.09230 0.01523
Si2 0.00003 0.00588 -0.00139
Ti1 0.00133 -0.00815 0.00075
Ti2 0.00153 -0.01735 0.00088

Na1 moved by -0.01500 0.00000 0.00000; energy -32537.027198
Li1 -0.00709 -0.00083 0.00080
Li2 0.00073 0.00001 0.00015
Li3 0.00028 -0.00012 0.00025
Li4 -0.00331 -0.00144 0.00222
F1 -0.00367 0.00073 0.00082
F2 0.00102 0.00027 -0.00035
F3 -0.00076 -0.00008 0.00058
F4 -0.00003 0.00020 -0.00042
F5 0.00151 0.00065 -0.00088
F6 -0.00259 0.00548 -0.00418
F7 -0.00006 -0.00011 -0.00012
F8 -0.00043 -0.00069 0.00004
F9 -0.00035 0.00245 -0.00099
F10 0.00209 0.00022 -0.00053
F11 0.00070 -0.00025 -0.00038
F12 0.00076 0.00073 0.00287
F13 0.00170 -0.00044 0.00055
F14 -0.00072 0.00063 -0.00025
F15 0.00138 0.00018 0.00117
F16 -0.00075 -0.00112 0.00022
F17 0.00009 0.00028 0.00015
F18 -0.00366 0.00672 -0.00547
F19 0.00118 -0.00153 -0.00056
F20 -0.00030 0.00011 -0.00018
F21 -0.00106 0.00164 0.00106
F22 0.00034 -0.00027 -0.00008
F23 -0.00014 -0.00009 0.00009
F24 -0.00376 -0.00523 0.00209
Na1 0.05703 0.00315 0.00569
Na2 0.00003 0.00006 -0.00034
Na3 -0.00028 -0.00002 0.00020
Na4 0.00221 -0.00029 -0.00027
Si1 -0.01822 -0.00653 -0.00687
Si2 -0.00025 0.00170 0.00030
Ti1 -0.02759 -0.00462 0.00208
Ti2 0.00393 -0.00151 0.00010

Na1 moved by 0.01500 0.00000 0.00000; energy -32537.027196
Li1 0.00722 0.00062 -0.00068
Li2 -0.00058 0.00027 0.00009
Li3 -0.00038 0.00030 0.00011
Li4 0.00323 0.00122 -0.00183
F1 0.00387 -0.00103 -0.00096
F2 -0.00082 0.00009 0.00025
F3 0.00050 0.00008 -0.00067
F4 0.00023 -0.00023 0.00005
F5 -0.00175 -0.00064 0.00075
F6 0.00177 -0.00494 0.00381
F7 0.00022 -0.00046 -0.00005
F8 -0.00030 -0.00112 0.00004
F9 -0.00052 -0.00068 0.00093
F10 -0.00169 0.00035 0.00080
F11 0.00070 -0.00060 -0.00030
F12 0.00112 -0.00016 -0.00395
F13 -0.00161 0.00021 -0.00079
F14 0.00080 -0.00039 0.00001
F15 -0.00131 0.00002 -0.00094
F16 0.00072 0.00090 -0.00005
F17 0.00087 -0.00115 0.00035
F18 0.00522 -0.00605 0.00661
F19 -0.00218 0.00203 0.00021
F20 -0.00058 -0.00057 -0.00023
F21 0.00121 -0.00152 -0.00120
F22 -0.00017 0.00016 -0.00007
F23 0.00055 -0.00048 0.00019
F24 0.00348 0.00530 -0.00232
Na1 -0.05679 -0.00276 -0.00571
Na2 0.00036 0.00070 -0.00022
Na3 -0.00006 0.00003 0.00005
Na4 -0.00184 -0.00047 -0.00029
Si1 0.01614 0.00214 0.00752
Si2 -0.00188 0.00256 0.00049
Ti1 0.02779 0.00276 -0.00201
Ti2 -0.00362 0.00348 -0.00044

Na1 moved by -0.00006 0.00000 -0.01500; energy -32537.027280
Li1 0.00030 0.00422 -0.00149
Li2 0.00017 -0.00282 -0.00019
Li3 0.00011 -0.00118 0.00015
Li4 0.00108 0.00455 -0.00055
F1 0.00316 -0.00257 -0.00326
F2 0.00138 0.00448 0.00144
F3 0.00052 0.00000 -0.00293
F4 -0.00034 0.00014 0.00287
F5 -0.00149 -0.00046 0.00818
F6 0.00142 0.00014 -0.00953
F7 0.00041 -0.00040 0.00138
F8 -0.00062 -0.00024 0.00004
F9 -0.00055 0.00327 -0.00403
F10 0.00119 0.00150 0.00602
F11 0.00078 -0.00050 -0.00030
F12 0.00346 0.00049 -0.00541
F13 -0.00003 0.00199 -0.00049
F14 0.00051 -0.00277 0.00046
F15 0.00134 0.00162 -0.00103
F16 0.00065 -0.00121 0.00096
F17 0.00083 -0.00108 0.00045
F18 -0.00486 0.00459 -0.00744
F19 -0.00393 0.00275 -0.00106
F20 -0.00083 -0.00087 -0.00034
F21 0.00053 0.00288 0.00056
F22 0.00019 -0.00096 -0.00031
F23 -0.00002 -0.00035 -0.00144
F24 -0.00116 0.00085 -0.00791
Na1 0.00545 0.00205 0.04565
Na2 0.00018 0.00000 0.00075
Na3 -0.00010 -0.00064 -0.00114
Na4 0.00039 0.00039 -0.01020
Si1 -0.00447 -0.01843 -0.00122
Si2 -0.00166 0.00458 0.00054
Ti1 -0.00142 -0.01620 -0.00793
Ti2 -0.00260 0.01021 -0.00169

Na1 moved by 0.00006 0.00000 0.01500; energy -32537.027283
Li1 -0.00015 -0.00447 0.00178
Li2 -0.00003 0.00310 0.00042
Li3 -0.00020 0.00136 0.00022
Li4 -0.00119 -0.00475 0.00087
F1 -0.00285 0.00248 0.00301
F2 -0.00117 -0.00411 -0.00151
F3 -0.00076 0.00000 0.00282
F4 0.00054 -0.00018 -0.00324
F5 0.00121 0.00045 -0.00823
F6 -0.00116 -0.00016 0.00927
F7 -0.00026 -0.00017 -0.00155
F8 -0.00011 -0.00157 0.00005
F9 -0.00054 -0.00154 0.00348
F10 -0.00077 -0.00092 -0.00576
F11 0.00063 -0.00034 -0.00037
F12 -0.00168 0.00017 0.00447
F13 0.00011 -0.00225 0.00023
F14 -0.00043 0.00305 -0.00070
F15 -0.00127 -0.00130 0.00134
F16 -0.00067 0.00099 -0.00080
F17 0.00013 0.00021 0.00005
F18 0.00646 -0.00391 0.00847
F19 0.00284 -0.00232 0.00122
F20 -0.00005 0.00040 -0.00008
F21 -0.00035 -0.00273 -0.00073
F22 -0.00003 0.00084 0.00017
F23 0.00043 -0.00023 0.00173
F24 0.00136 -0.00020 0.00768
Na1 -0.00644 -0.00198 -0.04556
Na2 0.00021 0.00077 -0.00131
Na3 -0.00024 0.00065 0.00139
Na4 0.00002 -0.00121 0.00963
Si1 0.00227 0.01409 0.00217
Si2 -0.00044 -0.00034 0.00022
Ti1 0.00166 0.01427 0.00733
Ti2 0.00288 -0.00818 0.00139

Na1 moved by 0.00000 -0.01500 0.00000; energy -32537.027351
Li1 -0.00095 0.00513 0.00316
Li2 0.00023 -0.00368 -0.00118
Li3 -0.00019 -0.00466 -0.00061
Li4 -0.00219 0.00044 0.00418
F1 -0.00393 -0.00021 0.00083
F2 -0.00052 -0.00045 0.00075
F3 -0.00072 0.00331 0.00012
F4 0.00039 0.00165 -0.00175
F5 -0.00038 -0.00321 0.00221
F6 0.00394 -0.00708 0.00373
F7 -0.00019 0.00210 -0.00067
F8 -0.00092 0.00298 0.00015
F9 -0.00183 -0.00618 0.00186
F10 0.00030 -0.00026 0.00212
F11 0.00148 0.00269 -0.00083
F12 0.00349 -0.00493 -0.00087
F13 0.00122 0.00348 0.00117
F14 -0.00070 0.00356 -0.00150
F15 0.00611 -0.00497 0.00306
F16 -0.00038 0.00106 -0.00097
F17 -0.00103 0.00507 -0.00045
F18 0.00081 -0.01174 0.00184
F19 0.00261 -0.00813 0.00081
F20 0.00135 0.00381 0.00000
F21 0.00057 0.00162 0.00253
F22 0.00078 0.00266 -0.00103
F23 0.00012 0.00307 -0.00042
F24 -0.00509 -0.00834 0.00240
Na1 0.00304 0.03630 0.00233
Na2 0.00027 -0.00374 -0.00078
Na3 -0.00014 -0.00264 0.00076
Na4 0.00040 0.00283 -0.00152
Si1 -0.00567 -0.00372 -0.01554
Si2 -0.00051 -0.01014 0.00278
Ti1 -0.00489 0.02084 -0.01566
Ti2 0.00309 -0.01848 0.00649

Na1 moved by 0.00000 0.01500 0.00000; energy -32537.027349
Li1 0.00109 -0.00547 -0.00291
Li2 -0.00009 0.00395 0.00145
Li3 0.00010 0.00483 0.00095
Li4 0.00208 -0.00057 -0.00380
F1 0.00435 0.00041 -0.00134
F2 0.00076 0.00090 -0.00083
F3 0.00048 -0.00334 -0.00021
F4 -0.00019 -0.00167 0.00141
F5 0.00012 0.00324 -0.00231
F6 -0.00404 0.00725 -0.00405
F7 0.00035 -0.00268 0.00048
F8 0.00018 -0.00478 -0.00007
F9 0.00110 0.00795 -0.00175
F10 0.00012 0.00079 -0.00186
F11 -0.00007 -0.00353 0.00015
F12 -0.00193 0.00571 0.00008
F13 -0.00115 -0.00376 -0.00141
F14 0.00079 -0.00330 0.00122
F15 -0.00605 0.00551 -0.00269
F16 0.00038 -0.00124 0.00116
F17 0.00200 -0.00594 0.00096
F18 0.00020 0.01268 -0.00129
F19 -0.00352 0.00863 -0.00124
F20 -0.00223 -0.00427 -0.00041
F21 -0.00037 -0.00153 -0.00265
F22 -0.00063 -0.00278 0.00087
F23 0.00029 -0.00362 0.00068
F24 0.00461 0.00831 -0.00264
Na1 -0.00290 -0.03669 -0.00167
Na2 0.00011 0.00451 0.00021
Na3 -0.00020 0.00264 -0.00052
Na4 -0.00001 -0.00355 0.00096
Si1 0.00345 -0.00032 0.01627
Si2 -0.00160 0.01437 -0.00195
Ti1 0.00521 -0.02316 0.01525
Ti2 -0.00282 0.02054 -0.00697

Na2 moved by -0.01500 0.00000 0.00000; energy -32537.027215
Li1 0.00019 -0.00002 0.00010
Li2 -0.00282 0.00099 -0.00089
Li3 -0.00780 0.00047 0.00011
Li4 0.00135 0.00023 0.00007
F1 0.00129 -0.00095 -0.00007
F2 -0.00055 -0.00021 -0.00001
F3 -0.00146 0.00262 -0.00395
F4 0.00168 0.00020 -0.00110
F5 -0.00017 -0.00011 -0.00007
F6 -0.00016 -0.00009 -0.00004
F7 0.00198 -0.00071 -0.00110
F8 -0.00214 -0.00525 0.00396
F9 -0.00058 0.00094 -0.00004
F10 -0.00024 -0.00024 0.00057
F11 0.00229 -0.00024 0.00057
F12 0.00084 -0.00038 -0.00042
F13 -0.00358 -0.00026 -0.00145
F14 0.00124 0.00131 0.00093
F15 0.00019 0.00033 0.00009
F16 0.00001 -0.00064 -0.00007
F17 0.00000 -0.00304 0.00136
F18 0.00041 -0.00002 0.00023
F19 -0.00052 0.00023 -0.00019
F20 -0.00084 -0.00008 -0.00439
F21 -0.00079 0.00104 -0.00052
F22 0.00005 0.00069 0.00103
F23 -0.00368 -0.00555 0.00130
F24 -0.00097 0.00046 -0.00069
Na1 -0.00033 0.00008 0.00010
Na2 0.05415 -0.00124 -0.00267
Na3 0.00186 -0.00020 0.00030
Na4 -0.00009 -0.00036 -0.00030
Si1 0.00335 0.00009 0.00061
Si2 -0.02788 0.00531 -0.00033
Ti1 0.00090 -0.00074 -0.00010
Ti2 -0.01725 0.00533 0.00661

Na2 moved by 0.01500 0.00000 0.00000; energy -32537.027217
Li1 -0.00005 -0.00026 0.00015
Li2 0.00295 -0.00075 0.00116
Li3 0.00772 -0.00022 0.00010
Li4 -0.00145 -0.00042 0.00028
F1 -0.00108 0.00057 -0.00002
F2 0.00075 0.00058 -0.00007
F3 0.00148 -0.00297 0.00384
F4 -0.00148 -0.00023 0.00074
F5 -0.00008 0.00012 -0.00003
F6 0.00036 0.00012 -0.00032
F7 -0.00183 0.00013 0.00092
F8 0.00094 0.00327 -0.00344
F9 -0.00015 0.00087 0.00012
F10 0.00066 0.00081 -0.00031
F11 -0.00077 -0.00058 -0.00121
F12 0.00055 0.00124 -0.00025
F13 0.00366 0.00008 0.00115
F14 -0.00115 -0.00109 -0.00121
F15 -0.00022 -0.00013 0.00008
F16 -0.00002 0.00044 0.00025
F17 0.00109 0.00211 -0.00101
F18 0.00055 0.00089 0.00027
F19 -0.00037 0.00024 -0.00023
F20 -0.00050 -0.00069 0.00352
F21 0.00098 -0.00094 0.00038
F22 0.00000 -0.00074 -0.00106
F23 0.00540 0.00548 -0.00092
F24 0.00115 0.00013 0.00051
Na1 -0.00001 -0.00008 0.00014
Na2 -0.05459 0.00221 0.00189
Na3 -0.00219 0.00021 -0.00005
Na4 0.00048 -0.00041 -0.00026
Si1 -0.00551 -0.00440 0.00021
Si2 0.02583 -0.00090 0.00156
Ti1 -0.00063 -0.00128 -0.00026
Ti2 0.01746 -0.00342 -0.00708

Na2 moved by -0.00006 0.00000 -0.01500; energy -32537.027288
Li1 0.00016 -0.00120 0.00012
Li2 -0.00043 0.00512 -0.00049
Li3 -0.00066 0.00318 -0.00191
Li4 -0.00041 -0.00428 -0.00041
F1 -0.00095 0.00301 -0.00089
F2 -0.00030 -0.00281 0.00051
F3 0.00063 -0.00006 -0.00846
F4 -0.00083 0.00012 0.00531
F5 -0.00040 0.00010 0.00141
F6 0.00033 0.00014 -0.00172
F7 0.00126 0.00021 0.00794
F8 0.00259 0.00090 -0.00486
F9 -0.00021 0.00082 0.00005
F10 0.00051 -0.00015 0.00353
F11 0.00387 0.00119 -0.00026
F12 0.00087 -0.00099 -0.00042
F13 -0.00275 -0.00036 -0.00406
F14 -0.00022 0.00319 0.00113
F15 -0.00018 -0.00048 -0.00022
F16 0.00123 0.00246 0.00115
F17 -0.00016 0.00348 -0.00447
F18 0.00063 0.00147 0.00019
F19 -0.00051 0.00058 -0.00013
F20 -0.00258 -0.00014 -0.00643
F21 -0.00066 -0.00196 0.00099
F22 -0.00096 -0.00067 -0.00251
F23 -0.00189 0.00013 -0.00887
F24 -0.00078 -0.00025 -0.00335
Na1 -0.00023 -0.00049 0.00115
Na2 -0.00153 0.00527 0.04517
Na3 -0.00017 0.00121 -0.00979
Na4 0.00017 -0.00099 -0.00178
Si1 0.00130 0.00774 -0.00117
Si2 0.00076 -0.00925 -0.00658
Ti1 0.00070 0.00069 -0.00012
Ti2 0.00174 -0.01691 -0.00020

Na2 moved by 0.00006 0.00000 0.01500; energy -32537.027281
Li1 -0.00002 0.00092 0.00013
Li2 0.00059 -0.00486 0.00071
Li3 0.00057 -0.00298 0.00232
Li4 0.00031 0.00411 0.00075
F1 0.00115 -0.00338 0.00079
F2 0.00051 0.00323 -0.00058
F3 -0.00089 0.00010 0.00827
F4 0.00104 -0.00015 -0.00570
F5 0.00015 -0.00009 -0.00151
F6 -0.00013 -0.00011 0.00137
F7 -0.00109 -0.00080 -0.00810
F8 -0.00375 -0.00285 0.00532
F9 -0.00052 0.00099 0.00003
F10 -0.00010 0.00072 -0.00327
F11 -0.00230 -0.00207 0.00002
F12 0.00054 0.00184 -0.00026
F13 0.00270 0.00045 0.00358
F14 0.00028 -0.00296 -0.00135
F15 0.00017 0.00068 0.00040
F16 -0.00126 -0.00265 -0.00100
F17 0.00149 -0.00448 0.00426
F18 0.00033 -0.00059 0.00032
F19 -0.00037 -0.00011 -0.00029
F20 0.00128 -0.00058 0.00570
F21 0.00083 0.00205 -0.00115
F22 0.00097 0.00077 0.00259
F23 0.00223 -0.00074 0.00921
F24 0.00094 0.00084 0.00316
Na1 -0.00011 0.00049 -0.00091
Na2 0.00258 -0.00451 -0.04548
Na3 -0.00020 -0.00126 0.01004
Na4 0.00022 0.00023 0.00122
Si1 -0.00344 -0.01198 0.00202
Si2 -0.00286 0.01360 0.00715
Ti1 -0.00045 -0.00274 -0.00026
Ti2 -0.00143 0.01886 0.00003

Na2 moved by 0.00000 -0.01500 0.00000; energy -32537.027336
Li1 0.00031 -0.00451 -0.00016
Li2 0.00127 -0.00030 0.00296
Li3 0.00124 0.00660 0.00374
Li4 -0.00014 -0.00547 -0.00256
F1 -0.00104 0.00391 0.00020
F2 0.00157 0.00497 -0.00040
F3 0.00153 -0.00676 0.00511
F4 -0.00061 -0.00020 0.00325
F5 0.00015 0.00219 -0.00053
F6 0.00015 0.00293 -0.00083
F7 -0.00059 -0.00441 0.00088
F8 -0.00046 -0.01177 0.00160
F9 0.00040 0.00503 -0.00089
F10 0.00017 0.00259 -0.00153
F11 -0.00027 -0.00727 0.00096
F12 -0.00063 0.00466 -0.00062
F13 0.00235 -0.00320 0.00127
F14 -0.00009 -0.00030 0.00188
F15 -0.00173 0.00319 -0.00090
F16 0.00062 0.00191 0.00197
F17 0.00180 -0.00816 0.00113
F18 0.00154 0.00573 0.00089
F19 -0.00201 0.00389 -0.00049
F20 -0.00309 -0.00633 -0.00221
F21 0.00126 0.00154 -0.00203
F22 -0.00218 -0.00735 0.00059
F23 -0.00498 -0.00774 0.00229
F24 0.00082 0.00536 -0.00108
Na1 -0.00049 -0.00412 -0.00027
Na2 -0.00162 0.03808 0.00478
Na3 -0.00026 0.00321 -0.00068
Na4 0.00017 -0.00324 0.00032
Si1 -0.00289 -0.01939 0.00897
Si2 0.00294 0.02431 -0.01182
Ti1 0.00010 -0.01583 0.00135
Ti2 0.00463 -0.00375 -0.01758

Na2 moved by 0.00000 0.01500 0.00000; energy -32537.027346
Li1 -0.00017 0.00425 0.00039
Li2 -0.00111 0.00062 -0.00270
Li3 -0.00133 -0.00649 -0.00336
Li4 0.00004 0.00530 0.00297
F1 0.00126 -0.00434 -0.00027
F2 -0.00138 -0.00458 0.00029
F3 -0.00122 0.00608 -0.00520
F4 0.00081 0.00014 -0.00360
F5 -0.00039 -0.00218 0.00041
F6 0.00005 -0.00289 0.00047
F7 0.00075 0.00386 -0.00104
F8 -0.00032 0.00997 -0.00146
F9 -0.00114 -0.00322 0.00099
F10 0.00025 -0.00200 0.00182
F11 0.00168 0.00643 -0.00163
F12 0.00204 -0.00381 -0.00005
F13 -0.00246 0.00348 -0.00194
F14 0.00014 0.00060 -0.00212
F15 0.00173 -0.00300 0.00107
F16 -0.00068 -0.00213 -0.00179
F17 -0.00082 0.00722 -0.00060
F18 -0.00057 -0.00486 -0.00039
F19 0.00112 -0.00342 0.00007
F20 0.00198 0.00576 0.00163
F21 -0.00111 -0.00141 0.00191
F22 0.00216 0.00756 -0.00043
F23 0.00558 0.00721 -0.00197
F24 -0.00067 -0.00484 0.00094
Na1 0.00015 0.00413 0.00051
Na2 0.00187 -0.03742 -0.00501
Na3 -0.00008 -0.00317 0.00092
Na4 0.00022 0.00247 -0.00089
Si1 0.00072 0.01516 -0.00835
Si2 -0.00508 -0.02028 0.01251
Ti1 0.00015 0.01379 -0.00167
Ti2 -0.00426 0.00598 0.01712

Si1 moved by -0.01500 0.00000 0.00000; energy -32537.023447
Li1 0.01551 0.00902 -0.00350
Li2 -0.00014 0.00060 0.00030
Li3 -0.02606 0.00770 -0.00398
Li4 0.00655 0.00018 -0.00904
F1 0.00365 -0.00463 0.00079
F2 -0.00075 -0.00077 -0.00036
F3 0.00009 -0.00035 0.00015
F4 0.00060 -0.00020 0.00000
F5 -0.00314 -0.00368 0.00443
F6 -0.00444 0.00031 0.00113
F7 0.00504 -0.00127 0.00005
F8 0.00070 -0.00135 -0.00005
F9 -0.06681 -0.03167 0.00982
F10 -0.05694 -0.00163 -0.03240
F11 0.00049 -0.00163 -0.00032
F12 -0.12478 0.05268 0.02297
F13 -0.07817 -0.06335 0.01357
F14 0.00198 -0.00182 -0.00221
F15 0.00003 -0.00041 -0.00010
F16 0.00048 0.00155 0.00053
F17 -0.00010 -0.00588 0.00119
F18 -0.00129 -0.00150 -0.00132
F19 -0.00389 0.00223 -0.00092
F20 0.00216 0.00254 0.00027
F21 -0.13069 0.05478 0.02819
F22 0.00188 0.00102 -0.00129
F23 0.00433 -0.00252 0.00313
F24 -0.05694 -0.00313 -0.03635
Na1 -0.01739 -0.00447 -0.00310
Na2 0.00462 -0.00141 0.00206
Na3 0.00065 -0.00054 -0.00049
Na4 -0.02665 -0.00430 0.00143
Si1 0.55762 -0.00645 0.00788
Si2 -0.01024 0.00516 0.00119
Ti1 0.00841 0.00167 -0.00143
Ti2 -0.00644 0.00351 -0.00268

Si1 moved by 0.01500 0.00000 0.00000; energy -32537.023401
Li1 -0.01528 -0.00926 0.00373
Li2 0.00028 -0.00033 -0.00005
Li3 0.02608 -0.00781 0.00432
Li4 -0.00664 -0.00036 0.00940
F1 -0.00343 0.00424 -0.00087
F2 0.00095 0.00115 0.00028
F3 -0.00033 0.00034 -0.00026
F4 -0.00041 0.00017 -0.00036
F5 0.00286 0.00366 -0.00449
F6 0.00462 -0.00027 -0.00148
F7 -0.00490 0.00070 -0.00021
F8 -0.00145 -0.00045 0.00014
F9 0.06740 0.03649 -0.01038
F10 0.05784 0.00221 0.03267
F11 0.00093 0.00079 -0.00036
F12 0.11436 -0.04344 -0.02060
F13 0.07700 0.05917 -0.01295
F14 -0.00187 0.00207 0.00199
F15 -0.00006 0.00061 0.00027
F16 -0.00049 -0.00174 -0.00036
F17 0.00107 0.00504 -0.00069
F18 0.00221 0.00238 0.00180
F19 0.00301 -0.00174 0.00051
F20 -0.00307 -0.00303 -0.00069
F21 0.14528 -0.06353 -0.03267
F22 -0.00177 -0.00116 0.00114
F23 -0.00392 0.00199 -0.00291
F24 0.05664 0.00373 0.03635
Na1 0.01698 0.00465 0.00350
Na2 -0.00424 0.00220 -0.00264
Na3 -0.00099 0.00055 0.00074
Na4 0.02705 0.00373 -0.00242
Si1 -0.56254 0.00338 -0.00591
Si2 0.00817 -0.00092 -0.00037
Ti1 -0.00809 -0.00372 0.00105
Ti2 0.00670 -0.00150 0.00232

Si1 moved by -0.00006 0.00000 -0.01500; energy -32537.023223
Li1 -0.00336 -0.00063 0.00839
Li2 0.00022 -0.00006 -0.00073
Li3 0.00491 -0.00287 0.01004
Li4 0.00658 0.00190 -0.05079
F1 -0.00090 0.00159 -0.00160
F2 0.00020 0.00055 0.00157
F3 0.00019 -0.00032 -0.00100
F4 0.00038 0.00004 -0.00121
F5 -0.00089 -0.00645 0.00750
F6 -0.00184 0.00535 0.00652
F7 0.00180 0.00396 0.00501
F8 -0.00044 -0.00170 0.00301
F9 0.00756 0.01268 -0.05628
F10 -0.03880 -0.00945 -0.17969
F11 0.00054 0.00040 0.00335
F12 0.02056 -0.01227 -0.05892
F13 0.01097 0.02583 -0.05565
F14 -0.00169 0.00351 0.01292
F15 0.00074 0.00035 0.00226
F16 -0.00076 -0.00110 -0.00087
F17 0.00040 0.00130 -0.00211
F18 0.00047 0.00289 0.01482
F19 0.00017 -0.00319 0.01221
F20 -0.00167 -0.00192 -0.00153
F21 0.02806 -0.01370 -0.05861
F22 -0.00427 -0.00181 0.01180
F23 0.00313 -0.00423 0.00602
F24 -0.03515 -0.00434 -0.16258
Na1 -0.00739 -0.01588 -0.00162
Na2 0.00041 0.00902 -0.00191
Na3 -0.00026 -0.00237 0.00030
Na4 -0.00086 0.01181 -0.00707
Si1 0.00817 0.00069 0.58672
Si2 -0.00034 0.00020 -0.02618
Ti1 0.00059 -0.00046 -0.02928
Ti2 0.00254 0.00067 0.00472

Si1 moved by 0.00006 0.00000 0.01500; energy -32537.023235
Li1 0.00353 0.00018 -0.00814
Li2 -0.00008 0.00034 0.00097
Li3 -0.00498 0.00316 -0.00968
Li4 -0.00667 -0.00207 0.05119
F1 0.00110 -0.00192 0.00153
F2 -0.00001 -0.00021 -0.00167
F3 -0.00045 0.00031 0.00094
F4 -0.00017 -0.00007 0.00082
F5 0.00067 0.00640 -0.00770
F6 0.00204 -0.00538 -0.00680
F7 -0.00163 -0.00450 -0.00528
F8 -0.00029 -0.00007 -0.00292
F9 -0.00875 -0.01172 0.05671
F10 0.03266 0.00901 0.15885
F11 0.00086 -0.00121 -0.00403
F12 -0.01831 0.01256 0.05772
F13 -0.01030 -0.02505 0.05475
F14 0.00170 -0.00317 -0.01314
F15 -0.00073 -0.00019 -0.00207
F16 0.00075 0.00092 0.00104
F17 0.00058 -0.00222 0.00261
F18 0.00052 -0.00215 -0.01437
F19 -0.00103 0.00354 -0.01258
F20 0.00077 0.00141 0.00111
F21 -0.02851 0.01420 0.05911
F22 0.00453 0.00181 -0.01199
F23 -0.00273 0.00370 -0.00565
F24 0.04224 0.00644 0.18354
Na1 0.00715 0.01597 0.00174
Na2 -0.00003 -0.00829 0.00126
Na3 -0.00008 0.00237 -0.00002
Na4 0.00125 -0.01248 0.00663
Si1 -0.01117 -0.00551 -0.58578
Si2 -0.00182 0.00383 0.02698
Ti1 -0.00037 -0.00129 0.02893
Ti2 -0.00227 0.00136 -0.00508

Si1 moved by 0.00000 -0.01500 0.00000; energy -32537.023112
Li1 0.01081 -0.03592 -0.00059
Li2 -0.00095 -0.01009 0.00024
Li3 -0.00867 -0.01954 -0.00216
Li4 0.00012 0.01397 -0.00192
F1 -0.00670 0.02371 -0.00285
F2 0.00373 0.01176 0.00173
F3 -0.00073 0.00773 0.00003
F4 0.00021 0.00720 0.00129
F5 -0.00072 0.00575 -0.01211
F6 -0.00235 0.00684 0.01190
F7 0.00278 0.00307 0.01042
F8 -0.00194 0.00737 0.00020
F9 -0.03690 -0.11779 0.01399
F10 -0.00046 -0.05424 -0.00391
F11 0.00251 0.00450 -0.00079
F12 0.05555 -0.09198 -0.01517
F13 -0.06914 -0.17410 0.02891
F14 0.00296 -0.00874 0.00128
F15 -0.00376 0.00600 -0.00045
F16 0.00811 0.01492 0.00177
F17 -0.00680 0.02373 -0.00042
F18 0.00025 -0.00616 0.00327
F19 -0.00132 -0.00276 -0.00350
F20 0.00793 0.01730 0.00108
F21 0.06374 -0.09427 -0.01538
F22 -0.00036 -0.00392 -0.00417
F23 0.00026 0.00256 -0.01113
F24 -0.00583 -0.05673 -0.00987
Na1 -0.00447 -0.00176 -0.01608
Na2 0.00243 -0.01693 0.00964
Na3 0.00025 -0.01226 -0.00236
Na4 -0.00290 0.02183 0.01117
Si1 -0.00397 0.60412 0.00265
Si2 -0.00410 -0.00019 0.00222
Ti1 0.00294 -0.01462 0.00100
Ti2 -0.00256 -0.06033 -0.00037

Si1 moved by 0.00000 0.01500 0.00000; energy -32537.023057
Li1 -0.01082 0.03611 0.00082
Li2 0.00110 0.01037 0.00000
Li3 0.00857 0.01975 0.00251
Li4 -0.00020 -0.01415 0.00228
F1 0.00692 -0.02410 0.00276
F2 -0.00352 -0.01134 -0.00181
F3 0.00048 -0.00774 -0.00014
F4 -0.00001 -0.00723 -0.00164
F5 0.00051 -0.00573 0.01215
F6 0.00257 -0.00683 -0.01245
F7 -0.00259 -0.00371 -0.01053
F8 0.00121 -0.00923 -0.00012
F9 0.04341 0.13193 -0.01662
F10 0.00144 0.05496 0.00611
F11 -0.00113 -0.00539 0.00012
F12 -0.05883 0.09508 0.01564
F13 0.05978 0.15873 -0.02527
F14 -0.00283 0.00889 -0.00153
F15 0.00373 -0.00576 0.00061
F16 -0.00816 -0.01516 -0.00159
F17 0.00769 -0.02447 0.00093
F18 0.00073 0.00718 -0.00276
F19 0.00039 0.00334 0.00309
F20 -0.00880 -0.01775 -0.00151
F21 -0.05975 0.09330 0.01421
F22 0.00050 0.00372 0.00400
F23 0.00012 -0.00319 0.01134
F24 0.00541 0.05704 0.00778
Na1 0.00420 0.00164 0.01641
Na2 -0.00206 0.01761 -0.01007
Na3 -0.00061 0.01225 0.00256
Na4 0.00331 -0.02276 -0.01171
Si1 0.00501 -0.60672 -0.00329
Si2 0.00198 0.00471 -0.00143
Ti1 -0.00269 0.01233 -0.00133
Ti2 0.00288 0.06231 0.00003

Ti1 moved by -0.01500 0.00000 0.00000; energy -32537.024434
Li1 0.00950 0.00013 0.01143
Li2 -0.02730 0.01127 0.00668
Li3 -0.00034 0.00088 -0.00008
Li4 0.01720 0.00980 0.00375
F1 0.00336 -0.00429 0.00378
F2 -0.04615 -0.06412 -0.01724
F3 0.00638 -0.00109 -0.00158
F4 0.00501 -0.00376 -0.00560
F5 -0.03553 -0.00598 0.05020
F6 -0.03246 -0.00107 0.03759
F7 0.00078 -0.00099 -0.00028
F8 -0.00054 -0.00441 -0.00093
F9 -0.00240 -0.00118 0.00097
F10 -0.00472 0.00012 0.00089
F11 0.00280 0.00082 -0.00097
F12 -0.00308 0.00233 0.00000
F13 -0.00101 -0.00078 -0.00005
F14 0.00382 -0.00364 -0.00092
F15 -0.14067 0.06535 -0.04512
F16 0.00292 0.00202 0.00219
F17 0.00194 -0.00197 0.00089
F18 -0.04316 -0.03854 -0.01136
F19 -0.08475 0.04991 -0.01830
F20 -0.00062 -0.00125 0.00019
F21 0.00056 -0.00114 -0.00020
F22 0.00019 0.00138 -0.00041
F23 0.00108 -0.00080 -0.00041
F24 -0.00330 -0.00279 -0.00323
Na1 -0.02787 -0.00517 -0.00152
Na2 0.00096 0.00035 0.00029
Na3 0.00361 -0.00298 -0.00265
Na4 -0.01712 -0.00490 0.00146
Si1 0.00717 0.00071 0.00083
Si2 -0.00762 0.00483 0.00283
Ti1 0.42610 -0.00554 -0.01218
Ti2 -0.01474 0.00648 -0.00140

Ti1 moved by 0.01500 0.00000 0.00000; energy -32537.024462
Li1 -0.00935 -0.00040 -0.01122
Li2 0.02727 -0.01065 -0.00639
Li3 0.00025 -0.00070 0.00043
Li4 -0.01736 -0.01004 -0.00340
F1 -0.00319 0.00389 -0.00380
F2 0.04638 0.06711 0.01773
F3 -0.00658 0.00107 0.00150
F4 -0.00481 0.00368 0.00514
F5 0.03592 0.00595 -0.05003
F6 0.03187 0.00111 -0.03788
F7 -0.00062 0.00041 0.00010
F8 -0.00022 0.00259 0.00101
F9 0.00172 0.00297 -0.00088
F10 0.00515 0.00044 -0.00063
F11 -0.00138 -0.00165 0.00028
F12 0.00446 -0.00151 -0.00067
F13 0.00110 0.00053 -0.00019
F14 -0.00374 0.00392 0.00067
F15 0.12806 -0.05787 0.04074
F16 -0.00285 -0.00218 -0.00199
F17 -0.00097 0.00110 -0.00037
F18 0.04392 0.03759 0.01144
F19 0.09211 -0.05631 0.01982
F20 -0.00027 0.00079 -0.00061
F21 -0.00039 0.00125 0.00005
F22 -0.00003 -0.00150 0.00026
F23 -0.00067 0.00023 0.00069
F24 0.00349 0.00337 0.00309
Na1 0.02750 0.00493 0.00132
Na2 -0.00057 0.00040 -0.00085
Na3 -0.00394 0.00293 0.00286
Na4 0.01759 0.00399 -0.00185
Si1 -0.00934 -0.00493 -0.00007
Si2 0.00551 -0.00061 -0.00203
Ti1 -0.42095 0.00251 0.01424
Ti2 0.01491 -0.00443 0.00102

Ti1 moved by -0.00006 0.00000 -0.01500; energy -32537.024032
Li1 -0.01094 -0.00377 -0.06047
Li2 -0.00634 0.00407 0.01081
Li3 -0.00018 0.00052 -0.00106
Li4 0.00400 -0.00040 0.01010
F1 0.00306 -0.00672 0.01681
F2 -0.01686 -0.03725 -0.03193
F3 -0.00325 -0.00480 0.00779
F4 -0.00457 0.00517 0.00877
F5 0.05057 0.01456 -0.15801
F6 0.04799 0.01002 -0.16170
F7 0.00001 -0.00034 -0.00115
F8 -0.00026 -0.00199 -0.00203
F9 -0.00003 -0.00068 0.01565
F10 0.00178 -0.00540 0.00551
F11 0.00167 0.00054 -0.00176
F12 0.00080 0.00238 0.01320
F13 0.00039 0.00008 0.00282
F14 0.00101 -0.00103 -0.00213
F15 -0.04719 0.02081 -0.04040
F16 0.00724 0.00393 0.01467
F17 0.00121 -0.00088 0.00305
F18 -0.00804 -0.01164 -0.03325
F19 -0.01537 0.00986 -0.03373
F20 0.00068 -0.00022 0.00329
F21 0.00016 -0.00085 0.00331
F22 0.00064 0.00102 -0.00134
F23 0.00016 -0.00027 -0.00082
F24 0.00027 0.00610 0.00670
Na1 0.00178 -0.01554 -0.00743
Na2 0.00028 0.00189 -0.00018
Na3 0.00012 -0.00674 -0.00148
Na4 0.00691 0.01690 -0.00050
Si1 -0.00225 -0.00111 -0.02870
Si2 -0.00359 0.00233 0.00532
Ti1 -0.01080 -0.00550 0.47925
Ti2 -0.00112 0.00494 -0.03938

Ti1 moved by 0.00006 0.00000 0.01500; energy -32537.024024
Li1 0.01107 0.00351 0.06073
Li2 0.00644 -0.00397 -0.01055
Li3 0.00009 -0.00034 0.00142
Li4 -0.00411 0.00041 -0.00972
F1 -0.00272 0.00614 -0.01688
F2 0.01661 0.03676 0.03077
F3 0.00302 0.00474 -0.00804
F4 0.00479 -0.00525 -0.00897
F5 -0.05771 -0.01697 0.17495
F6 -0.04174 -0.00928 0.14479
F7 0.00016 -0.00024 0.00102
F8 -0.00050 0.00024 0.00211
F9 -0.00073 0.00266 -0.01556
F10 -0.00137 0.00603 -0.00512
F11 -0.00026 -0.00137 0.00109
F12 0.00059 -0.00139 -0.01387
F13 -0.00031 -0.00029 -0.00307
F14 -0.00092 0.00124 0.00189
F15 0.04745 -0.02069 0.04173
F16 -0.00742 -0.00433 -0.01451
F17 -0.00023 -0.00005 -0.00253
F18 0.00955 0.01361 0.03427
F19 0.01342 -0.00854 0.03279
F20 -0.00158 -0.00030 -0.00371
F21 -0.00001 0.00101 -0.00345
F22 -0.00048 -0.00114 0.00119
F23 0.00024 -0.00030 0.00106
F24 -0.00013 -0.00547 -0.00699
Na1 -0.00209 0.01541 0.00785
Na2 0.00011 -0.00113 -0.00033
Na3 -0.00045 0.00673 0.00162
Na4 -0.00664 -0.01776 -0.00023
Si1 0.00017 -0.00346 0.02949
Si2 0.00147 0.00191 -0.00452
Ti1 0.01271 0.00442 -0.48016
Ti2 0.00144 -0.00255 0.03902

Ti1 moved by 0.00000 -0.01500 0.00000; energy -32537.023747
Li1 0.00006 0.01810 0.00351
Li2 -0.00943 -0.02038 0.00277
Li3 -0.00093 -0.01281 -0.00001
Li4 0.01028 -0.03701 0.00003
F1 0.00343 -0.01313 -0.00175
F2 -0.07160 -0.16534 -0.03612
F3 0.00317 0.00457 -0.01267
F4 -0.00102 0.00343 0.01417
F5 -0.01084 -0.03191 0.02159
F6 0.00041 -0.03006 0.00242
F7 -0.00040 0.01116 -0.00061
F8 -0.00493 0.02042 0.00024
F9 -0.00177 -0.00598 -0.00280
F10 -0.00237 0.00647 -0.01333
F11 0.00611 0.01712 -0.00175
F12 0.00070 -0.00182 0.00237
F13 0.00384 0.01212 -0.00165
F14 -0.00386 0.02150 0.00108
F15 0.06471 -0.06623 0.01898
F16 0.00097 -0.00446 0.00618
F17 -0.00110 0.01045 0.00030
F18 -0.05090 -0.12111 -0.01901
F19 0.07968 -0.08761 0.01641
F20 0.00224 0.00752 0.00042
F21 -0.00357 0.00724 -0.00015
F22 0.00544 0.01841 -0.00022
F23 0.00058 0.01045 -0.00009
F24 -0.00036 0.00574 0.01275
Na1 -0.00388 0.02214 -0.01512
Na2 0.00047 -0.01444 0.00140
Na3 0.00232 -0.01947 -0.00902
Na4 -0.00421 -0.00518 0.01771
Si1 0.00164 -0.01547 0.00082
Si2 -0.00358 -0.05922 0.00075
Ti1 -0.00601 0.51765 -0.00618
Ti2 -0.00533 -0.00280 -0.00388

Ti1 moved by 0.00000 0.01500 0.00000; energy -32537.023702
Li1 0.00007 -0.01835 -0.00327
Li2 0.00970 0.02056 -0.00259
Li3 0.00083 0.01297 0.00037
Li4 -0.01019 0.03635 0.00031
F1 -0.00331 0.01289 0.00160
F2 0.08020 0.17946 0.04026
F3 -0.00346 -0.00450 0.01267
F4 0.00127 -0.00340 -0.01463
F5 0.01124 0.03265 -0.02356
F6 -0.00076 0.03007 -0.00069
F7 0.00056 -0.01172 0.00040
F8 0.00425 -0.02227 -0.00014
F9 0.00103 0.00765 0.00289
F10 0.00276 -0.00592 0.01341
F11 -0.00473 -0.01798 0.00107
F12 0.00073 0.00255 -0.00305
F13 -0.00375 -0.01238 0.00140
F14 0.00391 -0.02117 -0.00132
F15 -0.06724 0.06654 -0.01954
F16 -0.00092 0.00437 -0.00604
F17 0.00204 -0.01123 0.00018
F18 0.04584 0.11197 0.01715
F19 -0.07581 0.08636 -0.01583
F20 -0.00308 -0.00790 -0.00082
F21 0.00373 -0.00715 -0.00001
F22 -0.00523 -0.01845 0.00008
F23 -0.00016 -0.01100 0.00040
F24 0.00050 -0.00522 -0.01277
Na1 0.00350 -0.02186 0.01532
Na2 -0.00007 0.01518 -0.00202
Na3 -0.00267 0.01955 0.00939
Na4 0.00454 0.00454 -0.01810
Si1 -0.00375 0.01147 0.00001
Si2 0.00143 0.06342 0.00004
Ti1 0.00138 -0.52245 0.00341
Ti2 0.00559 0.00441 0.00357
```

The force constants are Φ(iα, jβ) = −ΔF(jβ)/Δu(iα), with the forces at rest taken off. In the first cell the force on Li1 changes by -0.05138 eV/Å along its shift, so its spring that way is 0.05138/0.015 = 3.425 eV/Å² from this one sense. The two senses are averaged, and symmetry supplies the other atoms.

An exact Φ is symmetric, and each row sums to zero over the atoms, since moving the whole crystal costs nothing. The raw one is asymmetric by 0.0013 eV/Å² in root mean square and 0.028 at most, and its sums miss zero by up to 0.0024. Both faults were taken out. That repair, weighted by the masses and applied to a mode's eigenvector, measures the mode's noise, which is taken as no less than the root-mean-square asymmetry divided by the mode's mean mass, weighted by the squared displacements. For the lowest mode its size is 7e-05 eV/Å²/amu, which is worth 521.47 × √7e-05 = 4.4 cm⁻¹. A mode whose frequency is under its own noise can't be told from zero.

Each site's own block of Φ gives the springs that hold it when all other atoms stand still, and the frequencies at which it would rattle alone:

| Site | Atoms | Principal springs (eV/Å²) | Lone frequencies (cm⁻¹) |
| --- | --- | --- | --- |
| Li1 | 2 | 3.32 3.78 3.98 | 361 385 395 |
| Li3 | 2 | 2.09 3.43 4.25 | 286 366 408 |
| F1 | 2 | 2.66 4.19 18.98 | 195 245 521 |
| F3 | 2 | 3.27 4.47 19.08 | 216 253 523 |
| F4 | 2 | 3.20 4.41 17.70 | 214 251 503 |
| F7 | 2 | 6.17 7.34 21.44 | 297 324 554 |
| F8 | 2 | 6.96 8.33 18.14 | 316 345 510 |
| F10 | 2 | 6.08 7.26 20.94 | 295 322 547 |
| F11 | 2 | 6.21 6.62 20.08 | 298 308 536 |
| F13 | 2 | 5.55 6.90 22.29 | 282 314 565 |
| F15 | 2 | 3.10 4.34 19.02 | 211 249 522 |
| F17 | 2 | 4.31 5.94 15.07 | 248 292 464 |
| F19 | 2 | 3.24 3.94 16.35 | 215 238 484 |
| F21 | 2 | 5.93 7.11 22.95 | 291 319 573 |
| Na1 | 2 | 2.39 2.88 3.99 | 168 185 217 |
| Na2 | 2 | 2.36 3.11 3.69 | 167 192 209 |
| Si1 | 2 | 37.18 39.19 40.41 | 600 616 626 |
| Ti1 | 2 | 28.02 32.16 34.71 | 399 427 444 |

### The modes

Dividing Φ by the square roots of the two masses gives the dynamical matrix, whose eigenvalues are the squared frequencies. Three are the crystal's rigid translations, which leaves 105 optical modes. The matrix was first split by the point group's representations, so that each mode has a label however close two frequencies lie. By symmetry the optical modes are 52A′ + 53A″, allowed in both Raman and infrared spectra.

For the highest mode the eigenvalue is 2.2219 eV/Å²/amu, and 521.47 × √2.2219 = 777.3 cm⁻¹. These are transverse frequencies, without the field of a long polar wave. The number of atoms that take part is the inverse of the sum of the squares of their shares of the kinetic energy.

| Mode | cm⁻¹ | THz | Symmetry | Allowed in | Atoms taking part | Kinetic energy and motion |
| --- | --- | --- | --- | --- | --- | --- |
| 1 | 83.2 | 2.49 | A″ | Raman and infrared | 25.9 | F 60%, Na 16% |
| 2 | 85.9 | 2.58 | A′ | Raman and infrared | 27.1 | F 63% |
| 3 | 86.1 | 2.58 | A″ | Raman and infrared | 23.5 | F 62%, Ti 17% |
| 4 | 96.9 | 2.90 | A′ | Raman and infrared | 20.9 | F 74% |
| 5 | 100.2 | 3.00 | A′ | Raman and infrared | 19.0 | F 71% |
| 6 | 101.9 | 3.06 | A″ | Raman and infrared | 25.4 | F 59%, Na 26% |
| 7 | 117.1 | 3.51 | A′ | Raman and infrared | 23.8 | F 65%, Ti 15% |
| 8 | 122.1 | 3.66 | A′ | Raman and infrared | 20.9 | F 65%, Na 21% |
| 9 | 123.9 | 3.71 | A″ | Raman and infrared | 17.4 | F 83% |
| 10 | 126.6 | 3.80 | A″ | Raman and infrared | 18.7 | F 76%, Na 18% |
| 11 | 130.9 | 3.92 | A″ | Raman and infrared | 10.6 | F 90% |
| 12 | 133.0 | 3.99 | A′ | Raman and infrared | 11.2 | F 89% |
| 13 | 136.0 | 4.08 | A′ | Raman and infrared | 21.5 | F 79%, Na 20% |
| 14 | 137.1 | 4.11 | A″ | Raman and infrared | 18.7 | F 77% |
| 15 | 143.0 | 4.29 | A′ | Raman and infrared | 14.9 | F 87% |
| 16 | 144.7 | 4.34 | A″ | Raman and infrared | 16.2 | F 82% |
| 17 | 147.1 | 4.41 | A′ | Raman and infrared | 19.8 | F 91% |
| 18 | 152.9 | 4.59 | A′ | Raman and infrared | 10.6 | F 51%, Na 46% |
| 19 | 153.5 | 4.60 | A″ | Raman and infrared | 25.5 | F 64% |
| 20 | 156.8 | 4.70 | A′ | Raman and infrared | 13.2 | F 63%, Na 34% |
| 21 | 157.1 | 4.71 | A″ | Raman and infrared | 20.8 | F 82% |
| 22 | 160.3 | 4.81 | A″ | Raman and infrared | 22.2 | F 83% |
| 23 | 166.6 | 5.00 | A″ | Raman and infrared | 17.0 | F 56%, Na 34% |
| 24 | 170.0 | 5.10 | A″ | Raman and infrared | 10.0 | Na 57%, F 39% |
| 25 | 175.0 | 5.25 | A′ | Raman and infrared | 6.3 | Na 77%, F 20% |
| 26 | 178.6 | 5.35 | A″ | Raman and infrared | 10.4 | F 54%, Na 44% |
| 27 | 178.8 | 5.36 | A′ | Raman and infrared | 14.1 | F 52%, Na 45% |
| 28 | 183.9 | 5.51 | A″ | Raman and infrared | 14.7 | F 63%, Na 30% |
| 29 | 186.6 | 5.59 | A′ | Raman and infrared | 16.8 | F 80%, Na 15% |
| 30 | 194.5 | 5.83 | A″ | Raman and infrared | 12.9 | F 57%, Na 36% |
| 31 | 198.9 | 5.96 | A″ | Raman and infrared | 15.7 | F 61%, Na 36% |
| 32 | 201.7 | 6.05 | A′ | Raman and infrared | 6.4 | Na 70%, F 26% |
| 33 | 203.6 | 6.10 | A″ | Raman and infrared | 10.4 | Na 57%, F 41% |
| 34 | 206.0 | 6.18 | A′ | Raman and infrared | 16.8 | F 81% |
| 35 | 211.0 | 6.33 | A″ | Raman and infrared | 10.1 | Na 53%, F 44% |
| 36 | 211.5 | 6.34 | A′ | Raman and infrared | 8.2 | Na 64%, F 32% |
| 37 | 220.7 | 6.61 | A″ | Raman and infrared | 6.3 | Na 73%, F 22% |
| 38 | 221.7 | 6.65 | A′ | Raman and infrared | 14.5 | F 58%, Na 33% |
| 39 | 233.9 | 7.01 | A′ | Raman and infrared | 13.3 | F 51%, Na 43% |
| 40 | 247.0 | 7.40 | A″ | Raman and infrared | 6.0 | Li 60%, F 32% |
| 41 | 253.2 | 7.59 | A′ | Raman and infrared | 4.4 | Li 68%, F 25% |
| 42 | 259.0 | 7.77 | A″ | Raman and infrared | 21.0 | F 64%, Ti 18% |
| 43 | 261.0 | 7.82 | A″ | Raman and infrared | 13.9 | F 86% |
| 44 | 262.0 | 7.85 | A′ | Raman and infrared | 13.1 | F 76% |
| 45 | 269.2 | 8.07 | A′ | Raman and infrared | 18.0 | F 76% |
| 46 | 272.3 | 8.16 | A″ | Raman and infrared | 21.3 | F 79% |
| 47 | 273.3 | 8.19 | A′ | Raman and infrared | 15.1 | F 91% |
| 48 | 277.2 | 8.31 | A″ | Raman and infrared | 15.5 | F 89% |
| 49 | 279.3 | 8.37 | A′ | Raman and infrared | 15.1 | F 93% |
| 50 | 283.0 | 8.48 | A″ | Raman and infrared | 23.5 | F 69%, Li 20% |
| 51 | 288.0 | 8.63 | A″ | Raman and infrared | 15.8 | F 91% |
| 52 | 293.5 | 8.80 | A′ | Raman and infrared | 19.7 | F 85% |
| 53 | 296.5 | 8.89 | A′ | Raman and infrared | 24.2 | F 69%, Li 17% |
| 54 | 302.8 | 9.08 | A′ | Raman and infrared | 14.7 | F 77% |
| 55 | 306.9 | 9.20 | A″ | Raman and infrared | 12.0 | F 86% |
| 56 | 312.3 | 9.36 | A′ | Raman and infrared | 17.1 | F 92% |
| 57 | 313.8 | 9.41 | A″ | Raman and infrared | 10.2 | F 84% |
| 58 | 324.6 | 9.73 | A′ | Raman and infrared | 9.8 | F 71%, Li 23% |
| 59 | 326.9 | 9.80 | A″ | Raman and infrared | 9.0 | F 77%, Li 16% |
| 60 | 347.0 | 10.40 | A″ | Raman and infrared | 7.8 | Li 66%, F 29% |
| 61 | 352.0 | 10.55 | A′ | Raman and infrared | 8.3 | Li 61%, F 36% |
| 62 | 367.4 | 11.01 | A′ | Raman and infrared | 4.9 | Li 80%, F 16% |
| 63 | 372.4 | 11.16 | A″ | Raman and infrared | 5.8 | Li 78%, F 20% |
| 64 | 380.5 | 11.41 | A′ | Raman and infrared | 9.6 | Li 50%, F 47% |
| 65 | 383.8 | 11.51 | A″ | Raman and infrared | 11.8 | F 50%, Li 47% |
| 66 | 395.2 | 11.85 | A′ | Raman and infrared | 14.6 | F 64%, Li 34% |
| 67 | 396.1 | 11.88 | A″ | Raman and infrared | 13.6 | F 91% |
| 68 | 401.8 | 12.04 | A′ | Raman and infrared | 16.5 | F 69%, Li 28% |
| 69 | 402.4 | 12.06 | A″ | Raman and infrared | 8.6 | Li 54%, F 42% |
| 70 | 404.2 | 12.12 | A′ | Raman and infrared | 13.5 | F 67%, Li 31% |
| 71 | 407.4 | 12.21 | A″ | Raman and infrared | 12.7 | F 59%, Li 39% |
| 72 | 411.4 | 12.33 | A″ | Raman and infrared | 17.2 | F 77%, Li 22% |
| 73 | 412.2 | 12.36 | A′ | Raman and infrared | 12.8 | F 97% |
| 74 | 417.1 | 12.50 | A″ | Raman and infrared | 16.1 | F 72%, Li 25% |
| 75 | 425.3 | 12.75 | A′ | Raman and infrared | 11.1 | Li 55%, F 40% |
| 76 | 462.7 | 13.87 | A′ | Raman and infrared | 13.1 | F 94% |
| 77 | 462.8 | 13.87 | A″ | Raman and infrared | 8.5 | F 92% |
| 78 | 471.4 | 14.13 | A′ | Raman and infrared | 20.4 | F 79% |
| 79 | 479.1 | 14.36 | A″ | Raman and infrared | 10.0 | F 95% |
| 80 | 480.4 | 14.40 | A′ | Raman and infrared | 12.2 | F 87% |
| 81 | 484.9 | 14.54 | A″ | Raman and infrared | 16.5 | F 80% |
| 82 | 487.2 | 14.61 | A′ | Raman and infrared | 14.4 | F 93% |
| 83 | 492.1 | 14.75 | A″ | Raman and infrared | 14.9 | F 82% |
| 84 | 493.2 | 14.78 | A′ | Raman and infrared | 19.2 | F 87% |
| 85 | 503.1 | 15.08 | A″ | Raman and infrared | 16.4 | F 93% |
| 86 | 507.3 | 15.21 | A″ | Raman and infrared | 18.8 | F 79% |
| 87 | 508.0 | 15.23 | A′ | Raman and infrared | 12.4 | F 89% |
| 88 | 509.2 | 15.27 | A′ | Raman and infrared | 13.3 | F 77% |
| 89 | 539.0 | 16.16 | A″ | Raman and infrared | 20.0 | F 90% |
| 90 | 564.9 | 16.93 | A′ | Raman and infrared | 7.5 | F 62%, Ti 36% |
| 91 | 584.5 | 17.52 | A″ | Raman and infrared | 9.5 | F 60%, Ti 35% |
| 92 | 588.2 | 17.63 | A′ | Raman and infrared | 7.9 | F 58%, Ti 37% |
| 93 | 611.1 | 18.32 | A″ | Raman and infrared | 14.5 | F 75%, Ti 20% |
| 94 | 614.2 | 18.41 | A′ | Raman and infrared | 9.8 | F 69%, Ti 25% |
| 95 | 628.9 | 18.85 | A″ | Raman and infrared | 9.3 | F 75%, Ti 16% |
| 96 | 630.2 | 18.89 | A″ | Raman and infrared | 7.7 | F 51%, Ti 42% |
| 97 | 633.5 | 18.99 | A′ | Raman and infrared | 9.7 | F 76%, Ti 20% |
| 98 | 660.9 | 19.81 | A″ | Raman and infrared | 12.6 | F 97%; stretches Si–F |
| 99 | 663.9 | 19.90 | A′ | Raman and infrared | 12.9 | F 96%; stretches Si–F |
| 100 | 714.0 | 21.41 | A′ | Raman and infrared | 5.2 | Si 58%, F 41%; stretches Si–F |
| 101 | 730.1 | 21.89 | A″ | Raman and infrared | 5.1 | Si 59%, F 39%; stretches Si–F |
| 102 | 730.6 | 21.90 | A′ | Raman and infrared | 4.8 | Si 59%, F 39%; stretches Si–F |
| 103 | 763.8 | 22.90 | A″ | Raman and infrared | 4.7 | Si 61%, F 35%; stretches Si–F |
| 104 | 764.7 | 22.93 | A′ | Raman and infrared | 5.5 | Si 58%, F 39%; stretches Si–F |
| 105 | 777.3 | 23.30 | A″ | Raman and infrared | 6.6 | Si 51%, F 41%; stretches Si–F |

The eigenvectors of the lowest and highest modes follow, weighted by mass and of unit length, with one partner of any degenerate set:

| Atom | 83 cm⁻¹ (A″) | 86 cm⁻¹ (A′) | 86 cm⁻¹ (A″) | 765 cm⁻¹ (A′) | 777 cm⁻¹ (A″) |
| --- | --- | --- | --- | --- | --- |
| Li1 | -0.023 0.016 -0.101 | 0.046 -0.034 0.033 | -0.016 -0.043 0.001 | -0.007 0.035 -0.006 | 0.010 -0.101 0.005 |
| Li2 | 0.023 0.016 0.101 | 0.046 0.034 0.033 | 0.016 -0.043 -0.001 | -0.007 -0.035 -0.006 | -0.010 -0.101 -0.005 |
| Li3 | -0.019 0.026 0.056 | -0.067 -0.022 -0.015 | -0.006 -0.048 0.034 | 0.014 0.044 0.014 | -0.017 0.056 0.007 |
| Li4 | 0.019 0.026 -0.056 | -0.067 0.022 -0.015 | 0.006 -0.048 -0.034 | 0.014 -0.044 0.014 | 0.017 0.056 -0.007 |
| F1 | -0.076 -0.075 -0.020 | 0.078 -0.134 0.050 | -0.083 0.026 -0.029 | 0.027 -0.057 0.011 | -0.057 0.129 -0.023 |
| F2 | 0.076 -0.075 0.020 | 0.078 0.134 0.050 | 0.083 0.026 0.029 | 0.027 0.057 0.011 | 0.057 0.129 0.023 |
| F3 | -0.013 -0.022 0.152 | 0.092 -0.049 0.024 | -0.127 -0.028 0.047 | -0.001 -0.006 0.028 | -0.005 0.019 0.029 |
| F4 | 0.014 0.059 0.160 | 0.139 -0.015 0.041 | -0.154 -0.012 0.036 | 0.006 -0.003 -0.034 | 0.002 0.021 -0.021 |
| F5 | 0.013 -0.022 -0.152 | 0.092 0.049 0.024 | 0.127 -0.028 -0.047 | -0.001 0.006 0.028 | 0.005 0.019 -0.029 |
| F6 | -0.014 0.059 -0.160 | 0.139 0.015 0.041 | 0.154 -0.012 -0.036 | 0.006 0.003 -0.034 | -0.002 0.021 0.021 |
| F7 | 0.056 0.022 0.130 | -0.118 0.133 -0.054 | -0.113 0.008 0.015 | 0.000 -0.036 -0.029 | 0.010 -0.026 0.042 |
| F8 | 0.061 -0.016 0.170 | -0.106 0.095 0.004 | -0.174 -0.024 0.034 | 0.063 -0.140 -0.018 | 0.056 -0.101 -0.019 |
| F9 | -0.061 -0.016 -0.170 | -0.106 -0.095 0.004 | 0.174 -0.024 -0.034 | 0.063 0.140 -0.018 | -0.056 -0.101 0.019 |
| F10 | -0.053 -0.049 -0.130 | -0.122 -0.032 -0.058 | 0.146 -0.009 -0.027 | 0.015 0.032 0.070 | -0.019 -0.029 -0.027 |
| F11 | 0.059 -0.009 0.165 | -0.119 0.128 -0.022 | -0.164 0.077 0.051 | -0.125 -0.117 0.036 | -0.098 -0.090 0.032 |
| F12 | -0.059 -0.009 -0.165 | -0.119 -0.128 -0.022 | 0.164 0.077 -0.051 | -0.125 0.117 0.036 | 0.098 -0.090 -0.032 |
| F13 | -0.048 -0.004 -0.060 | -0.094 -0.128 -0.103 | 0.054 0.052 -0.004 | 0.114 0.216 -0.049 | -0.127 -0.253 0.041 |
| F14 | 0.048 -0.004 0.060 | -0.094 0.128 -0.103 | -0.054 0.052 0.004 | 0.114 -0.216 -0.049 | 0.127 -0.253 -0.041 |
| F15 | 0.035 0.098 -0.061 | 0.140 0.130 0.015 | 0.193 0.028 -0.048 | -0.029 0.028 -0.009 | -0.054 0.061 -0.008 |
| F16 | -0.035 0.098 0.061 | 0.140 -0.130 0.015 | -0.193 0.028 0.048 | -0.029 -0.028 -0.009 | 0.054 0.061 0.008 |
| F17 | 0.037 0.043 0.191 | 0.085 -0.118 0.020 | -0.196 -0.016 0.036 | 0.021 -0.070 -0.001 | -0.023 0.045 -0.014 |
| F18 | -0.037 0.043 -0.191 | 0.085 0.118 0.020 | 0.196 -0.016 -0.036 | 0.021 0.070 -0.001 | 0.023 0.045 0.014 |
| F19 | -0.023 -0.073 -0.226 | 0.100 0.110 0.049 | 0.221 0.086 -0.018 | -0.036 0.049 -0.006 | -0.040 0.043 -0.010 |
| F20 | 0.023 -0.073 0.226 | 0.100 -0.110 0.049 | -0.221 0.086 0.018 | -0.036 -0.049 -0.006 | 0.040 0.043 0.010 |
| F21 | -0.057 -0.021 -0.094 | -0.127 -0.089 -0.099 | 0.114 -0.035 0.011 | -0.177 0.140 0.048 | 0.165 -0.151 -0.034 |
| F22 | 0.057 -0.021 0.094 | -0.127 0.089 -0.099 | -0.114 -0.035 -0.011 | -0.177 -0.140 0.048 | -0.165 -0.151 0.034 |
| F23 | 0.053 -0.049 0.130 | -0.122 0.032 -0.058 | -0.146 -0.009 0.027 | 0.015 -0.032 0.070 | 0.019 -0.029 0.027 |
| F24 | -0.056 0.022 -0.130 | -0.118 -0.133 -0.054 | 0.113 0.008 -0.015 | 0.000 0.036 -0.029 | -0.010 -0.026 -0.042 |
| Na1 | -0.052 -0.043 -0.209 | 0.004 -0.214 0.071 | 0.178 -0.038 -0.013 | 0.002 -0.021 0.020 | -0.004 -0.016 -0.008 |
| Na2 | 0.024 0.054 0.171 | -0.040 -0.103 0.020 | -0.173 -0.045 0.043 | -0.002 0.040 -0.020 | 0.001 0.016 0.000 |
| Na3 | 0.052 -0.043 0.209 | 0.004 0.214 0.071 | -0.178 -0.038 0.013 | 0.002 0.021 0.020 | 0.004 -0.016 0.008 |
| Na4 | -0.024 0.054 -0.171 | -0.040 0.103 0.020 | 0.173 -0.045 -0.043 | -0.002 -0.040 -0.020 | -0.001 0.016 0.000 |
| Si1 | -0.070 -0.017 -0.167 | -0.138 -0.127 -0.069 | 0.168 0.003 -0.029 | 0.089 -0.527 -0.047 | -0.041 0.500 0.062 |
| Si2 | 0.070 -0.017 0.167 | -0.138 0.127 -0.069 | -0.168 0.003 0.029 | 0.089 0.527 -0.047 | 0.041 0.500 -0.062 |
| Ti1 | 0.009 0.019 -0.264 | 0.171 0.192 0.067 | 0.291 -0.007 -0.043 | 0.006 -0.101 0.002 | 0.007 -0.157 -0.004 |
| Ti2 | -0.009 0.019 0.264 | 0.171 -0.192 0.067 | -0.291 -0.007 0.043 | 0.006 0.101 0.002 | -0.007 -0.157 0.004 |

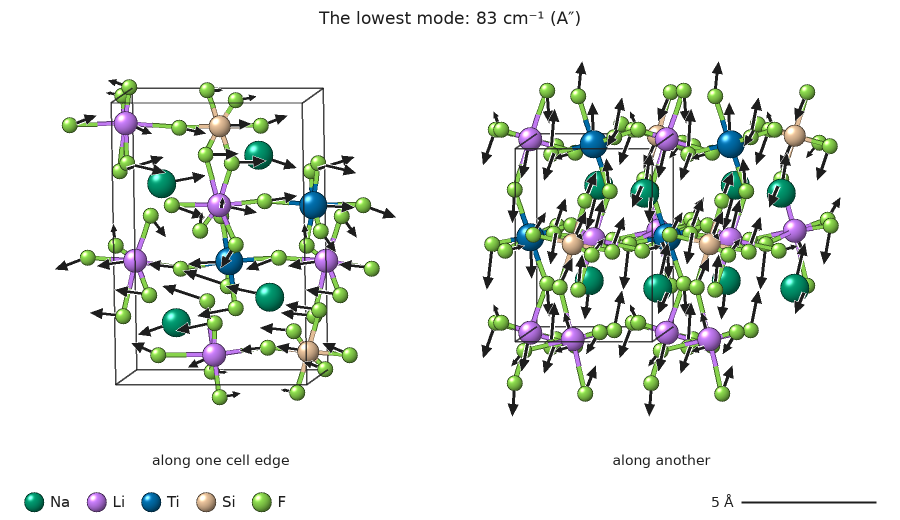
The lowest mode of polymorph S40 of Na2Li2TiSiF12, at 83 cm⁻¹ (A″). Its kinetic energy and motion: F 60%, Na 16%. The arrows give the atoms' displacements, much enlarged and seen along two edges of the cell. Those under 15% of the largest are left out.

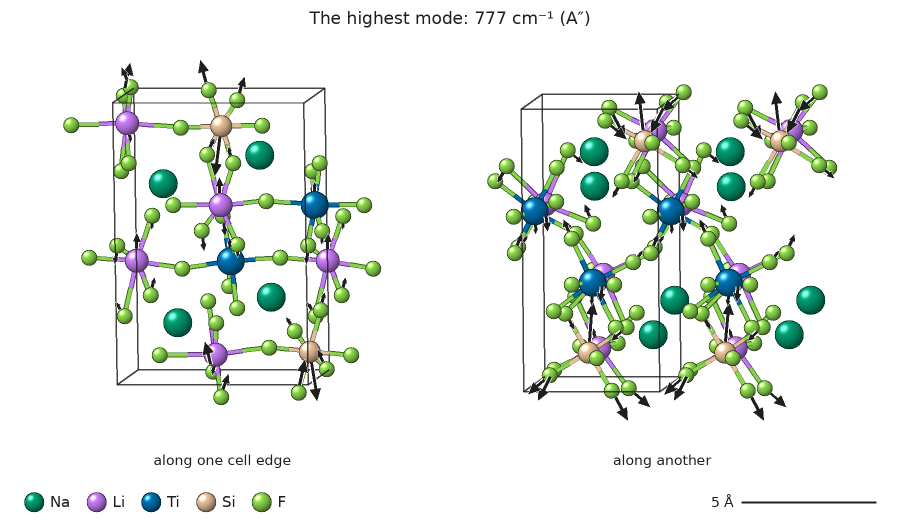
The highest mode of polymorph S40 of Na2Li2TiSiF12, at 777 cm⁻¹ (A″). Its kinetic energy and motion: Si 51%, F 41%; stretches Si–F. The arrows give the atoms' displacements, much enlarged and seen along two edges of the cell. Those under 15% of the largest are left out.

### Convergence and error bars

To test the settings, a mode was frozen in, by 0.03 Å for the atom that moves most, in both senses. The table has its normal coordinate Q in Å √amu, and the returned forces projected on it, in eV/(Å √amu). The frequency is 521.47 times the root of (F₋ − F₊)/2Q.

| Mode | k-mesh | Cutoff (eV) | Q | F₊ | F₋ | cm⁻¹ |
| --- | --- | --- | --- | --- | --- | --- |
| 175 cm⁻¹ (A′) | 5×3×2 | 500 | 0.29475 | -0.033684 | 0.032833 | 175.17 |
| 175 cm⁻¹ (A′) | 7×5×4 | 500 | 0.29475 | -0.033685 | 0.032833 | 175.17 |
| 175 cm⁻¹ (A′) | 5×3×2 | 650 | 0.29475 | -0.033631 | 0.032900 | 175.19 |
| 777 cm⁻¹ (A″) | 5×3×2 | 500 | 0.31451 | -0.701516 | 0.701516 | 778.81 |
| 777 cm⁻¹ (A″) | 7×5×4 | 500 | 0.31451 | -0.701516 | 0.701516 | 778.81 |
| 777 cm⁻¹ (A″) | 5×3×2 | 650 | 0.31451 | -0.701196 | 0.701196 | 778.63 |

So the mode at 175 cm⁻¹ (A′) moves by 0.00 for the finer mesh, 0.02 for the higher cutoff, 0.12 for freezing the mode in place of single atoms and 0.04 for the noise in the force constants, which add in quadrature to ±0.2 cm⁻¹.

So the mode at 777 cm⁻¹ (A″) moves by 0.00 for the finer mesh, 0.18 for the higher cutoff, 1.50 for freezing the mode in place of single atoms and 0.12 for the noise in the force constants, which add in quadrature to ±1.6 cm⁻¹.

The error bars are numerical, and rounded up. They leave out the functional's own error, which is usually the larger, and all effects of temperature.

### Against the learned potential

The search for structures calculated the same modes in its learned interatomic potential, which is neither PET-MAD nor PET-OMat, and returned the frequencies in the last column.

| Place | DFT (cm⁻¹) | Potential (cm⁻¹) |
| --- | --- | --- |
| 1 | 83 | 78 |
| 2 | 86 | 80 |
| 3 | 86 | 82 |
| 4 | 97 | 93 |
| 5 | 100 | 97 |
| 6 | 102 | 98 |
| 7 | 117 | 109 |
| 8 | 122 | 114 |
| 9 | 124 | 116 |
| 10 | 127 | 119 |
| 11 | 131 | 127 |
| 12 | 133 | 128 |
| 13 | 136 | 130 |
| 14 | 137 | 130 |
| 15 | 143 | 138 |
| 16 | 145 | 139 |
| 17 | 147 | 141 |
| 18 | 153 | 144 |
| 19 | 154 | 148 |
| 20 | 157 | 150 |
| 21 | 157 | 150 |
| 22 | 160 | 153 |
| 23 | 167 | 157 |
| 24 | 170 | 165 |
| 25 | 175 | 165 |
| 26 | 179 | 169 |
| 27 | 179 | 171 |
| 28 | 184 | 179 |
| 29 | 187 | 181 |
| 30 | 195 | 191 |
| 31 | 199 | 192 |
| 32 | 202 | 193 |
| 33 | 204 | 200 |
| 34 | 206 | 201 |
| 35 | 211 | 206 |
| 36 | 212 | 207 |
| 37 | 221 | 212 |
| 38 | 222 | 215 |
| 39 | 234 | 231 |
| 40 | 247 | 232 |
| 41 | 253 | 237 |
| 42 | 259 | 263 |
| 43 | 261 | 269 |
| 44 | 262 | 270 |
| 45 | 269 | 272 |
| 46 | 272 | 273 |
| 47 | 273 | 276 |
| 48 | 277 | 279 |
| 49 | 279 | 282 |
| 50 | 283 | 283 |
| 51 | 288 | 290 |
| 52 | 294 | 294 |
| 53 | 296 | 299 |
| 54 | 303 | 305 |
| 55 | 307 | 309 |
| 56 | 312 | 314 |
| 57 | 314 | 316 |
| 58 | 325 | 323 |
| 59 | 327 | 325 |
| 60 | 347 | 338 |
| 61 | 352 | 343 |
| 62 | 367 | 357 |
| 63 | 372 | 361 |
| 64 | 380 | 379 |
| 65 | 384 | 384 |
| 66 | 395 | 386 |
| 67 | 396 | 390 |
| 68 | 402 | 399 |
| 69 | 402 | 403 |
| 70 | 404 | 405 |
| 71 | 407 | 406 |
| 72 | 411 | 415 |
| 73 | 412 | 417 |
| 74 | 417 | 421 |
| 75 | 425 | 423 |
| 76 | 463 | 470 |
| 77 | 463 | 471 |
| 78 | 471 | 479 |
| 79 | 479 | 488 |
| 80 | 480 | 488 |
| 81 | 485 | 494 |
| 82 | 487 | 495 |
| 83 | 492 | 500 |
| 84 | 493 | 500 |
| 85 | 503 | 511 |
| 86 | 507 | 515 |
| 87 | 508 | 515 |
| 88 | 509 | 517 |
| 89 | 539 | 549 |
| 90 | 565 | 572 |
| 91 | 584 | 595 |
| 92 | 588 | 599 |
| 93 | 611 | 625 |
| 94 | 614 | 629 |
| 95 | 629 | 644 |
| 96 | 630 | 649 |
| 97 | 633 | 650 |
| 98 | 661 | 677 |
| 99 | 664 | 680 |
| 100 | 714 | 732 |
| 101 | 730 | 749 |
| 102 | 731 | 754 |
| 103 | 764 | 784 |
| 104 | 765 | 787 |
| 105 | 777 | 796 |

Paired in order of frequency, the learned potential's 105 optical modes differ from DFT's by 9 cm⁻¹ in root mean square, and by 23 at most. Above 100 cm⁻¹ the potential is 0.1% higher at the median. Its lowest is 78 cm⁻¹ and its highest 796. Each method is on its own relaxed cell.

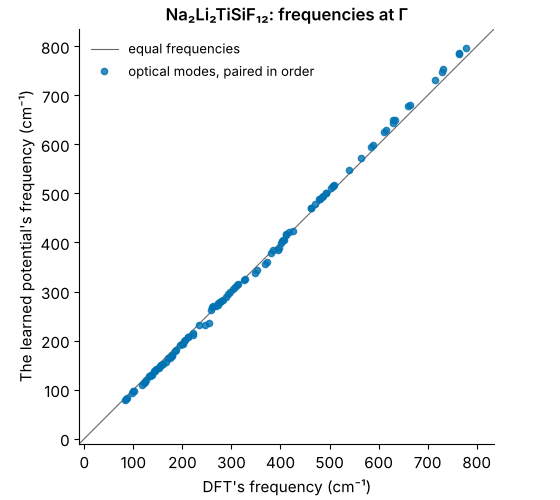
The optical frequencies at Γ of polymorph S40 of Na2Li2TiSiF12, in the learned potential against DFT, paired in order of frequency and not by symmetry. An imaginary frequency is drawn as negative.

```
Our DFT code, r²SCAN+rVV10, a relaxation of the cell and the atoms: 36 atoms (Pc at rest), 5×3×2 k-points, 500 eV, 20 s on one NVIDIA H100 GPU
Our DFT code, r²SCAN+rVV10, the forces and stress at rest: 36 atoms (Pc at rest), 5×3×2 k-points, 500 eV, 4 s on one NVIDIA H100 GPU
Our DFT code, r²SCAN+rVV10, the forces of a displaced cell: 36 atoms (Pc at rest), 5×3×2 k-points, 500 eV, 4 s (median of 108 runs) on one NVIDIA H100 GPU
Our DFT code, r²SCAN+rVV10, the forces of a frozen mode: 36 atoms (Pc at rest), 5×3×2 k-points, 500 eV, 4 s (median of 4 runs) on one NVIDIA H100 GPU
Our DFT code, r²SCAN+rVV10, the forces of a frozen mode: 36 atoms (Pc at rest), 7×5×4 k-points, 500 eV, 6 s (median of 4 runs) on one NVIDIA H100 GPU
Our DFT code, r²SCAN+rVV10, the forces of a frozen mode: 36 atoms (Pc at rest), 5×3×2 k-points, 650 eV, 4 s (median of 4 runs) on one NVIDIA H100 GPU
```

### Limits

Only Γ was calculated, so these modes say nothing of distortions that enlarge the cell. They are harmonic, at 0 K.

## Permittivity and Born charges: polymorph S40 of Na2Li2TiSiF12

### The electrons' response

A steady field polarises the electrons while the nuclei stay where they are. Density-functional perturbation theory gives that response, local fields included, here in r²SCAN in our DFT code, starting from a mesh of 4×3×2 k-points. The cell is the one that was relaxed for the vibrations, in r²SCAN+rVV10, and the axes are its Cartesian ones. The gap in this run is 5.29 eV.

It printed the following, with the sites numbered from 0 in the order Li1, Li2, Li3, Li4, F1, F2, F3, F4, F5, F6, F7, F8, F9, F10, F11, F12, F13, F14, F15, F16, F17, F18, F19, F20, F21, F22, F23, F24, Na1, Na2, Na3, Na4, Si1, Si2, Ti1, Ti2.

```
  ε∞ (high-frequency dielectric tensor):
        2.084076     0.000000    -0.005072
        0.000000     2.079504     0.000000
       -0.005072     0.000000     2.095380
  Born effective charges Z* (e; rows j = field, columns β = displacement):
    site 0:
         1.06906    0.06354   -0.10617
        -0.10846    1.15110   -0.00505
         0.16357    0.05466    1.30877
    site 1:
         1.06906   -0.06354   -0.10617
         0.10846    1.15110    0.00505
         0.16357   -0.05466    1.30877
    site 2:
         0.98031    0.02239    0.01267
         0.07968    1.27430   -0.00285
        -0.05513    0.00369    1.10318
    site 3:
         0.98031   -0.02239    0.01267
        -0.07968    1.27430    0.00285
        -0.05513   -0.00369    1.10318
    site 4:
        -0.98980    0.58169   -0.10478
         0.49468   -1.51679    0.26009
        -0.09468    0.28106   -0.72810
    site 5:
        -0.98980   -0.58169   -0.10478
        -0.49468   -1.51679   -0.26009
        -0.09468   -0.28106   -0.72810
    site 6:
        -0.74708    0.08557    0.29825
         0.03820   -0.65388   -0.04284
         0.33804   -0.13032   -1.84732
    site 7:
        -0.80272    0.01621    0.35234
        -0.00944   -0.60676   -0.09241
         0.33441   -0.00907   -1.85798
    site 8:
        -0.74708   -0.08557    0.29825
        -0.03820   -0.65388    0.04284
         0.33804    0.13032   -1.84732
    site 9:
        -0.80272   -0.01621    0.35234
         0.00944   -0.60676    0.09241
         0.33441    0.00907   -1.85798
    site 10:
        -0.72549    0.02598   -0.10719
         0.03067   -0.80346    0.07819
        -0.13385    0.05464   -1.33609
    site 11:
        -0.88548    0.16365    0.05220
         0.16693   -1.19126   -0.05440
         0.04222   -0.03340   -0.82667
    site 12:
        -0.88548   -0.16365    0.05220
        -0.16693   -1.19126    0.05440
         0.04222    0.03340   -0.82667
    site 13:
        -0.77338   -0.00184   -0.13779
         0.02143   -0.76099    0.03458
        -0.14576    0.01097   -1.33167
    site 14:
        -1.09719   -0.22566    0.09033
        -0.26252   -1.00443    0.09012
         0.07184    0.06647   -0.81770
    site 15:
        -1.09719    0.22566    0.09033
         0.26252   -1.00443   -0.09012
         0.07184   -0.06647   -0.81770
    site 16:
        -0.92417   -0.29677    0.02349
        -0.30441   -1.29634    0.12892
         0.01076    0.12036   -0.73340
    site 17:
        -0.92417    0.29677    0.02349
         0.30441   -1.29634   -0.12892
         0.01076   -0.12036   -0.73340
    site 18:
        -1.59347    0.51423   -0.27599
         0.52028   -0.87812    0.13445
        -0.28935    0.09803   -0.72699
    site 19:
        -1.59347   -0.51423   -0.27599
        -0.52028   -0.87812   -0.13445
        -0.28935   -0.09803   -0.72699
    site 20:
        -0.97246    0.39273   -0.08759
         0.33150   -1.46404    0.10694
        -0.09993    0.14060   -0.72108
    site 21:
        -0.97246   -0.39273   -0.08759
        -0.33150   -1.46404   -0.10694
        -0.09993   -0.14060   -0.72108
    site 22:
        -1.44298    0.54568   -0.12935
         0.46637   -1.06104    0.10629
        -0.16048    0.13803   -0.69738
    site 23:
        -1.44298   -0.54568   -0.12935
        -0.46637   -1.06104   -0.10629
        -0.16048   -0.13803   -0.69738
    site 24:
        -1.15152    0.29437    0.11891
         0.31923   -1.01423   -0.02525
         0.12052   -0.01335   -0.74246
    site 25:
        -1.15152   -0.29437    0.11891
        -0.31923   -1.01423    0.02525
         0.12052    0.01335   -0.74246
    site 26:
        -0.77338    0.00184   -0.13779
        -0.02143   -0.76099   -0.03458
        -0.14576   -0.01097   -1.33167
    site 27:
        -0.72549   -0.02598   -0.10719
        -0.03067   -0.80346   -0.07819
        -0.13385   -0.05464   -1.33609
    site 28:
         1.20090    0.02691    0.02773
         0.06305    1.02992    0.05372
        -0.02140    0.07515    1.09186
    site 29:
         1.20620   -0.03007   -0.00193
        -0.04243    1.10315    0.08929
        -0.02927    0.09028    1.06766
    site 30:
         1.20090   -0.02691    0.02773
        -0.06305    1.02992   -0.05372
        -0.02140   -0.07515    1.09186
    site 31:
         1.20620    0.03007   -0.00193
         0.04243    1.10315   -0.08929
        -0.02927   -0.09028    1.06766
    site 32:
         3.37376   -0.00431   -0.01759
        -0.07250    3.69963   -0.00285
         0.07249   -0.00650    3.51013
    site 33:
         3.37376    0.00431   -0.01759
         0.07250    3.69963    0.00285
         0.07249    0.00650    3.51013
    site 34:
         4.27550    0.04419   -0.00754
        -0.11059    3.99325   -0.00720
        -0.12400    0.02271    4.28526
    site 35:
         4.27550   -0.04419   -0.00754
         0.11059    3.99325    0.00720
        -0.12400   -0.02271    4.28526
  Z* charge neutrality: 3.859e-4 e pre-enforcement
```

The principal values of the electronic permittivity ε∞ are 2.080, 2.082 and 2.097, with a mean of 2.086. Their square roots, 1.442, 1.443 and 1.448, are the refractive indices well below the gap and above the vibrations.

### Born charges

A Born charge Z*(αβ) is the dipole along α that appears for each Å that the atom moves along β, which is also the force along β in a field along α. The charges have to sum to zero over the cell. Our DFT code's raw ones missed that by 0.00039 e, which it took off itself. The printed tensors come to the following in e, for one atom of each site:

| Site | Atoms | Mean | Principal values of the symmetric part |
| --- | --- | --- | --- |
| Li1 | 2 | 1.176 | 1.06 1.16 1.32 |
| Li3 | 2 | 1.119 | 0.97 1.11 1.28 |
| F1 | 2 | -1.078 | -1.92 -0.71 -0.60 |
| F3 | 2 | -1.083 | -1.94 -0.69 -0.62 |
| F4 | 2 | -1.089 | -1.96 -0.70 -0.60 |
| F7 | 2 | -0.955 | -1.37 -0.80 -0.70 |
| F8 | 2 | -0.968 | -1.27 -0.84 -0.79 |
| F10 | 2 | -0.955 | -1.37 -0.76 -0.74 |
| F11 | 2 | -0.973 | -1.32 -0.81 -0.79 |
| F13 | 2 | -0.985 | -1.48 -0.79 -0.69 |
| F15 | 2 | -1.066 | -1.94 -0.66 -0.59 |
| F17 | 2 | -1.053 | -1.68 -0.79 -0.69 |
| F19 | 2 | -1.067 | -1.82 -0.72 -0.66 |
| F21 | 2 | -0.969 | -1.41 -0.81 -0.68 |
| Na1 | 2 | 1.108 | 0.98 1.12 1.22 |
| Na2 | 2 | 1.126 | 0.99 1.15 1.23 |
| Si1 | 2 | 3.528 | 3.36 3.51 3.70 |
| Ti1 | 2 | 4.185 | 3.99 4.22 4.35 |

The mean Born charges are +1.15 on Li (nominally +1), -1.02 on F (nominally -1), +1.12 on Na (nominally +1), +3.53 on Si (nominally +4) and +4.18 on Ti (nominally +4). A Born charge differs from the ion's own charge because electrons shift along the bonds as their lengths change. The nominal charges are only those assumed for the formula, and needn't be the ions' own.

### The lattice's part

In a slow field the ions move too, along the modes that were calculated for the vibrations at Γ. A mode with the mass-weighted eigenvector e has the dipole p(α) = Σ Z*(αβ) e(β)/√m, summed over the atoms, and adds 4π(e²/4πε₀) p(α) p(β)/(V ω²) to the permittivity, where e²/4πε₀ = 14.400 eV Å.

For the mode that adds most, at 175 cm⁻¹ (A′), |p|² is 0.21947 e²/amu, ω² is 0.11268 eV/Å²/amu and V is 389.70 Å³. So it adds 4π × 14.400 × 0.21947/(389.70 × 0.11268) = 0.904 to the trace, or 0.301 to the mean. All the real modes that carry a dipole follow.

| cm⁻¹ | Symmetry | Dipole p (e/√amu) | Δε xx | yy | zz | yz | xz | xy | Mean |
| --- | --- | --- | --- | --- | --- | --- | --- | --- | --- |
| 83.2 | A″ | 0.0000 0.0636 0.0000 | 0.000 | 0.074 | 0.000 | 0.000 | 0.000 | 0.000 | 0.025 |
| 85.9 | A′ | -0.0289 0.0000 0.0798 | 0.014 | 0.000 | 0.109 | 0.000 | -0.040 | 0.000 | 0.041 |
| 86.1 | A″ | 0.0000 -0.1618 0.0000 | 0.000 | 0.446 | 0.000 | 0.000 | 0.000 | 0.000 | 0.149 |
| 96.9 | A′ | 0.0411 0.0000 -0.0446 | 0.023 | 0.000 | 0.027 | 0.000 | -0.025 | 0.000 | 0.017 |
| 100.2 | A′ | 0.0326 0.0000 0.0432 | 0.013 | 0.000 | 0.023 | 0.000 | 0.018 | 0.000 | 0.012 |
| 101.9 | A″ | 0.0000 0.0050 0.0000 | 0.000 | 0.000 | 0.000 | 0.000 | 0.000 | 0.000 | 0.000 |
| 117.1 | A′ | 0.1267 0.0000 0.0467 | 0.148 | 0.000 | 0.020 | 0.000 | 0.054 | 0.000 | 0.056 |
| 122.1 | A′ | 0.0050 0.0000 0.0985 | 0.000 | 0.000 | 0.082 | 0.000 | 0.004 | 0.000 | 0.027 |
| 123.9 | A″ | 0.0000 -0.1291 0.0000 | 0.000 | 0.137 | 0.000 | 0.000 | 0.000 | 0.000 | 0.046 |
| 126.6 | A″ | 0.0000 0.0462 0.0000 | 0.000 | 0.017 | 0.000 | 0.000 | 0.000 | 0.000 | 0.006 |
| 130.9 | A″ | 0.0000 0.1944 0.0000 | 0.000 | 0.279 | 0.000 | 0.000 | 0.000 | 0.000 | 0.093 |
| 133.0 | A′ | 0.0453 0.0000 0.0408 | 0.015 | 0.000 | 0.012 | 0.000 | 0.013 | 0.000 | 0.009 |
| 136.0 | A′ | -0.0554 0.0000 0.0125 | 0.021 | 0.000 | 0.001 | 0.000 | -0.005 | 0.000 | 0.007 |
| 137.1 | A″ | 0.0000 0.0028 0.0000 | 0.000 | 0.000 | 0.000 | 0.000 | 0.000 | 0.000 | 0.000 |
| 143.0 | A′ | -0.1568 0.0000 -0.0996 | 0.152 | 0.000 | 0.061 | 0.000 | 0.096 | 0.000 | 0.071 |
| 144.7 | A″ | 0.0000 -0.0973 0.0000 | 0.000 | 0.057 | 0.000 | 0.000 | 0.000 | 0.000 | 0.019 |
| 147.1 | A′ | 0.2090 0.0000 -0.0047 | 0.255 | 0.000 | 0.000 | 0.000 | -0.006 | 0.000 | 0.085 |
| 152.9 | A′ | -0.0503 0.0000 0.0376 | 0.014 | 0.000 | 0.008 | 0.000 | -0.010 | 0.000 | 0.007 |
| 153.5 | A″ | 0.0000 0.1952 0.0000 | 0.000 | 0.204 | 0.000 | 0.000 | 0.000 | 0.000 | 0.068 |
| 156.8 | A′ | -0.0418 0.0000 -0.1628 | 0.009 | 0.000 | 0.136 | 0.000 | 0.035 | 0.000 | 0.048 |
| 157.1 | A″ | 0.0000 0.1275 0.0000 | 0.000 | 0.083 | 0.000 | 0.000 | 0.000 | 0.000 | 0.028 |
| 160.3 | A″ | 0.0000 0.0131 0.0000 | 0.000 | 0.001 | 0.000 | 0.000 | 0.000 | 0.000 | 0.000 |
| 166.6 | A″ | 0.0000 0.1176 0.0000 | 0.000 | 0.063 | 0.000 | 0.000 | 0.000 | 0.000 | 0.021 |
| 170.0 | A″ | 0.0000 -0.3471 0.0000 | 0.000 | 0.526 | 0.000 | 0.000 | 0.000 | 0.000 | 0.175 |
| 175.0 | A′ | -0.0511 0.0000 0.4657 | 0.011 | 0.000 | 0.894 | 0.000 | -0.098 | 0.000 | 0.301 |
| 178.6 | A″ | 0.0000 0.0825 0.0000 | 0.000 | 0.027 | 0.000 | 0.000 | 0.000 | 0.000 | 0.009 |
| 178.8 | A′ | 0.0841 0.0000 0.0161 | 0.028 | 0.000 | 0.001 | 0.000 | 0.005 | 0.000 | 0.010 |
| 183.9 | A″ | 0.0000 0.0254 0.0000 | 0.000 | 0.002 | 0.000 | 0.000 | 0.000 | 0.000 | 0.001 |
| 186.6 | A′ | 0.0793 0.0000 0.0646 | 0.023 | 0.000 | 0.015 | 0.000 | 0.019 | 0.000 | 0.013 |
| 194.5 | A″ | 0.0000 -0.0554 0.0000 | 0.000 | 0.010 | 0.000 | 0.000 | 0.000 | 0.000 | 0.003 |
| 198.9 | A″ | 0.0000 0.0430 0.0000 | 0.000 | 0.006 | 0.000 | 0.000 | 0.000 | 0.000 | 0.002 |
| 201.7 | A′ | -0.1052 0.0000 0.1545 | 0.034 | 0.000 | 0.074 | 0.000 | -0.050 | 0.000 | 0.036 |
| 203.6 | A″ | 0.0000 0.1602 0.0000 | 0.000 | 0.078 | 0.000 | 0.000 | 0.000 | 0.000 | 0.026 |
| 206.0 | A′ | -0.2055 0.0000 0.0712 | 0.126 | 0.000 | 0.015 | 0.000 | -0.044 | 0.000 | 0.047 |
| 211.0 | A″ | 0.0000 -0.0231 0.0000 | 0.000 | 0.002 | 0.000 | 0.000 | 0.000 | 0.000 | 0.001 |
| 211.5 | A′ | -0.1714 0.0000 0.0949 | 0.083 | 0.000 | 0.025 | 0.000 | -0.046 | 0.000 | 0.036 |
| 220.7 | A″ | 0.0000 0.3200 0.0000 | 0.000 | 0.266 | 0.000 | 0.000 | 0.000 | 0.000 | 0.089 |
| 221.7 | A′ | 0.4681 0.0000 -0.1314 | 0.563 | 0.000 | 0.044 | 0.000 | -0.158 | 0.000 | 0.202 |
| 233.9 | A′ | 0.4629 0.0000 -0.0065 | 0.495 | 0.000 | 0.000 | 0.000 | -0.007 | 0.000 | 0.165 |
| 247.0 | A″ | 0.0000 -0.1020 0.0000 | 0.000 | 0.022 | 0.000 | 0.000 | 0.000 | 0.000 | 0.007 |
| 253.2 | A′ | 0.0173 0.0000 0.3894 | 0.001 | 0.000 | 0.299 | 0.000 | 0.013 | 0.000 | 0.100 |
| 259.0 | A″ | 0.0000 0.3046 0.0000 | 0.000 | 0.175 | 0.000 | 0.000 | 0.000 | 0.000 | 0.058 |
| 261.0 | A″ | 0.0000 0.2179 0.0000 | 0.000 | 0.088 | 0.000 | 0.000 | 0.000 | 0.000 | 0.029 |
| 262.0 | A′ | -0.1217 0.0000 -0.0678 | 0.027 | 0.000 | 0.008 | 0.000 | 0.015 | 0.000 | 0.012 |
| 269.2 | A′ | -0.0410 0.0000 -0.5870 | 0.003 | 0.000 | 0.600 | 0.000 | 0.042 | 0.000 | 0.201 |
| 272.3 | A″ | 0.0000 -0.0171 0.0000 | 0.000 | 0.000 | 0.000 | 0.000 | 0.000 | 0.000 | 0.000 |
| 273.3 | A′ | 0.0437 0.0000 0.2687 | 0.003 | 0.000 | 0.122 | 0.000 | 0.020 | 0.000 | 0.042 |
| 277.2 | A″ | 0.0000 -0.0201 0.0000 | 0.000 | 0.001 | 0.000 | 0.000 | 0.000 | 0.000 | 0.000 |
| 279.3 | A′ | 0.0826 0.0000 0.1973 | 0.011 | 0.000 | 0.063 | 0.000 | 0.026 | 0.000 | 0.025 |
| 283.0 | A″ | 0.0000 0.0561 0.0000 | 0.000 | 0.005 | 0.000 | 0.000 | 0.000 | 0.000 | 0.002 |
| 288.0 | A″ | 0.0000 -0.1415 0.0000 | 0.000 | 0.030 | 0.000 | 0.000 | 0.000 | 0.000 | 0.010 |
| 293.5 | A′ | -0.1073 0.0000 -0.0186 | 0.017 | 0.000 | 0.001 | 0.000 | 0.003 | 0.000 | 0.006 |
| 296.5 | A′ | -0.2330 0.0000 0.3037 | 0.078 | 0.000 | 0.133 | 0.000 | -0.102 | 0.000 | 0.070 |
| 302.8 | A′ | 0.0504 0.0000 -0.6181 | 0.004 | 0.000 | 0.526 | 0.000 | -0.043 | 0.000 | 0.177 |
| 306.9 | A″ | 0.0000 0.0444 0.0000 | 0.000 | 0.003 | 0.000 | 0.000 | 0.000 | 0.000 | 0.001 |
| 312.3 | A′ | 0.0762 0.0000 0.2207 | 0.008 | 0.000 | 0.063 | 0.000 | 0.022 | 0.000 | 0.024 |
| 313.8 | A″ | 0.0000 -0.4786 0.0000 | 0.000 | 0.294 | 0.000 | 0.000 | 0.000 | 0.000 | 0.098 |
| 324.6 | A′ | 0.0903 0.0000 0.2260 | 0.010 | 0.000 | 0.061 | 0.000 | 0.024 | 0.000 | 0.024 |
| 326.9 | A″ | 0.0000 -0.6068 0.0000 | 0.000 | 0.435 | 0.000 | 0.000 | 0.000 | 0.000 | 0.145 |
| 347.0 | A″ | 0.0000 -0.6805 0.0000 | 0.000 | 0.486 | 0.000 | 0.000 | 0.000 | 0.000 | 0.162 |
| 352.0 | A′ | 0.2234 0.0000 -0.0849 | 0.051 | 0.000 | 0.007 | 0.000 | -0.019 | 0.000 | 0.019 |
| 367.4 | A′ | -0.5173 0.0000 0.1497 | 0.250 | 0.000 | 0.021 | 0.000 | -0.072 | 0.000 | 0.090 |
| 372.4 | A″ | 0.0000 -0.3328 0.0000 | 0.000 | 0.101 | 0.000 | 0.000 | 0.000 | 0.000 | 0.034 |
| 380.5 | A′ | -0.2526 0.0000 0.1502 | 0.056 | 0.000 | 0.020 | 0.000 | -0.033 | 0.000 | 0.025 |
| 383.8 | A″ | 0.0000 -0.6155 0.0000 | 0.000 | 0.325 | 0.000 | 0.000 | 0.000 | 0.000 | 0.108 |
| 395.2 | A′ | 0.2803 0.0000 0.3133 | 0.064 | 0.000 | 0.079 | 0.000 | 0.071 | 0.000 | 0.048 |
| 396.1 | A″ | 0.0000 0.0563 0.0000 | 0.000 | 0.003 | 0.000 | 0.000 | 0.000 | 0.000 | 0.001 |
| 401.8 | A′ | -0.1770 0.0000 -0.3257 | 0.025 | 0.000 | 0.083 | 0.000 | 0.045 | 0.000 | 0.036 |
| 402.4 | A″ | 0.0000 0.1030 0.0000 | 0.000 | 0.008 | 0.000 | 0.000 | 0.000 | 0.000 | 0.003 |
| 404.2 | A′ | -0.0822 0.0000 -0.4401 | 0.005 | 0.000 | 0.150 | 0.000 | 0.028 | 0.000 | 0.052 |
| 407.4 | A″ | 0.0000 -0.0991 0.0000 | 0.000 | 0.007 | 0.000 | 0.000 | 0.000 | 0.000 | 0.002 |
| 411.4 | A″ | 0.0000 0.0818 0.0000 | 0.000 | 0.005 | 0.000 | 0.000 | 0.000 | 0.000 | 0.002 |
| 412.2 | A′ | -0.0334 0.0000 -0.1043 | 0.001 | 0.000 | 0.008 | 0.000 | 0.003 | 0.000 | 0.003 |
| 417.1 | A″ | 0.0000 0.1755 0.0000 | 0.000 | 0.022 | 0.000 | 0.000 | 0.000 | 0.000 | 0.007 |
| 425.3 | A′ | -0.0287 0.0000 -0.0685 | 0.001 | 0.000 | 0.003 | 0.000 | 0.001 | 0.000 | 0.001 |
| 462.7 | A′ | 0.2370 0.0000 0.0068 | 0.033 | 0.000 | 0.000 | 0.000 | 0.001 | 0.000 | 0.011 |
| 462.8 | A″ | 0.0000 0.1354 0.0000 | 0.000 | 0.011 | 0.000 | 0.000 | 0.000 | 0.000 | 0.004 |
| 471.4 | A′ | -0.2857 0.0000 -0.3330 | 0.046 | 0.000 | 0.063 | 0.000 | 0.054 | 0.000 | 0.036 |
| 479.1 | A″ | 0.0000 -0.0171 0.0000 | 0.000 | 0.000 | 0.000 | 0.000 | 0.000 | 0.000 | 0.000 |
| 480.4 | A′ | -0.0039 0.0000 -0.2383 | 0.000 | 0.000 | 0.031 | 0.000 | 0.001 | 0.000 | 0.010 |
| 484.9 | A″ | 0.0000 0.0790 0.0000 | 0.000 | 0.003 | 0.000 | 0.000 | 0.000 | 0.000 | 0.001 |
| 487.2 | A′ | 0.1680 0.0000 0.0792 | 0.015 | 0.000 | 0.003 | 0.000 | 0.007 | 0.000 | 0.006 |
| 492.1 | A″ | 0.0000 0.0249 0.0000 | 0.000 | 0.000 | 0.000 | 0.000 | 0.000 | 0.000 | 0.000 |
| 493.2 | A′ | -0.0329 0.0000 -0.0229 | 0.001 | 0.000 | 0.000 | 0.000 | 0.000 | 0.000 | 0.000 |
| 503.1 | A″ | 0.0000 -0.2045 0.0000 | 0.000 | 0.021 | 0.000 | 0.000 | 0.000 | 0.000 | 0.007 |
| 507.3 | A″ | 0.0000 -0.1494 0.0000 | 0.000 | 0.011 | 0.000 | 0.000 | 0.000 | 0.000 | 0.004 |
| 508.0 | A′ | 0.1859 0.0000 -0.1523 | 0.017 | 0.000 | 0.011 | 0.000 | -0.014 | 0.000 | 0.009 |
| 509.2 | A′ | -0.2541 0.0000 0.1205 | 0.031 | 0.000 | 0.007 | 0.000 | -0.015 | 0.000 | 0.013 |
| 539.0 | A″ | 0.0000 0.0917 0.0000 | 0.000 | 0.004 | 0.000 | 0.000 | 0.000 | 0.000 | 0.001 |
| 564.9 | A′ | -1.1310 0.0000 -0.2322 | 0.506 | 0.000 | 0.021 | 0.000 | 0.104 | 0.000 | 0.176 |
| 584.5 | A″ | 0.0000 -0.1710 0.0000 | 0.000 | 0.011 | 0.000 | 0.000 | 0.000 | 0.000 | 0.004 |
| 588.2 | A′ | 0.2590 0.0000 -1.0116 | 0.024 | 0.000 | 0.373 | 0.000 | -0.096 | 0.000 | 0.133 |
| 611.1 | A″ | 0.0000 -0.7775 0.0000 | 0.000 | 0.204 | 0.000 | 0.000 | 0.000 | 0.000 | 0.068 |
| 614.2 | A′ | 0.0104 0.0000 0.3524 | 0.000 | 0.000 | 0.042 | 0.000 | 0.001 | 0.000 | 0.014 |
| 628.9 | A″ | 0.0000 -0.8687 0.0000 | 0.000 | 0.241 | 0.000 | 0.000 | 0.000 | 0.000 | 0.080 |
| 630.2 | A″ | 0.0000 0.3078 0.0000 | 0.000 | 0.030 | 0.000 | 0.000 | 0.000 | 0.000 | 0.010 |
| 633.5 | A′ | -0.1944 0.0000 0.0541 | 0.012 | 0.000 | 0.001 | 0.000 | -0.003 | 0.000 | 0.004 |
| 660.9 | A″ | 0.0000 -0.0655 0.0000 | 0.000 | 0.001 | 0.000 | 0.000 | 0.000 | 0.000 | 0.000 |
| 663.9 | A′ | 0.0334 0.0000 0.0197 | 0.000 | 0.000 | 0.000 | 0.000 | 0.000 | 0.000 | 0.000 |
| 714.0 | A′ | -0.9494 0.0000 0.3742 | 0.223 | 0.000 | 0.035 | 0.000 | -0.088 | 0.000 | 0.086 |
| 730.1 | A″ | 0.0000 -0.1033 0.0000 | 0.000 | 0.003 | 0.000 | 0.000 | 0.000 | 0.000 | 0.001 |
| 730.6 | A′ | -0.3948 0.0000 -0.8847 | 0.037 | 0.000 | 0.185 | 0.000 | 0.083 | 0.000 | 0.074 |
| 763.8 | A″ | 0.0000 -0.0681 0.0000 | 0.000 | 0.001 | 0.000 | 0.000 | 0.000 | 0.000 | 0.000 |
| 764.7 | A′ | 0.2077 0.0000 -0.0807 | 0.009 | 0.000 | 0.001 | 0.000 | -0.004 | 0.000 | 0.004 |
| 777.3 | A″ | 0.0000 0.6625 0.0000 | 0.000 | 0.092 | 0.000 | 0.000 | 0.000 | 0.000 | 0.031 |

With ε∞, the static permittivity is:

```
 5.677   0.000  -0.172
 0.000   6.999   0.000
-0.172   0.000   6.666
```

Its principal values are 5.65, 6.69 and 7.00, with a mean of 6.45, of which the lattice gives 68%. It is the value at fixed cell shape, harmonic and at 0 K.

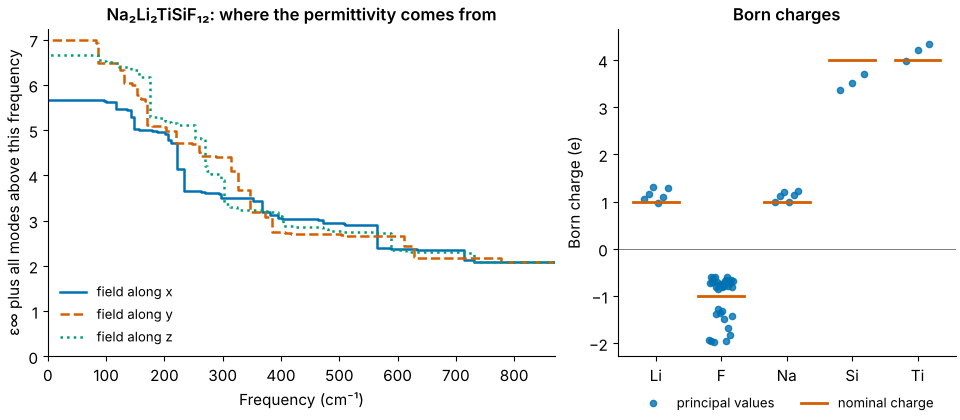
Left: the diagonal entries of the permittivity of polymorph S40 of Na2Li2TiSiF12, as ε∞ plus what each real polar mode adds, summed from the highest mode down, so that they reach the static values at zero frequency. Right: the three principal values of the Born charge of each site, by element.

### Longitudinal modes

A long longitudinal wave of polarisation carries its own field, which stiffens it. For a wave along the unit vector q, the dynamical matrix gains 4π(e²/4πε₀) (q·p)(q·p)′/(V q·ε∞·q) between any two polar modes. The table has the polar modes' frequencies in cm⁻¹, in order, without that field and for waves along each axis. A row needn't be one mode throughout, since the field mixes them.

| No field | q along x | q along y | q along z |
| --- | --- | --- | --- |
| 83.2 | 83.2 | 83.4 | 83.2 |
| 85.9 | 86.0 | 85.9 | 86.1 |
| 86.1 | 86.1 | 88.8 | 86.6 |
| 96.9 | 97.0 | 96.9 | 97.0 |
| 100.2 | 100.3 | 100.2 | 100.3 |
| 101.9 | 101.9 | 101.9 | 101.9 |
| 117.1 | 118.3 | 117.1 | 117.2 |
| 122.1 | 122.1 | 122.1 | 122.7 |
| 123.9 | 123.9 | 124.7 | 123.9 |
| 126.6 | 126.6 | 126.7 | 126.6 |
| 130.9 | 130.9 | 133.0 | 130.9 |
| 133.0 | 133.1 | 133.3 | 133.1 |
| 136.0 | 136.1 | 136.0 | 136.0 |
| 137.1 | 137.1 | 137.1 | 137.1 |
| 143.0 | 143.9 | 143.0 | 143.5 |
| 144.7 | 144.7 | 145.2 | 144.7 |
| 147.1 | 150.6 | 147.1 | 147.1 |
| 152.9 | 153.4 | 152.9 | 153.0 |
| 153.5 | 153.5 | 154.9 | 153.5 |
| 156.8 | 157.0 | 156.8 | 157.1 |
| 157.1 | 157.1 | 158.2 | 157.8 |
| 160.3 | 160.3 | 160.4 | 160.3 |
| 166.6 | 166.6 | 166.9 | 166.6 |
| 170.0 | 170.0 | 175.0 | 170.0 |
| 175.0 | 175.2 | 177.0 | 178.6 |
| 178.6 | 178.6 | 178.8 | 178.8 |
| 178.8 | 179.2 | 180.7 | 183.9 |
| 183.9 | 183.9 | 184.0 | 184.8 |
| 186.6 | 186.9 | 186.6 | 187.7 |
| 194.5 | 194.5 | 194.7 | 194.5 |
| 198.9 | 198.9 | 198.9 | 198.9 |
| 201.7 | 202.0 | 201.7 | 203.1 |
| 203.6 | 203.6 | 205.0 | 203.6 |
| 206.0 | 207.1 | 206.0 | 206.3 |
| 211.0 | 211.0 | 211.1 | 211.0 |
| 211.5 | 212.3 | 211.5 | 212.0 |
| 220.7 | 220.7 | 221.7 | 220.7 |
| 221.7 | 227.2 | 226.1 | 222.5 |
| 233.9 | 247.0 | 233.9 | 233.9 |
| 247.0 | 253.1 | 247.4 | 247.0 |
| 253.2 | 255.1 | 253.2 | 256.1 |
| 259.0 | 259.0 | 260.2 | 259.0 |
| 261.0 | 261.0 | 262.0 | 261.0 |
| 262.0 | 264.8 | 265.6 | 262.0 |
| 269.2 | 269.5 | 269.2 | 272.3 |
| 272.3 | 272.3 | 272.3 | 272.5 |
| 273.3 | 273.6 | 273.3 | 277.2 |
| 277.2 | 277.2 | 277.2 | 277.9 |
| 279.3 | 279.9 | 279.3 | 283.0 |
| 283.0 | 283.0 | 283.1 | 284.2 |
| 288.0 | 288.0 | 288.6 | 288.0 |
| 293.5 | 293.9 | 293.5 | 293.5 |
| 296.5 | 300.6 | 296.5 | 297.7 |
| 302.8 | 303.3 | 302.8 | 306.9 |
| 306.9 | 306.9 | 306.9 | 311.2 |
| 312.3 | 312.7 | 312.3 | 313.8 |
| 313.8 | 313.8 | 317.3 | 322.3 |
| 324.6 | 325.0 | 324.6 | 326.9 |
| 326.9 | 326.9 | 334.9 | 345.0 |
| 347.0 | 347.0 | 352.0 | 347.0 |
| 352.0 | 353.4 | 363.5 | 353.4 |
| 367.4 | 372.4 | 367.4 | 368.9 |
| 372.4 | 375.7 | 375.7 | 372.4 |
| 380.5 | 383.8 | 380.5 | 381.5 |
| 383.8 | 385.9 | 395.2 | 383.8 |
| 395.2 | 396.1 | 396.0 | 396.1 |
| 396.1 | 399.2 | 401.8 | 397.0 |
| 401.8 | 402.4 | 401.9 | 402.4 |
| 402.4 | 403.7 | 404.2 | 402.6 |
| 404.2 | 407.4 | 406.9 | 407.4 |
| 407.4 | 408.8 | 410.9 | 411.4 |
| 411.4 | 411.4 | 412.2 | 411.9 |
| 412.2 | 412.5 | 415.2 | 417.1 |
| 417.1 | 417.1 | 425.3 | 424.5 |
| 425.3 | 425.3 | 444.3 | 432.1 |
| 462.7 | 462.8 | 462.7 | 462.7 |
| 462.8 | 464.3 | 465.6 | 462.8 |
| 471.4 | 474.8 | 471.4 | 475.7 |
| 479.1 | 479.1 | 479.2 | 479.1 |
| 480.4 | 480.4 | 480.4 | 484.9 |
| 484.9 | 484.9 | 485.5 | 485.3 |
| 487.2 | 488.3 | 487.2 | 488.7 |
| 492.1 | 492.1 | 492.2 | 492.1 |
| 493.2 | 493.2 | 493.2 | 493.2 |
| 503.1 | 503.1 | 504.9 | 503.1 |
| 507.3 | 507.3 | 508.0 | 507.3 |
| 508.0 | 508.3 | 509.2 | 508.6 |
| 509.2 | 511.9 | 509.9 | 510.9 |
| 539.0 | 539.0 | 539.4 | 539.0 |
| 564.9 | 584.5 | 564.9 | 565.8 |
| 584.5 | 586.6 | 585.1 | 584.5 |
| 588.2 | 611.1 | 588.2 | 610.3 |
| 611.1 | 614.2 | 614.2 | 611.1 |
| 614.2 | 620.3 | 618.0 | 628.9 |
| 628.9 | 628.9 | 630.1 | 630.2 |
| 630.2 | 630.2 | 633.5 | 633.2 |
| 633.5 | 638.6 | 660.8 | 647.3 |
| 660.9 | 660.9 | 663.9 | 660.9 |
| 663.9 | 663.9 | 700.1 | 663.9 |
| 714.0 | 727.8 | 714.0 | 716.4 |
| 730.1 | 730.1 | 730.6 | 730.1 |
| 730.6 | 761.4 | 731.1 | 763.8 |
| 763.8 | 763.8 | 764.0 | 764.3 |
| 764.7 | 777.3 | 764.7 | 777.3 |
| 777.3 | 799.8 | 817.3 | 801.7 |

The Lyddane–Sachs–Teller relation checks the bookkeeping: the product of the squared frequencies with the field, over that without it, has to equal ε(0)/ε∞ along q. Along x the product is 2.724, and 5.677/2.084 = 2.724. Along y the product is 3.366, and 6.999/2.080 = 3.366. Along z the product is 3.181, and 6.666/2.095 = 3.181.

Over all directions the highest polar vibration reaches 817 cm⁻¹, against 777 without the field.

### Error bars

The response was calculated again on the same structure on a mesh of 5×4×3, to see how much rests on the k-points. That run printed:

```
  ε∞ (high-frequency dielectric tensor):
        2.084097     0.000000    -0.005072
        0.000000     2.079521     0.000000
       -0.005072     0.000000     2.095391
  Born effective charges Z* (e; rows j = field, columns β = displacement):
    site 0:
         1.06906    0.06354   -0.10617
        -0.10846    1.15110   -0.00505
         0.16357    0.05466    1.30877
    site 1:
         1.06906   -0.06354   -0.10617
         0.10846    1.15110    0.00505
         0.16357   -0.05466    1.30877
    site 2:
         0.98031    0.02239    0.01267
         0.07968    1.27430   -0.00285
        -0.05513    0.00369    1.10318
    site 3:
         0.98031   -0.02239    0.01267
        -0.07968    1.27430    0.00285
        -0.05513   -0.00369    1.10318
    site 4:
        -0.98980    0.58169   -0.10478
         0.49468   -1.51679    0.26009
        -0.09468    0.28106   -0.72810
    site 5:
        -0.98980   -0.58169   -0.10478
        -0.49468   -1.51679   -0.26009
        -0.09468   -0.28106   -0.72810
    site 6:
        -0.74708    0.08557    0.29825
         0.03820   -0.65388   -0.04284
         0.33804   -0.13032   -1.84732
    site 7:
        -0.80272    0.01621    0.35234
        -0.00944   -0.60676   -0.09241
         0.33441   -0.00907   -1.85798
    site 8:
        -0.74708   -0.08557    0.29825
        -0.03820   -0.65388    0.04284
         0.33804    0.13032   -1.84732
    site 9:
        -0.80272   -0.01621    0.35234
         0.00944   -0.60676    0.09241
         0.33441    0.00907   -1.85798
    site 10:
        -0.72549    0.02598   -0.10719
         0.03067   -0.80346    0.07819
        -0.13385    0.05464   -1.33609
    site 11:
        -0.88548    0.16365    0.05220
         0.16693   -1.19126   -0.05440
         0.04222   -0.03340   -0.82667
    site 12:
        -0.88548   -0.16365    0.05220
        -0.16693   -1.19126    0.05440
         0.04222    0.03340   -0.82667
    site 13:
        -0.77338   -0.00184   -0.13779
         0.02143   -0.76099    0.03458
        -0.14576    0.01097   -1.33167
    site 14:
        -1.09719   -0.22566    0.09033
        -0.26253   -1.00443    0.09012
         0.07184    0.06647   -0.81770
    site 15:
        -1.09719    0.22566    0.09033
         0.26253   -1.00443   -0.09012
         0.07184   -0.06647   -0.81770
    site 16:
        -0.92417   -0.29677    0.02349
        -0.30441   -1.29634    0.12892
         0.01076    0.12036   -0.73340
    site 17:
        -0.92417    0.29677    0.02349
         0.30441   -1.29634   -0.12892
         0.01076   -0.12036   -0.73340
    site 18:
        -1.59347    0.51423   -0.27599
         0.52028   -0.87812    0.13445
        -0.28935    0.09803   -0.72699
    site 19:
        -1.59347   -0.51423   -0.27599
        -0.52028   -0.87812   -0.13445
        -0.28935   -0.09803   -0.72699
    site 20:
        -0.97246    0.39273   -0.08759
         0.33150   -1.46404    0.10694
        -0.09993    0.14060   -0.72108
    site 21:
        -0.97246   -0.39273   -0.08759
        -0.33150   -1.46404   -0.10694
        -0.09993   -0.14060   -0.72108
    site 22:
        -1.44298    0.54568   -0.12935
         0.46637   -1.06104    0.10629
        -0.16048    0.13803   -0.69738
    site 23:
        -1.44298   -0.54568   -0.12935
        -0.46637   -1.06104   -0.10629
        -0.16048   -0.13803   -0.69738
    site 24:
        -1.15152    0.29437    0.11891
         0.31923   -1.01423   -0.02525
         0.12052   -0.01335   -0.74246
    site 25:
        -1.15152   -0.29437    0.11891
        -0.31923   -1.01423    0.02525
         0.12052    0.01335   -0.74246
    site 26:
        -0.77338    0.00184   -0.13779
        -0.02143   -0.76099   -0.03458
        -0.14576   -0.01097   -1.33167
    site 27:
        -0.72549   -0.02598   -0.10719
        -0.03067   -0.80346   -0.07819
        -0.13385   -0.05464   -1.33609
    site 28:
         1.20090    0.02691    0.02773
         0.06305    1.02992    0.05372
        -0.02140    0.07515    1.09186
    site 29:
         1.20620   -0.03007   -0.00193
        -0.04243    1.10315    0.08929
        -0.02927    0.09028    1.06766
    site 30:
         1.20090   -0.02691    0.02773
        -0.06305    1.02992   -0.05372
        -0.02140   -0.07515    1.09186
    site 31:
         1.20620    0.03007   -0.00193
         0.04243    1.10315   -0.08929
        -0.02927   -0.09028    1.06766
    site 32:
         3.37376   -0.00431   -0.01759
        -0.07250    3.69963   -0.00284
         0.07249   -0.00650    3.51013
    site 33:
         3.37376    0.00431   -0.01759
         0.07250    3.69963    0.00284
         0.07249    0.00650    3.51013
    site 34:
         4.27550    0.04419   -0.00754
        -0.11059    3.99325   -0.00720
        -0.12400    0.02271    4.28525
    site 35:
         4.27550   -0.04419   -0.00754
         0.11059    3.99325    0.00720
        -0.12400   -0.02271    4.28525
  Z* charge neutrality: 3.849e-4 e pre-enforcement
```

Its mean ε∞ is 2.0863, and its Born charges differ from the first run's by at most 0.001 e.

The response was calculated again on the same structure in HSE06, from a mesh of 3×2×2, to see how much rests on the functional. That run printed:

```
  ε∞ (high-frequency dielectric tensor):
        2.027801     0.000000    -0.004641
        0.000000     2.026816     0.000000
       -0.004641     0.000000     2.038155
  Born effective charges Z* (e; rows j = field, columns β = displacement):
    site 0:
         1.06943    0.05683   -0.09661
        -0.10488    1.15972   -0.00418
         0.15418    0.05128    1.29632
    site 1:
         1.06943   -0.05683   -0.09661
         0.10488    1.15972    0.00418
         0.15418   -0.05128    1.29632
    site 2:
         0.99724    0.01861    0.01546
         0.07655    1.26732   -0.00298
        -0.05370    0.00445    1.11376
    site 3:
         0.99724   -0.01861    0.01546
        -0.07655    1.26732    0.00298
        -0.05370   -0.00445    1.11376
    site 4:
        -1.00156    0.57584   -0.10113
         0.49681   -1.53844    0.26015
        -0.09011    0.27675   -0.73690
    site 5:
        -1.00156   -0.57584   -0.10113
        -0.49681   -1.53844   -0.26015
        -0.09011   -0.27675   -0.73690
    site 6:
        -0.75689    0.08532    0.29541
         0.04270   -0.67004   -0.05140
         0.33163   -0.12787   -1.85309
    site 7:
        -0.81398    0.01480    0.34746
        -0.01116   -0.62196   -0.08521
         0.32975   -0.01052   -1.86286
    site 8:
        -0.75689   -0.08532    0.29541
        -0.04270   -0.67004    0.05140
         0.33163    0.12787   -1.85309
    site 9:
        -0.81398   -0.01480    0.34746
         0.01116   -0.62196    0.08521
         0.32975    0.01052   -1.86286
    site 10:
        -0.72959    0.02995   -0.10819
         0.03367   -0.79791    0.07283
        -0.13488    0.05288   -1.33952
    site 11:
        -0.89105    0.16351    0.05327
         0.16430   -1.18916   -0.05216
         0.04408   -0.03347   -0.82404
    site 12:
        -0.89105   -0.16351    0.05327
        -0.16430   -1.18916    0.05216
         0.04408    0.03347   -0.82404
    site 13:
        -0.77901   -0.00074   -0.13859
         0.02308   -0.75458    0.02953
        -0.14635    0.00904   -1.33536
    site 14:
        -1.10163   -0.22672    0.09095
        -0.26179   -1.00092    0.08887
         0.07397    0.06687   -0.81480
    site 15:
        -1.10163    0.22672    0.09095
         0.26179   -1.00092   -0.08887
         0.07397   -0.06687   -0.81480
    site 16:
        -0.92770   -0.29866    0.02240
        -0.30284   -1.28738    0.12945
         0.01048    0.12178   -0.73491
    site 17:
        -0.92770    0.29866    0.02240
         0.30284   -1.28738   -0.12945
         0.01048   -0.12178   -0.73491
    site 18:
        -1.59660    0.51312   -0.27429
         0.51902   -0.90102    0.12907
        -0.28621    0.09496   -0.73741
    site 19:
        -1.59660   -0.51312   -0.27429
        -0.51902   -0.90102   -0.12907
        -0.28621   -0.09496   -0.73741
    site 20:
        -0.97964    0.38116   -0.08848
         0.32646   -1.46967    0.10541
        -0.09923    0.13569   -0.73701
    site 21:
        -0.97964   -0.38116   -0.08848
        -0.32646   -1.46967   -0.10541
        -0.09923   -0.13569   -0.73701
    site 22:
        -1.44334    0.53564   -0.13113
         0.46850   -1.07670    0.10827
        -0.15696    0.13386   -0.71434
    site 23:
        -1.44334   -0.53564   -0.13113
        -0.46850   -1.07670   -0.10827
        -0.15696   -0.13386   -0.71434
    site 24:
        -1.15641    0.29524    0.11946
         0.31854   -1.00771   -0.02359
         0.12165   -0.01292   -0.74333
    site 25:
        -1.15641   -0.29524    0.11946
        -0.31854   -1.00771    0.02359
         0.12165    0.01292   -0.74333
    site 26:
        -0.77901    0.00074   -0.13859
        -0.02308   -0.75458   -0.02953
        -0.14635   -0.00904   -1.33536
    site 27:
        -0.72959   -0.02995   -0.10819
        -0.03367   -0.79791   -0.07283
        -0.13488   -0.05288   -1.33952
    site 28:
         1.20472    0.02668    0.02709
         0.06089    1.03856    0.05233
        -0.01737    0.07310    1.09834
    site 29:
         1.21044   -0.03076   -0.00292
        -0.04249    1.10240    0.08369
        -0.02663    0.08550    1.07754
    site 30:
         1.20472   -0.02668    0.02709
        -0.06089    1.03856   -0.05233
        -0.01737   -0.07310    1.09834
    site 31:
         1.21044    0.03076   -0.00292
         0.04249    1.10240   -0.08369
        -0.02663   -0.08550    1.07754
    site 32:
         3.38081   -0.00015   -0.01767
        -0.07038    3.67345   -0.00262
         0.07143   -0.00557    3.50706
    site 33:
         3.38081    0.00015   -0.01767
         0.07038    3.67345    0.00262
         0.07143    0.00557    3.50706
    site 34:
         4.31475    0.03944   -0.01248
        -0.10869    4.07404   -0.00883
        -0.12573    0.01975    4.34053
    site 35:
         4.31475   -0.03944   -0.01248
         0.10869    4.07404    0.00883
        -0.12573   -0.01975    4.34053
  Z* charge neutrality: 2.728e-5 e pre-enforcement
```

Its mean ε∞ is 2.0309, and its Born charges differ from the first run's by at most 0.081 e.

The mean of ε∞ is 2.09 ± 0.01. None of the tests changes it in these digits. With the field's response in HSE06 instead it is 2.03, which the error bar leaves out.

The mean static permittivity is 6.45 ± 0.01. Worked out again, it changes by 0.010 with every frequency raised by 0.07%, as the tests moved the first frozen mode, with its noise added in quadrature. With the field's response in HSE06 instead it is 6.43, which the error bar leaves out.

The error bars are numerical, and rounded up. They leave out the functional's own error, which is usually the larger, and all effects of temperature.

```
Our DFT code, r²SCAN, ε∞ and the Born charges: 36 atoms (Pc at rest), 4×3×2 k-points, 500 eV, 34 s on one NVIDIA H100 GPU
Our DFT code, HSE06, ε∞ and the Born charges: 36 atoms (Pc at rest), 3×2×2 k-points, 500 eV, 45 s on one NVIDIA H100 GPU
Our DFT code, r²SCAN, ε∞ and the Born charges on the finer mesh: 36 atoms (Pc at rest), 5×4×3 k-points, 500 eV, 86 s on one NVIDIA H100 GPU
```

### Limits

The static value is harmonic, at 0 K and fixed cell shape, and leaves out any conduction by ions or electrons.

## The vibrations under pressure: polymorph S40 of Na2Li2TiSiF12

The modes are from r²SCAN+rVV10, in our DFT code.

Pressure shortens bonds and usually raises their frequencies, and a mode that falls instead may point to a coming distortion. The elastic constants and the atoms' shifts under strain, from strained cells, gave the cell and the atoms for a small pressure of each sign. Each of those cells then had its force constants calculated as the relaxed one had, by displacements of 0.015 Å in r²SCAN+rVV10, in our DFT code.

### The squeezed cell

Its vectors, as rows in Å, are:

```
 -5.0901    0.0000   -0.0003
 -0.0307    0.0000   -7.1852
  0.0000  -10.5280    0.0000
```

It returned this stress in GPa, positive in tension:

```
-0.6213   0.0000   0.0004
 0.0000  -0.6246   0.0000
 0.0004   0.0000  -0.6213
```

So its pressure is +0.6267 GPa from the relaxed cell's -0.0043, at a volume -1.20% from it. The largest force left on an atom is 2.5 meV/Å. Its displaced cells returned these forces in eV/Å, with the shifts in Å:

```
at rest
Li1 0.00008 -0.00009 -0.00004
Li2 0.00008 0.00009 -0.00004
Li3 -0.00024 0.00002 -0.00025
Li4 -0.00024 -0.00002 -0.00025
F1 -0.00009 0.00130 -0.00079
F2 -0.00009 -0.00130 -0.00079
F3 0.00060 -0.00037 -0.00100
F4 -0.00022 0.00004 0.00062
F5 0.00060 0.00037 -0.00100
F6 -0.00022 -0.00004 0.00062
F7 -0.00049 0.00001 -0.00080
F8 -0.00083 -0.00035 0.00021
F9 -0.00083 0.00035 0.00021
F10 0.00037 0.00030 0.00116
F11 0.00139 0.00010 -0.00040
F12 0.00139 -0.00010 -0.00040
F13 0.00049 0.00111 -0.00057
F14 0.00049 -0.00111 -0.00057
F15 0.00080 0.00001 0.00054
F16 0.00080 -0.00001 0.00054
F17 0.00104 -0.00105 0.00050
F18 0.00104 0.00105 0.00050
F19 -0.00114 0.00074 -0.00029
F20 -0.00114 -0.00074 -0.00029
F21 -0.00069 0.00014 0.00029
F22 -0.00069 -0.00014 0.00029
F23 0.00037 -0.00030 0.00116
F24 -0.00049 -0.00001 -0.00080
Na1 -0.00045 -0.00031 0.00041
Na2 0.00034 0.00048 -0.00035
Na3 -0.00045 0.00031 0.00041
Na4 0.00034 -0.00048 -0.00035
Si1 -0.00107 -0.00222 0.00051
Si2 -0.00107 0.00222 0.00051
Ti1 0.00007 -0.00088 0.00001
Ti2 0.00007 0.00088 0.00001

Li1 moved by -0.01500 0.00000 0.00000
Li1 0.05370 -0.00079 0.00264
Li2 -0.00039 0.00012 0.00002
Li3 -0.00060 0.00068 -0.00039
Li4 0.00012 0.00014 -0.00026
F1 -0.00742 -0.00407 0.00601
F2 -0.00072 -0.00137 -0.00077
F3 0.00249 -0.00090 -0.00178
F4 0.00131 -0.00087 0.00174
F5 -0.00743 -0.00123 -0.00189
F6 -0.00746 0.00000 0.00266
F7 -0.00044 -0.00032 -0.00078
F8 -0.00080 -0.00069 0.00017
F9 -0.01026 -0.00231 0.00214
F10 -0.00199 -0.00057 0.00078
F11 0.00143 -0.00014 -0.00040
F12 -0.00635 0.00450 0.00073
F13 -0.00038 0.00182 -0.00045
F14 0.00070 -0.00147 -0.00067
F15 -0.00029 0.00042 0.00005
F16 0.00055 -0.00579 0.00629
F17 0.00298 -0.00216 0.00101
F18 0.00043 0.00127 0.00081
F19 -0.00204 0.00120 -0.00066
F20 -0.00102 -0.00156 -0.00015
F21 0.00049 -0.00317 0.00024
F22 -0.00081 -0.00036 0.00024
F23 0.00046 -0.00056 0.00112
F24 -0.00200 -0.00155 0.00084
Na1 -0.00769 -0.00140 0.00077
Na2 0.00046 0.00072 -0.00026
Na3 0.00020 0.00015 0.00051
Na4 -0.00257 -0.00171 -0.00089
Si1 0.01431 0.00887 -0.00303
Si2 -0.00128 0.00327 0.00066
Ti1 0.00966 -0.00088 -0.01117
Ti2 -0.02736 0.01072 -0.00633

Li1 moved by 0.01500 0.00000 0.00000
Li1 -0.05250 -0.00023 -0.00295
Li2 0.00055 0.00005 -0.00010
Li3 0.00013 -0.00063 -0.00010
Li4 -0.00060 -0.00017 -0.00023
F1 0.00551 0.00735 -0.00709
F2 0.00057 -0.00121 -0.00080
F3 -0.00126 0.00015 -0.00024
F4 -0.00175 0.00093 -0.00048
F5 0.00869 0.00196 -0.00024
F6 0.00699 -0.00008 -0.00133
F7 -0.00054 0.00033 -0.00083
F8 -0.00086 -0.00001 0.00026
F9 0.00928 0.00237 -0.00185
F10 0.00274 0.00117 0.00156
F11 0.00136 0.00033 -0.00041
F12 0.00905 -0.00478 -0.00152
F13 0.00136 0.00040 -0.00068
F14 0.00028 -0.00076 -0.00046
F15 0.00185 -0.00038 0.00101
F16 0.00137 0.00644 -0.00536
F17 -0.00088 0.00004 0.00000
F18 0.00164 0.00081 0.00018
F19 -0.00020 0.00027 0.00009
F20 -0.00126 0.00006 -0.00044
F21 -0.00187 0.00345 0.00034
F22 -0.00057 0.00009 0.00033
F23 0.00028 -0.00005 0.00121
F24 0.00103 0.00154 -0.00247
Na1 0.00678 0.00070 0.00018
Na2 0.00022 0.00023 -0.00044
Na3 -0.00111 0.00047 0.00031
Na4 0.00327 0.00073 0.00015
Si1 -0.01657 -0.01324 0.00406
Si2 -0.00086 0.00118 0.00035
Ti1 -0.00950 -0.00089 0.01120
Ti2 0.02734 -0.00864 0.00630

Li1 moved by -0.00006 0.00000 -0.01500
Li1 0.00329 -0.00102 0.05877
Li2 0.00014 -0.00003 -0.00137
Li3 -0.00011 0.00004 0.00002
Li4 -0.00021 -0.00002 -0.00152
F1 0.00101 0.00489 -0.00739
F2 -0.00055 -0.00106 0.00319
F3 0.00111 0.00041 -0.00241
F4 0.00072 -0.00100 -0.00094
F5 -0.01179 -0.00408 -0.00406
F6 -0.00893 -0.00101 0.00499
F7 -0.00046 0.00000 -0.00064
F8 -0.00088 -0.00025 0.00055
F9 0.00092 0.00119 -0.00562
F10 0.00047 0.00135 -0.00006
F11 0.00132 0.00002 -0.00016
F12 0.00264 -0.00239 -0.00575
F13 0.00062 0.00050 -0.00107
F14 0.00045 -0.00095 -0.00024
F15 0.00124 -0.00038 0.00520
F16 -0.00014 0.00356 -0.00597
F17 0.00038 -0.00100 -0.00014
F18 0.00083 0.00140 0.00524
F19 -0.00084 0.00013 0.00469
F20 -0.00178 -0.00096 -0.00120
F21 -0.00095 0.00083 -0.00028
F22 -0.00076 -0.00016 0.00054
F23 0.00041 -0.00032 0.00136
F24 -0.00013 -0.00088 -0.00203
Na1 0.00031 0.00273 -0.00129
Na2 0.00032 0.00020 -0.00037
Na3 -0.00043 0.00164 0.00012
Na4 -0.00073 -0.00336 -0.00094
Si1 -0.00468 -0.00282 0.00890
Si2 -0.00090 0.00210 -0.00036
Ti1 0.01151 0.00260 -0.06103
Ti2 0.00654 -0.00190 0.01079

Li1 moved by 0.00006 0.00000 0.01500
Li1 -0.00282 0.00110 -0.05859
Li2 0.00003 0.00025 0.00129
Li3 -0.00037 -0.00001 -0.00051
Li4 -0.00025 -0.00006 0.00103
F1 -0.00116 -0.00225 0.00575
F2 0.00035 -0.00161 -0.00477
F3 0.00008 -0.00115 0.00049
F4 -0.00112 0.00106 0.00210
F5 0.01210 0.00451 -0.00035
F6 0.00920 0.00101 -0.00165
F7 -0.00052 0.00001 -0.00098
F8 -0.00077 -0.00046 -0.00012
F9 -0.00265 -0.00047 0.00607
F10 0.00025 -0.00074 0.00233
F11 0.00146 0.00016 -0.00065
F12 0.00016 0.00216 0.00496
F13 0.00037 0.00171 -0.00007
F14 0.00053 -0.00126 -0.00090
F15 0.00040 0.00037 -0.00412
F16 0.00177 -0.00360 0.00717
F17 0.00169 -0.00107 0.00114
F18 0.00126 0.00075 -0.00425
F19 -0.00146 0.00140 -0.00527
F20 -0.00047 -0.00049 0.00062
F21 -0.00043 -0.00058 0.00085
F22 -0.00061 -0.00010 0.00004
F23 0.00033 -0.00028 0.00099
F24 -0.00085 0.00087 0.00049
Na1 -0.00123 -0.00340 0.00204
Na2 0.00037 0.00075 -0.00036
Na3 -0.00048 -0.00100 0.00074
Na4 0.00139 0.00238 0.00029
Si1 0.00251 -0.00142 -0.00789
Si2 -0.00125 0.00233 0.00137
Ti1 -0.01137 -0.00434 0.06104
Ti2 -0.00645 0.00345 -0.01078

Li1 moved by 0.00000 -0.01500 0.00000
Li1 -0.00097 0.06111 -0.00079
Li2 0.00005 0.00049 0.00010
Li3 -0.00069 -0.00617 -0.00023
Li4 -0.00026 -0.00086 -0.00018
F1 0.00468 -0.00708 -0.00136
F2 -0.00213 -0.00656 -0.00282
F3 0.00041 0.00147 0.00407
F4 0.00091 0.00131 -0.00414
F5 -0.00130 -0.00658 -0.00064
F6 -0.00069 -0.00686 0.00159
F7 -0.00051 0.00281 -0.00113
F8 -0.00114 0.00256 0.00050
F9 0.00201 -0.00518 -0.00042
F10 0.00037 0.00389 0.00594
F11 0.00204 0.00270 -0.00077
F12 0.00058 0.00598 -0.00082
F13 0.00125 0.00853 -0.00125
F14 -0.00042 0.00186 -0.00009
F15 0.00319 -0.00361 0.00202
F16 -0.00046 -0.01666 0.00808
F17 0.00009 0.00606 0.00011
F18 -0.00015 -0.00300 -0.00082
F19 0.00065 -0.00282 0.00122
F20 0.00108 0.00550 0.00040
F21 -0.00203 0.00553 0.00062
F22 0.00038 0.00249 0.00007
F23 0.00045 0.00236 0.00125
F24 -0.00211 0.00308 -0.00537
Na1 -0.00122 0.00507 0.00481
Na2 0.00046 -0.00392 -0.00141
Na3 -0.00032 -0.00353 0.00336
Na4 -0.00058 -0.00092 -0.00541
Si1 0.00845 -0.03878 0.00001
Si2 -0.00155 -0.00808 0.00072
Ti1 0.00036 0.01751 -0.00370
Ti2 -0.01092 -0.01972 -0.00401

Li1 moved by 0.00000 0.01500 0.00000
Li1 -0.00048 -0.06189 0.00137
Li2 0.00011 -0.00034 -0.00018
Li3 0.00021 0.00620 -0.00026
Li4 -0.00022 0.00085 -0.00031
F1 -0.00515 0.00986 -0.00020
F2 0.00198 0.00401 0.00126
F3 0.00078 -0.00218 -0.00608
F4 -0.00133 -0.00122 0.00539
F5 0.00260 0.00736 -0.00120
F6 0.00019 0.00676 -0.00050
F7 -0.00047 -0.00279 -0.00047
F8 -0.00052 -0.00324 -0.00007
F9 -0.00313 0.00521 0.00073
F10 0.00036 -0.00327 -0.00356
F11 0.00075 -0.00250 -0.00004
F12 0.00206 -0.00667 0.00007
F13 -0.00027 -0.00628 0.00011
F14 0.00140 -0.00409 -0.00105
F15 -0.00162 0.00366 -0.00095
F16 0.00333 0.01851 -0.00764
F17 0.00197 -0.00813 0.00088
F18 0.00221 0.00504 0.00179
F19 -0.00289 0.00425 -0.00179
F20 -0.00331 -0.00698 -0.00099
F21 0.00065 -0.00526 -0.00005
F22 -0.00175 -0.00276 0.00051
F23 0.00029 -0.00296 0.00107
F24 0.00110 -0.00309 0.00372
Na1 0.00031 -0.00561 -0.00397
Na2 0.00023 0.00487 0.00071
Na3 -0.00059 0.00416 -0.00257
Na4 0.00124 0.00001 0.00466
Si1 -0.01036 0.03391 0.00098
Si2 -0.00060 0.01251 0.00030
Ti1 -0.00022 -0.01925 0.00374
Ti2 0.01112 0.02133 0.00408

Li3 moved by -0.01500 0.00000 0.00000
Li1 -0.00028 -0.00054 0.00009
Li2 0.00045 0.00011 -0.00002
Li3 0.05447 -0.00379 0.00301
Li4 -0.00094 -0.00032 -0.00026
F1 -0.00141 0.00286 -0.00133
F2 0.00012 -0.00107 -0.00071
F3 -0.00014 0.00060 -0.00220
F4 -0.00182 0.00018 0.00119
F5 0.00063 0.00061 -0.00096
F6 -0.00009 0.00012 0.00048
F7 -0.00602 0.00061 -0.00153
F8 -0.00159 -0.00072 -0.00074
F9 0.00060 -0.00173 -0.00002
F10 0.00357 0.00197 -0.00019
F11 0.00043 -0.00017 -0.00079
F12 0.00069 0.00323 -0.00042
F13 -0.00473 0.00337 -0.00467
F14 -0.00054 -0.00071 -0.00108
F15 0.00066 0.00013 0.00051
F16 0.00087 0.00142 0.00033
F17 -0.01055 0.00288 -0.00148
F18 0.00112 0.00157 0.00060
F19 -0.00105 0.00090 -0.00023
F20 -0.01019 -0.00855 -0.00097
F21 -0.00697 0.01298 -0.00480
F22 -0.00166 -0.00028 0.00008
F23 -0.00470 -0.00029 -0.00086
F24 0.00304 0.00130 -0.00067
Na1 -0.00012 -0.00046 0.00057
Na2 -0.00754 0.00175 -0.00091
Na3 -0.00377 0.00248 0.00158
Na4 0.00174 -0.00039 -0.00072
Si1 -0.02713 -0.01081 0.00553
Si2 0.00560 0.00205 0.00717
Ti1 -0.00022 -0.00177 -0.00012
Ti2 0.01745 -0.00955 0.00406

Li3 moved by 0.01500 0.00000 0.00000
Li1 0.00045 0.00036 -0.00017
Li2 -0.00028 0.00007 -0.00006
Li3 -0.05534 0.00271 -0.00361
Li4 0.00047 0.00028 -0.00024
F1 0.00124 -0.00025 -0.00026
F2 -0.00029 -0.00154 -0.00088
F3 0.00133 -0.00134 0.00019
F4 0.00138 -0.00010 0.00006
F5 0.00057 0.00012 -0.00103
F6 -0.00035 -0.00020 0.00075
F7 0.00501 -0.00060 -0.00011
F8 -0.00005 0.00000 0.00115
F9 -0.00227 0.00243 0.00045
F10 -0.00284 -0.00139 0.00256
F11 0.00233 0.00034 0.00001
F12 0.00213 -0.00347 -0.00039
F13 0.00728 -0.00038 0.00389
F14 0.00150 -0.00148 -0.00004
F15 0.00094 -0.00011 0.00057
F16 0.00073 -0.00144 0.00075
F17 0.01181 -0.00565 0.00233
F18 0.00096 0.00053 0.00040
F19 -0.00122 0.00058 -0.00035
F20 0.00802 0.00695 0.00041
F21 0.00497 -0.01168 0.00516
F22 0.00032 0.00002 0.00047
F23 0.00545 -0.00032 0.00323
F24 -0.00405 -0.00133 -0.00095
Na1 -0.00079 -0.00017 0.00026
Na2 0.00823 -0.00088 0.00035
Na3 0.00284 -0.00190 -0.00081
Na4 -0.00106 -0.00058 0.00001
Si1 0.02513 0.00666 -0.00455
Si2 -0.00774 0.00238 -0.00615
Ti1 0.00037 0.00002 0.00015
Ti2 -0.01718 0.01136 -0.00402

Li3 moved by -0.00006 0.00000 -0.01500
Li1 -0.00007 -0.00008 0.00022
Li2 0.00006 0.00000 -0.00132
Li3 0.00313 -0.00303 0.03417
Li4 -0.00025 -0.00016 -0.00239
F1 -0.00030 0.00141 -0.00124
F2 -0.00001 -0.00096 -0.00045
F3 0.00066 -0.00182 -0.00260
F4 0.00021 0.00139 -0.00119
F5 0.00051 0.00025 -0.00077
F6 -0.00030 -0.00002 0.00092
F7 0.00399 -0.00083 -0.00015
F8 0.00002 -0.00017 0.00730
F9 -0.00054 -0.00071 -0.00066
F10 -0.00037 -0.00062 -0.00080
F11 0.00191 -0.00054 0.00707
F12 0.00145 0.00078 -0.00171
F13 -0.00058 0.00305 -0.00692
F14 0.00186 -0.00097 0.00654
F15 0.00092 -0.00005 0.00079
F16 0.00048 0.00012 -0.00007
F17 -0.00084 0.00018 -0.00657
F18 0.00114 0.00130 0.00111
F19 -0.00098 0.00054 0.00011
F20 -0.00281 -0.00390 -0.00654
F21 -0.00109 0.00447 -0.00538
F22 -0.00025 -0.00052 0.00777
F23 0.00287 -0.00135 0.00972
F24 -0.00054 0.00107 -0.00251
Na1 -0.00038 -0.00110 0.00037
Na2 0.00027 0.00405 -0.00254
Na3 0.00161 -0.00374 -0.00031
Na4 0.00024 0.00231 -0.00093
Si1 -0.00535 -0.00467 0.01053
Si2 -0.01032 0.00436 -0.05078
Ti1 -0.00019 -0.00107 -0.00124
Ti2 0.00380 0.00101 0.01006

Li3 moved by 0.00006 0.00000 0.01500
Li1 0.00023 -0.00010 -0.00030
Li2 0.00009 0.00013 0.00124
Li3 -0.00390 0.00340 -0.03417
Li4 -0.00023 0.00017 0.00190
F1 0.00014 0.00117 -0.00034
F2 -0.00015 -0.00163 -0.00114
F3 0.00053 0.00110 0.00067
F4 -0.00063 -0.00129 0.00236
F5 0.00070 0.00049 -0.00124
F6 -0.00013 -0.00006 0.00033
F7 -0.00460 0.00067 -0.00309
F8 -0.00170 -0.00046 -0.00687
F9 -0.00113 0.00144 0.00109
F10 0.00107 0.00123 0.00305
F11 0.00092 0.00078 -0.00788
F12 0.00134 -0.00094 0.00091
F13 0.00149 -0.00082 0.00574
F14 -0.00084 -0.00133 -0.00768
F15 0.00068 0.00008 0.00030
F16 0.00110 -0.00016 0.00114
F17 0.00300 -0.00230 0.00758
F18 0.00093 0.00078 -0.00011
F19 -0.00128 0.00094 -0.00069
F20 0.00051 0.00235 0.00599
F21 -0.00022 -0.00430 0.00608
F22 -0.00118 0.00021 -0.00720
F23 -0.00237 0.00073 -0.00621
F24 -0.00042 -0.00107 0.00099
Na1 -0.00053 0.00048 0.00043
Na2 0.00043 -0.00314 0.00174
Na3 -0.00249 0.00432 0.00120
Na4 0.00044 -0.00324 0.00026
Si1 0.00326 0.00003 -0.00953
Si2 0.00819 0.00005 0.05179
Ti1 0.00034 -0.00067 0.00127
Ti2 -0.00361 0.00097 -0.01005

Li3 moved by 0.00000 -0.01500 0.00000
Li1 0.00074 -0.00627 -0.00002
Li2 -0.00007 -0.00075 -0.00006
Li3 -0.00262 0.06419 -0.00322
Li4 0.00007 -0.00023 -0.00008
F1 -0.00251 0.00985 -0.00229
F2 0.00150 0.00275 0.00023
F3 0.00192 0.00117 -0.00551
F4 -0.00048 0.00250 0.00514
F5 0.00073 0.00321 -0.00132
F6 -0.00028 0.00254 0.00021
F7 0.00058 -0.00681 -0.00066
F8 -0.00013 -0.00389 -0.00048
F9 -0.00067 0.00774 0.00008
F10 -0.00153 0.00286 -0.00363
F11 0.00046 -0.00317 0.00087
F12 0.00193 0.00467 0.00019
F13 -0.00513 -0.00689 -0.00005
F14 0.00186 -0.00514 -0.00199
F15 -0.00109 0.00280 -0.00009
F16 0.00427 0.00504 0.00180
F17 -0.00373 -0.00695 -0.00055
F18 0.00196 0.00505 0.00100
F19 -0.00267 0.00404 -0.00088
F20 0.00193 0.00551 -0.00102
F21 0.00887 -0.01786 0.00585
F22 -0.00217 -0.00352 0.00151
F23 0.00032 -0.00660 0.00187
F24 -0.00106 0.00292 0.00441
Na1 -0.00067 -0.00507 -0.00086
Na2 0.00072 0.00711 0.00276
Na3 0.00093 0.00084 -0.00431
Na4 0.00001 -0.00588 0.00383
Si1 0.00668 -0.02201 -0.00253
Si2 -0.00135 0.01638 -0.00150
Ti1 0.00088 -0.01386 0.00045
Ti2 -0.01024 -0.03627 0.00039

Li3 moved by 0.00000 0.01500 0.00000
Li1 -0.00057 0.00609 -0.00006
Li2 0.00024 0.00095 -0.00002
Li3 0.00393 -0.06458 0.00320
Li4 -0.00053 0.00015 -0.00041
F1 0.00234 -0.00724 0.00071
F2 -0.00167 -0.00537 -0.00181
F3 -0.00070 -0.00191 0.00349
F4 0.00005 -0.00241 -0.00387
F5 0.00047 -0.00248 -0.00066
F6 -0.00015 -0.00262 0.00101
F7 -0.00161 0.00684 -0.00090
F8 -0.00151 0.00312 0.00088
F9 -0.00099 -0.00702 0.00035
F10 0.00225 -0.00223 0.00596
F11 0.00229 0.00332 -0.00167
F12 0.00080 -0.00485 -0.00100
F13 0.00645 0.00930 -0.00105
F14 -0.00090 0.00297 0.00087
F15 0.00269 -0.00277 0.00117
F16 -0.00267 -0.00507 -0.00071
F17 0.00527 0.00421 0.00145
F18 0.00013 -0.00292 0.00000
F19 0.00040 -0.00254 0.00030
F20 -0.00402 -0.00751 0.00050
F21 -0.01177 0.01975 -0.00573
F22 0.00082 0.00328 -0.00094
F23 0.00045 0.00599 0.00044
F24 0.00010 -0.00290 -0.00602
Na1 -0.00025 0.00446 0.00169
Na2 -0.00003 -0.00608 -0.00346
Na3 -0.00183 -0.00017 0.00509
Na4 0.00067 0.00495 -0.00458
Si1 -0.00881 0.01743 0.00356
Si2 -0.00079 -0.01192 0.00253
Ti1 -0.00073 0.01209 -0.00042
Ti2 0.01016 0.03766 -0.00037

F1 moved by -0.01500 0.00000 0.00000
Li1 -0.00555 0.00445 0.00083
Li2 -0.00057 0.00215 -0.00049
Li3 -0.00155 -0.00240 -0.00046
Li4 -0.00003 -0.00160 -0.00018
F1 0.10013 -0.09793 0.01423
F2 -0.00207 -0.00533 -0.00188
F3 -0.00422 0.00849 0.00939
F4 0.00500 -0.00132 -0.00512
F5 -0.00247 0.00202 0.00722
F6 -0.00940 0.00142 -0.00532
F7 -0.00036 0.00097 -0.00148
F8 -0.00045 -0.00018 0.00017
F9 -0.00312 -0.00001 0.00024
F10 -0.00012 0.00148 0.00149
F11 0.00172 0.00091 -0.00054
F12 -0.00113 0.00562 0.00037
F13 0.00057 0.00391 -0.00069
F14 0.00009 0.00054 -0.00040
F15 0.00243 -0.00139 -0.00216
F16 -0.02770 0.00084 -0.00634
F17 -0.00857 0.01000 -0.00133
F18 0.00109 0.00204 0.00038
F19 -0.00197 0.00157 -0.00091
F20 0.00401 -0.00555 0.00178
F21 -0.00110 0.00191 0.00037
F22 -0.00026 0.00098 0.00026
F23 0.00085 0.00080 0.00185
F24 -0.00089 0.00120 -0.00082
Na1 -0.00429 -0.00492 0.00378
Na2 0.00152 -0.00068 -0.00139
Na3 0.00046 0.00092 0.00169
Na4 -0.00032 -0.00196 -0.00076
Si1 0.00252 -0.00901 -0.00054
Si2 -0.00192 -0.00140 0.00062
Ti1 0.00344 0.00254 0.00285
Ti2 -0.04581 0.07890 -0.01718

F1 moved by 0.01500 0.00000 0.00000
Li1 0.00738 -0.00540 -0.00141
Li2 0.00072 -0.00197 0.00040
Li3 0.00110 0.00246 -0.00003
Li4 -0.00044 0.00157 -0.00031
F1 -0.10201 0.09851 -0.01460
F2 0.00191 0.00274 0.00030
F3 0.00546 -0.00908 -0.01128
F4 -0.00539 0.00130 0.00645
F5 0.00364 -0.00132 -0.00928
F6 0.00914 -0.00161 0.00683
F7 -0.00062 -0.00096 -0.00012
F8 -0.00121 -0.00052 0.00026
F9 0.00147 0.00064 0.00017
F10 0.00086 -0.00088 0.00084
F11 0.00107 -0.00073 -0.00026
F12 0.00390 -0.00584 -0.00118
F13 0.00041 -0.00170 -0.00044
F14 0.00089 -0.00278 -0.00073
F15 -0.00090 0.00143 0.00315
F16 0.02904 -0.00047 0.00709
F17 0.01061 -0.01227 0.00236
F18 0.00098 0.00006 0.00062
F19 -0.00029 -0.00009 0.00034
F20 -0.00630 0.00407 -0.00235
F21 -0.00027 -0.00165 0.00020
F22 -0.00112 -0.00127 0.00032
F23 -0.00011 -0.00141 0.00047
F24 -0.00009 -0.00122 -0.00079
Na1 0.00341 0.00420 -0.00290
Na2 -0.00084 0.00163 0.00071
Na3 -0.00137 -0.00033 -0.00087
Na4 0.00100 0.00100 0.00005
Si1 -0.00467 0.00462 0.00156
Si2 -0.00022 0.00586 0.00039
Ti1 -0.00320 -0.00431 -0.00290
Ti2 0.04606 -0.07429 0.01646

F1 moved by -0.00006 0.00000 -0.01500
Li1 0.00658 -0.00066 -0.00658
Li2 0.00010 0.00212 0.00394
Li3 -0.00077 -0.00147 -0.00069
Li4 -0.00015 -0.00103 0.00010
F1 0.01461 -0.04705 0.06877
F2 -0.00118 -0.00372 -0.00294
F3 0.00692 -0.01122 0.00161
F4 -0.00293 0.01251 -0.01308
F5 0.00653 -0.00320 -0.01480
F6 -0.00226 0.00147 -0.00555
F7 -0.00048 0.00086 -0.00169
F8 -0.00056 -0.00053 -0.00064
F9 -0.00126 -0.00010 0.00116
F10 0.00028 0.00078 0.00128
F11 0.00144 0.00059 -0.00131
F12 0.00054 0.00118 0.00087
F13 0.00069 0.00241 -0.00043
F14 0.00023 -0.00016 -0.00070
F15 -0.00417 0.00068 -0.01587
F16 -0.00566 0.00149 0.00177
F17 -0.00202 0.00525 -0.00322
F18 0.00054 0.00183 -0.00094
F19 -0.00162 0.00164 -0.00201
F20 0.00071 -0.00017 0.00354
F21 -0.00096 0.00105 0.00052
F22 -0.00045 0.00044 0.00008
F23 0.00039 -0.00001 0.00140
F24 -0.00025 0.00090 -0.00016
Na1 0.00066 0.00139 -0.00311
Na2 0.00033 0.00069 -0.00118
Na3 -0.00076 -0.00048 0.00188
Na4 0.00037 -0.00013 0.00019
Si1 -0.00021 -0.00505 -0.00109
Si2 -0.00140 0.00041 0.00213
Ti1 0.00387 -0.00252 0.01706
Ti2 -0.01776 0.03984 -0.03057

F1 moved by 0.00006 0.00000 0.01500
Li1 -0.00644 0.00045 0.00661
Li2 0.00008 -0.00198 -0.00401
Li3 0.00031 0.00155 0.00020
Li4 -0.00032 0.00101 -0.00059
F1 -0.01506 0.05029 -0.07158
F2 0.00103 0.00116 0.00137
F3 -0.00586 0.01067 -0.00364
F4 0.00239 -0.01196 0.01395
F5 -0.00512 0.00378 0.01254
F6 0.00189 -0.00158 0.00678
F7 -0.00050 -0.00085 0.00010
F8 -0.00110 -0.00015 0.00106
F9 -0.00040 0.00079 -0.00073
F10 0.00046 -0.00019 0.00106
F11 0.00135 -0.00039 0.00050
F12 0.00223 -0.00135 -0.00168
F13 0.00028 -0.00022 -0.00070
F14 0.00075 -0.00208 -0.00044
F15 0.00593 -0.00067 0.01783
F16 0.00727 -0.00147 -0.00060
F17 0.00422 -0.00759 0.00419
F18 0.00154 0.00025 0.00194
F19 -0.00063 -0.00018 0.00145
F20 -0.00302 -0.00141 -0.00412
F21 -0.00042 -0.00080 0.00005
F22 -0.00094 -0.00073 0.00050
F23 0.00035 -0.00060 0.00090
F24 -0.00074 -0.00092 -0.00146
Na1 -0.00170 -0.00229 0.00408
Na2 0.00035 0.00027 0.00052
Na3 -0.00017 0.00109 -0.00110
Na4 0.00031 -0.00080 -0.00091
Si1 -0.00193 0.00066 0.00211
Si2 -0.00074 0.00404 -0.00111
Ti1 -0.00388 0.00083 -0.01707
Ti2 0.01817 -0.03866 0.03165

F1 moved by 0.00000 -0.01500 0.00000
Li1 -0.00543 -0.00871 0.00350
Li2 0.00016 -0.00515 -0.00031
Li3 0.00131 0.00854 -0.00013
Li4 -0.00047 0.00402 -0.00058
F1 -0.09432 0.21886 -0.04721
F2 0.00394 0.00837 0.00163
F3 0.01100 -0.00579 -0.01829
F4 -0.00183 -0.00043 0.02062
F5 0.00578 0.00160 -0.01112
F6 0.00214 0.00212 0.00795
F7 -0.00050 -0.00323 0.00138
F8 -0.00116 -0.00182 -0.00006
F9 -0.00453 -0.00774 -0.00127
F10 0.00054 -0.00368 -0.00106
F11 0.00090 -0.00221 0.00023
F12 0.00873 -0.01424 -0.00223
F13 -0.00070 -0.00759 -0.00009
F14 0.00181 -0.00599 -0.00107
F15 -0.00008 0.00633 0.00492
F16 0.01642 0.01542 0.00458
F17 0.01256 -0.02687 0.00433
F18 0.00199 0.00033 0.00199
F19 -0.00124 0.00054 0.00040
F20 -0.00814 -0.01591 -0.00069
F21 0.00091 -0.00616 -0.00004
F22 -0.00205 -0.00366 0.00044
F23 -0.00016 -0.00352 -0.00078
F24 -0.00027 -0.00424 0.00033
Na1 -0.00012 -0.00198 -0.00114
Na2 -0.00041 0.00464 0.00284
Na3 -0.00054 -0.00030 -0.00389
Na4 0.00074 0.00430 0.00274
Si1 -0.00558 0.02189 0.00232
Si2 -0.00010 0.01388 0.00012
Ti1 -0.00398 -0.01419 -0.00644
Ti2 0.06270 -0.16744 0.03560

F1 moved by 0.00000 0.01500 0.00000
Li1 0.00602 0.00823 -0.00369
Li2 0.00000 0.00542 0.00025
Li3 -0.00180 -0.00855 -0.00036
Li4 0.00001 -0.00410 0.00009
F1 0.10228 -0.22862 0.04943
F2 -0.00414 -0.01103 -0.00322
F3 -0.01001 0.00506 0.01666
F4 0.00146 0.00034 -0.01968
F5 -0.00457 -0.00078 0.00914
F6 -0.00257 -0.00211 -0.00679
F7 -0.00048 0.00325 -0.00302
F8 -0.00049 0.00109 0.00049
F9 0.00280 0.00843 0.00167
F10 0.00020 0.00430 0.00335
F11 0.00189 0.00238 -0.00105
F12 -0.00579 0.01379 0.00140
F13 0.00169 0.00983 -0.00105
F14 -0.00084 0.00379 -0.00006
F15 0.00160 -0.00625 -0.00402
F16 -0.01504 -0.01588 -0.00348
F17 -0.01070 0.02539 -0.00340
F18 0.00012 0.00186 -0.00097
F19 -0.00107 0.00101 -0.00099
F20 0.00610 0.01482 0.00012
F21 -0.00230 0.00647 0.00061
F22 0.00068 0.00340 0.00014
F23 0.00091 0.00291 0.00314
F24 -0.00070 0.00425 -0.00191
Na1 -0.00106 0.00061 0.00245
Na2 0.00111 -0.00367 -0.00359
Na3 -0.00035 0.00100 0.00474
Na4 -0.00005 -0.00529 -0.00339
Si1 0.00338 -0.02642 -0.00129
Si2 -0.00205 -0.00943 0.00091
Ti1 0.00425 0.01229 0.00655
Ti2 -0.07052 0.18221 -0.03964

F3 moved by -0.01500 0.00000 0.00000
Li1 0.00196 -0.00027 0.00047
Li2 -0.00804 0.00204 -0.01185
Li3 -0.00096 0.00133 -0.00018
Li4 -0.00021 -0.00016 -0.00034
F1 -0.00494 0.01173 0.00555
F2 -0.00313 -0.00650 0.00508
F3 0.06959 -0.01265 -0.05593
F4 -0.00693 -0.00048 0.01093
F5 -0.00057 0.00039 0.00072
F6 -0.00250 -0.00413 0.00201
F7 0.00021 -0.00057 0.00001
F8 -0.00517 -0.00423 -0.00270
F9 -0.00062 0.00064 0.00012
F10 0.00036 0.00040 0.00134
F11 0.00351 0.00199 0.00179
F12 0.00108 0.00032 -0.00046
F13 0.00023 0.00115 -0.00090
F14 0.00064 -0.00082 -0.00043
F15 -0.00391 0.00510 -0.00270
F16 0.00505 -0.00227 -0.00974
F17 0.00738 -0.00107 -0.00545
F18 0.00051 0.00079 0.00067
F19 -0.00105 0.00066 -0.00003
F20 -0.01574 -0.00860 0.00889
F21 -0.00063 0.00017 0.00024
F22 -0.00111 -0.00032 0.00073
F23 0.00144 -0.00121 0.00070
F24 -0.00053 0.00004 -0.00110
Na1 -0.00109 -0.00093 0.00106
Na2 -0.00183 0.00293 0.00039
Na3 0.00116 0.00057 -0.00095
Na4 0.00030 -0.00075 -0.00063
Si1 -0.00088 -0.00284 0.00084
Si2 -0.00400 0.00284 -0.00025
Ti1 0.00667 0.00249 -0.00324
Ti2 -0.03625 0.01222 0.05486

F3 moved by 0.01500 0.00000 0.00000
Li1 -0.00179 0.00009 -0.00054
Li2 0.00808 -0.00187 0.01194
Li3 0.00051 -0.00129 -0.00031
Li4 -0.00026 0.00011 -0.00015
F1 0.00474 -0.00928 -0.00727
F2 0.00298 0.00385 -0.00658
F3 -0.06768 0.01181 0.05467
F4 0.00651 0.00055 -0.00945
F5 0.00177 0.00035 -0.00270
F6 0.00207 0.00397 -0.00076
F7 -0.00120 0.00059 -0.00160
F8 0.00357 0.00365 0.00328
F9 -0.00104 0.00006 0.00031
F10 0.00038 0.00021 0.00099
F11 -0.00071 -0.00184 -0.00262
F12 0.00170 -0.00051 -0.00035
F13 0.00076 0.00109 -0.00025
F14 0.00034 -0.00141 -0.00071
F15 0.00552 -0.00516 0.00385
F16 -0.00337 0.00221 0.01075
F17 -0.00522 -0.00114 0.00659
F18 0.00157 0.00132 0.00033
F19 -0.00122 0.00083 -0.00055
F20 0.01369 0.00730 -0.00989
F21 -0.00075 0.00010 0.00034
F22 -0.00027 0.00006 -0.00016
F23 -0.00072 0.00058 0.00161
F24 -0.00045 -0.00005 -0.00050
Na1 0.00017 0.00029 -0.00024
Na2 0.00225 -0.00158 -0.00109
Na3 -0.00208 0.00006 0.00177
Na4 0.00038 -0.00020 -0.00007
Si1 -0.00128 -0.00161 0.00018
Si2 0.00192 0.00160 0.00127
Ti1 -0.00650 -0.00423 0.00322
Ti2 0.03558 -0.01051 -0.05576

F3 moved by -0.00006 0.00000 -0.01500
Li1 -0.00069 0.00499 -0.00152
Li2 -0.00030 -0.00035 -0.00061
Li3 -0.00143 -0.00447 -0.00191
Li4 -0.00020 0.00032 -0.00001
F1 0.01029 -0.01625 0.00193
F2 0.00803 0.00866 -0.01435
F3 -0.05825 0.01415 0.28044
F4 0.00864 0.00192 -0.04200
F5 0.00231 -0.00008 -0.00778
F6 0.00104 0.00228 0.00398
F7 -0.00143 0.00053 -0.00674
F8 -0.00568 -0.00691 -0.00641
F9 -0.00141 -0.00115 0.00047
F10 0.00015 0.00025 -0.00013
F11 -0.00034 -0.00943 -0.01115
F12 0.00181 -0.00086 -0.00015
F13 0.00064 0.00233 0.00005
F14 0.00023 -0.00268 -0.00145
F15 -0.00738 0.00833 -0.00429
F16 -0.01352 -0.01292 -0.01552
F17 -0.00426 0.02277 -0.01906
F18 0.00156 0.00285 0.00024
F19 -0.00226 0.00243 -0.00125
F20 0.01378 0.00952 0.00235
F21 -0.00086 0.00100 0.00042
F22 -0.00088 -0.00187 -0.00034
F23 -0.00071 -0.00400 0.00433
F24 -0.00022 -0.00007 0.00086
Na1 0.00017 -0.00015 -0.00248
Na2 -0.00361 0.00574 -0.00861
Na3 -0.00126 -0.00198 0.00863
Na4 0.00032 0.00000 0.00112
Si1 -0.00086 -0.00212 -0.00049
Si2 0.00342 0.01436 0.00819
Ti1 -0.00149 -0.01359 0.00812
Ti2 0.05462 -0.02354 -0.17538

F3 moved by 0.00006 0.00000 0.01500
Li1 0.00084 -0.00515 0.00137
Li2 0.00144 0.00018 0.00320
Li3 0.00096 0.00452 0.00135
Li4 -0.00027 -0.00035 -0.00047
F1 -0.01034 0.01861 -0.00328
F2 -0.00846 -0.01155 0.01301
F3 0.05197 -0.01237 -0.26851
F4 -0.00892 -0.00177 0.04236
F5 -0.00110 0.00078 0.00575
F6 -0.00139 -0.00225 -0.00286
F7 0.00046 -0.00050 0.00511
F8 0.00412 0.00628 0.00678
F9 -0.00026 0.00183 -0.00003
F10 0.00059 0.00036 0.00247
F11 0.00314 0.00989 0.01048
F12 0.00099 0.00066 -0.00065
F13 0.00033 -0.00012 -0.00117
F14 0.00076 0.00046 0.00028
F15 0.00901 -0.00834 0.00531
F16 0.01468 0.01255 0.01628
F17 0.00615 -0.02417 0.01969
F18 0.00052 -0.00076 0.00074
F19 -0.00001 -0.00095 0.00065
F20 -0.01580 -0.01083 -0.00266
F21 -0.00052 -0.00072 0.00017
F22 -0.00051 0.00158 0.00088
F23 0.00140 0.00328 -0.00211
F24 -0.00076 0.00006 -0.00246
Na1 -0.00107 -0.00050 0.00329
Na2 0.00419 -0.00463 0.00798
Na3 0.00035 0.00256 -0.00782
Na4 0.00037 -0.00094 -0.00182
Si1 -0.00128 -0.00229 0.00147
Si2 -0.00560 -0.00997 -0.00692
Ti1 0.00164 0.01194 -0.00780
Ti2 -0.04765 0.02264 0.15948

F3 moved by 0.00000 -0.01500 0.00000
Li1 -0.00045 0.00172 0.00074
Li2 0.00163 -0.00684 0.00413
Li3 0.00073 0.00157 -0.00170
Li4 -0.00048 0.00282 -0.00013
F1 0.00885 -0.00420 -0.01194
F2 -0.00176 -0.00009 0.00273
F3 -0.01119 0.06467 0.01177
F4 0.00172 -0.00138 -0.00538
F5 0.00058 -0.00066 -0.00056
F6 -0.00409 -0.00558 0.00320
F7 -0.00109 -0.00049 -0.00169
F8 -0.00404 -0.00049 -0.00327
F9 -0.00118 -0.00210 0.00022
F10 0.00045 -0.00122 0.00118
F11 0.00069 -0.00369 -0.00655
F12 0.00199 -0.00231 -0.00063
F13 0.00000 -0.00133 0.00009
F14 0.00103 -0.00397 -0.00160
F15 0.00682 -0.00436 0.00491
F16 -0.00140 0.00187 -0.00820
F17 0.00038 -0.00254 0.01997
F18 0.00041 -0.00186 0.00062
F19 -0.00004 -0.00145 0.00029
F20 -0.00349 0.00439 0.00631
F21 -0.00007 -0.00183 0.00041
F22 -0.00144 -0.00191 -0.00048
F23 -0.00286 -0.00821 -0.00126
F24 -0.00044 -0.00190 -0.00078
Na1 -0.00054 0.00302 0.00041
Na2 0.00370 -0.00673 -0.00042
Na3 -0.00111 -0.00293 0.00088
Na4 0.00046 0.00172 -0.00045
Si1 -0.00142 0.00559 0.00020
Si2 0.00263 0.00804 0.00689
Ti1 -0.00103 0.00361 -0.00488
Ti2 0.00601 -0.03094 -0.01551

F3 moved by 0.00000 0.01500 0.00000
Li1 0.00061 -0.00193 -0.00082
Li2 -0.00156 0.00711 -0.00443
Li3 -0.00121 -0.00150 0.00123
Li4 0.00001 -0.00287 -0.00037
F1 -0.00872 0.00665 0.01003
F2 0.00158 -0.00247 -0.00426
F3 0.01328 -0.06672 -0.01479
F4 -0.00225 0.00140 0.00693
F5 0.00062 0.00141 -0.00142
F6 0.00351 0.00532 -0.00193
F7 0.00011 0.00049 0.00010
F8 0.00243 -0.00025 0.00375
F9 -0.00047 0.00281 0.00020
F10 0.00029 0.00183 0.00114
F11 0.00210 0.00394 0.00591
F12 0.00080 0.00212 -0.00018
F13 0.00097 0.00356 -0.00123
F14 -0.00006 0.00175 0.00048
F15 -0.00509 0.00430 -0.00371
F16 0.00301 -0.00179 0.00922
F17 0.00167 0.00043 -0.01938
F18 0.00168 0.00398 0.00038
F19 -0.00222 0.00294 -0.00087
F20 0.00120 -0.00599 -0.00691
F21 -0.00132 0.00210 0.00016
F22 0.00007 0.00164 0.00107
F23 0.00373 0.00793 0.00366
F24 -0.00055 0.00189 -0.00083
Na1 -0.00038 -0.00364 0.00041
Na2 -0.00359 0.00836 -0.00028
Na3 0.00021 0.00358 -0.00008
Na4 0.00023 -0.00268 -0.00026
Si1 -0.00072 -0.01005 0.00083
Si2 -0.00482 -0.00355 -0.00599
Ti1 0.00118 -0.00543 0.00483
Ti2 -0.00634 0.03333 0.01687

F4 moved by -0.01500 0.00000 0.00000
Li1 0.00163 0.00105 0.00086
Li2 -0.00709 0.00053 -0.00911
Li3 -0.00183 -0.00024 0.00018
Li4 -0.00010 0.00005 -0.00033
F1 0.00508 -0.00030 -0.00353
F2 -0.00941 -0.00374 -0.00294
F3 -0.00612 0.00160 0.00767
F4 0.07405 0.00607 -0.05203
F5 -0.00168 0.00412 0.00023
F6 -0.00080 -0.00063 0.00247
F7 0.00069 -0.00263 -0.00027
F8 -0.00006 -0.00485 0.00495
F9 -0.00102 -0.00011 0.00013
F10 0.00016 0.00030 0.00081
F11 0.00158 0.00311 -0.00201
F12 0.00140 -0.00022 -0.00052
F13 0.00023 0.00122 -0.00065
F14 0.00091 -0.00114 -0.00028
F15 0.00076 0.00196 0.00308
F16 -0.02091 -0.00790 0.01280
F17 -0.00390 0.00955 0.00840
F18 0.00083 0.00112 0.00078
F19 -0.00141 0.00084 -0.00016
F20 0.00188 -0.00528 -0.01434
F21 -0.00067 0.00039 0.00016
F22 -0.00098 -0.00083 0.00065
F23 0.00148 -0.00036 0.00202
F24 -0.00053 -0.00006 -0.00060
Na1 -0.00058 -0.00002 -0.00003
Na2 0.00192 -0.00023 -0.00129
Na3 -0.00277 -0.00384 0.00170
Na4 0.00008 -0.00053 -0.00012
Si1 -0.00057 -0.00212 0.00079
Si2 -0.00561 0.00473 -0.00141
Ti1 0.00504 -0.00200 -0.00474
Ti2 -0.03170 0.00038 0.04622

F4 moved by 0.01500 0.00000 0.00000
Li1 -0.00144 -0.00119 -0.00097
Li2 0.00736 -0.00036 0.00893
Li3 0.00137 0.00029 -0.00067
Li4 -0.00037 -0.00008 -0.00016
F1 -0.00531 0.00299 0.00184
F2 0.00913 0.00098 0.00114
F3 0.00733 -0.00238 -0.00994
F4 -0.07553 -0.00650 0.05257
F5 0.00289 -0.00347 -0.00223
F6 0.00037 0.00054 -0.00125
F7 -0.00170 0.00263 -0.00133
F8 -0.00165 0.00416 -0.00454
F9 -0.00063 0.00081 0.00030
F10 0.00058 0.00030 0.00152
F11 0.00122 -0.00289 0.00116
F12 0.00139 0.00003 -0.00029
F13 0.00075 0.00100 -0.00048
F14 0.00007 -0.00109 -0.00085
F15 0.00078 -0.00191 -0.00199
F16 0.02207 0.00761 -0.01115
F17 0.00602 -0.01153 -0.00724
F18 0.00125 0.00098 0.00021
F19 -0.00085 0.00064 -0.00042
F20 -0.00428 0.00384 0.01383
F21 -0.00071 -0.00011 0.00041
F22 -0.00040 0.00055 -0.00008
F23 -0.00074 -0.00025 0.00030
F24 -0.00045 0.00005 -0.00101
Na1 -0.00034 -0.00061 0.00086
Na2 -0.00124 0.00120 0.00060
Na3 0.00284 0.00504 -0.00094
Na4 0.00060 -0.00042 -0.00059
Si1 -0.00158 -0.00231 0.00022
Si2 0.00348 -0.00026 0.00243
Ti1 -0.00485 0.00034 0.00486
Ti2 0.03255 0.00141 -0.04552

F4 moved by -0.00006 0.00000 -0.01500
Li1 0.00120 -0.00486 -0.00153
Li2 0.00167 -0.00091 0.00205
Li3 0.00033 0.00452 -0.00198
Li4 -0.00036 0.00037 0.00004
F1 -0.00577 0.02120 -0.01418
F2 -0.00622 -0.00869 -0.00690
F3 0.01066 -0.00644 -0.04271
F4 -0.04900 0.01048 0.24852
F5 0.00194 -0.00213 0.00248
F6 0.00164 0.00090 -0.00646
F7 -0.00017 0.00340 0.00224
F8 0.00187 0.01163 -0.01301
F9 -0.00038 0.00127 0.00069
F10 0.00075 0.00007 0.00288
F11 -0.00068 0.00675 -0.00516
F12 0.00099 0.00042 -0.00017
F13 0.00010 -0.00102 -0.00022
F14 0.00047 -0.00027 -0.00105
F15 0.00487 -0.00908 -0.01093
F16 0.01917 0.00857 0.00365
F17 0.01013 -0.01554 0.00152
F18 0.00048 -0.00137 -0.00037
F19 -0.00040 -0.00117 -0.00072
F20 -0.01507 -0.01899 -0.01904
F21 -0.00064 -0.00079 0.00072
F22 -0.00036 0.00148 -0.00063
F23 -0.00079 -0.00054 -0.00430
F24 -0.00068 -0.00030 -0.00207
Na1 -0.00069 -0.00187 0.00349
Na2 -0.00057 0.00388 0.00516
Na3 -0.00438 -0.00353 -0.00902
Na4 0.00048 0.00018 -0.00190
Si1 -0.00089 -0.00074 -0.00050
Si2 0.00023 -0.01002 0.00700
Ti1 -0.00543 0.01370 0.00883
Ti2 0.03549 -0.00055 -0.14688

F4 moved by 0.00006 0.00000 0.01500
Li1 -0.00103 0.00466 0.00152
Li2 -0.00224 0.00117 -0.00451
Li3 -0.00079 -0.00447 0.00156
Li4 -0.00010 -0.00042 -0.00054
F1 0.00576 -0.01909 0.01282
F2 0.00601 0.00608 0.00539
F3 -0.00967 0.00586 0.04166
F4 0.05515 -0.01141 -0.26103
F5 -0.00081 0.00296 -0.00436
F6 -0.00208 -0.00099 0.00773
F7 -0.00080 -0.00350 -0.00374
F8 -0.00342 -0.01202 0.01325
F9 -0.00128 -0.00057 -0.00027
F10 -0.00001 0.00054 -0.00056
F11 0.00342 -0.00650 0.00441
F12 0.00181 -0.00061 -0.00065
F13 0.00088 0.00326 -0.00093
F14 0.00052 -0.00196 -0.00007
F15 -0.00314 0.00885 0.01185
F16 -0.01791 -0.00873 -0.00289
F17 -0.00814 0.01361 -0.00079
F18 0.00161 0.00348 0.00139
F19 -0.00187 0.00266 0.00016
F20 0.01327 0.01804 0.01882
F21 -0.00073 0.00107 -0.00016
F22 -0.00102 -0.00173 0.00123
F23 0.00152 -0.00004 0.00665
F24 -0.00030 0.00029 0.00046
Na1 -0.00022 0.00128 -0.00268
Na2 0.00127 -0.00299 -0.00586
Na3 0.00355 0.00426 0.00975
Na4 0.00020 -0.00114 0.00121
Si1 -0.00126 -0.00371 0.00155
Si2 -0.00236 0.01439 -0.00623
Ti1 0.00552 -0.01540 -0.00912
Ti2 -0.04130 0.00285 0.16250

F4 moved by 0.00000 -0.01500 0.00000
Li1 -0.00082 0.00116 -0.00107
Li2 0.00008 -0.00674 0.00108
Li3 -0.00009 0.00249 0.00108
Li4 -0.00040 0.00256 -0.00027
F1 -0.00139 0.00092 0.01159
F2 -0.00160 0.00084 -0.00231
F3 0.00014 -0.00179 0.00069
F4 0.00558 0.05609 0.01214
F5 0.00473 -0.00518 -0.00330
F6 0.00038 -0.00036 -0.00035
F7 -0.00096 -0.00710 0.00154
F8 -0.00275 -0.00276 0.00616
F9 -0.00121 -0.00197 0.00053
F10 0.00037 -0.00140 0.00115
F11 0.00315 -0.00317 0.00297
F12 0.00188 -0.00197 -0.00046
F13 -0.00007 -0.00116 -0.00050
F14 0.00139 -0.00388 -0.00038
F15 0.00284 -0.00237 -0.00404
F16 -0.00427 0.00469 0.00693
F17 0.00850 -0.00442 -0.01097
F18 0.00059 -0.00140 -0.00002
F19 -0.00048 -0.00107 -0.00065
F20 -0.00407 -0.00012 -0.01442
F21 0.00006 -0.00185 0.00011
F22 -0.00141 -0.00192 0.00094
F23 0.00039 -0.00124 0.00160
F24 -0.00054 -0.00151 -0.00090
Na1 -0.00024 0.00135 0.00058
Na2 0.00055 0.00031 -0.00022
Na3 -0.00593 -0.00701 0.00027
Na4 0.00045 0.00246 -0.00048
Si1 -0.00126 0.00506 0.00055
Si2 -0.00135 0.00915 -0.00482
Ti1 -0.00375 0.00245 0.00538
Ti2 0.00149 -0.02911 -0.01063

F4 moved by 0.00000 0.01500 0.00000
Li1 0.00098 -0.00137 0.00098
Li2 0.00016 0.00688 -0.00094
Li3 -0.00037 -0.00243 -0.00160
Li4 -0.00007 -0.00260 -0.00022
F1 0.00122 0.00169 -0.01289
F2 0.00144 -0.00338 0.00072
F3 0.00117 0.00099 -0.00300
F4 -0.00697 -0.05611 -0.00967
F5 -0.00337 0.00572 0.00126
F6 -0.00080 0.00030 0.00155
F7 0.00002 0.00739 -0.00321
F8 0.00114 0.00207 -0.00586
F9 -0.00045 0.00267 -0.00010
F10 0.00038 0.00201 0.00118
F11 -0.00044 0.00343 -0.00387
F12 0.00091 0.00178 -0.00035
F13 0.00104 0.00338 -0.00063
F14 -0.00042 0.00166 -0.00077
F15 -0.00121 0.00237 0.00501
F16 0.00589 -0.00459 -0.00583
F17 -0.00663 0.00240 0.01224
F18 0.00149 0.00351 0.00100
F19 -0.00179 0.00256 0.00006
F20 0.00185 -0.00147 0.01401
F21 -0.00144 0.00212 0.00046
F22 0.00003 0.00165 -0.00038
F23 0.00035 0.00062 0.00071
F24 -0.00045 0.00150 -0.00071
Na1 -0.00067 -0.00198 0.00025
Na2 0.00012 0.00067 -0.00047
Na3 0.00529 0.00773 0.00052
Na4 0.00024 -0.00340 -0.00023
Si1 -0.00088 -0.00950 0.00045
Si2 -0.00078 -0.00468 0.00593
Ti1 0.00385 -0.00427 -0.00526
Ti2 -0.00087 0.03068 0.00917

F7 moved by -0.01500 0.00000 0.00000
Li1 0.00013 -0.00010 -0.00001
Li2 -0.00145 0.00169 0.00033
Li3 -0.00568 0.00111 0.00406
Li4 0.00331 0.00057 -0.00031
F1 0.00005 0.00129 -0.00078
F2 -0.00049 -0.00153 -0.00055
F3 0.00131 -0.00097 -0.00194
F4 0.00098 -0.00044 0.00092
F5 0.00056 0.00031 -0.00073
F6 -0.00026 0.00001 0.00043
F7 0.11308 -0.01158 0.05188
F8 0.00615 0.00684 0.01032
F9 -0.00133 0.00041 -0.00004
F10 -0.00208 -0.00321 0.00017
F11 -0.03210 -0.01808 -0.02866
F12 0.00162 -0.00075 -0.00072
F13 -0.00189 -0.00200 -0.00382
F14 -0.01290 0.02348 -0.02201
F15 0.00074 0.00017 0.00049
F16 0.00067 0.00004 0.00035
F17 -0.00287 -0.00508 0.00473
F18 0.00132 0.00101 0.00047
F19 -0.00170 0.00152 -0.00024
F20 0.00055 0.00160 -0.00211
F21 -0.00455 0.00344 0.00325
F22 -0.00411 -0.01125 0.02441
F23 0.00258 -0.00039 -0.00165
F24 -0.00174 -0.00035 -0.00144
Na1 -0.00059 -0.00058 0.00075
Na2 0.00226 -0.00022 0.00081
Na3 -0.00458 0.00582 -0.00087
Na4 -0.00072 -0.00121 -0.00121
Si1 0.00397 0.00050 0.00221
Si2 -0.05769 0.00794 -0.03914
Ti1 0.00077 -0.00135 -0.00006
Ti2 -0.00334 0.00135 0.00021

F7 moved by 0.01500 0.00000 0.00000
Li1 0.00003 -0.00007 -0.00007
Li2 0.00158 -0.00152 -0.00040
Li3 0.00535 -0.00108 -0.00456
Li4 -0.00378 -0.00059 -0.00016
F1 -0.00021 0.00131 -0.00080
F2 0.00031 -0.00110 -0.00104
F3 -0.00010 0.00023 -0.00005
F4 -0.00141 0.00054 0.00029
F5 0.00064 0.00042 -0.00127
F6 -0.00018 -0.00009 0.00081
F7 -0.11381 0.01186 -0.05157
F8 -0.00797 -0.00732 -0.00957
F9 -0.00032 0.00029 0.00048
F10 0.00284 0.00390 0.00217
F11 0.03404 0.01769 0.02692
F12 0.00116 0.00057 -0.00008
F13 0.00288 0.00428 0.00276
F14 0.01388 -0.02525 0.02051
F15 0.00086 -0.00014 0.00059
F16 0.00093 -0.00007 0.00073
F17 0.00491 0.00287 -0.00360
F18 0.00075 0.00108 0.00052
F19 -0.00057 -0.00003 -0.00034
F20 -0.00284 -0.00310 0.00155
F21 0.00315 -0.00310 -0.00262
F22 0.00251 0.01104 -0.02393
F23 -0.00180 -0.00022 0.00400
F24 0.00076 0.00034 -0.00014
Na1 -0.00031 -0.00004 0.00007
Na2 -0.00155 0.00116 -0.00154
Na3 0.00411 -0.00578 0.00176
Na4 0.00141 0.00028 0.00051
Si1 -0.00613 -0.00497 -0.00124
Si2 0.05598 -0.00346 0.03892
Ti1 -0.00061 -0.00039 0.00010
Ti2 0.00346 0.00044 -0.00019

F7 moved by -0.00006 0.00000 -0.01500
Li1 0.00011 -0.00042 0.00013
Li2 0.00174 0.00463 -0.00132
Li3 -0.00116 0.00023 0.00207
Li4 -0.00009 -0.00522 -0.00202
F1 -0.00076 0.00349 -0.00169
F2 -0.00010 -0.00241 -0.00014
F3 0.00141 -0.00127 -0.00692
F4 0.00033 0.00244 0.00356
F5 0.00030 0.00034 0.00066
F6 -0.00001 0.00006 -0.00065
F7 0.05540 -0.00923 0.32154
F8 0.00526 -0.03438 -0.03993
F9 -0.00069 -0.00109 -0.00032
F10 -0.00069 -0.00238 0.00442
F11 -0.02276 -0.01097 -0.01019
F12 0.00139 -0.00145 -0.00124
F13 -0.00495 -0.00531 -0.00947
F14 -0.01937 0.02155 -0.01159
F15 0.00082 -0.00069 0.00051
F16 0.00184 0.00170 0.00067
F17 0.00553 0.00711 -0.00548
F18 0.00155 0.00313 0.00075
F19 -0.00154 0.00179 0.00008
F20 0.00024 0.00706 -0.00846
F21 0.00564 -0.00645 -0.00329
F22 0.02030 0.02202 -0.04171
F23 -0.00259 -0.00004 -0.00975
F24 -0.00114 -0.00047 -0.00657
Na1 -0.00049 -0.00089 0.00188
Na2 -0.00068 0.00145 0.00768
Na3 0.00162 -0.00208 -0.00731
Na4 -0.00027 0.00054 -0.00361
Si1 -0.00093 0.00830 0.00574
Si2 -0.04207 0.01218 -0.18434
Ti1 -0.00012 -0.00138 -0.00110
Ti2 -0.00309 -0.01188 0.00693

F7 moved by 0.00006 0.00000 0.01500
Li1 0.00006 0.00024 -0.00021
Li2 -0.00156 -0.00448 0.00120
Li3 0.00029 0.00000 -0.00092
Li4 -0.00040 0.00520 0.00148
F1 0.00059 -0.00090 0.00010
F2 -0.00007 -0.00018 -0.00144
F3 -0.00021 0.00053 0.00494
F4 -0.00073 -0.00230 -0.00242
F5 0.00090 0.00039 -0.00266
F6 -0.00042 -0.00014 0.00189
F7 -0.04920 0.00759 -0.30246
F8 -0.00668 0.03258 0.03933
F9 -0.00097 0.00180 0.00073
F10 0.00139 0.00295 -0.00219
F11 0.02529 0.01107 0.00951
F12 0.00140 0.00128 0.00042
F13 0.00611 0.00772 0.00853
F14 0.02016 -0.02357 0.01055
F15 0.00078 0.00071 0.00058
F16 -0.00025 -0.00174 0.00039
F17 -0.00357 -0.00932 0.00650
F18 0.00053 -0.00103 0.00026
F19 -0.00073 -0.00031 -0.00066
F20 -0.00253 -0.00877 0.00803
F21 -0.00709 0.00681 0.00387
F22 -0.02093 -0.02154 0.04110
F23 0.00330 -0.00057 0.01215
F24 0.00017 0.00049 0.00499
Na1 -0.00042 0.00027 -0.00107
Na2 0.00134 -0.00048 -0.00844
Na3 -0.00255 0.00270 0.00820
Na4 0.00095 -0.00146 0.00293
Si1 -0.00124 -0.01287 -0.00460
Si2 0.03271 -0.00605 0.16456
Ti1 0.00025 -0.00037 0.00110
Ti2 0.00329 0.01376 -0.00677

F7 moved by 0.00000 -0.01500 0.00000
Li1 -0.00024 0.00271 -0.00005
Li2 0.00163 0.00315 0.00083
Li3 0.00040 -0.00683 -0.00106
Li4 -0.00155 0.00291 -0.00130
F1 0.00088 -0.00194 0.00006
F2 -0.00129 -0.00554 -0.00170
F3 0.00002 -0.00085 -0.00046
F4 -0.00289 -0.00734 0.00411
F5 0.00056 -0.00153 -0.00094
F6 -0.00017 -0.00155 0.00091
F7 -0.01250 0.10578 -0.00903
F8 0.00379 -0.01315 -0.03578
F9 -0.00139 -0.00254 -0.00016
F10 -0.00297 -0.00431 -0.00177
F11 -0.01388 0.00393 -0.01245
F12 0.00193 -0.00169 -0.00112
F13 -0.00003 0.00272 -0.00294
F14 0.02631 -0.02063 0.02566
F15 0.00227 -0.00255 0.00082
F16 -0.00028 -0.00176 0.00072
F17 -0.00158 -0.00067 0.00389
F18 0.00002 -0.00300 0.00051
F19 0.00042 -0.00265 0.00012
F20 -0.00162 -0.00222 0.00290
F21 0.00344 -0.00224 -0.00360
F22 -0.01062 0.00090 0.02388
F23 0.00056 0.00457 0.00180
F24 -0.00015 -0.00108 -0.00031
Na1 -0.00028 0.00210 0.00029
Na2 -0.00009 -0.00369 0.00013
Na3 0.00603 -0.00927 -0.00002
Na4 0.00018 0.00464 0.00021
Si1 -0.00208 0.00118 0.00480
Si2 0.00256 -0.05466 0.00647
Ti1 -0.00064 0.01068 -0.00003
Ti2 0.00321 0.00640 -0.00586

F7 moved by 0.00000 0.01500 0.00000
Li1 0.00041 -0.00288 -0.00004
Li2 -0.00146 -0.00301 -0.00090
Li3 -0.00081 0.00682 0.00044
Li4 0.00109 -0.00291 0.00083
F1 -0.00105 0.00454 -0.00164
F2 0.00112 0.00294 0.00011
F3 0.00118 0.00013 -0.00149
F4 0.00237 0.00714 -0.00281
F5 0.00065 0.00226 -0.00107
F6 -0.00027 0.00147 0.00032
F7 0.01095 -0.10503 0.00764
F8 -0.00532 0.01235 0.03552
F9 -0.00027 0.00324 0.00060
F10 0.00385 0.00505 0.00414
F11 0.01670 -0.00352 0.01169
F12 0.00085 0.00150 0.00032
F13 0.00102 -0.00051 0.00185
F14 -0.02601 0.01874 -0.02744
F15 -0.00067 0.00258 0.00026
F16 0.00188 0.00174 0.00036
F17 0.00363 -0.00142 -0.00287
F18 0.00206 0.00509 0.00049
F19 -0.00269 0.00414 -0.00071
F20 -0.00065 0.00070 -0.00341
F21 -0.00492 0.00256 0.00426
F22 0.00931 -0.00140 -0.02340
F23 0.00020 -0.00519 0.00058
F24 -0.00084 0.00107 -0.00127
Na1 -0.00063 -0.00272 0.00053
Na2 0.00077 0.00462 -0.00088
Na3 -0.00628 0.00930 0.00094
Na4 0.00051 -0.00561 -0.00091
Si1 -0.00006 -0.00561 -0.00384
Si2 -0.00440 0.05892 -0.00456
Ti1 0.00078 -0.01243 0.00007
Ti2 -0.00301 -0.00468 0.00579

F8 moved by -0.01500 0.00000 0.00000
Li1 0.00011 -0.00039 -0.00010
Li2 -0.00998 -0.00284 0.00187
Li3 -0.00101 0.00071 0.00063
Li4 0.00121 -0.00016 0.00005
F1 0.00030 0.00097 -0.00053
F2 -0.00237 0.00229 -0.00120
F3 -0.00379 -0.00365 -0.00595
F4 0.00060 -0.00190 0.00323
F5 0.00081 0.00072 -0.00157
F6 -0.00041 0.00034 0.00107
F7 0.00666 0.00442 0.00492
F8 0.15236 -0.05912 -0.02231
F9 -0.00084 0.00094 0.00018
F10 0.00017 0.00066 0.00093
F11 -0.06480 0.01568 0.01852
F12 0.00133 0.00027 -0.00037
F13 0.00071 0.00100 -0.00021
F14 0.00095 0.00230 0.00022
F15 0.00127 0.00086 0.00045
F16 0.00022 -0.00030 0.00016
F17 0.00077 -0.00216 0.00085
F18 0.00130 0.00163 0.00055
F19 -0.00164 0.00166 -0.00041
F20 0.00083 -0.00064 0.00148
F21 -0.00131 0.00092 0.00009
F22 0.00146 -0.02364 0.00055
F23 -0.01070 0.02139 -0.01673
F24 -0.00100 0.00055 -0.00066
Na1 -0.00052 -0.00085 0.00016
Na2 -0.00151 0.00018 0.00316
Na3 -0.00040 0.00178 0.00027
Na4 0.00013 -0.00123 -0.00020
Si1 0.00001 -0.00378 0.00042
Si2 -0.06882 0.04457 0.00950
Ti1 -0.00011 -0.00544 0.00012
Ti2 -0.00203 0.00227 0.00037

F8 moved by 0.01500 0.00000 0.00000
Li1 0.00005 0.00022 0.00001
Li2 0.00955 0.00230 -0.00179
Li3 0.00052 -0.00068 -0.00109
Li4 -0.00166 0.00016 -0.00053
F1 -0.00046 0.00163 -0.00106
F2 0.00222 -0.00505 -0.00037
F3 0.00495 0.00282 0.00381
F4 -0.00099 0.00200 -0.00205
F5 0.00039 0.00000 -0.00042
F6 -0.00003 -0.00043 0.00016
F7 -0.00746 -0.00468 -0.00694
F8 -0.15055 0.05461 0.02195
F9 -0.00082 -0.00026 0.00025
F10 0.00057 -0.00006 0.00139
F11 0.06557 -0.01465 -0.01847
F12 0.00146 -0.00047 -0.00044
F13 0.00026 0.00123 -0.00093
F14 0.00008 -0.00451 -0.00135
F15 0.00032 -0.00083 0.00063
F16 0.00139 0.00028 0.00093
F17 0.00133 0.00007 0.00014
F18 0.00077 0.00043 0.00044
F19 -0.00063 -0.00020 -0.00017
F20 -0.00311 -0.00082 -0.00204
F21 -0.00006 -0.00065 0.00048
F22 -0.00317 0.02307 0.00003
F23 0.01151 -0.02163 0.01875
F24 0.00001 -0.00057 -0.00094
Na1 -0.00039 0.00024 0.00067
Na2 0.00265 0.00094 -0.00433
Na3 -0.00036 -0.00120 0.00072
Na4 0.00055 0.00030 -0.00051
Si1 -0.00215 -0.00063 0.00059
Si2 0.06525 -0.03627 -0.00763
Ti1 0.00031 0.00382 -0.00008
Ti2 0.00210 -0.00054 -0.00029

F8 moved by -0.00006 0.00000 -0.01500
Li1 0.00004 0.00020 0.00030
Li2 0.00206 0.00064 -0.00592
Li3 -0.00117 -0.00067 0.00683
Li4 -0.00045 0.00014 -0.00112
F1 -0.00013 0.00102 -0.00164
F2 -0.00006 0.00018 0.00015
F3 -0.00245 -0.00392 -0.00761
F4 0.00447 0.00594 -0.01241
F5 0.00051 0.00035 -0.00075
F6 -0.00030 -0.00036 0.00111
F7 0.00933 -0.03500 -0.03986
F8 -0.02237 0.02380 0.11593
F9 -0.00087 0.00002 -0.00012
F10 -0.00003 -0.00032 0.00048
F11 0.01896 -0.00557 0.00501
F12 0.00142 -0.00016 -0.00081
F13 0.00038 0.00179 -0.00235
F14 0.00147 -0.00275 0.00267
F15 0.00123 -0.00107 0.00141
F16 0.00032 -0.00021 -0.00090
F17 0.00082 -0.00030 -0.00246
F18 0.00106 0.00093 0.00075
F19 -0.00096 0.00047 -0.00005
F20 -0.00363 -0.00279 -0.00889
F21 0.00013 -0.00028 -0.00118
F22 0.00067 0.00438 0.01075
F23 -0.02075 0.02411 -0.01012
F24 -0.00076 0.00037 -0.00131
Na1 -0.00045 -0.00019 0.00040
Na2 0.00480 0.00232 -0.00609
Na3 -0.00140 -0.00155 -0.00332
Na4 0.00026 0.00047 -0.00034
Si1 -0.00116 -0.00206 0.00350
Si2 0.00881 -0.01309 -0.05615
Ti1 -0.00092 -0.00067 -0.00210
Ti2 0.00108 0.00382 0.01574

F8 moved by 0.00006 0.00000 0.01500
Li1 0.00012 -0.00036 -0.00038
Li2 -0.00184 -0.00048 0.00577
Li3 0.00072 0.00068 -0.00735
Li4 0.00000 -0.00012 0.00063
F1 -0.00004 0.00156 0.00006
F2 -0.00011 -0.00279 -0.00173
F3 0.00356 0.00313 0.00560
F4 -0.00503 -0.00607 0.01387
F5 0.00070 0.00037 -0.00125
F6 -0.00013 0.00027 0.00014
F7 -0.01063 0.03628 0.03944
F8 0.02057 -0.02544 -0.11625
F9 -0.00079 0.00066 0.00055
F10 0.00077 0.00093 0.00183
F11 -0.01595 0.00571 -0.00609
F12 0.00137 -0.00004 0.00000
F13 0.00061 0.00045 0.00122
F14 -0.00048 0.00049 -0.00383
F15 0.00038 0.00107 -0.00032
F16 0.00126 0.00018 0.00197
F17 0.00125 -0.00178 0.00345
F18 0.00101 0.00114 0.00025
F19 -0.00131 0.00100 -0.00053
F20 0.00132 0.00126 0.00807
F21 -0.00152 0.00056 0.00176
F22 -0.00217 -0.00516 -0.01013
F23 0.02113 -0.02429 0.01246
F24 -0.00023 -0.00040 -0.00027
Na1 -0.00045 -0.00041 0.00042
Na2 -0.00368 -0.00124 0.00502
Na3 0.00087 0.00204 0.00477
Na4 0.00042 -0.00141 -0.00036
Si1 -0.00099 -0.00238 -0.00250
Si2 -0.01096 0.01762 0.05683
Ti1 0.00107 -0.00101 0.00212
Ti2 -0.00085 -0.00202 -0.01571

F8 moved by 0.00000 -0.01500 0.00000
Li1 -0.00026 0.00281 0.00007
Li2 0.00211 -0.00546 -0.00082
Li3 -0.00060 -0.00348 -0.00009
Li4 0.00182 0.00736 0.00081
F1 0.00008 -0.00013 -0.00099
F2 0.00027 -0.00941 -0.00033
F3 -0.00337 -0.00046 -0.00759
F4 -0.00475 -0.00237 0.01254
F5 0.00031 -0.00209 0.00051
F6 0.00025 -0.00236 -0.00032
F7 0.00653 -0.01275 -0.03405
F8 -0.05392 0.23246 0.02366
F9 -0.00143 -0.00327 0.00054
F10 0.00008 -0.00207 -0.00023
F11 0.01593 0.00999 -0.00489
F12 0.00218 -0.00289 -0.00056
F13 -0.00020 0.00038 0.00007
F14 0.00410 -0.00500 -0.00233
F15 0.00410 -0.00959 0.00128
F16 0.00038 -0.00025 0.00052
F17 0.00002 0.00549 -0.00012
F18 -0.00026 -0.00696 -0.00005
F19 0.00100 -0.00421 0.00017
F20 -0.00045 0.00393 -0.00232
F21 0.00029 -0.00156 0.00034
F22 -0.01738 -0.06215 0.00108
F23 0.02293 -0.01629 0.02194
F24 -0.00055 -0.00290 0.00063
Na1 -0.00024 0.00360 0.00110
Na2 -0.00411 -0.01053 0.00167
Na3 -0.00197 -0.00684 -0.00188
Na4 0.00031 0.00369 -0.00028
Si1 -0.00154 0.00621 -0.00032
Si2 0.02963 -0.11751 -0.01079
Ti1 -0.00350 0.02073 -0.00112
Ti2 0.00218 -0.00609 0.00168

F8 moved by 0.00000 0.01500 0.00000
Li1 0.00042 -0.00299 -0.00015
Li2 -0.00257 0.00494 0.00086
Li3 0.00012 0.00354 -0.00039
Li4 -0.00233 -0.00739 -0.00132
F1 -0.00026 0.00278 -0.00061
F2 -0.00038 0.00675 -0.00122
F3 0.00451 -0.00022 0.00556
F4 0.00425 0.00246 -0.01114
F5 0.00089 0.00282 -0.00247
F6 -0.00067 0.00228 0.00153
F7 -0.00763 0.01275 0.03295
F8 0.05997 -0.24684 -0.02615
F9 -0.00022 0.00395 -0.00011
F10 0.00066 0.00266 0.00257
F11 -0.01277 -0.01007 0.00396
F12 0.00061 0.00268 -0.00025
F13 0.00117 0.00181 -0.00121
F14 -0.00314 0.00272 0.00121
F15 -0.00248 0.00940 -0.00019
F16 0.00123 0.00026 0.00057
F17 0.00204 -0.00755 0.00110
F18 0.00234 0.00905 0.00105
F19 -0.00325 0.00567 -0.00074
F20 -0.00178 -0.00534 0.00178
F21 -0.00166 0.00181 0.00023
F22 0.01683 0.06449 -0.00059
F23 -0.02268 0.01588 -0.02004
F24 -0.00043 0.00287 -0.00226
Na1 -0.00067 -0.00421 -0.00026
Na2 0.00487 0.01144 -0.00249
Na3 0.00106 0.00737 0.00275
Na4 0.00038 -0.00461 -0.00044
Si1 -0.00061 -0.01056 0.00135
Si2 -0.03936 0.13415 0.01461
Ti1 0.00356 -0.02239 0.00111
Ti2 -0.00205 0.00767 -0.00166

F10 moved by -0.01500 0.00000 0.00000
Li1 -0.00228 -0.00007 0.00008
Li2 0.00017 0.00001 0.00000
Li3 0.00295 -0.00186 -0.00100
Li4 -0.00536 0.00004 0.00239
F1 -0.00057 0.00147 -0.00088
F2 0.00040 -0.00077 -0.00077
F3 0.00059 -0.00029 -0.00122
F4 -0.00043 0.00003 0.00100
F5 0.00169 0.00366 -0.00205
F6 0.00090 -0.00006 -0.00055
F7 -0.00296 -0.00346 -0.00185
F8 -0.00103 -0.00064 -0.00019
F9 -0.01194 -0.02226 -0.02051
F10 0.12087 -0.00595 0.05593
F11 0.00113 0.00029 -0.00065
F12 -0.00145 0.01362 0.02597
F13 0.00726 -0.00538 0.00785
F14 -0.00502 0.00140 0.00182
F15 0.00065 0.00038 0.00044
F16 0.00081 -0.00030 0.00061
F17 0.00091 -0.00004 0.00052
F18 0.00140 0.00497 -0.00302
F19 -0.00099 -0.00323 0.00260
F20 -0.00131 -0.00078 -0.00026
F21 -0.04171 0.01885 -0.03067
F22 -0.00152 -0.00176 -0.00168
F23 -0.00024 0.00023 0.00014
F24 0.00168 -0.00019 -0.00378
Na1 0.00143 -0.00022 0.00139
Na2 -0.00010 0.00042 -0.00004
Na3 -0.00081 0.00040 0.00018
Na4 -0.00564 0.00553 -0.00255
Si1 -0.05864 -0.00321 -0.03483
Si2 0.00310 0.00214 0.00351
Ti1 -0.00491 -0.00349 0.00162
Ti2 0.00094 0.00052 -0.00004

F10 moved by 0.01500 0.00000 0.00000
Li1 0.00245 -0.00008 -0.00016
Li2 0.00000 0.00017 -0.00008
Li3 -0.00346 0.00192 0.00047
Li4 0.00479 -0.00008 -0.00288
F1 0.00040 0.00113 -0.00070
F2 -0.00056 -0.00184 -0.00081
F3 0.00061 -0.00045 -0.00078
F4 -0.00001 0.00004 0.00024
F5 -0.00046 -0.00292 0.00007
F6 -0.00133 -0.00002 0.00177
F7 0.00196 0.00337 0.00022
F8 -0.00063 -0.00006 0.00061
F9 0.01026 0.02334 0.02127
F10 -0.11986 0.00599 -0.05554
F11 0.00164 -0.00011 -0.00016
F12 0.00448 -0.01377 -0.02668
F13 -0.00613 0.00784 -0.00933
F14 0.00607 -0.00372 -0.00308
F15 0.00095 -0.00035 0.00064
F16 0.00079 0.00028 0.00048
F17 0.00117 -0.00207 0.00048
F18 0.00070 -0.00281 0.00395
F19 -0.00130 0.00477 -0.00322
F20 -0.00095 -0.00070 -0.00032
F21 0.04144 -0.01924 0.03238
F22 0.00017 0.00146 0.00222
F23 0.00098 -0.00084 0.00217
F24 -0.00270 0.00017 0.00214
Na1 -0.00234 -0.00040 -0.00055
Na2 0.00080 0.00052 -0.00065
Na3 -0.00010 0.00022 0.00063
Na4 0.00505 -0.00591 0.00166
Si1 0.05610 -0.00118 0.03701
Si2 -0.00525 0.00237 -0.00243
Ti1 0.00505 0.00171 -0.00159
Ti2 -0.00080 0.00124 0.00006

F10 moved by -0.00006 0.00000 -0.01500
Li1 -0.00033 0.00468 -0.00122
Li2 0.00004 0.00000 0.00014
Li3 -0.00159 -0.00481 -0.00214
Li4 -0.00219 -0.00075 0.00718
F1 0.00024 -0.00090 -0.00069
F2 0.00061 0.00067 -0.00054
F3 0.00078 -0.00035 -0.00231
F4 -0.00058 0.00002 0.00234
F5 0.00015 0.00280 0.00227
F6 0.00066 -0.00048 -0.00487
F7 -0.00148 -0.00294 0.00255
F8 -0.00106 -0.00176 -0.00046
F9 -0.01851 -0.02063 -0.01114
F10 0.05337 0.01025 0.29205
F11 0.00150 -0.00144 -0.00107
F12 0.02186 -0.02673 -0.04266
F13 0.00611 0.03177 -0.03781
F14 0.00561 -0.00691 -0.00471
F15 -0.00048 0.00164 -0.00042
F16 0.00102 -0.00041 0.00100
F17 0.00060 0.00038 0.00112
F18 -0.00155 0.01108 -0.01016
F19 0.00014 0.00958 -0.00489
F20 -0.00049 0.00058 -0.00008
F21 -0.02848 0.01084 -0.00963
F22 -0.00396 -0.00724 -0.00825
F23 -0.00065 -0.00058 -0.00447
F24 -0.00329 -0.00061 -0.01179
Na1 -0.00111 0.00167 0.00634
Na2 0.00077 -0.00118 0.00308
Na3 -0.00051 0.00086 -0.00120
Na4 0.00135 -0.00252 -0.00947
Si1 -0.03099 -0.00691 -0.15919
Si2 0.00206 0.01363 0.00632
Ti1 0.00084 -0.01440 0.00520
Ti2 -0.00047 0.00113 -0.00092

F10 moved by 0.00006 0.00000 0.01500
Li1 0.00048 -0.00483 0.00117
Li2 0.00013 0.00018 -0.00023
Li3 0.00113 0.00479 0.00170
Li4 0.00194 0.00068 -0.00880
F1 -0.00041 0.00351 -0.00090
F2 -0.00077 -0.00325 -0.00104
F3 0.00043 -0.00039 0.00030
F4 0.00014 0.00006 -0.00110
F5 0.00105 -0.00216 -0.00416
F6 -0.00108 0.00041 0.00609
F7 0.00053 0.00300 -0.00406
F8 -0.00061 0.00104 0.00090
F9 0.01706 0.02154 0.01147
F10 -0.05929 -0.01074 -0.31067
F11 0.00130 0.00162 0.00028
F12 -0.01983 0.02742 0.04300
F13 -0.00532 -0.03052 0.03764
F14 -0.00455 0.00464 0.00357
F15 0.00208 -0.00160 0.00151
F16 0.00057 0.00039 0.00008
F17 0.00148 -0.00247 -0.00013
F18 0.00353 -0.00871 0.01093
F19 -0.00235 -0.00798 0.00430
F20 -0.00178 -0.00207 -0.00051
F21 0.02737 -0.01063 0.01005
F22 0.00248 0.00677 0.00864
F23 0.00137 -0.00003 0.00678
F24 0.00234 0.00061 0.01011
Na1 0.00021 -0.00230 -0.00549
Na2 -0.00010 0.00215 -0.00377
Na3 -0.00040 -0.00025 0.00201
Na4 -0.00062 0.00159 0.00867
Si1 0.03568 0.00349 0.18095
Si2 -0.00414 -0.00909 -0.00543
Ti1 -0.00070 0.01251 -0.00532
Ti2 0.00063 0.00061 0.00097

F10 moved by 0.00000 -0.01500 0.00000
Li1 -0.00079 0.00351 0.00100
Li2 0.00034 0.00275 -0.00002
Li3 0.00145 0.00254 -0.00119
Li4 -0.00027 -0.00632 0.00086
F1 0.00110 -0.00269 -0.00031
F2 -0.00119 -0.00452 -0.00108
F3 0.00069 -0.00189 -0.00106
F4 -0.00022 -0.00167 0.00039
F5 0.00146 -0.00754 0.00261
F6 -0.00016 -0.00098 0.00085
F7 -0.00412 -0.00474 -0.00347
F8 -0.00047 -0.00271 -0.00042
F9 -0.02206 -0.01559 -0.02362
F10 -0.00539 0.09845 0.01161
F11 0.00091 -0.00144 -0.00094
F12 0.01196 -0.00184 -0.02606
F13 -0.00400 -0.01169 0.03284
F14 0.00178 0.00042 -0.00239
F15 0.00197 -0.00165 0.00115
F16 -0.00069 -0.00254 0.00013
F17 0.00209 -0.00488 0.00102
F18 0.00215 0.00113 0.00352
F19 -0.00264 -0.00234 0.00373
F20 -0.00253 -0.00368 -0.00043
F21 0.01780 0.00420 0.01304
F22 -0.00193 -0.00118 -0.00254
F23 -0.00017 -0.00090 0.00143
F24 -0.00041 0.00487 -0.00110
Na1 -0.00052 -0.00084 0.00162
Na2 -0.00019 0.00278 -0.00077
Na3 -0.00066 0.00370 0.00047
Na4 0.00616 -0.00810 -0.00082
Si1 -0.00322 -0.05684 -0.00942
Si2 0.00124 0.00509 0.00458
Ti1 -0.00013 0.00542 -0.00568
Ti2 0.00059 0.01171 -0.00001

F10 moved by 0.00000 0.01500 0.00000
Li1 0.00095 -0.00365 -0.00109
Li2 -0.00018 -0.00257 -0.00006
Li3 -0.00191 -0.00255 0.00068
Li4 -0.00025 0.00626 -0.00122
F1 -0.00126 0.00529 -0.00127
F2 0.00103 0.00191 -0.00050
F3 0.00051 0.00116 -0.00094
F4 -0.00022 0.00174 0.00086
F5 -0.00033 0.00859 -0.00467
F6 -0.00027 0.00089 0.00035
F7 0.00300 0.00462 0.00183
F8 -0.00119 0.00201 0.00084
F9 0.02097 0.01658 0.02460
F10 0.00651 -0.09810 -0.00939
F11 0.00187 0.00163 0.00012
F12 -0.00929 0.00145 0.02543
F13 0.00486 0.01382 -0.03333
F14 -0.00079 -0.00263 0.00124
F15 -0.00037 0.00167 -0.00007
F16 0.00229 0.00252 0.00096
F17 -0.00001 0.00279 -0.00002
F18 -0.00009 0.00098 -0.00258
F19 0.00043 0.00390 -0.00440
F20 0.00026 0.00220 -0.00015
F21 -0.01922 -0.00367 -0.01252
F22 0.00052 0.00088 0.00305
F23 0.00090 0.00030 0.00087
F24 -0.00058 -0.00489 -0.00056
Na1 -0.00040 0.00023 -0.00078
Na2 0.00087 -0.00184 0.00008
Na3 -0.00026 -0.00306 0.00035
Na4 -0.00562 0.00713 0.00005
Si1 0.00079 0.05217 0.00946
Si2 -0.00336 -0.00066 -0.00350
Ti1 0.00026 -0.00714 0.00578
Ti2 -0.00045 -0.00996 0.00002

F11 moved by -0.01500 0.00000 0.00000
Li1 0.00012 0.00056 -0.00011
Li2 -0.00756 0.00071 0.00120
Li3 -0.00117 -0.00090 0.00023
Li4 -0.00098 -0.00059 -0.00019
F1 0.00023 0.00081 -0.00075
F2 -0.00258 -0.00859 -0.00163
F3 0.00271 -0.00105 -0.00270
F4 -0.00006 0.00183 -0.00144
F5 0.00029 -0.00023 -0.00059
F6 -0.00021 -0.00052 0.00021
F7 -0.03319 -0.01500 -0.02430
F8 -0.06505 0.01367 0.01753
F9 -0.00089 -0.00044 0.00024
F10 0.00012 -0.00017 0.00127
F11 0.23223 0.08369 -0.04223
F12 0.00146 -0.00067 -0.00042
F13 -0.00037 0.00079 -0.00096
F14 0.00340 -0.01203 -0.00005
F15 0.00050 0.00024 0.00039
F16 0.00129 -0.00033 0.00108
F17 0.00302 -0.00077 0.00277
F18 0.00037 -0.00051 0.00036
F19 -0.00044 -0.00059 -0.00019
F20 -0.00077 0.00066 0.00028
F21 0.00017 -0.00043 0.00040
F22 -0.01121 -0.00044 0.00060
F23 -0.00275 -0.01092 0.02205
F24 -0.00026 -0.00055 -0.00081
Na1 -0.00045 0.00047 0.00048
Na2 0.00170 -0.00048 0.00250
Na3 -0.00139 -0.00288 0.00370
Na4 0.00050 0.00086 -0.00018
Si1 -0.00131 -0.00041 0.00034
Si2 -0.11597 -0.05130 0.01933
Ti1 0.00218 0.00459 0.00099
Ti2 -0.00371 0.00091 0.00014

F11 moved by 0.01500 0.00000 0.00000
Li1 0.00005 -0.00074 0.00003
Li2 0.00783 -0.00077 -0.00134
Li3 0.00073 0.00094 -0.00076
Li4 0.00046 0.00053 -0.00031
F1 -0.00041 0.00180 -0.00084
F2 0.00245 0.00592 0.00004
F3 -0.00151 0.00037 0.00080
F4 -0.00042 -0.00175 0.00266
F5 0.00091 0.00096 -0.00141
F6 -0.00022 0.00044 0.00103
F7 0.03295 0.01558 0.02349
F8 0.06532 -0.01504 -0.01795
F9 -0.00076 0.00114 0.00019
F10 0.00063 0.00079 0.00107
F11 -0.24255 -0.09144 0.04439
F12 0.00132 0.00048 -0.00038
F13 0.00135 0.00145 -0.00017
F14 -0.00263 0.00942 -0.00110
F15 0.00109 -0.00023 0.00069
F16 0.00032 0.00031 0.00001
F17 -0.00093 -0.00133 -0.00182
F18 0.00170 0.00261 0.00064
F19 -0.00182 0.00206 -0.00039
F20 -0.00153 -0.00216 -0.00086
F21 -0.00155 0.00070 0.00018
F22 0.00966 0.00033 -0.00009
F23 0.00318 0.01032 -0.01965
F24 -0.00072 0.00053 -0.00079
Na1 -0.00046 -0.00109 0.00034
Na2 -0.00116 0.00141 -0.00329
Na3 -0.00002 0.00323 -0.00245
Na4 0.00020 -0.00181 -0.00052
Si1 -0.00085 -0.00405 0.00066
Si2 0.12547 0.06452 -0.02152
Ti1 -0.00203 -0.00630 -0.00096
Ti2 0.00390 0.00083 -0.00010

F11 moved by -0.00006 0.00000 -0.01500
Li1 0.00008 -0.00044 0.00021
Li2 0.00116 0.00050 -0.00538
Li3 -0.00065 0.00128 0.00725
Li4 -0.00027 -0.00060 -0.00156
F1 -0.00021 0.00192 -0.00169
F2 0.00068 0.00048 0.00047
F3 0.00283 -0.00669 -0.01190
F4 -0.00178 0.00344 -0.00417
F5 0.00055 0.00059 -0.00075
F6 -0.00033 0.00001 0.00087
F7 -0.02821 -0.01204 -0.01066
F8 0.01725 -0.00469 0.00590
F9 -0.00079 0.00050 -0.00019
F10 0.00012 -0.00023 0.00048
F11 -0.04110 -0.02674 0.11378
F12 0.00138 0.00017 -0.00087
F13 0.00099 0.00160 -0.00257
F14 0.00035 -0.00250 0.00819
F15 0.00105 -0.00026 0.00085
F16 0.00049 0.00046 -0.00053
F17 -0.00068 0.00143 -0.00823
F18 0.00124 0.00169 0.00082
F19 -0.00121 0.00098 -0.00012
F20 -0.00156 -0.00159 -0.00282
F21 -0.00055 -0.00005 -0.00133
F22 -0.00055 0.00159 0.00437
F23 0.02715 0.02589 -0.04235
F24 -0.00081 0.00071 -0.00162
Na1 -0.00049 -0.00080 0.00044
Na2 0.00096 0.00180 -0.00102
Na3 0.00326 0.00094 -0.00477
Na4 0.00026 -0.00017 -0.00042
Si1 -0.00105 -0.00268 0.00425
Si2 0.02061 0.01760 -0.05760
Ti1 -0.00055 -0.00226 -0.00143
Ti2 0.00036 -0.00186 0.01364

F11 moved by 0.00006 0.00000 0.01500
Li1 0.00008 0.00028 -0.00029
Li2 -0.00102 -0.00039 0.00533
Li3 0.00016 -0.00125 -0.00771
Li4 -0.00023 0.00059 0.00106
F1 0.00006 0.00065 0.00012
F2 -0.00085 -0.00309 -0.00207
F3 -0.00160 0.00577 0.00976
F4 0.00139 -0.00342 0.00540
F5 0.00066 0.00014 -0.00126
F6 -0.00010 -0.00010 0.00038
F7 0.02763 0.01224 0.00901
F8 -0.01916 0.00403 -0.00520
F9 -0.00086 0.00019 0.00062
F10 0.00062 0.00083 0.00183
F11 0.04339 0.02653 -0.11386
F12 0.00141 -0.00036 0.00006
F13 -0.00001 0.00065 0.00143
F14 0.00052 -0.00013 -0.00932
F15 0.00055 0.00028 0.00024
F16 0.00110 -0.00050 0.00161
F17 0.00280 -0.00361 0.00947
F18 0.00083 0.00039 0.00018
F19 -0.00104 0.00049 -0.00046
F20 -0.00070 0.00011 0.00225
F21 -0.00083 0.00034 0.00190
F22 -0.00086 -0.00188 -0.00376
F23 -0.02549 -0.02552 0.04336
F24 -0.00017 -0.00073 0.00003
Na1 -0.00041 0.00018 0.00037
Na2 -0.00050 -0.00083 -0.00014
Na3 -0.00449 -0.00052 0.00580
Na4 0.00043 -0.00076 -0.00027
Si1 -0.00109 -0.00179 -0.00323
Si2 -0.02267 -0.01309 0.05906
Ti1 0.00070 0.00055 0.00146
Ti2 -0.00028 0.00371 -0.01363

F11 moved by 0.00000 -0.01500 0.00000
Li1 -0.00015 0.00251 -0.00011
Li2 -0.00449 0.00614 0.00222
Li3 -0.00049 -0.00323 -0.00090
Li4 -0.00357 0.00476 -0.00109
F1 0.00073 -0.00098 -0.00031
F2 -0.00588 -0.01547 -0.00204
F3 0.00253 -0.00421 -0.01075
F4 0.00283 -0.00329 0.00730
F5 0.00019 -0.00185 -0.00022
F6 -0.00009 -0.00191 0.00009
F7 -0.01840 0.00361 -0.01178
F8 0.01414 0.00984 -0.00544
F9 -0.00120 -0.00245 0.00028
F10 0.00057 -0.00124 -0.00036
F11 0.08598 0.14659 -0.02666
F12 0.00197 -0.00202 -0.00067
F13 0.00024 0.00142 -0.00058
F14 -0.01592 -0.05132 -0.00020
F15 0.00266 -0.00319 0.00051
F16 0.00043 -0.00088 0.00096
F17 0.00103 0.00342 0.00209
F18 -0.00096 -0.00499 0.00025
F19 0.00132 -0.00419 0.00012
F20 0.00013 0.00265 0.00020
F21 0.00007 -0.00060 -0.00037
F22 -0.00083 0.00155 0.00186
F23 -0.01329 -0.00207 0.02822
F24 0.00017 -0.00161 0.00055
Na1 -0.00028 0.00283 0.00033
Na2 0.00051 -0.00641 0.00126
Na3 -0.00129 -0.00520 0.00060
Na4 0.00115 0.00378 0.00106
Si1 -0.00230 0.00280 0.00133
Si2 -0.04700 -0.09029 0.01270
Ti1 0.00134 0.01688 0.00099
Ti2 -0.00186 -0.00137 -0.00189

F11 moved by 0.00000 0.01500 0.00000
Li1 0.00031 -0.00268 0.00003
Li2 0.00479 -0.00650 -0.00236
Li3 0.00001 0.00326 0.00041
Li4 0.00314 -0.00475 0.00060
F1 -0.00091 0.00360 -0.00128
F2 0.00558 0.01255 0.00044
F3 -0.00130 0.00342 0.00858
F4 -0.00317 0.00331 -0.00593
F5 0.00101 0.00258 -0.00175
F6 -0.00034 0.00183 0.00112
F7 0.01736 -0.00383 0.01011
F8 -0.01617 -0.01022 0.00596
F9 -0.00046 0.00312 0.00015
F10 0.00017 0.00182 0.00270
F11 -0.08900 -0.14960 0.02736
F12 0.00082 0.00181 -0.00013
F13 0.00073 0.00077 -0.00056
F14 0.01761 0.05120 -0.00095
F15 -0.00105 0.00320 0.00057
F16 0.00118 0.00087 0.00014
F17 0.00104 -0.00544 -0.00112
F18 0.00304 0.00706 0.00074
F19 -0.00359 0.00567 -0.00070
F20 -0.00237 -0.00408 -0.00076
F21 -0.00144 0.00085 0.00095
F22 -0.00058 -0.00188 -0.00130
F23 0.01410 0.00122 -0.02603
F24 -0.00115 0.00157 -0.00217
Na1 -0.00063 -0.00344 0.00051
Na2 0.00018 0.00731 -0.00201
Na3 0.00027 0.00572 0.00034
Na4 -0.00047 -0.00472 -0.00179
Si1 0.00016 -0.00714 -0.00032
Si2 0.05025 0.09711 -0.01298
Ti1 -0.00114 -0.01853 -0.00094
Ti2 0.00200 0.00298 0.00187

F13 moved by -0.01500 0.00000 0.00000
Li1 -0.00078 0.00069 0.00008
Li2 0.00029 0.00101 -0.00008
Li3 -0.00697 -0.00616 -0.00144
Li4 -0.00124 -0.00140 0.00110
F1 0.00001 0.00008 -0.00058
F2 -0.00049 -0.00264 -0.00105
F3 0.00034 -0.00086 -0.00084
F4 -0.00048 -0.00052 0.00022
F5 0.00075 -0.00019 -0.00126
F6 0.00020 -0.00095 0.00059
F7 -0.00287 -0.00053 -0.00637
F8 -0.00060 -0.00104 0.00010
F9 -0.00042 -0.00327 0.00119
F10 0.00698 -0.00425 0.00704
F11 0.00052 -0.00015 0.00011
F12 0.00451 0.01651 -0.00050
F13 0.15267 0.10331 -0.01340
F14 -0.00098 0.00145 0.00011
F15 0.00133 -0.00083 0.00068
F16 0.00007 -0.00098 0.00025
F17 -0.00177 0.00130 0.00081
F18 0.00131 0.00032 0.00046
F19 -0.00057 -0.00051 -0.00055
F20 -0.00373 -0.00679 -0.00070
F21 -0.05340 -0.01378 0.01729
F22 0.00057 0.00114 0.00170
F23 -0.00524 -0.00163 0.00637
F24 -0.01391 -0.02595 -0.02034
Na1 0.00119 0.00088 0.00033
Na2 -0.00336 0.00316 -0.00332
Na3 -0.00123 0.00107 0.00089
Na4 0.00152 -0.00036 -0.00061
Si1 -0.07801 -0.06516 0.01114
Si2 0.00083 -0.00073 -0.00126
Ti1 -0.00098 0.00296 0.00036
Ti2 0.00392 0.00478 0.00099

F13 moved by 0.01500 0.00000 0.00000
Li1 0.00096 -0.00083 -0.00017
Li2 -0.00012 -0.00081 0.00000
Li3 0.00504 0.00544 0.00059
Li4 0.00079 0.00135 -0.00161
F1 -0.00016 0.00248 -0.00100
F2 0.00031 0.00001 -0.00054
F3 0.00087 0.00011 -0.00115
F4 0.00004 0.00059 0.00101
F5 0.00045 0.00090 -0.00072
F6 -0.00064 0.00086 0.00064
F7 0.00190 0.00052 0.00466
F8 -0.00104 0.00033 0.00033
F9 -0.00129 0.00398 -0.00075
F10 -0.00640 0.00460 -0.00432
F11 0.00225 0.00033 -0.00090
F12 -0.00151 -0.01700 -0.00030
F13 -0.15287 -0.10530 0.01369
F14 0.00195 -0.00364 -0.00124
F15 0.00028 0.00083 0.00041
F16 0.00151 0.00094 0.00083
F17 0.00385 -0.00349 0.00017
F18 0.00077 0.00177 0.00054
F19 -0.00170 0.00198 -0.00003
F20 0.00146 0.00522 0.00012
F21 0.05351 0.01480 -0.01747
F22 -0.00189 -0.00138 -0.00116
F23 0.00585 0.00095 -0.00384
F24 0.01287 0.02637 0.01907
Na1 -0.00211 -0.00150 0.00050
Na2 0.00399 -0.00228 0.00266
Na3 0.00031 -0.00044 -0.00006
Na4 -0.00086 -0.00063 -0.00009
Si1 0.07725 0.06538 -0.01125
Si2 -0.00302 0.00513 0.00222
Ti1 0.00113 -0.00465 -0.00034
Ti2 -0.00375 -0.00292 -0.00097

F13 moved by -0.00006 0.00000 -0.01500
Li1 0.00020 -0.00074 -0.00055
Li2 -0.00002 -0.00038 0.00029
Li3 -0.00448 0.00048 -0.00649
Li4 -0.00077 0.00139 0.00689
F1 -0.00020 0.00176 -0.00066
F2 0.00008 -0.00082 -0.00092
F3 0.00028 0.00028 -0.00039
F4 -0.00030 0.00010 0.00097
F5 0.00074 0.00140 -0.00186
F6 0.00007 -0.00024 0.00012
F7 -0.00385 -0.00243 -0.00989
F8 -0.00047 0.00028 -0.00157
F9 -0.00005 0.00209 0.00347
F10 0.00913 0.03396 -0.03715
F11 0.00099 0.00008 -0.00240
F12 0.00196 -0.00061 0.00835
F13 -0.01267 -0.04261 0.10570
F14 0.00115 -0.00217 -0.00337
F15 0.00051 0.00035 0.00026
F16 0.00113 0.00035 0.00081
F17 0.00169 -0.00224 0.00185
F18 0.00083 0.00095 -0.00122
F19 -0.00111 0.00149 -0.00184
F20 -0.00019 0.00056 0.00118
F21 0.01398 0.00529 0.00425
F22 0.00203 0.00048 -0.00922
F23 0.00276 0.00149 -0.00294
F24 -0.02163 -0.02645 -0.01187
Na1 0.00022 0.00098 0.00006
Na2 -0.00120 0.00258 -0.00457
Na3 -0.00059 0.00170 0.00100
Na4 0.00142 -0.00248 0.00086
Si1 0.01207 0.02501 -0.05428
Si2 -0.00316 0.00078 0.01369
Ti1 0.00015 -0.00239 0.00297
Ti2 -0.00071 -0.00027 -0.00202

F13 moved by 0.00006 0.00000 0.01500
Li1 -0.00003 0.00061 0.00046
Li2 0.00019 0.00058 -0.00037
Li3 0.00411 -0.00047 0.00614
Li4 0.00028 -0.00146 -0.00735
F1 0.00004 0.00081 -0.00092
F2 -0.00025 -0.00181 -0.00066
F3 0.00093 -0.00103 -0.00162
F4 -0.00013 -0.00003 0.00027
F5 0.00046 -0.00067 -0.00012
F6 -0.00050 0.00015 0.00110
F7 0.00275 0.00236 0.00814
F8 -0.00119 -0.00100 0.00200
F9 -0.00162 -0.00142 -0.00302
F10 -0.00811 -0.03219 0.03834
F11 0.00179 0.00010 0.00160
F12 0.00089 0.00000 -0.00915
F13 0.01311 0.04439 -0.10710
F14 -0.00019 -0.00003 0.00225
F15 0.00110 -0.00034 0.00082
F16 0.00047 -0.00038 0.00027
F17 0.00039 0.00015 -0.00085
F18 0.00125 0.00117 0.00220
F19 -0.00115 0.00001 0.00126
F20 -0.00210 -0.00207 -0.00178
F21 -0.01545 -0.00505 -0.00347
F22 -0.00349 -0.00078 0.01011
F23 -0.00209 -0.00212 0.00531
F24 0.02100 0.02686 0.01027
Na1 -0.00113 -0.00159 0.00079
Na2 0.00201 -0.00198 0.00406
Na3 -0.00032 -0.00106 -0.00019
Na4 -0.00073 0.00153 -0.00161
Si1 -0.01427 -0.02965 0.05594
Si2 0.00110 0.00367 -0.01272
Ti1 0.00000 0.00066 -0.00293
Ti2 0.00087 0.00208 0.00206

F13 moved by 0.00000 -0.01500 0.00000
Li1 0.00078 0.00731 -0.00065
Li2 0.00044 0.00306 -0.00020
Li3 0.00150 -0.00822 0.00166
Li4 -0.00061 -0.00406 -0.00042
F1 0.00272 -0.00742 0.00051
F2 -0.00175 -0.00620 -0.00175
F3 0.00063 -0.00282 0.00025
F4 -0.00011 -0.00223 -0.00155
F5 0.00031 -0.00250 0.00057
F6 -0.00019 -0.00281 -0.00022
F7 -0.00364 0.00165 -0.00731
F8 -0.00095 -0.00104 0.00089
F9 -0.00422 -0.00354 0.00184
F10 -0.00618 -0.01246 0.03210
F11 0.00107 0.00044 0.00007
F12 0.01184 -0.05034 0.00072
F13 0.10016 0.26269 -0.04282
F14 -0.00206 0.00472 0.00052
F15 0.00258 -0.00293 0.00095
F16 -0.00215 -0.00443 -0.00037
F17 0.00622 -0.00940 -0.00083
F18 0.00076 -0.00131 -0.00026
F19 -0.00021 -0.00186 -0.00010
F20 -0.00901 -0.01561 -0.00126
F21 -0.01498 0.00703 0.00434
F22 0.00024 0.00437 0.00292
F23 -0.00220 0.00126 0.00695
F24 -0.02458 -0.01957 -0.02302
Na1 -0.00077 0.00336 0.00253
Na2 0.00063 -0.00393 0.00014
Na3 -0.00097 0.00375 0.00339
Na4 -0.00086 -0.00086 -0.00345
Si1 -0.05863 -0.16332 0.02490
Si2 0.00086 -0.00679 -0.00289
Ti1 -0.00060 0.01155 0.00019
Ti2 0.00392 0.02245 0.00117

F13 moved by 0.00000 0.01500 0.00000
Li1 -0.00064 -0.00749 0.00057
Li2 -0.00027 -0.00289 0.00011
Li3 -0.00228 0.00798 -0.00219
Li4 0.00015 0.00405 -0.00007
F1 -0.00289 0.01001 -0.00209
F2 0.00157 0.00358 0.00016
F3 0.00057 0.00208 -0.00221
F4 -0.00033 0.00231 0.00274
F5 0.00090 0.00322 -0.00257
F6 -0.00024 0.00272 0.00147
F7 0.00264 -0.00158 0.00569
F8 -0.00072 0.00039 -0.00045
F9 0.00259 0.00418 -0.00143
F10 0.00704 0.01305 -0.03024
F11 0.00173 -0.00022 -0.00088
F12 -0.00962 0.05217 -0.00155
F13 -0.10866 -0.27635 0.04520
F14 0.00304 -0.00692 -0.00164
F15 -0.00097 0.00294 0.00014
F16 0.00372 0.00438 0.00144
F17 -0.00402 0.00723 0.00179
F18 0.00132 0.00337 0.00126
F19 -0.00205 0.00332 -0.00048
F20 0.00656 0.01373 0.00067
F21 0.01335 -0.00701 -0.00366
F22 -0.00159 -0.00460 -0.00240
F23 0.00293 -0.00179 -0.00462
F24 0.02416 0.01979 0.02190
Na1 -0.00012 -0.00394 -0.00172
Na2 0.00028 0.00431 -0.00039
Na3 0.00005 -0.00313 -0.00252
Na4 0.00155 -0.00002 0.00273
Si1 0.06618 0.17389 -0.02783
Si2 -0.00304 0.01109 0.00390
Ti1 0.00074 -0.01321 -0.00018
Ti2 -0.00368 -0.02062 -0.00111

F15 moved by -0.01500 0.00000 0.00000
Li1 -0.00096 0.00229 0.00037
Li2 -0.00057 0.00233 -0.00088
Li3 -0.00037 -0.00185 -0.00012
Li4 -0.00015 -0.00345 -0.00055
F1 0.00162 0.00045 -0.00578
F2 -0.02832 -0.01679 -0.00697
F3 -0.00411 0.00565 -0.00924
F4 -0.00019 0.00204 0.00455
F5 0.00467 0.00259 -0.01504
F6 -0.02154 0.00494 0.01896
F7 -0.00055 0.00146 -0.00079
F8 -0.00034 0.00287 0.00063
F9 -0.00142 0.00077 -0.00025
F10 0.00021 0.00147 -0.00010
F11 0.00111 0.00194 -0.00016
F12 0.00187 0.00029 -0.00071
F13 0.00100 0.00287 -0.00086
F14 -0.00022 0.00179 -0.00024
F15 0.20722 -0.09633 0.04882
F16 -0.00215 -0.00252 -0.00068
F17 0.00028 0.00093 -0.00046
F18 0.00582 0.01154 0.00163
F19 -0.03324 0.01466 -0.00036
F20 -0.00037 0.00044 -0.00052
F21 -0.00119 0.00139 0.00017
F22 -0.00004 0.00213 0.00036
F23 0.00039 0.00117 0.00139
F24 -0.00062 0.00106 0.00023
Na1 0.00070 0.00551 0.00152
Na2 0.00056 -0.00124 -0.00053
Na3 -0.00117 0.00070 0.00109
Na4 0.00032 -0.00113 0.00089
Si1 -0.00101 -0.00594 0.00125
Si2 -0.00065 -0.00585 -0.00024
Ti1 -0.12951 0.06185 -0.04531
Ti2 0.00287 -0.00005 0.00745

F15 moved by 0.01500 0.00000 0.00000
Li1 0.00117 -0.00252 -0.00047
Li2 0.00024 -0.00143 0.00103
Li3 -0.00010 0.00192 -0.00037
Li4 -0.00028 0.00348 0.00007
F1 -0.00172 0.00214 0.00435
F2 0.02842 0.01466 0.00571
F3 0.00532 -0.00626 0.00711
F4 -0.00017 -0.00200 -0.00345
F5 -0.00374 -0.00181 0.01319
F6 0.02143 -0.00522 -0.01830
F7 -0.00043 -0.00148 -0.00083
F8 -0.00129 -0.00371 -0.00022
F9 -0.00025 -0.00008 0.00069
F10 0.00052 -0.00088 0.00245
F11 0.00169 -0.00177 -0.00066
F12 0.00091 -0.00047 -0.00009
F13 -0.00004 -0.00068 -0.00027
F14 0.00122 -0.00407 -0.00091
F15 -0.21768 0.10305 -0.05253
F16 0.00380 0.00253 0.00179
F17 0.00182 -0.00306 0.00146
F18 -0.00404 -0.00932 -0.00073
F19 0.03153 -0.01370 -0.00016
F20 -0.00190 -0.00195 -0.00004
F21 -0.00018 -0.00114 0.00041
F22 -0.00135 -0.00245 0.00022
F23 0.00037 -0.00181 0.00094
F24 -0.00037 -0.00110 -0.00186
Na1 -0.00177 -0.00628 -0.00076
Na2 0.00014 0.00223 -0.00017
Na3 0.00029 -0.00007 -0.00027
Na4 0.00033 0.00019 -0.00161
Si1 -0.00111 0.00157 -0.00024
Si2 -0.00157 0.01046 0.00128
Ti1 0.14166 -0.07084 0.05021
Ti2 -0.00290 0.00185 -0.00743

F15 moved by -0.00006 0.00000 -0.01500
Li1 -0.00041 0.00141 0.00462
Li2 0.00590 -0.00776 -0.00673
Li3 -0.00026 -0.00062 0.00000
Li4 -0.00044 -0.00130 -0.00085
F1 -0.00278 0.00581 -0.01793
F2 -0.00692 -0.00541 0.00035
F3 -0.00273 0.00400 -0.00581
F4 0.00230 -0.00439 -0.01069
F5 -0.00943 0.00890 -0.01666
F6 0.01176 -0.00644 0.00394
F7 -0.00054 0.00029 -0.00085
F8 -0.00091 0.00039 0.00108
F9 -0.00121 0.00036 -0.00122
F10 0.00027 0.00092 0.00018
F11 0.00125 0.00007 -0.00010
F12 0.00193 -0.00051 -0.00147
F13 0.00063 0.00153 -0.00085
F14 0.00020 -0.00018 -0.00029
F15 0.05218 -0.02050 0.07574
F16 -0.00046 -0.00069 -0.00138
F17 0.00063 0.00013 -0.00071
F18 0.00250 0.00310 0.00689
F19 -0.00747 0.00824 -0.00309
F20 -0.00116 -0.00003 -0.00142
F21 -0.00081 0.00049 -0.00001
F22 -0.00055 0.00041 0.00045
F23 0.00044 0.00012 0.00163
F24 -0.00068 -0.00018 -0.00065
Na1 0.00042 0.00221 -0.00107
Na2 0.00035 -0.00053 -0.00067
Na3 -0.00033 0.00138 0.00131
Na4 0.00018 -0.00236 0.00076
Si1 -0.00125 -0.00277 0.00269
Si2 -0.00062 0.00048 -0.00047
Ti1 -0.04419 0.01889 -0.04176
Ti2 0.00223 -0.00544 0.01480

F15 moved by 0.00006 0.00000 0.01500
Li1 0.00056 -0.00158 -0.00472
Li2 -0.00573 0.00793 0.00647
Li3 -0.00021 0.00065 -0.00049
Li4 -0.00002 0.00123 0.00036
F1 0.00251 -0.00312 0.01579
F2 0.00675 0.00279 -0.00202
F3 0.00386 -0.00466 0.00384
F4 -0.00277 0.00464 0.01208
F5 0.01102 -0.00854 0.01518
F6 -0.01199 0.00628 -0.00265
F7 -0.00044 -0.00028 -0.00077
F8 -0.00074 -0.00111 -0.00065
F9 -0.00044 0.00032 0.00165
F10 0.00047 -0.00031 0.00212
F11 0.00154 0.00012 -0.00071
F12 0.00086 0.00031 0.00067
F13 0.00035 0.00070 -0.00029
F14 0.00078 -0.00202 -0.00084
F15 -0.05085 0.02075 -0.07305
F16 0.00204 0.00066 0.00245
F17 0.00144 -0.00221 0.00170
F18 -0.00048 -0.00080 -0.00591
F19 0.00506 -0.00662 0.00255
F20 -0.00110 -0.00143 0.00084
F21 -0.00058 -0.00021 0.00058
F22 -0.00082 -0.00068 0.00013
F23 0.00031 -0.00072 0.00071
F24 -0.00030 0.00017 -0.00093
Na1 -0.00141 -0.00296 0.00175
Na2 0.00034 0.00147 -0.00004
Na3 -0.00058 -0.00075 -0.00047
Na4 0.00051 0.00141 -0.00142
Si1 -0.00090 -0.00166 -0.00168
Si2 -0.00153 0.00395 0.00148
Ti1 0.04447 -0.02077 0.04070
Ti2 -0.00200 0.00705 -0.01475

F15 moved by 0.00000 -0.01500 0.00000
Li1 0.00049 -0.00372 -0.00042
Li2 0.00560 -0.01659 -0.00337
Li3 -0.00012 0.00280 -0.00031
Li4 -0.00169 0.00502 -0.00038
F1 -0.00148 0.00754 -0.00006
F2 -0.00073 0.01429 -0.00227
F3 0.00566 -0.00466 0.00723
F4 0.00170 -0.00233 -0.00830
F5 0.00283 0.00225 0.01172
F6 0.00750 0.00466 -0.00804
F7 -0.00034 -0.00255 -0.00149
F8 0.00001 -0.00973 -0.00084
F9 -0.00054 0.00011 0.00041
F10 0.00074 -0.00134 0.00279
F11 0.00162 -0.00309 -0.00067
F12 0.00172 -0.00096 -0.00089
F13 -0.00034 -0.00181 -0.00023
F14 0.00144 -0.00550 -0.00093
F15 -0.09937 0.11622 -0.02033
F16 0.00331 0.00299 0.00120
F17 0.00161 -0.00292 0.00106
F18 0.01420 -0.02878 0.00407
F19 0.00110 -0.00992 0.00130
F20 -0.00138 -0.00182 0.00025
F21 0.00008 -0.00180 0.00025
F22 -0.00200 -0.00465 0.00032
F23 0.00065 -0.00282 0.00155
F24 -0.00054 -0.00174 -0.00252
Na1 -0.00062 -0.00617 0.00141
Na2 0.00057 0.00357 -0.00092
Na3 0.00054 0.00145 0.00148
Na4 0.00089 0.00152 -0.00291
Si1 -0.00159 0.00364 0.00080
Si2 -0.00269 0.01728 0.00152
Ti1 0.06314 -0.06689 0.02116
Ti2 -0.00203 -0.00355 -0.00413

F15 moved by 0.00000 0.01500 0.00000
Li1 -0.00032 0.00355 0.00033
Li2 -0.00666 0.01858 0.00387
Li3 -0.00035 -0.00277 -0.00018
Li4 0.00118 -0.00509 -0.00012
F1 0.00134 -0.00504 -0.00142
F2 0.00058 -0.01701 0.00069
F3 -0.00460 0.00400 -0.00939
F4 -0.00217 0.00241 0.00965
F5 -0.00164 -0.00142 -0.01372
F6 -0.00800 -0.00462 0.00932
F7 -0.00064 0.00258 -0.00009
F8 -0.00168 0.00927 0.00130
F9 -0.00112 0.00062 0.00002
F10 0.00001 0.00197 -0.00045
F11 0.00115 0.00330 -0.00013
F12 0.00107 0.00080 0.00008
F13 0.00132 0.00406 -0.00091
F14 -0.00048 0.00331 -0.00019
F15 0.09986 -0.11712 0.02006
F16 -0.00174 -0.00305 -0.00013
F17 0.00048 0.00080 -0.00007
F18 -0.01161 0.02973 -0.00294
F19 -0.00369 0.01146 -0.00190
F20 -0.00091 0.00031 -0.00085
F21 -0.00147 0.00210 0.00032
F22 0.00064 0.00441 0.00025
F23 0.00008 0.00223 0.00075
F24 -0.00043 0.00175 0.00091
Na1 -0.00046 0.00519 -0.00090
Na2 0.00011 -0.00263 0.00024
Na3 -0.00147 -0.00081 -0.00069
Na4 -0.00019 -0.00252 0.00222
Si1 -0.00056 -0.00817 0.00023
Si2 0.00060 -0.01298 -0.00053
Ti1 -0.06042 0.06536 -0.02033
Ti2 0.00217 0.00547 0.00422

F17 moved by -0.01500 0.00000 0.00000
Li1 0.00201 -0.00103 -0.00070
Li2 -0.00051 0.00127 -0.00025
Li3 -0.01100 -0.00404 -0.00203
Li4 -0.00016 -0.00094 -0.00014
F1 -0.00962 0.01299 -0.00389
F2 -0.00003 -0.00224 -0.00130
F3 0.00686 -0.00093 -0.00632
F4 -0.00520 0.00753 0.00971
F5 0.00007 0.00101 -0.00048
F6 -0.00043 0.00041 0.00005
F7 -0.00436 -0.00256 0.00370
F8 -0.00112 -0.00135 0.00000
F9 -0.00056 0.00165 0.00024
F10 0.00024 0.00136 0.00072
F11 0.00337 0.00008 -0.00214
F12 0.00072 0.00192 -0.00020
F13 -0.00233 0.00630 0.00011
F14 0.00076 -0.00083 -0.00078
F15 0.00002 0.00058 0.00014
F16 0.00576 -0.01290 0.00200
F17 0.11585 -0.05270 0.02358
F18 0.00114 0.00207 0.00049
F19 -0.00147 0.00153 -0.00044
F20 -0.04639 0.00334 -0.00860
F21 0.00022 0.00145 0.00030
F22 -0.00141 -0.00027 0.00085
F23 0.00070 -0.00143 -0.00140
F24 -0.00020 0.00102 -0.00029
Na1 -0.00085 -0.00182 0.00076
Na2 -0.00038 0.00185 -0.00084
Na3 -0.00591 -0.00048 -0.00634
Na4 0.00028 -0.00152 -0.00020
Si1 -0.00175 -0.00956 0.00044
Si2 -0.00280 0.00245 0.00051
Ti1 0.00154 -0.00243 0.00073
Ti2 -0.04309 0.04825 -0.00849

F17 moved by 0.01500 0.00000 0.00000
Li1 -0.00185 0.00085 0.00062
Li2 0.00070 -0.00109 0.00018
Li3 0.01135 0.00497 0.00172
Li4 -0.00031 0.00089 -0.00035
F1 0.00956 -0.01027 0.00228
F2 -0.00014 -0.00037 -0.00029
F3 -0.00574 0.00035 0.00415
F4 0.00472 -0.00760 -0.00861
F5 0.00114 -0.00027 -0.00151
F6 -0.00001 -0.00049 0.00118
F7 0.00342 0.00265 -0.00543
F8 -0.00056 0.00066 0.00043
F9 -0.00109 -0.00096 0.00019
F10 0.00050 -0.00074 0.00161
F11 -0.00058 0.00009 0.00136
F12 0.00206 -0.00209 -0.00061
F13 0.00328 -0.00394 -0.00122
F14 0.00022 -0.00139 -0.00036
F15 0.00157 -0.00056 0.00094
F16 -0.00409 0.01289 -0.00095
F17 -0.11497 0.05280 -0.02294
F18 0.00095 0.00005 0.00051
F19 -0.00081 -0.00004 -0.00014
F20 0.04491 -0.00538 0.00855
F21 -0.00158 -0.00123 0.00027
F22 0.00002 0.00000 -0.00028
F23 0.00000 0.00081 0.00369
F24 -0.00077 -0.00102 -0.00131
Na1 -0.00007 0.00119 0.00005
Na2 0.00092 -0.00086 0.00032
Na3 0.00438 0.00085 0.00648
Na4 0.00041 0.00057 -0.00050
Si1 -0.00045 0.00506 0.00058
Si2 0.00072 0.00200 0.00053
Ti1 -0.00139 0.00068 -0.00070
Ti2 0.04355 -0.04907 0.00909

F17 moved by -0.00006 0.00000 -0.01500
Li1 0.00061 -0.00050 -0.00069
Li2 0.00039 0.00142 0.00470
Li3 -0.00221 -0.00099 -0.00735
Li4 -0.00013 -0.00054 0.00036
F1 -0.00204 0.00537 -0.00451
F2 -0.00021 -0.00280 -0.00223
F3 -0.00531 0.01895 -0.02007
F4 0.00767 -0.01164 0.00180
F5 0.00076 0.00025 -0.00123
F6 0.00006 0.00047 -0.00029
F7 0.00372 0.00341 -0.00681
F8 -0.00047 -0.00097 -0.00275
F9 -0.00077 0.00091 0.00047
F10 0.00039 0.00084 0.00179
F11 0.00372 0.00172 -0.00940
F12 0.00124 0.00017 -0.00008
F13 0.00080 -0.00018 0.00078
F14 0.00044 -0.00033 -0.00228
F15 -0.00016 0.00057 -0.00067
F16 0.00203 -0.00348 0.00697
F17 0.02527 -0.02797 0.07761
F18 0.00103 0.00136 0.00023
F19 -0.00132 0.00109 -0.00058
F20 -0.00971 0.00231 0.00430
F21 -0.00108 0.00131 0.00193
F22 -0.00096 -0.00009 -0.00189
F23 -0.00305 -0.00329 -0.00929
F24 -0.00051 -0.00001 -0.00056
Na1 -0.00056 -0.00104 0.00062
Na2 0.00151 0.00140 -0.00472
Na3 -0.00759 -0.00166 -0.00842
Na4 0.00032 -0.00114 -0.00042
Si1 -0.00012 -0.00296 -0.00190
Si2 -0.00273 -0.00088 0.01524
Ti1 0.00072 -0.00081 0.00285
Ti2 -0.01178 0.01973 -0.03399

F17 moved by 0.00006 0.00000 0.01500
Li1 -0.00042 0.00028 0.00060
Li2 -0.00024 -0.00120 -0.00479
Li3 0.00169 0.00104 0.00680
Li4 -0.00033 0.00047 -0.00086
F1 0.00172 -0.00247 0.00290
F2 0.00003 0.00016 0.00065
F3 0.00668 -0.02041 0.01868
F4 -0.00793 0.01150 -0.00053
F5 0.00044 0.00049 -0.00074
F6 -0.00050 -0.00055 0.00149
F7 -0.00458 -0.00333 0.00516
F8 -0.00118 0.00025 0.00317
F9 -0.00088 -0.00019 -0.00004
F10 0.00036 -0.00022 0.00055
F11 -0.00088 -0.00148 0.00833
F12 0.00153 -0.00034 -0.00073
F13 0.00018 0.00240 -0.00192
F14 0.00053 -0.00185 0.00115
F15 0.00177 -0.00056 0.00175
F16 -0.00038 0.00364 -0.00583
F17 -0.02220 0.02579 -0.07656
F18 0.00105 0.00076 0.00077
F19 -0.00095 0.00041 -0.00001
F20 0.00734 -0.00379 -0.00505
F21 -0.00030 -0.00106 -0.00135
F22 -0.00041 -0.00017 0.00246
F23 0.00392 0.00281 0.01180
F24 -0.00047 0.00001 -0.00105
Na1 -0.00036 0.00039 0.00022
Na2 -0.00124 -0.00028 0.00474
Na3 0.00603 0.00207 0.00872
Na4 0.00036 0.00017 -0.00029
Si1 -0.00203 -0.00153 0.00291
Si2 0.00050 0.00527 -0.01422
Ti1 -0.00055 -0.00093 -0.00282
Ti2 0.01168 -0.01756 0.03344

F17 moved by 0.00000 -0.01500 0.00000
Li1 -0.00102 0.00702 -0.00001
Li2 -0.00014 -0.00397 -0.00037
Li3 0.00442 -0.00517 0.00105
Li4 -0.00075 0.00399 -0.00051
F1 0.01113 -0.02514 0.00564
F2 -0.00106 -0.00203 -0.00157
F3 0.00061 -0.00177 0.02267
F4 0.01043 -0.00335 -0.01417
F5 0.00087 -0.00256 -0.00282
F6 -0.00029 -0.00250 0.00306
F7 -0.00445 0.00034 0.00744
F8 -0.00195 0.00617 0.00096
F9 -0.00144 -0.00767 0.00032
F10 0.00138 -0.00355 0.00257
F11 0.00165 0.00450 0.00215
F12 0.00296 -0.00614 -0.00106
F13 0.00283 -0.00719 -0.00175
F14 0.00122 -0.00349 -0.00046
F15 0.00280 -0.00184 0.00171
F16 -0.00989 -0.02982 -0.00142
F17 -0.05500 0.19783 -0.02744
F18 0.00004 -0.00408 0.00020
F19 0.00054 -0.00319 0.00018
F20 0.01298 0.01735 0.00251
F21 0.00164 -0.01596 0.00007
F22 -0.00166 -0.00063 0.00044
F23 -0.00351 -0.00025 -0.00869
F24 -0.00045 -0.00406 -0.00287
Na1 0.00027 0.00525 -0.00027
Na2 -0.00220 -0.00723 0.00363
Na3 -0.00721 -0.01201 -0.00415
Na4 0.00080 0.00488 -0.00137
Si1 -0.00652 0.02218 0.00230
Si2 0.00091 -0.00443 -0.00209
Ti1 -0.00149 0.01003 -0.00040
Ti2 0.04155 -0.12155 0.01402

F17 moved by 0.00000 0.01500 0.00000
Li1 0.00118 -0.00716 -0.00008
Li2 0.00032 0.00408 0.00027
Li3 -0.00412 0.00599 -0.00139
Li4 0.00029 -0.00399 0.00001
F1 -0.01114 0.02712 -0.00710
F2 0.00091 -0.00050 0.00000
F3 0.00054 0.00121 -0.02427
F4 -0.01065 0.00346 0.01508
F5 0.00035 0.00329 0.00078
F6 -0.00015 0.00242 -0.00179
F7 0.00350 -0.00040 -0.00903
F8 0.00029 -0.00686 -0.00053
F9 -0.00024 0.00834 0.00011
F10 -0.00065 0.00413 -0.00027
F11 0.00110 -0.00436 -0.00288
F12 -0.00016 0.00592 0.00025
F13 -0.00196 0.00944 0.00066
F14 -0.00023 0.00120 -0.00068
F15 -0.00119 0.00188 -0.00061
F16 0.01099 0.02868 0.00239
F17 0.05063 -0.19066 0.02593
F18 0.00205 0.00618 0.00080
F19 -0.00281 0.00467 -0.00076
F20 -0.01517 -0.01839 -0.00315
F21 -0.00298 0.01661 0.00049
F22 0.00027 0.00032 0.00013
F23 0.00426 -0.00040 0.01107
F24 -0.00053 0.00403 0.00129
Na1 -0.00117 -0.00584 0.00105
Na2 0.00282 0.00826 -0.00419
Na3 0.00613 0.01263 0.00480
Na4 -0.00012 -0.00580 0.00070
Si1 0.00446 -0.02655 -0.00131
Si2 -0.00300 0.00901 0.00306
Ti1 0.00162 -0.01183 0.00042
Ti2 -0.03545 0.11390 -0.01174

F19 moved by -0.01500 0.00000 0.00000
Li1 -0.00086 0.00170 0.00027
Li2 0.00021 -0.00213 -0.00070
Li3 -0.00015 -0.00153 -0.00010
Li4 -0.00943 -0.00322 -0.00192
F1 -0.00093 0.00122 -0.00128
F2 0.00517 0.00585 0.00108
F3 0.00068 0.00073 -0.00213
F4 -0.00050 0.00070 0.00137
F5 -0.01422 0.00278 0.01406
F6 0.00300 0.00287 -0.01361
F7 -0.00106 0.00157 -0.00121
F8 -0.00134 0.00180 0.00039
F9 0.00114 -0.00032 -0.00230
F10 0.00055 -0.00122 0.00237
F11 0.00209 0.00256 -0.00049
F12 0.00179 -0.00136 -0.00085
F13 0.00107 0.00205 -0.00055
F14 -0.00214 0.00669 0.00040
F15 -0.03177 0.00245 -0.00566
F16 0.00157 0.00022 0.00051
F17 0.00071 0.00063 0.00031
F18 -0.04495 -0.01326 -0.00806
F19 0.18511 -0.08718 0.03491
F20 -0.00072 0.00043 -0.00029
F21 -0.00043 0.00106 -0.00028
F22 -0.00100 0.00061 0.00055
F23 0.00019 0.00110 0.00181
F24 0.00122 0.00050 0.00063
Na1 0.00122 0.00279 -0.00288
Na2 0.00027 -0.00111 -0.00042
Na3 -0.00032 -0.00150 0.00001
Na4 -0.00003 0.00227 -0.00253
Si1 -0.00459 -0.00314 0.00117
Si2 0.00156 -0.00624 -0.00074
Ti1 -0.09304 0.08143 -0.01550
Ti2 -0.00010 -0.00181 0.00117

F19 moved by 0.01500 0.00000 0.00000
Li1 0.00099 -0.00184 -0.00036
Li2 -0.00003 0.00226 0.00061
Li3 -0.00032 0.00154 -0.00039
Li4 0.00878 0.00274 0.00132
F1 0.00075 0.00140 -0.00031
F2 -0.00514 -0.00838 -0.00260
F3 0.00052 -0.00145 0.00012
F4 0.00006 -0.00060 -0.00011
F5 0.01521 -0.00192 -0.01564
F6 -0.00316 -0.00305 0.01475
F7 0.00008 -0.00154 -0.00040
F8 -0.00033 -0.00245 0.00004
F9 -0.00280 0.00100 0.00266
F10 0.00025 0.00185 -0.00011
F11 0.00071 -0.00235 -0.00032
F12 0.00104 0.00114 0.00002
F13 -0.00007 0.00021 -0.00059
F14 0.00305 -0.00888 -0.00153
F15 0.03300 -0.00233 0.00659
F16 0.00004 -0.00025 0.00058
F17 0.00137 -0.00272 0.00068
F18 0.04635 0.01489 0.00859
F19 -0.17961 0.08231 -0.03357
F20 -0.00155 -0.00190 -0.00029
F21 -0.00098 -0.00076 0.00086
F22 -0.00036 -0.00086 0.00002
F23 0.00055 -0.00169 0.00052
F24 -0.00217 -0.00047 -0.00213
Na1 -0.00196 -0.00336 0.00353
Na2 0.00041 0.00203 -0.00028
Na3 -0.00060 0.00209 0.00080
Na4 0.00124 -0.00355 0.00233
Si1 0.00239 -0.00133 -0.00010
Si2 -0.00369 0.01057 0.00175
Ti1 0.08568 -0.07585 0.01363
Ti2 0.00027 0.00351 -0.00115

F19 moved by -0.00006 0.00000 -0.01500
Li1 -0.00028 0.00141 0.00495
Li2 0.00023 -0.00059 -0.00095
Li3 -0.00018 -0.00057 0.00015
Li4 -0.00095 0.00069 -0.00651
F1 -0.00072 0.00201 -0.00252
F2 0.00200 -0.00093 0.00303
F3 0.00087 0.00022 -0.00194
F4 -0.00009 -0.00031 0.00016
F5 0.00982 -0.00618 0.00151
F6 -0.01453 0.01446 -0.01860
F7 -0.00044 0.00043 -0.00044
F8 -0.00095 0.00011 0.00046
F9 0.00091 0.00237 -0.00815
F10 0.00324 0.00431 -0.00343
F11 0.00149 0.00051 -0.00024
F12 0.00196 -0.00058 -0.00294
F13 0.00023 0.00129 -0.00212
F14 0.00006 -0.00010 0.00091
F15 0.00073 0.00156 -0.00227
F16 0.00057 -0.00055 -0.00059
F17 0.00089 -0.00059 0.00021
F18 -0.00767 -0.00181 0.00526
F19 0.03343 -0.02791 0.06770
F20 -0.00114 -0.00050 -0.00057
F21 -0.00063 0.00103 -0.00145
F22 -0.00097 -0.00028 0.00074
F23 0.00040 -0.00016 0.00139
F24 -0.00234 -0.00322 -0.00909
Na1 -0.00052 0.00073 -0.00138
Na2 0.00036 0.00019 -0.00027
Na3 -0.00043 0.00011 0.00028
Na4 -0.00391 0.00166 -0.00664
Si1 -0.00179 -0.00556 0.01299
Si2 -0.00058 0.00090 -0.00083
Ti1 -0.01960 0.01562 -0.03286
Ti2 0.00047 0.00023 0.00357

F19 moved by 0.00006 0.00000 0.01500
Li1 0.00048 -0.00161 -0.00502
Li2 -0.00006 0.00082 0.00088
Li3 -0.00029 0.00063 -0.00064
Li4 0.00050 -0.00081 0.00603
F1 0.00054 0.00062 0.00094
F2 -0.00217 -0.00179 -0.00464
F3 0.00034 -0.00096 -0.00002
F4 -0.00035 0.00039 0.00104
F5 -0.00883 0.00702 -0.00355
F6 0.01363 -0.01400 0.01927
F7 -0.00054 -0.00042 -0.00118
F8 -0.00071 -0.00082 -0.00003
F9 -0.00262 -0.00174 0.00884
F10 -0.00258 -0.00380 0.00577
F11 0.00129 -0.00033 -0.00057
F12 0.00082 0.00039 0.00214
F13 0.00074 0.00090 0.00098
F14 0.00090 -0.00209 -0.00205
F15 0.00120 -0.00166 0.00343
F16 0.00104 0.00055 0.00167
F17 0.00120 -0.00153 0.00079
F18 0.00986 0.00398 -0.00410
F19 -0.03654 0.02993 -0.06835
F20 -0.00114 -0.00099 -0.00002
F21 -0.00074 -0.00078 0.00202
F22 -0.00041 0.00001 -0.00017
F23 0.00034 -0.00046 0.00095
F24 0.00131 0.00308 0.00738
Na1 -0.00012 -0.00137 0.00161
Na2 0.00032 0.00077 -0.00044
Na3 -0.00048 0.00053 0.00055
Na4 0.00499 -0.00287 0.00623
Si1 -0.00029 0.00122 -0.01198
Si2 -0.00156 0.00357 0.00185
Ti1 0.02024 -0.01788 0.03352
Ti2 -0.00034 0.00149 -0.00356

F19 moved by 0.00000 -0.01500 0.00000
Li1 0.00055 -0.00362 -0.00067
Li2 0.00089 0.00634 0.00019
Li3 -0.00007 0.00331 -0.00045
Li4 0.00742 0.00619 0.00280
F1 0.00075 0.00105 0.00012
F2 0.00463 -0.01641 -0.00142
F3 0.00052 -0.00257 0.00069
F4 -0.00012 -0.00179 -0.00129
F5 0.00855 0.00549 -0.01118
F6 0.00434 0.00056 0.01903
F7 0.00029 -0.00340 0.00026
F8 0.00010 -0.00530 -0.00006
F9 -0.00091 0.00502 0.00222
F10 -0.00368 -0.00284 0.01004
F11 0.00007 -0.00485 -0.00016
F12 -0.00002 0.00329 0.00046
F13 -0.00076 -0.00148 0.00018
F14 0.00657 -0.01596 -0.00192
F15 0.01490 -0.01055 0.00786
F16 -0.00040 -0.00109 -0.00015
F17 0.00183 -0.00500 0.00084
F18 -0.00324 0.01899 -0.00251
F19 -0.08344 0.10851 -0.02834
F20 -0.00231 -0.00360 -0.00053
F21 0.00007 -0.00097 0.00086
F22 -0.00164 -0.00370 -0.00027
F23 0.00041 -0.00325 -0.00017
F24 -0.00285 -0.00146 -0.00876
Na1 -0.00222 -0.00872 0.00292
Na2 0.00033 0.00415 0.00000
Na3 -0.00080 0.00437 0.00104
Na4 0.00051 -0.00677 -0.00015
Si1 0.00090 -0.00533 -0.00297
Si2 -0.00388 0.01991 0.00223
Ti1 0.05157 -0.08720 0.00882
Ti2 0.00111 0.00867 -0.00003

F19 moved by 0.00000 0.01500 0.00000
Li1 -0.00039 0.00345 0.00060
Li2 -0.00073 -0.00613 -0.00028
Li3 -0.00039 -0.00327 -0.00005
Li4 -0.00808 -0.00683 -0.00338
F1 -0.00091 0.00152 -0.00170
F2 -0.00500 0.01432 -0.00015
F3 0.00069 0.00182 -0.00270
F4 -0.00032 0.00185 0.00254
F5 -0.00734 -0.00488 0.00924
F6 -0.00477 -0.00078 -0.01796
F7 -0.00126 0.00339 -0.00184
F8 -0.00176 0.00459 0.00048
F9 -0.00073 -0.00425 -0.00183
F10 0.00432 0.00340 -0.00756
F11 0.00271 0.00501 -0.00065
F12 0.00280 -0.00344 -0.00125
F13 0.00173 0.00371 -0.00131
F14 -0.00545 0.01338 0.00077
F15 -0.01345 0.01083 -0.00688
F16 0.00199 0.00104 0.00124
F17 0.00026 0.00286 0.00017
F18 0.00548 -0.01676 0.00355
F19 0.08595 -0.10827 0.02878
F20 0.00002 0.00209 -0.00006
F21 -0.00145 0.00126 -0.00028
F22 0.00026 0.00341 0.00084
F23 0.00033 0.00263 0.00247
F24 0.00185 0.00146 0.00705
Na1 0.00133 0.00806 -0.00217
Na2 0.00035 -0.00319 -0.00068
Na3 -0.00012 -0.00374 -0.00025
Na4 0.00037 0.00568 -0.00036
Si1 -0.00306 0.00075 0.00395
Si2 0.00170 -0.01538 -0.00119
Ti1 -0.05601 0.08724 -0.00969
Ti2 -0.00096 -0.00681 0.00006

F21 moved by -0.01500 0.00000 0.00000
Li1 0.00124 -0.00142 -0.00030
Li2 -0.00003 -0.00097 -0.00012
Li3 -0.00587 0.00984 -0.00054
Li4 -0.00124 0.00148 0.00024
F1 -0.00050 0.00291 -0.00106
F2 0.00035 0.00006 -0.00055
F3 0.00066 0.00026 -0.00117
F4 -0.00020 0.00078 0.00067
F5 0.00019 0.00113 -0.00118
F6 -0.00050 0.00068 0.00094
F7 -0.00433 0.00412 0.00550
F8 -0.00145 0.00062 0.00104
F9 0.00164 0.01725 0.00162
F10 -0.04172 0.01915 -0.02710
F11 0.00225 0.00085 -0.00026
F12 -0.00897 0.00012 -0.00017
F13 -0.05368 -0.01334 0.01475
F14 0.00169 -0.00202 0.00221
F15 0.00030 0.00078 0.00043
F16 0.00145 0.00131 0.00067
F17 0.00193 0.00132 0.00010
F18 0.00033 0.00203 0.00022
F19 -0.00086 0.00150 -0.00024
F20 -0.00147 0.00018 -0.00057
F21 0.26438 -0.11909 -0.04292
F22 -0.00279 -0.00192 0.00117
F23 -0.00050 0.00092 -0.00206
F24 -0.00366 0.00996 0.01978
Na1 -0.00159 0.00016 0.00086
Na2 -0.00056 0.00167 -0.00110
Na3 -0.00020 -0.00039 0.00053
Na4 0.00021 0.00138 -0.00105
Si1 -0.14806 0.06506 0.03246
Si2 0.00079 0.00265 -0.00395
Ti1 0.00056 -0.00454 0.00010
Ti2 0.00019 -0.00446 0.00058

F21 moved by 0.01500 0.00000 0.00000
Li1 -0.00111 0.00125 0.00023
Li2 0.00020 0.00116 0.00003
Li3 0.00607 -0.01079 0.00028
Li4 0.00073 -0.00152 -0.00070
F1 0.00032 -0.00029 -0.00052
F2 -0.00052 -0.00267 -0.00103
F3 0.00054 -0.00099 -0.00083
F4 -0.00024 -0.00071 0.00057
F5 0.00103 -0.00038 -0.00081
F6 0.00008 -0.00076 0.00027
F7 0.00338 -0.00423 -0.00726
F8 -0.00021 -0.00133 -0.00062
F9 -0.00298 -0.01695 -0.00120
F10 0.04143 -0.01788 0.02841
F11 0.00053 -0.00066 -0.00054
F12 0.01191 -0.00013 -0.00057
F13 0.05324 0.01501 -0.01516
F14 -0.00076 -0.00019 -0.00330
F15 0.00130 -0.00076 0.00065
F16 0.00014 -0.00133 0.00041
F17 0.00014 -0.00330 0.00089
F18 0.00176 0.00010 0.00076
F19 -0.00141 -0.00001 -0.00034
F20 -0.00082 -0.00171 -0.00002
F21 -0.25052 0.11128 0.03917
F22 0.00141 0.00165 -0.00060
F23 0.00119 -0.00153 0.00438
F24 0.00296 -0.00997 -0.02146
Na1 0.00072 -0.00079 -0.00003
Na2 0.00120 -0.00071 0.00040
Na3 -0.00073 0.00103 0.00029
Na4 0.00060 -0.00221 0.00022
Si1 0.13166 -0.06040 -0.02688
Si2 -0.00284 0.00177 0.00502
Ti1 -0.00044 0.00277 -0.00006
Ti2 0.00003 0.00620 -0.00054

F21 moved by -0.00006 0.00000 -0.01500
Li1 0.00002 0.00025 -0.00061
Li2 0.00004 0.00031 0.00021
Li3 -0.00529 0.00592 -0.00607
Li4 -0.00042 -0.00124 0.00723
F1 0.00000 0.00098 -0.00056
F2 -0.00011 -0.00145 -0.00100
F3 0.00055 -0.00024 -0.00088
F4 -0.00034 -0.00014 0.00106
F5 0.00105 0.00115 -0.00160
F6 0.00015 -0.00070 -0.00033
F7 0.00247 -0.00395 -0.00439
F8 -0.00102 -0.00030 -0.00126
F9 -0.00048 -0.00065 0.01063
F10 -0.03156 0.01325 -0.00863
F11 0.00150 -0.00058 -0.00202
F12 0.00170 -0.00168 0.00365
F13 0.01769 0.00507 0.00318
F14 0.00195 -0.00381 -0.01039
F15 0.00068 -0.00002 0.00024
F16 0.00087 -0.00005 0.00070
F17 0.00106 -0.00123 0.00214
F18 0.00161 0.00091 -0.00168
F19 -0.00171 0.00133 -0.00202
F20 -0.00087 -0.00018 0.00016
F21 -0.04000 0.01663 0.10835
F22 0.00020 -0.00009 -0.00229
F23 -0.00156 0.00244 -0.00723
F24 0.02323 -0.02318 -0.04155
Na1 0.00068 0.00229 0.00108
Na2 -0.00010 -0.00149 0.00074
Na3 -0.00046 0.00127 0.00016
Na4 0.00178 -0.00033 -0.00344
Si1 0.02929 -0.01697 -0.05879
Si2 -0.00231 0.00645 0.01256
Ti1 -0.00005 -0.00099 0.00341
Ti2 -0.00026 0.00101 -0.00126

F21 moved by 0.00006 0.00000 0.01500
Li1 0.00011 -0.00040 0.00053
Li2 0.00013 -0.00012 -0.00029
Li3 0.00471 -0.00573 0.00534
Li4 -0.00002 0.00119 -0.00774
F1 -0.00017 0.00162 -0.00103
F2 -0.00006 -0.00116 -0.00058
F3 0.00065 -0.00050 -0.00113
F4 -0.00010 0.00021 0.00018
F5 0.00016 -0.00041 -0.00038
F6 -0.00058 0.00062 0.00154
F7 -0.00337 0.00388 0.00274
F8 -0.00063 -0.00041 0.00168
F9 -0.00101 0.00087 -0.01025
F10 0.03182 -0.01246 0.01101
F11 0.00128 0.00074 0.00121
F12 0.00110 0.00148 -0.00449
F13 -0.01660 -0.00282 -0.00452
F14 -0.00092 0.00152 0.00893
F15 0.00092 0.00004 0.00084
F16 0.00073 0.00001 0.00038
F17 0.00102 -0.00084 -0.00114
F18 0.00048 0.00121 0.00268
F19 -0.00057 0.00018 0.00145
F20 -0.00140 -0.00130 -0.00074
F21 0.03977 -0.01734 -0.10762
F22 -0.00156 -0.00019 0.00285
F23 0.00236 -0.00316 0.00968
F24 -0.02510 0.02404 0.04129
Na1 -0.00159 -0.00293 -0.00023
Na2 0.00079 0.00244 -0.00142
Na3 -0.00045 -0.00063 0.00065
Na4 -0.00092 -0.00037 0.00252
Si1 -0.03174 0.01269 0.05916
Si2 0.00011 -0.00191 -0.01151
Ti1 0.00020 -0.00079 -0.00339
Ti2 0.00042 0.00077 0.00129

F21 moved by 0.00000 -0.01500 0.00000
Li1 -0.00321 0.00531 0.00067
Li2 0.00031 0.00272 -0.00001
Li3 0.01281 -0.01955 0.00430
Li4 -0.00009 -0.00342 0.00011
F1 0.00171 -0.00504 0.00013
F2 -0.00122 -0.00485 -0.00137
F3 0.00063 -0.00234 -0.00012
F4 0.00004 -0.00196 -0.00033
F5 0.00079 -0.00142 0.00072
F6 0.00047 -0.00183 -0.00098
F7 0.00283 -0.00241 -0.00751
F8 -0.00004 -0.00203 -0.00021
F9 0.02205 -0.06162 -0.00458
F10 0.01948 0.00409 0.01187
F11 0.00083 -0.00062 -0.00060
F12 0.00180 0.00159 -0.00213
F13 -0.01365 0.00827 0.00462
F14 -0.00078 0.00341 -0.00117
F15 0.00207 -0.00195 0.00089
F16 -0.00149 -0.00455 0.00000
F17 0.00238 -0.01758 0.00169
F18 0.00118 0.00056 0.00046
F19 -0.00022 -0.00039 0.00061
F20 -0.00185 -0.00429 -0.00014
F21 -0.11412 0.18107 0.01699
F22 0.00111 0.00251 0.00022
F23 0.00200 -0.00132 0.00821
F24 0.01065 0.00101 -0.02263
Na1 0.00112 0.00130 0.00321
Na2 0.00133 0.00192 -0.00237
Na3 -0.00024 0.00304 0.00132
Na4 -0.00057 -0.00831 0.00067
Si1 0.05655 -0.09557 -0.01337
Si2 -0.00215 -0.00172 0.00237
Ti1 -0.00114 0.00643 -0.00092
Ti2 -0.00139 0.01953 -0.00109

F21 moved by 0.00000 0.01500 0.00000
Li1 0.00341 -0.00547 -0.00077
Li2 -0.00014 -0.00253 -0.00007
Li3 -0.01187 0.01807 -0.00438
Li4 -0.00039 0.00337 -0.00061
F1 -0.00186 0.00760 -0.00170
F2 0.00103 0.00221 -0.00022
F3 0.00057 0.00160 -0.00184
F4 -0.00046 0.00203 0.00154
F5 0.00041 0.00213 -0.00273
F6 -0.00091 0.00174 0.00224
F7 -0.00371 0.00239 0.00578
F8 -0.00161 0.00134 0.00063
F9 -0.02468 0.06502 0.00517
F10 -0.01860 -0.00378 -0.00943
F11 0.00196 0.00083 -0.00021
F12 0.00102 -0.00184 0.00133
F13 0.01491 -0.00576 -0.00583
F14 0.00174 -0.00556 0.00008
F15 -0.00046 0.00195 0.00020
F16 0.00308 0.00451 0.00108
F17 -0.00030 0.01499 -0.00066
F18 0.00090 0.00150 0.00054
F19 -0.00204 0.00184 -0.00120
F20 -0.00039 0.00281 -0.00043
F21 0.11607 -0.18275 -0.01797
F22 -0.00246 -0.00274 0.00034
F23 -0.00122 0.00073 -0.00579
F24 -0.01164 -0.00129 0.02100
Na1 -0.00204 -0.00186 -0.00240
Na2 -0.00062 -0.00101 0.00165
Na3 -0.00067 -0.00241 -0.00048
Na4 0.00147 0.00768 -0.00172
Si1 -0.06330 0.09238 0.01565
Si2 0.00001 0.00602 -0.00130
Ti1 0.00129 -0.00806 0.00096
Ti2 0.00147 -0.01765 0.00108

Na1 moved by -0.01500 0.00000 0.00000
Li1 -0.00716 -0.00081 0.00070
Li2 0.00074 -0.00004 -0.00002
Li3 0.00009 -0.00019 -0.00017
Li4 -0.00354 -0.00142 0.00184
F1 -0.00394 0.00182 0.00037
F2 0.00083 -0.00122 -0.00110
F3 -0.00003 -0.00044 -0.00037
F4 -0.00034 0.00025 0.00038
F5 0.00223 0.00103 -0.00182
F6 -0.00355 0.00585 -0.00334
F7 -0.00063 0.00018 -0.00084
F8 -0.00090 -0.00013 0.00021
F9 -0.00091 0.00184 -0.00100
F10 0.00225 0.00025 0.00050
F11 0.00140 0.00027 -0.00044
F12 0.00095 0.00054 0.00326
F13 0.00214 0.00079 0.00010
F14 -0.00028 -0.00061 -0.00070
F15 0.00208 -0.00006 0.00148
F16 0.00006 -0.00102 0.00067
F17 0.00065 -0.00033 0.00040
F18 -0.00380 0.00761 -0.00596
F19 0.00040 -0.00102 -0.00046
F20 -0.00100 -0.00040 -0.00026
F21 -0.00185 0.00172 0.00143
F22 -0.00042 -0.00035 0.00028
F23 0.00002 -0.00010 0.00111
F24 -0.00507 -0.00643 0.00127
Na1 0.06018 0.00357 0.00627
Na2 0.00018 0.00015 -0.00042
Na3 -0.00056 0.00029 0.00049
Na4 0.00237 -0.00038 -0.00034
Si1 -0.01831 -0.00676 -0.00683
Si2 -0.00026 0.00179 0.00041
Ti1 -0.02792 -0.00455 0.00212
Ti2 0.00388 -0.00165 0.00029

Na1 moved by 0.01500 0.00000 0.00000
Li1 0.00732 0.00071 -0.00090
Li2 -0.00057 0.00022 -0.00007
Li3 -0.00057 0.00023 -0.00032
Li4 0.00308 0.00134 -0.00229
F1 0.00376 0.00088 -0.00201
F2 -0.00100 -0.00141 -0.00050
F3 0.00123 -0.00029 -0.00162
F4 -0.00009 -0.00017 0.00084
F5 -0.00101 -0.00029 -0.00020
F6 0.00206 -0.00539 0.00456
F7 -0.00035 -0.00017 -0.00077
F8 -0.00076 -0.00056 0.00021
F9 -0.00088 -0.00119 0.00127
F10 -0.00152 0.00036 0.00183
F11 0.00139 -0.00008 -0.00036
F12 0.00233 -0.00103 -0.00450
F13 -0.00117 0.00144 -0.00123
F14 0.00126 -0.00163 -0.00043
F15 -0.00039 0.00009 -0.00034
F16 0.00152 0.00098 0.00041
F17 0.00143 -0.00177 0.00060
F18 0.00650 -0.00573 0.00762
F19 -0.00278 0.00254 -0.00004
F20 -0.00127 -0.00108 -0.00032
F21 0.00046 -0.00144 -0.00085
F22 -0.00095 0.00008 0.00029
F23 0.00072 -0.00050 0.00122
F24 0.00363 0.00587 -0.00294
Na1 -0.06048 -0.00375 -0.00571
Na2 0.00050 0.00080 -0.00029
Na3 -0.00035 0.00034 0.00034
Na4 -0.00170 -0.00056 -0.00037
Si1 0.01621 0.00219 0.00770
Si2 -0.00190 0.00265 0.00060
Ti1 0.02802 0.00298 -0.00166
Ti2 -0.00368 0.00334 -0.00024

Na1 moved by -0.00006 0.00000 -0.01500
Li1 0.00035 0.00431 -0.00168
Li2 0.00018 -0.00287 -0.00036
Li3 -0.00008 -0.00126 -0.00027
Li4 0.00093 0.00466 -0.00101
F1 0.00329 -0.00033 -0.00449
F2 0.00120 0.00301 0.00070
F3 0.00125 -0.00037 -0.00388
F4 -0.00066 0.00020 0.00369
F5 -0.00077 -0.00012 0.00726
F6 0.00112 0.00009 -0.00874
F7 -0.00015 -0.00011 0.00067
F8 -0.00109 0.00033 0.00021
F9 -0.00125 0.00262 -0.00417
F10 0.00135 0.00151 0.00706
F11 0.00147 0.00001 -0.00037
F12 0.00466 -0.00032 -0.00582
F13 0.00041 0.00323 -0.00094
F14 0.00096 -0.00405 0.00003
F15 0.00199 0.00123 -0.00080
F16 0.00147 -0.00111 0.00142
F17 0.00140 -0.00171 0.00070
F18 -0.00506 0.00546 -0.00780
F19 -0.00444 0.00327 -0.00147
F20 -0.00153 -0.00139 -0.00043
F21 -0.00024 0.00296 0.00093
F22 -0.00057 -0.00104 0.00004
F23 0.00014 -0.00036 -0.00043
F24 -0.00179 0.00049 -0.00857
Na1 0.00544 0.00152 0.04847
Na2 0.00032 0.00009 0.00068
Na3 -0.00038 -0.00033 -0.00086
Na4 0.00054 0.00030 -0.01035
Si1 -0.00457 -0.01864 -0.00119
Si2 -0.00169 0.00472 0.00066
Ti1 -0.00156 -0.01621 -0.00784
Ti2 -0.00268 0.01020 -0.00154

Na1 moved by 0.00006 0.00000 0.01500
Li1 -0.00018 -0.00446 0.00164
Li2 -0.00002 0.00305 0.00026
Li3 -0.00039 0.00129 -0.00021
Li4 -0.00142 -0.00472 0.00049
F1 -0.00335 0.00326 0.00272
F2 -0.00136 -0.00563 -0.00227
F3 -0.00004 -0.00036 0.00188
F4 0.00023 -0.00013 -0.00247
F5 0.00194 0.00083 -0.00920
F6 -0.00149 -0.00021 0.01007
F7 -0.00083 0.00013 -0.00228
F8 -0.00057 -0.00102 0.00023
F9 -0.00079 -0.00202 0.00394
F10 -0.00060 -0.00089 -0.00475
F11 0.00132 0.00019 -0.00043
F12 -0.00148 -0.00007 0.00474
F13 0.00056 -0.00102 -0.00021
F14 0.00001 0.00186 -0.00115
F15 -0.00030 -0.00108 0.00203
F16 0.00012 0.00107 -0.00035
F17 0.00069 -0.00040 0.00029
F18 0.00781 -0.00355 0.00934
F19 0.00194 -0.00182 0.00149
F20 -0.00074 -0.00010 -0.00016
F21 -0.00112 -0.00266 -0.00038
F22 -0.00081 0.00077 0.00054
F23 0.00060 -0.00025 0.00277
F24 0.00086 -0.00042 0.00691
Na1 -0.00706 -0.00210 -0.04782
Na2 0.00036 0.00086 -0.00139
Na3 -0.00053 0.00095 0.00168
Na4 0.00017 -0.00130 0.00964
Si1 0.00234 0.01412 0.00237
Si2 -0.00044 -0.00029 0.00032
Ti1 0.00169 0.01456 0.00762
Ti2 0.00285 -0.00844 0.00162

Na1 moved by 0.00000 -0.01500 0.00000
Li1 -0.00097 0.00521 0.00303
Li2 0.00024 -0.00376 -0.00134
Li3 -0.00038 -0.00475 -0.00104
Li4 -0.00244 0.00051 0.00381
F1 -0.00453 0.00033 0.00083
F2 -0.00070 -0.00193 0.00000
F3 0.00000 0.00295 -0.00081
F4 0.00008 0.00171 -0.00095
F5 0.00034 -0.00288 0.00128
F6 0.00405 -0.00734 0.00451
F7 -0.00077 0.00242 -0.00139
F8 -0.00138 0.00356 0.00032
F9 -0.00232 -0.00678 0.00203
F10 0.00046 -0.00025 0.00314
F11 0.00217 0.00323 -0.00090
F12 0.00453 -0.00559 -0.00120
F13 0.00168 0.00474 0.00072
F14 -0.00026 0.00233 -0.00196
F15 0.00674 -0.00549 0.00321
F16 0.00042 0.00113 -0.00051
F17 -0.00047 0.00449 -0.00021
F18 0.00173 -0.01123 0.00238
F19 0.00193 -0.00763 0.00074
F20 0.00066 0.00331 -0.00008
F21 -0.00020 0.00170 0.00291
F22 0.00001 0.00259 -0.00067
F23 0.00028 0.00309 0.00061
F24 -0.00664 -0.00962 0.00157
Na1 0.00348 0.03891 0.00243
Na2 0.00042 -0.00367 -0.00085
Na3 -0.00043 -0.00234 0.00105
Na4 0.00055 0.00276 -0.00159
Si1 -0.00580 -0.00386 -0.01557
Si2 -0.00050 -0.01017 0.00293
Ti1 -0.00506 0.02108 -0.01566
Ti2 0.00305 -0.01879 0.00676

Na1 moved by 0.00000 0.01500 0.00000
Li1 0.00113 -0.00546 -0.00310
Li2 -0.00008 0.00393 0.00129
Li3 -0.00009 0.00478 0.00053
Li4 0.00194 -0.00050 -0.00428
F1 0.00460 0.00292 -0.00289
F2 0.00056 -0.00062 -0.00158
F3 0.00121 -0.00371 -0.00116
F4 -0.00052 -0.00162 0.00220
F5 0.00085 0.00364 -0.00326
F6 -0.00481 0.00740 -0.00324
F7 -0.00022 -0.00240 -0.00023
F8 -0.00028 -0.00425 0.00010
F9 0.00066 0.00743 -0.00157
F10 0.00029 0.00082 -0.00083
F11 0.00062 -0.00304 0.00008
F12 -0.00158 0.00533 0.00028
F13 -0.00071 -0.00256 -0.00185
F14 0.00124 -0.00455 0.00080
F15 -0.00505 0.00588 -0.00191
F16 0.00120 -0.00114 0.00161
F17 0.00255 -0.00659 0.00121
F18 0.00040 0.01341 -0.00134
F19 -0.00422 0.00915 -0.00134
F20 -0.00293 -0.00480 -0.00049
F21 -0.00115 -0.00146 -0.00231
F22 -0.00141 -0.00287 0.00124
F23 0.00046 -0.00367 0.00171
F24 0.00496 0.00895 -0.00325
Na1 -0.00388 -0.03996 -0.00115
Na2 0.00026 0.00462 0.00014
Na3 -0.00048 0.00296 -0.00023
Na4 0.00013 -0.00367 0.00089
Si1 0.00355 -0.00036 0.01653
Si2 -0.00163 0.01457 -0.00187
Ti1 0.00526 -0.02313 0.01564
Ti2 -0.00289 0.02057 -0.00686

Na2 moved by -0.01500 0.00000 0.00000
Li1 0.00020 0.00003 -0.00007
Li2 -0.00285 0.00098 -0.00108
Li3 -0.00811 0.00042 -0.00037
Li4 0.00116 0.00030 -0.00035
F1 0.00110 0.00054 -0.00081
F2 -0.00074 -0.00170 -0.00076
F3 -0.00129 0.00308 -0.00489
F4 0.00137 0.00025 -0.00031
F5 0.00056 0.00025 -0.00102
F6 -0.00048 -0.00015 0.00076
F7 0.00141 -0.00042 -0.00182
F8 -0.00315 -0.00493 0.00470
F9 -0.00104 0.00038 0.00013
F10 -0.00008 -0.00022 0.00160
F11 0.00288 0.00028 0.00034
F12 0.00154 -0.00090 -0.00049
F13 -0.00319 0.00132 -0.00218
F14 0.00168 0.00007 0.00048
F15 0.00101 0.00024 0.00054
F16 0.00080 -0.00055 0.00038
F17 0.00046 -0.00359 0.00180
F18 0.00098 0.00059 0.00048
F19 -0.00121 0.00073 -0.00027
F20 -0.00201 -0.00098 -0.00498
F21 -0.00156 0.00110 -0.00015
F22 -0.00094 0.00092 0.00170
F23 -0.00429 -0.00594 0.00222
F24 -0.00155 0.00016 -0.00141
Na1 -0.00062 -0.00023 0.00039
Na2 0.05768 -0.00191 -0.00292
Na3 0.00158 0.00010 0.00058
Na4 0.00006 -0.00045 -0.00038
Si1 0.00334 0.00000 0.00073
Si2 -0.02821 0.00547 -0.00003
Ti1 0.00084 -0.00061 0.00010
Ti2 -0.01737 0.00533 0.00687

Na2 moved by 0.01500 0.00000 0.00000
Li1 -0.00004 -0.00021 -0.00002
Li2 0.00300 -0.00084 0.00102
Li3 0.00765 -0.00032 -0.00027
Li4 -0.00164 -0.00035 -0.00015
F1 -0.00126 0.00207 -0.00078
F2 0.00057 -0.00091 -0.00082
F3 0.00279 -0.00420 0.00289
F4 -0.00180 -0.00017 0.00154
F5 0.00064 0.00048 -0.00098
F6 0.00004 0.00007 0.00048
F7 -0.00240 0.00043 0.00021
F8 0.00101 0.00405 -0.00380
F9 -0.00061 0.00031 0.00029
F10 0.00082 0.00084 0.00072
F11 0.00002 -0.00006 -0.00110
F12 0.00124 0.00072 -0.00032
F13 0.00417 0.00098 0.00099
F14 -0.00070 -0.00233 -0.00165
F15 0.00059 -0.00022 0.00054
F16 0.00081 0.00053 0.00070
F17 0.00176 0.00143 -0.00095
F18 0.00110 0.00151 0.00052
F19 -0.00106 0.00075 -0.00031
F20 -0.00073 -0.00083 0.00392
F21 0.00020 -0.00085 0.00073
F22 -0.00056 -0.00111 -0.00101
F23 0.00640 0.00586 0.00022
F24 0.00058 -0.00017 -0.00020
Na1 -0.00029 -0.00039 0.00043
Na2 -0.05786 0.00310 0.00197
Na3 -0.00248 0.00053 0.00024
Na4 0.00063 -0.00050 -0.00033
Si1 -0.00553 -0.00449 0.00032
Si2 0.02614 -0.00088 0.00150
Ti1 -0.00069 -0.00114 -0.00007
Ti2 0.01747 -0.00370 -0.00695

Na2 moved by -0.00006 0.00000 -0.01500
Li1 0.00017 -0.00115 -0.00004
Li2 -0.00044 0.00512 -0.00068
Li3 -0.00090 0.00314 -0.00236
Li4 -0.00060 -0.00422 -0.00085
F1 -0.00113 0.00452 -0.00165
F2 -0.00049 -0.00435 -0.00024
F3 0.00133 -0.00039 -0.00935
F4 -0.00115 0.00017 0.00611
F5 0.00033 0.00046 0.00047
F6 0.00002 0.00008 -0.00094
F7 0.00069 0.00050 0.00726
F8 0.00268 0.00163 -0.00515
F9 -0.00067 0.00026 0.00022
F10 0.00068 -0.00013 0.00458
F11 0.00439 0.00171 -0.00062
F12 0.00156 -0.00152 -0.00048
F13 -0.00259 0.00156 -0.00500
F14 0.00023 0.00197 0.00068
F15 0.00063 -0.00057 0.00023
F16 0.00204 0.00256 0.00162
F17 0.00065 0.00278 -0.00459
F18 0.00119 0.00209 0.00043
F19 -0.00120 0.00108 -0.00021
F20 -0.00379 -0.00098 -0.00690
F21 -0.00144 -0.00188 0.00136
F22 -0.00141 -0.00121 -0.00256
F23 -0.00179 0.00008 -0.00786
F24 -0.00136 -0.00056 -0.00408
Na1 -0.00052 -0.00080 0.00145
Na2 -0.00150 0.00543 0.04772
Na3 -0.00045 0.00152 -0.00958
Na4 0.00032 -0.00107 -0.00186
Si1 0.00129 0.00776 -0.00110
Si2 0.00083 -0.00928 -0.00655
Ti1 0.00065 0.00087 0.00008
Ti2 0.00174 -0.01719 -0.00006

Na2 moved by 0.00006 0.00000 0.01500
Li1 -0.00001 0.00097 -0.00003
Li2 0.00062 -0.00496 0.00057
Li3 0.00042 -0.00308 0.00192
Li4 0.00012 0.00419 0.00034
F1 0.00096 -0.00190 0.00005
F2 0.00033 0.00178 -0.00134
F3 -0.00014 -0.00029 0.00728
F4 0.00072 -0.00009 -0.00491
F5 0.00088 0.00027 -0.00247
F6 -0.00045 -0.00017 0.00218
F7 -0.00167 -0.00050 -0.00885
F8 -0.00479 -0.00248 0.00596
F9 -0.00098 0.00043 0.00020
F10 0.00007 0.00073 -0.00227
F11 -0.00141 -0.00156 0.00028
F12 0.00122 0.00133 -0.00033
F13 0.00342 0.00103 0.00361
F14 0.00074 -0.00422 -0.00179
F15 0.00098 0.00059 0.00086
F16 -0.00046 -0.00256 -0.00055
F17 0.00181 -0.00501 0.00485
F18 0.00089 0.00002 0.00057
F19 -0.00107 0.00040 -0.00037
F20 0.00108 -0.00077 0.00599
F21 0.00006 0.00213 -0.00080
F22 -0.00015 0.00117 0.00338
F23 0.00246 -0.00073 0.01025
F24 0.00038 0.00056 0.00246
Na1 -0.00040 0.00018 -0.00063
Na2 0.00290 -0.00452 -0.04817
Na3 -0.00049 -0.00096 0.01041
Na4 0.00037 0.00013 0.00115
Si1 -0.00345 -0.01218 0.00218
Si2 -0.00295 0.01382 0.00734
Ti1 -0.00052 -0.00264 -0.00008
Ti2 -0.00153 0.01887 0.00028

Na2 moved by 0.00000 -0.01500 0.00000
Li1 0.00033 -0.00448 -0.00032
Li2 0.00131 -0.00035 0.00283
Li3 0.00108 0.00658 0.00336
Li4 -0.00033 -0.00543 -0.00299
F1 -0.00123 0.00543 -0.00057
F2 0.00139 0.00349 -0.00114
F3 0.00317 -0.00828 0.00418
F4 -0.00093 -0.00015 0.00405
F5 0.00088 0.00257 -0.00147
F6 -0.00016 0.00290 -0.00005
F7 -0.00118 -0.00414 0.00017
F8 -0.00123 -0.01132 0.00202
F9 -0.00006 0.00449 -0.00072
F10 0.00032 0.00262 -0.00050
F11 0.00045 -0.00676 0.00092
F12 0.00006 0.00416 -0.00069
F13 0.00310 -0.00273 0.00147
F14 0.00034 -0.00151 0.00144
F15 -0.00093 0.00311 -0.00045
F16 0.00144 0.00200 0.00243
F17 0.00240 -0.00883 0.00135
F18 0.00209 0.00639 0.00114
F19 -0.00270 0.00441 -0.00057
F20 -0.00415 -0.00702 -0.00263
F21 0.00049 0.00161 -0.00167
F22 -0.00259 -0.00795 0.00044
F23 -0.00525 -0.00790 0.00326
F24 0.00025 0.00509 -0.00179
Na1 -0.00077 -0.00445 0.00002
Na2 -0.00226 0.04114 0.00480
Na3 -0.00055 0.00355 -0.00039
Na4 0.00032 -0.00335 0.00025
Si1 -0.00288 -0.01961 0.00920
Si2 0.00301 0.02452 -0.01186
Ti1 0.00003 -0.01582 0.00157
Ti2 0.00470 -0.00399 -0.01758

Na2 moved by 0.00000 0.01500 0.00000
Li1 -0.00016 0.00431 0.00023
Li2 -0.00112 0.00058 -0.00289
Li3 -0.00155 -0.00661 -0.00382
Li4 -0.00015 0.00540 0.00255
F1 0.00108 -0.00287 -0.00100
F2 -0.00157 -0.00610 -0.00046
F3 -0.00135 0.00681 -0.00617
F4 0.00050 0.00020 -0.00282
F5 0.00033 -0.00184 -0.00053
F6 -0.00027 -0.00297 0.00127
F7 0.00020 0.00418 -0.00176
F8 -0.00048 0.01065 -0.00154
F9 -0.00160 -0.00380 0.00117
F10 0.00042 -0.00200 0.00283
F11 0.00234 0.00696 -0.00172
F12 0.00273 -0.00434 -0.00011
F13 -0.00234 0.00551 -0.00307
F14 0.00061 -0.00067 -0.00258
F15 0.00254 -0.00309 0.00153
F16 0.00012 -0.00204 -0.00134
F17 -0.00030 0.00666 -0.00032
F18 0.00000 -0.00429 -0.00016
F19 0.00043 -0.00293 -0.00001
F20 0.00166 0.00543 0.00187
F21 -0.00189 -0.00132 0.00227
F22 0.00100 0.00804 0.00046
F23 0.00618 0.00733 -0.00089
F24 -0.00124 -0.00516 0.00022
Na1 -0.00013 0.00384 0.00080
Na2 0.00280 -0.04028 -0.00516
Na3 -0.00036 -0.00288 0.00121
Na4 0.00037 0.00239 -0.00096
Si1 0.00069 0.01520 -0.00835
Si2 -0.00517 -0.02030 0.01277
Ti1 0.00010 0.01406 -0.00150
Ti2 -0.00444 0.00594 0.01751

Si1 moved by -0.01500 0.00000 0.00000
Li1 0.01557 0.00934 -0.00370
Li2 -0.00013 0.00056 0.00014
Li3 -0.02631 0.00762 -0.00445
Li4 0.00644 0.00026 -0.00953
F1 0.00352 -0.00318 0.00005
F2 -0.00094 -0.00228 -0.00112
F3 0.00080 -0.00072 -0.00079
F4 0.00029 -0.00015 0.00080
F5 -0.00237 -0.00337 0.00355
F6 -0.00477 0.00025 0.00193
F7 0.00455 -0.00100 -0.00067
F8 0.00025 -0.00081 0.00013
F9 -0.06722 -0.03256 0.01007
F10 -0.05675 -0.00169 -0.03181
F11 0.00117 -0.00113 -0.00038
F12 -0.12530 0.05283 0.02335
F13 -0.07775 -0.06312 0.01337
F14 0.00243 -0.00306 -0.00269
F15 0.00085 -0.00050 0.00036
F16 0.00126 0.00164 0.00099
F17 0.00040 -0.00652 0.00146
F18 -0.00074 -0.00090 -0.00112
F19 -0.00462 0.00274 -0.00102
F20 0.00148 0.00204 0.00019
F21 -0.13325 0.05571 0.02927
F22 0.00110 0.00093 -0.00093
F23 0.00454 -0.00258 0.00421
F24 -0.05756 -0.00347 -0.03772
Na1 -0.01775 -0.00490 -0.00289
Na2 0.00477 -0.00130 0.00199
Na3 0.00036 -0.00025 -0.00021
Na4 -0.02683 -0.00447 0.00144
Si1 0.56093 -0.00653 0.00768
Si2 -0.01036 0.00530 0.00130
Ti1 0.00841 0.00187 -0.00122
Ti2 -0.00648 0.00339 -0.00251

Si1 moved by 0.01500 0.00000 0.00000
Li1 -0.01531 -0.00948 0.00361
Li2 0.00029 -0.00039 -0.00022
Li3 0.02594 -0.00787 0.00394
Li4 -0.00691 -0.00030 0.00904
F1 -0.00368 0.00578 -0.00163
F2 0.00077 -0.00033 -0.00046
F3 0.00040 -0.00002 -0.00121
F4 -0.00072 0.00023 0.00043
F5 0.00354 0.00408 -0.00550
F6 0.00432 -0.00032 -0.00069
F7 -0.00554 0.00102 -0.00093
F8 -0.00192 0.00012 0.00030
F9 0.06685 0.03623 -0.01028
F10 0.05799 0.00231 0.03413
F11 0.00163 0.00133 -0.00043
F12 0.11614 -0.04459 -0.02106
F13 0.07752 0.06143 -0.01364
F14 -0.00142 0.00084 0.00158
F15 0.00074 0.00052 0.00072
F16 0.00034 -0.00164 0.00009
F17 0.00170 0.00446 -0.00046
F18 0.00278 0.00301 0.00209
F19 0.00236 -0.00123 0.00044
F20 -0.00377 -0.00354 -0.00077
F21 0.14647 -0.06437 -0.03310
F22 -0.00253 -0.00123 0.00150
F23 -0.00381 0.00202 -0.00195
F24 0.05611 0.00349 0.03632
Na1 0.01677 0.00446 0.00388
Na2 -0.00410 0.00227 -0.00271
Na3 -0.00127 0.00088 0.00104
Na4 0.02752 0.00372 -0.00257
Si1 -0.56593 0.00330 -0.00546
Si2 0.00827 -0.00088 -0.00026
Ti1 -0.00820 -0.00364 0.00123
Ti2 0.00663 -0.00166 0.00254

Si1 moved by -0.00006 0.00000 -0.01500
Li1 -0.00338 -0.00062 0.00836
Li2 0.00024 -0.00012 -0.00090
Li3 0.00471 -0.00294 0.00975
Li4 0.00645 0.00200 -0.05158
F1 -0.00112 0.00311 -0.00238
F2 0.00002 -0.00093 0.00082
F3 0.00093 -0.00069 -0.00195
F4 0.00007 0.00009 -0.00043
F5 -0.00016 -0.00611 0.00654
F6 -0.00216 0.00531 0.00729
F7 0.00126 0.00434 0.00431
F8 -0.00091 -0.00116 0.00321
F9 0.00722 0.01242 -0.05610
F10 -0.03921 -0.00968 -0.17948
F11 0.00123 0.00094 0.00333
F12 0.02167 -0.01299 -0.05899
F13 0.01164 0.02766 -0.05600
F14 -0.00128 0.00232 0.01265
F15 0.00156 0.00027 0.00273
F16 0.00004 -0.00102 -0.00043
F17 0.00098 0.00070 -0.00190
F18 0.00103 0.00355 0.01519
F19 -0.00050 -0.00277 0.01221
F20 -0.00238 -0.00246 -0.00162
F21 0.02800 -0.01392 -0.05835
F22 -0.00512 -0.00191 0.01232
F23 0.00335 -0.00433 0.00708
F24 -0.03639 -0.00479 -0.16463
Na1 -0.00774 -0.01634 -0.00142
Na2 0.00056 0.00922 -0.00203
Na3 -0.00055 -0.00209 0.00060
Na4 -0.00054 0.01187 -0.00722
Si1 0.00782 0.00061 0.58932
Si2 -0.00035 0.00023 -0.02650
Ti1 0.00048 -0.00032 -0.02926
Ti2 0.00250 0.00053 0.00500

Si1 moved by 0.00006 0.00000 0.01500
Li1 0.00358 0.00027 -0.00844
Li2 -0.00007 0.00029 0.00082
Li3 -0.00516 0.00309 -0.01023
Li4 -0.00693 -0.00203 0.05113
F1 0.00095 -0.00046 0.00080
F2 -0.00020 -0.00172 -0.00242
F3 0.00027 -0.00005 0.00000
F4 -0.00050 -0.00001 0.00162
F5 0.00139 0.00680 -0.00862
F6 0.00173 -0.00545 -0.00597
F7 -0.00223 -0.00429 -0.00602
F8 -0.00075 0.00051 -0.00278
F9 -0.00933 -0.01258 0.05688
F10 0.03335 0.00925 0.16064
F11 0.00155 -0.00071 -0.00414
F12 -0.01804 0.01225 0.05766
F13 -0.01007 -0.02439 0.05420
F14 0.00218 -0.00445 -0.01376
F15 0.00007 -0.00029 -0.00163
F16 0.00156 0.00102 0.00151
F17 0.00112 -0.00286 0.00289
F18 0.00107 -0.00158 -0.01425
F19 -0.00175 0.00413 -0.01275
F20 0.00009 0.00094 0.00105
F21 -0.03000 0.01457 0.05959
F22 0.00384 0.00175 -0.01178
F23 -0.00262 0.00376 -0.00466
F24 0.04241 0.00633 0.18426
Na1 0.00693 0.01581 0.00211
Na2 0.00011 -0.00831 0.00124
Na3 -0.00036 0.00271 0.00026
Na4 0.00123 -0.01272 0.00665
Si1 -0.01089 -0.00563 -0.58818
Si2 -0.00183 0.00397 0.02753
Ti1 -0.00037 -0.00115 0.02930
Ti2 -0.00235 0.00122 -0.00497

Si1 moved by 0.00000 -0.01500 0.00000
Li1 0.01106 -0.03620 -0.00079
Li2 -0.00096 -0.01020 0.00008
Li3 -0.00897 -0.01968 -0.00256
Li4 -0.00007 0.01413 -0.00240
F1 -0.00689 0.02545 -0.00363
F2 0.00356 0.01038 0.00101
F3 -0.00001 0.00746 -0.00091
F4 -0.00012 0.00732 0.00211
F5 0.00000 0.00617 -0.01308
F6 -0.00270 0.00686 0.01274
F7 0.00226 0.00337 0.00980
F8 -0.00240 0.00802 0.00038
F9 -0.03771 -0.11926 0.01441
F10 -0.00036 -0.05412 -0.00304
F11 0.00321 0.00504 -0.00085
F12 0.05688 -0.09269 -0.01543
F13 -0.06967 -0.17515 0.02908
F14 0.00344 -0.01010 0.00086
F15 -0.00296 0.00594 0.00000
F16 0.00894 0.01510 0.00225
F17 -0.00631 0.02338 -0.00018
F18 0.00082 -0.00559 0.00358
F19 -0.00206 -0.00224 -0.00368
F20 0.00727 0.01691 0.00101
F21 0.06382 -0.09436 -0.01533
F22 -0.00114 -0.00405 -0.00390
F23 0.00047 0.00255 -0.01023
F24 -0.00649 -0.05694 -0.01083
Na1 -0.00490 -0.00212 -0.01590
Na2 0.00258 -0.01697 0.00968
Na3 -0.00003 -0.01206 -0.00212
Na4 -0.00282 0.02185 0.01122
Si1 -0.00394 0.60775 0.00277
Si2 -0.00416 -0.00005 0.00239
Ti1 0.00297 -0.01470 0.00121
Ti2 -0.00264 -0.06114 -0.00018

Si1 moved by 0.00000 0.01500 0.00000
Li1 -0.01105 0.03649 0.00070
Li2 0.00113 0.01038 -0.00016
Li3 0.00849 0.01976 0.00206
Li4 -0.00039 -0.01416 0.00191
F1 0.00673 -0.02286 0.00203
F2 -0.00371 -0.01294 -0.00259
F3 0.00121 -0.00819 -0.00109
F4 -0.00031 -0.00724 -0.00087
F5 0.00124 -0.00542 0.01123
F6 0.00229 -0.00696 -0.01170
F7 -0.00321 -0.00342 -0.01134
F8 0.00075 -0.00875 0.00005
F9 0.04332 0.13241 -0.01675
F10 0.00167 0.05489 0.00730
F11 -0.00044 -0.00490 0.00006
F12 -0.05876 0.09471 0.01578
F13 0.06113 0.16206 -0.02628
F14 -0.00242 0.00778 -0.00201
F15 0.00455 -0.00588 0.00107
F16 -0.00737 -0.01516 -0.00116
F17 0.00831 -0.02535 0.00119
F18 0.00128 0.00785 -0.00257
F19 -0.00025 0.00384 0.00310
F20 -0.00953 -0.01838 -0.00160
F21 -0.06141 0.09359 0.01488
F22 -0.00027 0.00369 0.00445
F23 0.00024 -0.00321 0.01249
F24 0.00491 0.05665 0.00729
Na1 0.00405 0.00138 0.01681
Na2 -0.00191 0.01784 -0.01025
Na3 -0.00089 0.01267 0.00289
Na4 0.00353 -0.02297 -0.01190
Si1 0.00503 -0.61046 -0.00322
Si2 0.00202 0.00475 -0.00137
Ti1 -0.00283 0.01269 -0.00117
Ti2 0.00285 0.06284 0.00023

Ti1 moved by -0.01500 0.00000 0.00000
Li1 0.00966 0.00020 0.01134
Li2 -0.02736 0.01129 0.00659
Li3 -0.00053 0.00082 -0.00051
Li4 0.01704 0.01015 0.00338
F1 0.00322 -0.00282 0.00310
F2 -0.04603 -0.06653 -0.01829
F3 0.00721 -0.00148 -0.00258
F4 0.00473 -0.00378 -0.00493
F5 -0.03500 -0.00583 0.05034
F6 -0.03275 -0.00121 0.03907
F7 0.00020 -0.00070 -0.00099
F8 -0.00105 -0.00388 -0.00078
F9 -0.00287 -0.00178 0.00119
F10 -0.00460 0.00010 0.00195
F11 0.00350 0.00134 -0.00104
F12 -0.00242 0.00182 -0.00006
F13 -0.00056 0.00044 -0.00049
F14 0.00432 -0.00490 -0.00138
F15 -0.14115 0.06554 -0.04561
F16 0.00373 0.00211 0.00266
F17 0.00251 -0.00261 0.00113
F18 -0.04238 -0.03827 -0.01126
F19 -0.08634 0.05114 -0.01888
F20 -0.00132 -0.00178 0.00011
F21 -0.00019 -0.00107 0.00016
F22 -0.00061 0.00129 -0.00005
F23 0.00124 -0.00082 0.00061
F24 -0.00387 -0.00311 -0.00396
Na1 -0.02844 -0.00560 -0.00132
Na2 0.00111 0.00043 0.00023
Na3 0.00333 -0.00268 -0.00238
Na4 -0.01703 -0.00512 0.00144
Si1 0.00721 0.00070 0.00088
Si2 -0.00762 0.00494 0.00296
Ti1 0.42816 -0.00480 -0.01197
Ti2 -0.01506 0.00643 -0.00118

Ti1 moved by 0.01500 0.00000 0.00000
Li1 -0.00949 -0.00038 -0.01145
Li2 0.02735 -0.01076 -0.00663
Li3 0.00006 -0.00078 0.00001
Li4 -0.01759 -0.01025 -0.00388
F1 -0.00342 0.00541 -0.00462
F2 0.04585 0.06650 0.01727
F3 -0.00596 0.00073 0.00061
F4 -0.00516 0.00381 0.00606
F5 0.03685 0.00652 -0.05201
F6 0.03152 0.00114 -0.03778
F7 -0.00118 0.00072 -0.00062
F8 -0.00063 0.00318 0.00121
F9 0.00126 0.00245 -0.00076
F10 0.00536 0.00049 0.00036
F11 -0.00070 -0.00113 0.00022
F12 0.00519 -0.00204 -0.00074
F13 0.00155 0.00178 -0.00064
F14 -0.00335 0.00271 0.00024
F15 0.13004 -0.05823 0.04206
F16 -0.00205 -0.00209 -0.00155
F17 -0.00042 0.00050 -0.00013
F18 0.04429 0.03859 0.01185
F19 0.09240 -0.05656 0.02027
F20 -0.00095 0.00029 -0.00070
F21 -0.00119 0.00135 0.00041
F22 -0.00077 -0.00157 0.00063
F23 -0.00050 0.00022 0.00172
F24 0.00292 0.00310 0.00239
Na1 0.02749 0.00473 0.00169
Na2 -0.00042 0.00050 -0.00093
Na3 -0.00423 0.00325 0.00318
Na4 0.01781 0.00402 -0.00197
Si1 -0.00940 -0.00510 0.00011
Si2 0.00549 -0.00054 -0.00195
Ti1 -0.42313 0.00208 0.01442
Ti2 0.01511 -0.00466 0.00118

Ti1 moved by -0.00006 0.00000 -0.01500
Li1 -0.01106 -0.00380 -0.06098
Li2 -0.00636 0.00409 0.01081
Li3 -0.00037 0.00046 -0.00151
Li4 0.00387 -0.00025 0.00982
F1 0.00287 -0.00530 0.01628
F2 -0.01732 -0.03958 -0.03246
F3 -0.00259 -0.00525 0.00690
F4 -0.00498 0.00532 0.00967
F5 0.05239 0.01535 -0.15993
F6 0.04869 0.01023 -0.16243
F7 -0.00057 -0.00004 -0.00188
F8 -0.00074 -0.00145 -0.00190
F9 -0.00052 -0.00125 0.01594
F10 0.00195 -0.00540 0.00648
F11 0.00238 0.00108 -0.00185
F12 0.00149 0.00186 0.01323
F13 0.00084 0.00131 0.00238
F14 0.00149 -0.00229 -0.00262
F15 -0.04733 0.02098 -0.04009
F16 0.00817 0.00407 0.01529
F17 0.00177 -0.00150 0.00334
F18 -0.00765 -0.01141 -0.03297
F19 -0.01658 0.01065 -0.03378
F20 0.00001 -0.00073 0.00327
F21 -0.00062 -0.00079 0.00369
F22 -0.00013 0.00095 -0.00100
F23 0.00032 -0.00029 0.00020
F24 -0.00031 0.00583 0.00598
Na1 0.00133 -0.01605 -0.00724
Na2 0.00043 0.00200 -0.00025
Na3 -0.00017 -0.00652 -0.00123
Na4 0.00712 0.01700 -0.00063
Si1 -0.00224 -0.00117 -0.02877
Si2 -0.00363 0.00243 0.00552
Ti1 -0.01083 -0.00549 0.48223
Ti2 -0.00113 0.00492 -0.03996

Ti1 moved by 0.00006 0.00000 0.01500
Li1 0.01122 0.00363 0.06090
Li2 0.00649 -0.00409 -0.01087
Li3 -0.00009 -0.00042 0.00101
Li4 -0.00435 0.00041 -0.01029
F1 -0.00290 0.00772 -0.01786
F2 0.01670 0.03610 0.02978
F3 0.00381 0.00446 -0.00904
F4 0.00457 -0.00529 -0.00828
F5 -0.05817 -0.01708 0.17499
F6 -0.04300 -0.00959 0.14703
F7 -0.00041 0.00006 0.00032
F8 -0.00094 0.00082 0.00232
F9 -0.00117 0.00211 -0.01551
F10 -0.00121 0.00606 -0.00404
F11 0.00042 -0.00086 0.00105
F12 0.00128 -0.00192 -0.01404
F13 0.00014 0.00095 -0.00352
F14 -0.00050 0.00002 0.00148
F15 0.04918 -0.02102 0.04234
F16 -0.00674 -0.00430 -0.01422
F17 0.00032 -0.00066 -0.00233
F18 0.01028 0.01462 0.03450
F19 0.01325 -0.00831 0.03266
F20 -0.00230 -0.00081 -0.00385
F21 -0.00077 0.00110 -0.00311
F22 -0.00125 -0.00124 0.00156
F23 0.00041 -0.00032 0.00209
F24 -0.00069 -0.00579 -0.00770
Na1 -0.00222 0.01529 0.00825
Na2 0.00026 -0.00106 -0.00041
Na3 -0.00073 0.00713 0.00195
Na4 -0.00655 -0.01805 -0.00024
Si1 0.00014 -0.00358 0.02978
Si2 0.00149 0.00200 -0.00450
Ti1 0.01266 0.00470 -0.48267
Ti2 0.00135 -0.00280 0.03998

Ti1 moved by 0.00000 -0.01500 0.00000
Li1 0.00008 0.01831 0.00342
Li2 -0.00954 -0.02048 0.00265
Li3 -0.00113 -0.01297 -0.00044
Li4 0.01032 -0.03723 -0.00032
F1 0.00330 -0.01187 -0.00251
F2 -0.07256 -0.16917 -0.03764
F3 0.00394 0.00420 -0.01372
F4 -0.00137 0.00343 0.01512
F5 -0.01043 -0.03140 0.02116
F6 0.00001 -0.02995 0.00336
F7 -0.00097 0.01157 -0.00133
F8 -0.00543 0.02119 0.00041
F9 -0.00224 -0.00660 -0.00270
F10 -0.00224 0.00657 -0.01238
F11 0.00683 0.01780 -0.00183
F12 0.00136 -0.00232 0.00238
F13 0.00430 0.01349 -0.00211
F14 -0.00338 0.02047 0.00063
F15 0.06582 -0.06609 0.01973
F16 0.00178 -0.00446 0.00676
F17 -0.00053 0.00993 0.00055
F18 -0.05072 -0.12175 -0.01919
F19 0.07983 -0.08732 0.01664
F20 0.00155 0.00704 0.00034
F21 -0.00435 0.00737 0.00020
F22 0.00466 0.01849 0.00015
F23 0.00074 0.01054 0.00092
F24 -0.00095 0.00551 0.01209
Na1 -0.00424 0.02193 -0.01498
Na2 0.00061 -0.01447 0.00137
Na3 0.00204 -0.01933 -0.00885
Na4 -0.00420 -0.00538 0.01778
Si1 0.00169 -0.01579 0.00093
Si2 -0.00362 -0.05980 0.00087
Ti1 -0.00552 0.52135 -0.00616
Ti2 -0.00547 -0.00277 -0.00379

Ti1 moved by 0.00000 0.01500 0.00000
Li1 0.00007 -0.01845 -0.00351
Li2 0.00983 0.02057 -0.00279
Li3 0.00066 0.01298 -0.00005
Li4 -0.01061 0.03670 -0.00019
F1 -0.00355 0.01461 0.00086
F2 0.08084 0.18049 0.04035
F3 -0.00278 -0.00485 0.01183
F4 0.00098 -0.00328 -0.01399
F5 0.01230 0.03288 -0.02502
F6 -0.00101 0.02985 -0.00002
F7 -0.00001 -0.01154 -0.00031
F8 0.00383 -0.02193 0.00003
F9 0.00057 0.00715 0.00313
F10 0.00296 -0.00599 0.01451
F11 -0.00407 -0.01762 0.00102
F12 0.00144 0.00202 -0.00319
F13 -0.00332 -0.01128 0.00098
F14 0.00433 -0.02261 -0.00176
F15 -0.06669 0.06618 -0.01937
F16 -0.00012 0.00455 -0.00572
F17 0.00258 -0.01193 0.00042
F18 0.04675 0.11371 0.01777
F19 -0.07734 0.08713 -0.01621
F20 -0.00377 -0.00844 -0.00091
F21 0.00296 -0.00713 0.00036
F22 -0.00600 -0.01869 0.00043
F23 0.00001 -0.01113 0.00144
F24 -0.00004 -0.00557 -0.01355
Na1 0.00329 -0.02228 0.01576
Na2 0.00008 0.01540 -0.00213
Na3 -0.00296 0.02003 0.00981
Na4 0.00483 0.00456 -0.01832
Si1 -0.00382 0.01161 0.00012
Si2 0.00144 0.06418 0.00015
Ti1 0.00069 -0.52598 0.00370
Ti2 0.00562 0.00410 0.00388
```

### The stretched cell

Its vectors, as rows in Å, are:

```
 -5.1326    0.0000    0.0013
 -0.0287    0.0000   -7.2387
  0.0000  -10.6153    0.0000
```

It returned this stress in GPa, positive in tension:

```
0.5969  0.0000  0.0004
0.0000  0.5939  0.0000
0.0004  0.0000  0.5971
```

So its pressure is -0.5917 GPa from the relaxed cell's -0.0043, at a volume +1.20% from it. The largest force left on an atom is 2.5 meV/Å. Its displaced cells returned these forces in eV/Å, with the shifts in Å:

```
at rest
Li1 0.00009 -0.00007 -0.00005
Li2 0.00009 0.00007 -0.00005
Li3 -0.00024 0.00004 -0.00022
Li4 -0.00024 -0.00004 -0.00022
F1 -0.00007 0.00119 -0.00072
F2 -0.00007 -0.00119 -0.00072
F3 0.00044 -0.00032 -0.00089
F4 -0.00012 0.00001 0.00054
F5 0.00044 0.00032 -0.00089
F6 -0.00012 -0.00001 0.00054
F7 -0.00041 -0.00001 -0.00078
F8 -0.00080 -0.00037 0.00020
F9 -0.00080 0.00037 0.00020
F10 0.00036 0.00026 0.00116
F11 0.00138 0.00008 -0.00038
F12 0.00138 -0.00008 -0.00038
F13 0.00049 0.00107 -0.00054
F14 0.00049 -0.00107 -0.00054
F15 0.00076 0.00005 0.00050
F16 0.00076 -0.00005 0.00050
F17 0.00098 -0.00099 0.00046
F18 0.00098 0.00099 0.00046
F19 -0.00112 0.00074 -0.00026
F20 -0.00112 -0.00074 -0.00026
F21 -0.00066 0.00012 0.00025
F22 -0.00066 -0.00012 0.00025
F23 0.00036 -0.00026 0.00116
F24 -0.00041 0.00001 -0.00078
Na1 -0.00041 -0.00030 0.00038
Na2 0.00030 0.00046 -0.00035
Na3 -0.00041 0.00030 0.00038
Na4 0.00030 -0.00046 -0.00035
Si1 -0.00107 -0.00221 0.00050
Si2 -0.00107 0.00221 0.00050
Ti1 0.00010 -0.00086 0.00002
Ti2 0.00010 0.00086 0.00002

Li1 moved by -0.01500 0.00000 0.00000
Li1 0.04933 -0.00014 0.00209
Li2 -0.00038 0.00010 0.00002
Li3 -0.00061 0.00068 -0.00036
Li4 0.00011 0.00011 -0.00024
F1 -0.00522 -0.00509 0.00536
F2 -0.00071 -0.00127 -0.00071
F3 0.00232 -0.00085 -0.00165
F4 0.00144 -0.00089 0.00162
F5 -0.00733 -0.00113 -0.00091
F6 -0.00716 0.00008 0.00340
F7 -0.00036 -0.00032 -0.00075
F8 -0.00077 -0.00071 0.00016
F9 -0.00924 -0.00335 0.00184
F10 -0.00198 -0.00057 0.00079
F11 0.00141 -0.00014 -0.00038
F12 -0.00613 0.00490 0.00065
F13 -0.00037 0.00179 -0.00042
F14 0.00069 -0.00142 -0.00064
F15 -0.00031 0.00046 0.00002
F16 0.00094 -0.00465 0.00584
F17 0.00292 -0.00205 0.00096
F18 0.00039 0.00120 0.00075
F19 -0.00202 0.00119 -0.00060
F20 -0.00096 -0.00153 -0.00012
F21 0.00046 -0.00314 0.00020
F22 -0.00077 -0.00034 0.00020
F23 0.00045 -0.00051 0.00112
F24 -0.00194 -0.00150 0.00083
Na1 -0.00749 -0.00132 0.00067
Na2 0.00041 0.00070 -0.00027
Na3 0.00024 0.00014 0.00048
Na4 -0.00255 -0.00164 -0.00084
Si1 0.01423 0.00839 -0.00297
Si2 -0.00127 0.00323 0.00065
Ti1 0.00937 -0.00089 -0.01087
Ti2 -0.02720 0.01047 -0.00625

Li1 moved by 0.01500 0.00000 0.00000
Li1 -0.04822 -0.00084 -0.00239
Li2 0.00055 0.00004 -0.00011
Li3 0.00013 -0.00059 -0.00008
Li4 -0.00059 -0.00018 -0.00020
F1 0.00349 0.00808 -0.00634
F2 0.00058 -0.00108 -0.00072
F3 -0.00143 0.00020 -0.00016
F4 -0.00168 0.00089 -0.00052
F5 0.00825 0.00176 -0.00100
F6 0.00689 -0.00009 -0.00224
F7 -0.00046 0.00030 -0.00080
F8 -0.00083 -0.00004 0.00024
F9 0.00826 0.00354 -0.00156
F10 0.00272 0.00110 0.00154
F11 0.00134 0.00030 -0.00038
F12 0.00880 -0.00515 -0.00141
F13 0.00135 0.00034 -0.00065
F14 0.00029 -0.00072 -0.00043
F15 0.00178 -0.00034 0.00095
F16 0.00090 0.00521 -0.00499
F17 -0.00095 0.00005 -0.00003
F18 0.00156 0.00076 0.00015
F19 -0.00019 0.00027 0.00010
F20 -0.00129 0.00003 -0.00040
F21 -0.00179 0.00338 0.00030
F22 -0.00055 0.00009 0.00029
F23 0.00028 -0.00001 0.00120
F24 0.00112 0.00151 -0.00240
Na1 0.00666 0.00065 0.00023
Na2 0.00018 0.00023 -0.00044
Na3 -0.00107 0.00046 0.00028
Na4 0.00316 0.00068 0.00010
Si1 -0.01648 -0.01275 0.00398
Si2 -0.00086 0.00121 0.00035
Ti1 -0.00918 -0.00086 0.01091
Ti2 0.02723 -0.00843 0.00624

Li1 moved by -0.00006 0.00000 -0.01500
Li1 0.00272 -0.00109 0.05346
Li2 0.00015 -0.00003 -0.00136
Li3 -0.00011 0.00006 0.00003
Li4 -0.00021 -0.00004 -0.00146
F1 0.00043 0.00491 -0.00727
F2 -0.00055 -0.00097 0.00328
F3 0.00092 0.00044 -0.00228
F4 0.00080 -0.00100 -0.00104
F5 -0.01083 -0.00375 -0.00168
F6 -0.00784 -0.00080 0.00743
F7 -0.00038 -0.00001 -0.00063
F8 -0.00085 -0.00028 0.00053
F9 0.00069 0.00139 -0.00560
F10 0.00046 0.00129 -0.00008
F11 0.00131 0.00001 -0.00014
F12 0.00253 -0.00248 -0.00561
F13 0.00061 0.00047 -0.00103
F14 0.00046 -0.00091 -0.00022
F15 0.00119 -0.00035 0.00514
F16 -0.00046 0.00282 -0.00594
F17 0.00033 -0.00093 -0.00017
F18 0.00079 0.00136 0.00515
F19 -0.00086 0.00014 0.00467
F20 -0.00175 -0.00095 -0.00115
F21 -0.00090 0.00079 -0.00031
F22 -0.00073 -0.00014 0.00049
F23 0.00040 -0.00028 0.00135
F24 -0.00006 -0.00085 -0.00198
Na1 0.00024 0.00268 -0.00126
Na2 0.00027 0.00019 -0.00037
Na3 -0.00038 0.00162 0.00010
Na4 -0.00073 -0.00328 -0.00091
Si1 -0.00459 -0.00274 0.00863
Si2 -0.00090 0.00210 -0.00033
Ti1 0.01136 0.00245 -0.06033
Ti2 0.00643 -0.00184 0.01049

Li1 moved by 0.00006 0.00000 0.01500
Li1 -0.00224 0.00123 -0.05326
Li2 0.00003 0.00022 0.00127
Li3 -0.00036 0.00002 -0.00048
Li4 -0.00026 -0.00008 0.00101
F1 -0.00057 -0.00249 0.00580
F2 0.00037 -0.00147 -0.00472
F3 -0.00007 -0.00108 0.00057
F4 -0.00102 0.00101 0.00203
F5 0.01090 0.00410 -0.00235
F6 0.00821 0.00083 -0.00446
F7 -0.00044 0.00000 -0.00095
F8 -0.00074 -0.00048 -0.00013
F9 -0.00234 -0.00064 0.00601
F10 0.00025 -0.00076 0.00233
F11 0.00145 0.00015 -0.00063
F12 0.00023 0.00227 0.00487
F13 0.00038 0.00165 -0.00004
F14 0.00053 -0.00121 -0.00085
F15 0.00036 0.00042 -0.00414
F16 0.00200 -0.00294 0.00703
F17 0.00162 -0.00102 0.00109
F18 0.00119 0.00068 -0.00423
F19 -0.00141 0.00138 -0.00518
F20 -0.00047 -0.00050 0.00064
F21 -0.00042 -0.00058 0.00080
F22 -0.00059 -0.00009 0.00001
F23 0.00033 -0.00024 0.00098
F24 -0.00076 0.00087 0.00049
Na1 -0.00108 -0.00332 0.00195
Na2 0.00032 0.00074 -0.00035
Na3 -0.00044 -0.00100 0.00070
Na4 0.00131 0.00232 0.00026
Si1 0.00243 -0.00149 -0.00764
Si2 -0.00124 0.00232 0.00133
Ti1 -0.01117 -0.00417 0.06036
Ti2 -0.00629 0.00337 -0.01046

Li1 moved by 0.00000 -0.01500 0.00000
Li1 -0.00029 0.05669 -0.00093
Li2 0.00006 0.00053 0.00008
Li3 -0.00068 -0.00611 -0.00021
Li4 -0.00027 -0.00091 -0.00014
F1 0.00375 -0.00685 -0.00107
F2 -0.00213 -0.00647 -0.00271
F3 0.00025 0.00150 0.00417
F4 0.00098 0.00128 -0.00421
F5 -0.00135 -0.00672 -0.00037
F6 -0.00048 -0.00692 0.00159
F7 -0.00044 0.00276 -0.00111
F8 -0.00111 0.00251 0.00047
F9 0.00105 -0.00398 -0.00022
F10 0.00039 0.00384 0.00587
F11 0.00203 0.00266 -0.00074
F12 0.00089 0.00674 -0.00091
F13 0.00128 0.00840 -0.00121
F14 -0.00042 0.00190 -0.00006
F15 0.00317 -0.00358 0.00195
F16 0.00046 -0.01478 0.00727
F17 0.00000 0.00606 0.00008
F18 -0.00020 -0.00297 -0.00080
F19 0.00064 -0.00275 0.00119
F20 0.00111 0.00546 0.00042
F21 -0.00204 0.00552 0.00057
F22 0.00040 0.00249 0.00003
F23 0.00045 0.00236 0.00125
F24 -0.00198 0.00311 -0.00532
Na1 -0.00110 0.00500 0.00470
Na2 0.00042 -0.00390 -0.00141
Na3 -0.00028 -0.00348 0.00333
Na4 -0.00054 -0.00090 -0.00531
Si1 0.00792 -0.03812 0.00009
Si2 -0.00153 -0.00797 0.00070
Ti1 0.00034 0.01721 -0.00354
Ti2 -0.01076 -0.01963 -0.00386

Li1 moved by 0.00000 0.01500 0.00000
Li1 -0.00105 -0.05743 0.00142
Li2 0.00012 -0.00041 -0.00017
Li3 0.00019 0.00618 -0.00024
Li4 -0.00021 0.00086 -0.00031
F1 -0.00419 0.00941 -0.00034
F2 0.00201 0.00415 0.00129
F3 0.00061 -0.00212 -0.00597
F4 -0.00122 -0.00126 0.00530
F5 0.00231 0.00740 -0.00129
F6 0.00018 0.00689 -0.00062
F7 -0.00039 -0.00276 -0.00044
F8 -0.00048 -0.00323 -0.00008
F9 -0.00215 0.00409 0.00052
F10 0.00032 -0.00330 -0.00351
F11 0.00073 -0.00249 -0.00002
F12 0.00174 -0.00734 0.00020
F13 -0.00029 -0.00624 0.00014
F14 0.00141 -0.00405 -0.00101
F15 -0.00169 0.00371 -0.00096
F16 0.00225 0.01641 -0.00685
F17 0.00194 -0.00801 0.00084
F18 0.00214 0.00489 0.00170
F19 -0.00284 0.00418 -0.00170
F20 -0.00331 -0.00694 -0.00093
F21 0.00072 -0.00529 -0.00007
F22 -0.00173 -0.00273 0.00046
F23 0.00028 -0.00288 0.00105
F24 0.00113 -0.00309 0.00372
Na1 0.00027 -0.00552 -0.00391
Na2 0.00018 0.00483 0.00072
Na3 -0.00054 0.00409 -0.00259
Na4 0.00112 0.00001 0.00456
Si1 -0.00983 0.03328 0.00089
Si2 -0.00061 0.01238 0.00031
Ti1 -0.00015 -0.01892 0.00359
Ti2 0.01101 0.02122 0.00394

Li3 moved by -0.01500 0.00000 0.00000
Li1 -0.00028 -0.00050 0.00008
Li2 0.00045 0.00011 -0.00002
Li3 0.04955 -0.00435 0.00261
Li4 -0.00094 -0.00034 -0.00024
F1 -0.00139 0.00270 -0.00123
F2 0.00012 -0.00096 -0.00064
F3 -0.00033 0.00063 -0.00206
F4 -0.00172 0.00013 0.00110
F5 0.00047 0.00055 -0.00086
F6 0.00001 0.00015 0.00041
F7 -0.00592 0.00055 -0.00192
F8 -0.00153 -0.00076 -0.00074
F9 0.00063 -0.00175 -0.00004
F10 0.00361 0.00189 -0.00014
F11 0.00039 -0.00019 -0.00076
F12 0.00073 0.00321 -0.00040
F13 -0.00237 0.00450 -0.00412
F14 -0.00055 -0.00065 -0.00102
F15 0.00063 0.00016 0.00047
F16 0.00078 0.00135 0.00029
F17 -0.00951 0.00400 -0.00123
F18 0.00106 0.00150 0.00056
F19 -0.00104 0.00089 -0.00020
F20 -0.00985 -0.00895 -0.00082
F21 -0.00622 0.01150 -0.00440
F22 -0.00159 -0.00025 0.00003
F23 -0.00459 -0.00025 -0.00131
F24 0.00312 0.00128 -0.00069
Na1 -0.00008 -0.00044 0.00054
Na2 -0.00735 0.00168 -0.00082
Na3 -0.00366 0.00236 0.00146
Na4 0.00169 -0.00038 -0.00072
Si1 -0.02701 -0.01057 0.00554
Si2 0.00546 0.00206 0.00706
Ti1 -0.00020 -0.00172 -0.00011
Ti2 0.01739 -0.00912 0.00395

Li3 moved by 0.01500 0.00000 0.00000
Li1 0.00046 0.00036 -0.00017
Li2 -0.00026 0.00005 -0.00007
Li3 -0.05035 0.00339 -0.00316
Li4 0.00046 0.00025 -0.00020
F1 0.00123 -0.00031 -0.00020
F2 -0.00027 -0.00143 -0.00080
F3 0.00120 -0.00126 0.00026
F4 0.00146 -0.00012 -0.00001
F5 0.00040 0.00008 -0.00093
F6 -0.00025 -0.00016 0.00067
F7 0.00506 -0.00057 0.00032
F8 -0.00005 -0.00001 0.00112
F9 -0.00223 0.00250 0.00044
F10 -0.00290 -0.00139 0.00248
F11 0.00232 0.00033 0.00001
F12 0.00205 -0.00342 -0.00036
F13 0.00476 -0.00170 0.00336
F14 0.00151 -0.00146 -0.00005
F15 0.00089 -0.00006 0.00052
F16 0.00073 -0.00146 0.00071
F17 0.01073 -0.00659 0.00201
F18 0.00090 0.00048 0.00036
F19 -0.00120 0.00059 -0.00032
F20 0.00772 0.00736 0.00032
F21 0.00427 -0.01028 0.00471
F22 0.00031 0.00004 0.00044
F23 0.00531 -0.00028 0.00367
F24 -0.00397 -0.00129 -0.00089
Na1 -0.00074 -0.00016 0.00023
Na2 0.00795 -0.00083 0.00025
Na3 0.00282 -0.00180 -0.00074
Na4 -0.00111 -0.00056 0.00001
Si1 0.02501 0.00643 -0.00458
Si2 -0.00759 0.00236 -0.00605
Ti1 0.00039 0.00000 0.00015
Ti2 -0.01708 0.01090 -0.00390

Li3 moved by -0.00006 0.00000 -0.01500
Li1 -0.00005 -0.00006 0.00021
Li2 0.00006 -0.00003 -0.00128
Li3 0.00266 -0.00283 0.03017
Li4 -0.00026 -0.00015 -0.00233
F1 -0.00027 0.00127 -0.00115
F2 -0.00001 -0.00085 -0.00039
F3 0.00049 -0.00173 -0.00244
F4 0.00030 0.00134 -0.00129
F5 0.00035 0.00020 -0.00068
F6 -0.00021 0.00002 0.00085
F7 0.00361 -0.00065 0.00141
F8 0.00001 -0.00013 0.00721
F9 -0.00052 -0.00064 -0.00067
F10 -0.00039 -0.00064 -0.00086
F11 0.00191 -0.00051 0.00701
F12 0.00144 0.00079 -0.00167
F13 -0.00004 0.00322 -0.00690
F14 0.00186 -0.00095 0.00652
F15 0.00087 -0.00001 0.00074
F16 0.00043 0.00006 -0.00010
F17 -0.00058 0.00036 -0.00660
F18 0.00108 0.00122 0.00106
F19 -0.00097 0.00054 0.00013
F20 -0.00265 -0.00400 -0.00638
F21 -0.00066 0.00379 -0.00543
F22 -0.00027 -0.00052 0.00765
F23 0.00240 -0.00132 0.01186
F24 -0.00045 0.00106 -0.00243
Na1 -0.00034 -0.00108 0.00033
Na2 0.00031 0.00395 -0.00250
Na3 0.00157 -0.00366 -0.00025
Na4 0.00020 0.00230 -0.00090
Si1 -0.00525 -0.00469 0.01026
Si2 -0.01019 0.00424 -0.05006
Ti1 -0.00016 -0.00105 -0.00120
Ti2 0.00370 0.00115 0.00978

Li3 moved by 0.00006 0.00000 0.01500
Li1 0.00023 -0.00009 -0.00030
Li2 0.00011 0.00014 0.00119
Li3 -0.00347 0.00324 -0.03012
Li4 -0.00022 0.00012 0.00189
F1 0.00013 0.00108 -0.00028
F2 -0.00014 -0.00151 -0.00105
F3 0.00037 0.00112 0.00072
F4 -0.00053 -0.00131 0.00230
F5 0.00053 0.00043 -0.00112
F6 -0.00004 -0.00003 0.00025
F7 -0.00410 0.00047 -0.00451
F8 -0.00163 -0.00054 -0.00682
F9 -0.00108 0.00141 0.00107
F10 0.00108 0.00116 0.00309
F11 0.00089 0.00072 -0.00778
F12 0.00131 -0.00093 0.00091
F13 0.00098 -0.00107 0.00580
F14 -0.00083 -0.00126 -0.00760
F15 0.00064 0.00011 0.00026
F16 0.00107 -0.00018 0.00109
F17 0.00262 -0.00236 0.00752
F18 0.00088 0.00074 -0.00014
F19 -0.00126 0.00093 -0.00065
F20 0.00040 0.00245 0.00590
F21 -0.00059 -0.00364 0.00604
F22 -0.00110 0.00025 -0.00715
F23 -0.00186 0.00078 -0.00857
F24 -0.00035 -0.00104 0.00096
Na1 -0.00048 0.00048 0.00041
Na2 0.00028 -0.00306 0.00170
Na3 -0.00237 0.00421 0.00109
Na4 0.00039 -0.00320 0.00024
Si1 0.00317 0.00008 -0.00928
Si2 0.00808 0.00016 0.05106
Ti1 0.00035 -0.00067 0.00124
Ti2 -0.00348 0.00080 -0.00976

Li3 moved by 0.00000 -0.01500 0.00000
Li1 0.00073 -0.00622 -0.00003
Li2 -0.00005 -0.00080 -0.00006
Li3 -0.00329 0.05977 -0.00305
Li4 0.00006 -0.00020 -0.00009
F1 -0.00251 0.00965 -0.00219
F2 0.00151 0.00284 0.00027
F3 0.00172 0.00124 -0.00540
F4 -0.00039 0.00246 0.00501
F5 0.00057 0.00311 -0.00121
F6 -0.00019 0.00254 0.00016
F7 0.00063 -0.00687 -0.00048
F8 -0.00011 -0.00383 -0.00045
F9 -0.00063 0.00769 0.00009
F10 -0.00151 0.00283 -0.00359
F11 0.00047 -0.00313 0.00085
F12 0.00188 0.00463 0.00021
F13 -0.00395 -0.00643 0.00019
F14 0.00187 -0.00514 -0.00194
F15 -0.00113 0.00283 -0.00012
F16 0.00424 0.00502 0.00171
F17 -0.00284 -0.00586 -0.00040
F18 0.00191 0.00494 0.00094
F19 -0.00265 0.00400 -0.00084
F20 0.00148 0.00623 -0.00113
F21 0.00758 -0.01610 0.00518
F22 -0.00217 -0.00351 0.00144
F23 0.00030 -0.00655 0.00175
F24 -0.00097 0.00292 0.00443
Na1 -0.00063 -0.00502 -0.00088
Na2 0.00062 0.00699 0.00270
Na3 0.00087 0.00083 -0.00424
Na4 -0.00003 -0.00581 0.00382
Si1 0.00670 -0.02185 -0.00254
Si2 -0.00132 0.01620 -0.00145
Ti1 0.00088 -0.01367 0.00044
Ti2 -0.00965 -0.03571 0.00053

Li3 moved by 0.00000 0.01500 0.00000
Li1 -0.00054 0.00607 -0.00006
Li2 0.00024 0.00098 -0.00003
Li3 0.00450 -0.06009 0.00301
Li4 -0.00054 0.00008 -0.00036
F1 0.00236 -0.00726 0.00076
F2 -0.00166 -0.00524 -0.00171
F3 -0.00083 -0.00188 0.00358
F4 0.00016 -0.00244 -0.00390
F5 0.00030 -0.00248 -0.00056
F6 -0.00005 -0.00255 0.00090
F7 -0.00149 0.00687 -0.00105
F8 -0.00146 0.00302 0.00082
F9 -0.00096 -0.00692 0.00031
F10 0.00221 -0.00228 0.00591
F11 0.00225 0.00325 -0.00160
F12 0.00082 -0.00478 -0.00098
F13 0.00526 0.00876 -0.00124
F14 -0.00091 0.00306 0.00089
F15 0.00264 -0.00273 0.00111
F16 -0.00272 -0.00513 -0.00071
F17 0.00430 0.00326 0.00124
F18 0.00006 -0.00293 -0.00003
F19 0.00041 -0.00251 0.00032
F20 -0.00356 -0.00816 0.00067
F21 -0.01033 0.01785 -0.00508
F22 0.00088 0.00330 -0.00095
F23 0.00045 0.00602 0.00057
F24 0.00016 -0.00287 -0.00599
Na1 -0.00021 0.00442 0.00166
Na2 -0.00003 -0.00599 -0.00340
Na3 -0.00169 -0.00018 0.00497
Na4 0.00062 0.00490 -0.00457
Si1 -0.00883 0.01728 0.00355
Si2 -0.00080 -0.01176 0.00246
Ti1 -0.00068 0.01193 -0.00040
Ti2 0.00963 0.03709 -0.00049

F1 moved by -0.01500 0.00000 0.00000
Li1 -0.00351 0.00356 0.00026
Li2 -0.00056 0.00214 -0.00050
Li3 -0.00154 -0.00239 -0.00042
Li4 -0.00004 -0.00162 -0.00016
F1 0.09737 -0.09636 0.01516
F2 -0.00207 -0.00518 -0.00179
F3 -0.00438 0.00859 0.00962
F4 0.00513 -0.00129 -0.00530
F5 -0.00247 0.00185 0.00685
F6 -0.00858 0.00147 -0.00535
F7 -0.00028 0.00095 -0.00145
F8 -0.00042 -0.00020 0.00015
F9 -0.00282 0.00030 0.00028
F10 -0.00011 0.00144 0.00148
F11 0.00170 0.00090 -0.00051
F12 -0.00101 0.00536 0.00035
F13 0.00060 0.00382 -0.00066
F14 0.00009 0.00058 -0.00037
F15 0.00231 -0.00134 -0.00202
F16 -0.02772 0.00078 -0.00644
F17 -0.00867 0.01002 -0.00132
F18 0.00104 0.00198 0.00033
F19 -0.00196 0.00157 -0.00087
F20 0.00416 -0.00545 0.00176
F21 -0.00110 0.00190 0.00033
F22 -0.00022 0.00100 0.00022
F23 0.00084 0.00084 0.00185
F24 -0.00080 0.00121 -0.00080
Na1 -0.00409 -0.00410 0.00314
Na2 0.00148 -0.00068 -0.00140
Na3 0.00051 0.00094 0.00165
Na4 -0.00034 -0.00193 -0.00074
Si1 0.00242 -0.00899 -0.00049
Si2 -0.00191 -0.00139 0.00059
Ti1 0.00337 0.00244 0.00286
Ti2 -0.04645 0.07729 -0.01663

F1 moved by 0.01500 0.00000 0.00000
Li1 0.00520 -0.00440 -0.00079
Li2 0.00073 -0.00200 0.00041
Li3 0.00108 0.00249 -0.00002
Li4 -0.00044 0.00155 -0.00029
F1 -0.09897 0.09657 -0.01542
F2 0.00193 0.00281 0.00035
F3 0.00530 -0.00908 -0.01130
F4 -0.00534 0.00121 0.00647
F5 0.00332 -0.00125 -0.00870
F6 0.00851 -0.00159 0.00669
F7 -0.00054 -0.00097 -0.00010
F8 -0.00118 -0.00055 0.00025
F9 0.00123 0.00038 0.00011
F10 0.00083 -0.00093 0.00083
F11 0.00106 -0.00074 -0.00025
F12 0.00374 -0.00554 -0.00111
F13 0.00038 -0.00170 -0.00041
F14 0.00089 -0.00273 -0.00070
F15 -0.00087 0.00147 0.00294
F16 0.02896 -0.00050 0.00712
F17 0.01059 -0.01217 0.00227
F18 0.00091 0.00000 0.00058
F19 -0.00027 -0.00009 0.00036
F20 -0.00642 0.00397 -0.00226
F21 -0.00022 -0.00168 0.00016
F22 -0.00110 -0.00125 0.00028
F23 -0.00011 -0.00137 0.00046
F24 -0.00002 -0.00120 -0.00076
Na1 0.00328 0.00341 -0.00232
Na2 -0.00089 0.00161 0.00071
Na3 -0.00133 -0.00037 -0.00088
Na4 0.00094 0.00100 0.00004
Si1 -0.00455 0.00462 0.00149
Si2 -0.00022 0.00583 0.00040
Ti1 -0.00309 -0.00418 -0.00290
Ti2 0.04666 -0.07265 0.01591

F1 moved by -0.00006 0.00000 -0.01500
Li1 0.00590 -0.00044 -0.00655
Li2 0.00010 0.00206 0.00396
Li3 -0.00075 -0.00142 -0.00066
Li4 -0.00016 -0.00103 0.00011
F1 0.01548 -0.04444 0.06545
F2 -0.00114 -0.00353 -0.00284
F3 0.00697 -0.01136 0.00164
F4 -0.00301 0.01249 -0.01295
F5 0.00583 -0.00294 -0.01365
F6 -0.00207 0.00148 -0.00539
F7 -0.00040 0.00083 -0.00166
F8 -0.00054 -0.00055 -0.00066
F9 -0.00112 0.00006 0.00112
F10 0.00028 0.00073 0.00128
F11 0.00142 0.00056 -0.00128
F12 0.00055 0.00116 0.00083
F13 0.00070 0.00233 -0.00041
F14 0.00024 -0.00014 -0.00067
F15 -0.00395 0.00079 -0.01431
F16 -0.00572 0.00138 0.00188
F17 -0.00207 0.00516 -0.00316
F18 0.00050 0.00175 -0.00095
F19 -0.00159 0.00160 -0.00194
F20 0.00071 -0.00012 0.00357
F21 -0.00093 0.00101 0.00048
F22 -0.00042 0.00044 0.00004
F23 0.00038 0.00000 0.00138
F24 -0.00019 0.00088 -0.00016
Na1 0.00014 -0.00005 -0.00226
Na2 0.00027 0.00071 -0.00117
Na3 -0.00073 -0.00050 0.00184
Na4 0.00033 -0.00011 0.00018
Si1 -0.00024 -0.00499 -0.00104
Si2 -0.00138 0.00047 0.00212
Ti1 0.00376 -0.00248 0.01663
Ti2 -0.01716 0.03822 -0.03105

F1 moved by 0.00006 0.00000 0.01500
Li1 -0.00574 0.00026 0.00656
Li2 0.00010 -0.00195 -0.00404
Li3 0.00029 0.00155 0.00021
Li4 -0.00032 0.00097 -0.00055
F1 -0.01590 0.04737 -0.06800
F2 0.00102 0.00119 0.00142
F3 -0.00624 0.01091 -0.00347
F4 0.00267 -0.01201 0.01367
F5 -0.00477 0.00344 0.01164
F6 0.00189 -0.00152 0.00645
F7 -0.00042 -0.00085 0.00012
F8 -0.00106 -0.00017 0.00105
F9 -0.00048 0.00068 -0.00072
F10 0.00045 -0.00022 0.00105
F11 0.00133 -0.00039 0.00052
F12 0.00220 -0.00131 -0.00160
F13 0.00028 -0.00022 -0.00066
F14 0.00075 -0.00201 -0.00041
F15 0.00560 -0.00070 0.01609
F16 0.00724 -0.00144 -0.00080
F17 0.00415 -0.00738 0.00405
F18 0.00147 0.00021 0.00187
F19 -0.00063 -0.00015 0.00144
F20 -0.00297 -0.00145 -0.00409
F21 -0.00038 -0.00079 0.00002
F22 -0.00091 -0.00069 0.00046
F23 0.00034 -0.00054 0.00091
F24 -0.00064 -0.00088 -0.00141
Na1 -0.00106 -0.00077 0.00315
Na2 0.00032 0.00022 0.00051
Na3 -0.00012 0.00108 -0.00112
Na4 0.00026 -0.00079 -0.00090
Si1 -0.00189 0.00061 0.00204
Si2 -0.00074 0.00397 -0.00112
Ti1 -0.00371 0.00081 -0.01662
Ti2 0.01760 -0.03704 0.03210

F1 moved by 0.00000 -0.01500 0.00000
Li1 -0.00630 -0.00836 0.00363
Li2 0.00018 -0.00519 -0.00029
Li3 0.00125 0.00847 -0.00013
Li4 -0.00047 0.00398 -0.00055
F1 -0.09265 0.21040 -0.04444
F2 0.00391 0.00832 0.00162
F3 0.01087 -0.00567 -0.01820
F4 -0.00162 -0.00044 0.02038
F5 0.00533 0.00151 -0.01047
F6 0.00222 0.00199 0.00781
F7 -0.00041 -0.00318 0.00137
F8 -0.00112 -0.00183 -0.00007
F9 -0.00412 -0.00727 -0.00115
F10 0.00055 -0.00364 -0.00100
F11 0.00089 -0.00218 0.00022
F12 0.00836 -0.01351 -0.00213
F13 -0.00072 -0.00744 -0.00005
F14 0.00181 -0.00588 -0.00103
F15 -0.00013 0.00612 0.00477
F16 0.01639 0.01554 0.00441
F17 0.01254 -0.02637 0.00416
F18 0.00190 0.00024 0.00190
F19 -0.00121 0.00049 0.00043
F20 -0.00799 -0.01586 -0.00060
F21 0.00094 -0.00606 -0.00007
F22 -0.00202 -0.00361 0.00040
F23 -0.00016 -0.00341 -0.00077
F24 -0.00018 -0.00414 0.00033
Na1 0.00073 -0.00003 -0.00260
Na2 -0.00045 0.00457 0.00281
Na3 -0.00049 -0.00036 -0.00387
Na4 0.00069 0.00427 0.00265
Si1 -0.00549 0.02140 0.00226
Si2 -0.00013 0.01365 0.00014
Ti1 -0.00392 -0.01372 -0.00627
Ti2 0.06098 -0.16278 0.03405

F1 moved by 0.00000 0.01500 0.00000
Li1 0.00689 0.00790 -0.00382
Li2 -0.00001 0.00542 0.00022
Li3 -0.00175 -0.00844 -0.00031
Li4 0.00000 -0.00410 0.00011
F1 0.10048 -0.22014 0.04673
F2 -0.00408 -0.01074 -0.00306
F3 -0.01020 0.00503 0.01678
F4 0.00144 0.00029 -0.01960
F5 -0.00445 -0.00079 0.00870
F6 -0.00246 -0.00192 -0.00680
F7 -0.00041 0.00317 -0.00297
F8 -0.00047 0.00105 0.00046
F9 0.00247 0.00801 0.00152
F10 0.00018 0.00418 0.00327
F11 0.00186 0.00233 -0.00100
F12 -0.00547 0.01312 0.00135
F13 0.00172 0.00960 -0.00102
F14 -0.00083 0.00376 -0.00004
F15 0.00156 -0.00596 -0.00394
F16 -0.01509 -0.01607 -0.00339
F17 -0.01080 0.02500 -0.00330
F18 0.00009 0.00183 -0.00097
F19 -0.00107 0.00106 -0.00096
F20 0.00598 0.01477 0.00010
F21 -0.00228 0.00634 0.00056
F22 0.00070 0.00337 0.00010
F23 0.00090 0.00288 0.00312
F24 -0.00063 0.00418 -0.00186
Na1 -0.00177 -0.00120 0.00375
Na2 0.00106 -0.00362 -0.00356
Na3 -0.00033 0.00103 0.00466
Na4 -0.00010 -0.00524 -0.00331
Si1 0.00330 -0.02591 -0.00124
Si2 -0.00202 -0.00922 0.00087
Ti1 0.00422 0.01184 0.00639
Ti2 -0.06864 0.17718 -0.03794

F3 moved by -0.01500 0.00000 0.00000
Li1 0.00197 -0.00026 0.00045
Li2 -0.00776 0.00190 -0.01079
Li3 -0.00099 0.00132 -0.00016
Li4 -0.00020 -0.00018 -0.00031
F1 -0.00493 0.01165 0.00584
F2 -0.00295 -0.00610 0.00463
F3 0.06630 -0.01074 -0.05441
F4 -0.00667 -0.00049 0.01060
F5 -0.00070 0.00034 0.00078
F6 -0.00225 -0.00364 0.00184
F7 0.00030 -0.00058 0.00002
F8 -0.00480 -0.00418 -0.00261
F9 -0.00060 0.00065 0.00011
F10 0.00035 0.00035 0.00133
F11 0.00346 0.00198 0.00178
F12 0.00107 0.00033 -0.00043
F13 0.00023 0.00109 -0.00084
F14 0.00064 -0.00076 -0.00039
F15 -0.00364 0.00475 -0.00248
F16 0.00497 -0.00229 -0.00979
F17 0.00729 -0.00087 -0.00571
F18 0.00047 0.00074 0.00062
F19 -0.00105 0.00065 0.00000
F20 -0.01528 -0.00861 0.00906
F21 -0.00061 0.00016 0.00020
F22 -0.00106 -0.00032 0.00068
F23 0.00148 -0.00105 0.00074
F24 -0.00046 0.00006 -0.00108
Na1 -0.00104 -0.00090 0.00102
Na2 -0.00076 0.00119 0.00044
Na3 0.00121 0.00055 -0.00097
Na4 0.00025 -0.00074 -0.00062
Si1 -0.00085 -0.00281 0.00081
Si2 -0.00408 0.00281 -0.00027
Ti1 0.00649 0.00241 -0.00310
Ti2 -0.03583 0.01157 0.05268

F3 moved by 0.01500 0.00000 0.00000
Li1 -0.00179 0.00011 -0.00053
Li2 0.00782 -0.00176 0.01084
Li3 0.00054 -0.00123 -0.00029
Li4 -0.00027 0.00009 -0.00013
F1 0.00476 -0.00942 -0.00741
F2 0.00283 0.00368 -0.00599
F3 -0.06476 0.01004 0.05331
F4 0.00644 0.00049 -0.00928
F5 0.00157 0.00030 -0.00255
F6 0.00200 0.00356 -0.00075
F7 -0.00113 0.00056 -0.00157
F8 0.00326 0.00355 0.00315
F9 -0.00099 0.00010 0.00029
F10 0.00038 0.00017 0.00098
F11 -0.00070 -0.00186 -0.00257
F12 0.00168 -0.00049 -0.00033
F13 0.00076 0.00106 -0.00024
F14 0.00034 -0.00138 -0.00068
F15 0.00516 -0.00472 0.00353
F16 -0.00338 0.00215 0.01071
F17 -0.00524 -0.00122 0.00677
F18 0.00150 0.00125 0.00030
F19 -0.00119 0.00083 -0.00051
F20 0.01325 0.00731 -0.00999
F21 -0.00071 0.00008 0.00030
F22 -0.00027 0.00009 -0.00018
F23 -0.00078 0.00050 0.00156
F24 -0.00036 -0.00004 -0.00048
Na1 0.00021 0.00029 -0.00026
Na2 0.00111 0.00005 -0.00114
Na3 -0.00205 0.00005 0.00173
Na4 0.00034 -0.00019 -0.00008
Si1 -0.00129 -0.00162 0.00019
Si2 0.00200 0.00161 0.00128
Ti1 -0.00627 -0.00412 0.00310
Ti2 0.03522 -0.00988 -0.05349

F3 moved by -0.00006 0.00000 -0.01500
Li1 -0.00066 0.00500 -0.00150
Li2 0.00053 -0.00054 0.00150
Li3 -0.00141 -0.00443 -0.00183
Li4 -0.00020 0.00029 0.00000
F1 0.01042 -0.01638 0.00194
F2 0.00757 0.00825 -0.01327
F3 -0.05679 0.01401 0.27406
F4 0.00872 0.00182 -0.04185
F5 0.00210 -0.00011 -0.00762
F6 0.00111 0.00221 0.00380
F7 -0.00135 0.00049 -0.00670
F8 -0.00553 -0.00695 -0.00636
F9 -0.00136 -0.00108 0.00046
F10 0.00014 0.00021 -0.00012
F11 -0.00028 -0.00908 -0.01065
F12 0.00178 -0.00083 -0.00013
F13 0.00066 0.00226 0.00006
F14 0.00024 -0.00263 -0.00143
F15 -0.00714 0.00808 -0.00417
F16 -0.01358 -0.01292 -0.01520
F17 -0.00462 0.02256 -0.01861
F18 0.00149 0.00276 0.00020
F19 -0.00222 0.00241 -0.00120
F20 0.01381 0.00961 0.00227
F21 -0.00085 0.00097 0.00038
F22 -0.00087 -0.00184 -0.00038
F23 -0.00069 -0.00398 0.00423
F24 -0.00014 -0.00006 0.00087
Na1 0.00021 -0.00016 -0.00248
Na2 -0.00367 0.00568 -0.00869
Na3 -0.00123 -0.00197 0.00856
Na4 0.00027 0.00001 0.00111
Si1 -0.00086 -0.00212 -0.00048
Si2 0.00331 0.01429 0.00822
Ti1 -0.00136 -0.01336 0.00801
Ti2 0.05240 -0.02247 -0.17338

F3 moved by 0.00006 0.00000 0.01500
Li1 0.00082 -0.00514 0.00134
Li2 0.00053 0.00036 0.00092
Li3 0.00093 0.00453 0.00132
Li4 -0.00027 -0.00037 -0.00044
F1 -0.01045 0.01852 -0.00314
F2 -0.00795 -0.01089 0.01204
F3 0.05045 -0.01226 -0.26176
F4 -0.00882 -0.00174 0.04204
F5 -0.00121 0.00073 0.00580
F6 -0.00128 -0.00213 -0.00284
F7 0.00054 -0.00049 0.00512
F8 0.00403 0.00627 0.00671
F9 -0.00024 0.00181 -0.00005
F10 0.00058 0.00031 0.00244
F11 0.00305 0.00950 0.01001
F12 0.00098 0.00066 -0.00063
F13 0.00032 -0.00014 -0.00111
F14 0.00075 0.00049 0.00032
F15 0.00867 -0.00802 0.00510
F16 0.01466 0.01247 0.01589
F17 0.00639 -0.02386 0.01918
F18 0.00047 -0.00079 0.00070
F19 -0.00002 -0.00094 0.00066
F20 -0.01580 -0.01091 -0.00251
F21 -0.00048 -0.00073 0.00013
F22 -0.00046 0.00159 0.00085
F23 0.00137 0.00334 -0.00202
F24 -0.00068 0.00006 -0.00242
Na1 -0.00103 -0.00046 0.00324
Na2 0.00415 -0.00459 0.00807
Na3 0.00040 0.00252 -0.00780
Na4 0.00032 -0.00092 -0.00180
Si1 -0.00127 -0.00227 0.00144
Si2 -0.00548 -0.00991 -0.00697
Ti1 0.00157 0.01173 -0.00769
Ti2 -0.04556 0.02164 0.15750

F3 moved by 0.00000 -0.01500 0.00000
Li1 -0.00044 0.00172 0.00073
Li2 0.00150 -0.00695 0.00377
Li3 0.00070 0.00162 -0.00164
Li4 -0.00047 0.00275 -0.00011
F1 0.00890 -0.00423 -0.01205
F2 -0.00163 -0.00003 0.00250
F3 -0.00959 0.06127 0.01175
F4 0.00173 -0.00141 -0.00518
F5 0.00042 -0.00068 -0.00047
F6 -0.00355 -0.00484 0.00296
F7 -0.00099 -0.00051 -0.00164
F8 -0.00391 -0.00054 -0.00321
F9 -0.00116 -0.00204 0.00020
F10 0.00044 -0.00123 0.00118
F11 0.00073 -0.00342 -0.00615
F12 0.00197 -0.00225 -0.00060
F13 0.00001 -0.00134 0.00009
F14 0.00104 -0.00387 -0.00156
F15 0.00638 -0.00396 0.00457
F16 -0.00142 0.00189 -0.00826
F17 0.00047 -0.00242 0.01970
F18 0.00036 -0.00185 0.00058
F19 -0.00005 -0.00141 0.00031
F20 -0.00364 0.00426 0.00639
F21 -0.00004 -0.00182 0.00037
F22 -0.00144 -0.00187 -0.00050
F23 -0.00273 -0.00793 -0.00132
F24 -0.00037 -0.00184 -0.00076
Na1 -0.00050 0.00301 0.00039
Na2 0.00210 -0.00466 -0.00046
Na3 -0.00104 -0.00288 0.00081
Na4 0.00041 0.00170 -0.00045
Si1 -0.00141 0.00543 0.00020
Si2 0.00252 0.00792 0.00682
Ti1 -0.00097 0.00365 -0.00469
Ti2 0.00563 -0.03124 -0.01463

F3 moved by 0.00000 0.01500 0.00000
Li1 0.00061 -0.00190 -0.00081
Li2 -0.00140 0.00718 -0.00406
Li3 -0.00118 -0.00151 0.00122
Li4 0.00000 -0.00284 -0.00034
F1 -0.00876 0.00647 0.01030
F2 0.00147 -0.00232 -0.00389
F3 0.01120 -0.06309 -0.01454
F4 -0.00207 0.00137 0.00657
F5 0.00045 0.00133 -0.00130
F6 0.00318 0.00467 -0.00186
F7 0.00017 0.00048 0.00010
F8 0.00236 -0.00025 0.00366
F9 -0.00044 0.00279 0.00019
F10 0.00028 0.00176 0.00114
F11 0.00202 0.00364 0.00554
F12 0.00078 0.00209 -0.00016
F13 0.00098 0.00347 -0.00117
F14 -0.00006 0.00174 0.00051
F15 -0.00475 0.00399 -0.00347
F16 0.00293 -0.00190 0.00919
F17 0.00146 0.00043 -0.01918
F18 0.00161 0.00385 0.00035
F19 -0.00218 0.00290 -0.00082
F20 0.00139 -0.00585 -0.00694
F21 -0.00129 0.00206 0.00013
F22 0.00012 0.00163 0.00101
F23 0.00358 0.00773 0.00371
F24 -0.00046 0.00186 -0.00081
Na1 -0.00033 -0.00361 0.00038
Na2 -0.00198 0.00614 -0.00023
Na3 0.00023 0.00351 -0.00007
Na4 0.00018 -0.00263 -0.00026
Si1 -0.00072 -0.00988 0.00081
Si2 -0.00471 -0.00346 -0.00594
Ti1 0.00116 -0.00544 0.00467
Ti2 -0.00589 0.03358 0.01599

F4 moved by -0.01500 0.00000 0.00000
Li1 0.00166 0.00104 0.00085
Li2 -0.00689 0.00041 -0.00807
Li3 -0.00183 -0.00023 0.00020
Li4 -0.00011 0.00003 -0.00031
F1 0.00513 -0.00030 -0.00362
F2 -0.00867 -0.00361 -0.00276
F3 -0.00612 0.00156 0.00777
F4 0.07093 0.00590 -0.05102
F5 -0.00169 0.00365 0.00030
F6 -0.00071 -0.00058 0.00235
F7 0.00079 -0.00257 -0.00025
F8 0.00003 -0.00469 0.00469
F9 -0.00099 -0.00008 0.00012
F10 0.00016 0.00026 0.00081
F11 0.00162 0.00300 -0.00192
F12 0.00138 -0.00020 -0.00049
F13 0.00024 0.00115 -0.00062
F14 0.00091 -0.00110 -0.00025
F15 0.00063 0.00198 0.00293
F16 -0.02027 -0.00798 0.01282
F17 -0.00395 0.00951 0.00837
F18 0.00077 0.00106 0.00072
F19 -0.00139 0.00083 -0.00013
F20 0.00198 -0.00530 -0.01432
F21 -0.00065 0.00036 0.00013
F22 -0.00094 -0.00081 0.00060
F23 0.00146 -0.00031 0.00201
F24 -0.00045 -0.00005 -0.00058
Na1 -0.00055 -0.00002 -0.00005
Na2 0.00187 -0.00023 -0.00128
Na3 -0.00154 -0.00302 0.00163
Na4 0.00004 -0.00051 -0.00012
Si1 -0.00056 -0.00209 0.00076
Si2 -0.00558 0.00466 -0.00141
Ti1 0.00499 -0.00194 -0.00454
Ti2 -0.03176 0.00023 0.04430

F4 moved by 0.01500 0.00000 0.00000
Li1 -0.00146 -0.00116 -0.00096
Li2 0.00716 -0.00026 0.00790
Li3 0.00135 0.00033 -0.00065
Li4 -0.00037 -0.00011 -0.00014
F1 -0.00534 0.00277 0.00209
F2 0.00842 0.00108 0.00113
F3 0.00700 -0.00224 -0.00984
F4 -0.07213 -0.00634 0.05140
F5 0.00257 -0.00309 -0.00210
F6 0.00047 0.00056 -0.00129
F7 -0.00164 0.00254 -0.00131
F8 -0.00167 0.00395 -0.00432
F9 -0.00061 0.00082 0.00028
F10 0.00057 0.00027 0.00151
F11 0.00115 -0.00281 0.00112
F12 0.00137 0.00004 -0.00027
F13 0.00074 0.00098 -0.00045
F14 0.00008 -0.00105 -0.00082
F15 0.00083 -0.00185 -0.00194
F16 0.02135 0.00762 -0.01127
F17 0.00594 -0.01137 -0.00728
F18 0.00119 0.00092 0.00019
F19 -0.00084 0.00065 -0.00039
F20 -0.00434 0.00387 0.01388
F21 -0.00067 -0.00013 0.00037
F22 -0.00039 0.00057 -0.00011
F23 -0.00074 -0.00022 0.00030
F24 -0.00037 0.00006 -0.00098
Na1 -0.00029 -0.00059 0.00082
Na2 -0.00129 0.00118 0.00059
Na3 0.00162 0.00413 -0.00093
Na4 0.00055 -0.00042 -0.00058
Si1 -0.00157 -0.00233 0.00023
Si2 0.00345 -0.00021 0.00241
Ti1 -0.00476 0.00030 0.00467
Ti2 0.03263 0.00154 -0.04362

F4 moved by -0.00006 0.00000 -0.01500
Li1 0.00117 -0.00483 -0.00155
Li2 0.00255 -0.00100 0.00477
Li3 0.00031 0.00450 -0.00198
Li4 -0.00037 0.00033 0.00007
F1 -0.00586 0.02093 -0.01391
F2 -0.00615 -0.00851 -0.00659
F3 0.01024 -0.00611 -0.04238
F4 -0.04790 0.01017 0.24087
F5 0.00169 -0.00203 0.00249
F6 0.00169 0.00090 -0.00645
F7 -0.00011 0.00341 0.00220
F8 0.00168 0.01118 -0.01243
F9 -0.00036 0.00127 0.00066
F10 0.00073 0.00004 0.00285
F11 -0.00060 0.00666 -0.00509
F12 0.00098 0.00043 -0.00015
F13 0.00009 -0.00101 -0.00019
F14 0.00046 -0.00020 -0.00102
F15 0.00479 -0.00866 -0.01028
F16 0.01910 0.00861 0.00353
F17 0.01012 -0.01540 0.00149
F18 0.00042 -0.00139 -0.00039
F19 -0.00038 -0.00114 -0.00070
F20 -0.01509 -0.01898 -0.01875
F21 -0.00060 -0.00079 0.00067
F22 -0.00033 0.00149 -0.00067
F23 -0.00078 -0.00048 -0.00430
F24 -0.00060 -0.00028 -0.00203
Na1 -0.00065 -0.00187 0.00341
Na2 -0.00060 0.00384 0.00514
Na3 -0.00442 -0.00357 -0.00903
Na4 0.00043 0.00017 -0.00188
Si1 -0.00088 -0.00079 -0.00049
Si2 0.00022 -0.00994 0.00705
Ti1 -0.00517 0.01340 0.00864
Ti2 0.03417 -0.00032 -0.14397

F4 moved by 0.00006 0.00000 0.01500
Li1 -0.00099 0.00467 0.00152
Li2 -0.00301 0.00121 -0.00704
Li3 -0.00079 -0.00441 0.00160
Li4 -0.00011 -0.00041 -0.00053
F1 0.00588 -0.01904 0.01268
F2 0.00596 0.00612 0.00522
F3 -0.00957 0.00562 0.04152
F4 0.05399 -0.01109 -0.25363
F5 -0.00088 0.00275 -0.00416
F6 -0.00194 -0.00093 0.00756
F7 -0.00070 -0.00353 -0.00366
F8 -0.00318 -0.01163 0.01265
F9 -0.00124 -0.00053 -0.00028
F10 -0.00001 0.00049 -0.00054
F11 0.00332 -0.00644 0.00439
F12 0.00179 -0.00059 -0.00063
F13 0.00089 0.00316 -0.00089
F14 0.00053 -0.00194 -0.00003
F15 -0.00316 0.00853 0.01113
F16 -0.01793 -0.00886 -0.00285
F17 -0.00825 0.01359 -0.00083
F18 0.00155 0.00338 0.00133
F19 -0.00185 0.00262 0.00020
F20 0.01333 0.01803 0.01858
F21 -0.00072 0.00104 -0.00019
F22 -0.00099 -0.00171 0.00119
F23 0.00150 -0.00002 0.00663
F24 -0.00022 0.00029 0.00047
Na1 -0.00017 0.00130 -0.00265
Na2 0.00120 -0.00297 -0.00584
Na3 0.00368 0.00428 0.00970
Na4 0.00016 -0.00111 0.00118
Si1 -0.00126 -0.00365 0.00152
Si2 -0.00235 0.01429 -0.00629
Ti1 0.00530 -0.01507 -0.00890
Ti2 -0.03981 0.00256 0.15946

F4 moved by 0.00000 -0.01500 0.00000
Li1 -0.00081 0.00118 -0.00105
Li2 0.00003 -0.00685 0.00087
Li3 -0.00012 0.00250 0.00109
Li4 -0.00039 0.00250 -0.00025
F1 -0.00132 0.00083 0.01168
F2 -0.00160 0.00079 -0.00221
F3 0.00000 -0.00174 0.00073
F4 0.00555 0.05465 0.01173
F5 0.00411 -0.00451 -0.00310
F6 0.00045 -0.00034 -0.00039
F7 -0.00081 -0.00689 0.00157
F8 -0.00259 -0.00258 0.00577
F9 -0.00119 -0.00192 0.00050
F10 0.00036 -0.00140 0.00114
F11 0.00305 -0.00301 0.00287
F12 0.00186 -0.00193 -0.00044
F13 -0.00007 -0.00117 -0.00046
F14 0.00139 -0.00379 -0.00034
F15 0.00274 -0.00218 -0.00372
F16 -0.00435 0.00456 0.00693
F17 0.00832 -0.00417 -0.01086
F18 0.00053 -0.00143 -0.00004
F19 -0.00047 -0.00106 -0.00061
F20 -0.00409 -0.00016 -0.01443
F21 0.00008 -0.00185 0.00008
F22 -0.00139 -0.00188 0.00090
F23 0.00039 -0.00118 0.00159
F24 -0.00046 -0.00147 -0.00087
Na1 -0.00020 0.00135 0.00054
Na2 0.00050 0.00031 -0.00021
Na3 -0.00510 -0.00662 0.00023
Na4 0.00039 0.00243 -0.00048
Si1 -0.00125 0.00494 0.00055
Si2 -0.00136 0.00898 -0.00480
Ti1 -0.00357 0.00257 0.00519
Ti2 0.00132 -0.02945 -0.01009

F4 moved by 0.00000 0.01500 0.00000
Li1 0.00097 -0.00136 0.00095
Li2 0.00021 0.00696 -0.00076
Li3 -0.00036 -0.00240 -0.00156
Li4 -0.00008 -0.00258 -0.00020
F1 0.00117 0.00156 -0.01283
F2 0.00146 -0.00312 0.00077
F3 0.00098 0.00104 -0.00284
F4 -0.00666 -0.05476 -0.00946
F5 -0.00309 0.00499 0.00127
F6 -0.00068 0.00034 0.00144
F7 0.00002 0.00715 -0.00319
F8 0.00103 0.00185 -0.00550
F9 -0.00041 0.00266 -0.00010
F10 0.00037 0.00192 0.00118
F11 -0.00036 0.00323 -0.00373
F12 0.00089 0.00177 -0.00032
F13 0.00105 0.00330 -0.00060
F14 -0.00041 0.00165 -0.00074
F15 -0.00121 0.00226 0.00461
F16 0.00588 -0.00453 -0.00591
F17 -0.00657 0.00226 0.01205
F18 0.00143 0.00342 0.00095
F19 -0.00176 0.00255 0.00008
F20 0.00190 -0.00142 0.01409
F21 -0.00140 0.00208 0.00042
F22 0.00007 0.00164 -0.00042
F23 0.00034 0.00064 0.00071
F24 -0.00037 0.00148 -0.00069
Na1 -0.00062 -0.00195 0.00023
Na2 0.00008 0.00065 -0.00049
Na3 0.00452 0.00731 0.00050
Na4 0.00020 -0.00335 -0.00023
Si1 -0.00088 -0.00935 0.00044
Si2 -0.00076 -0.00452 0.00589
Ti1 0.00372 -0.00436 -0.00506
Ti2 -0.00068 0.03100 0.00868

F7 moved by -0.01500 0.00000 0.00000
Li1 0.00014 -0.00010 -0.00002
Li2 -0.00146 0.00162 0.00031
Li3 -0.00566 0.00109 0.00364
Li4 0.00331 0.00054 -0.00028
F1 0.00006 0.00119 -0.00071
F2 -0.00047 -0.00142 -0.00049
F3 0.00115 -0.00090 -0.00183
F4 0.00110 -0.00040 0.00081
F5 0.00039 0.00027 -0.00063
F6 -0.00016 0.00004 0.00035
F7 0.11007 -0.00998 0.05070
F8 0.00613 0.00702 0.01065
F9 -0.00128 0.00043 -0.00005
F10 -0.00190 -0.00289 0.00023
F11 -0.03149 -0.01814 -0.02850
F12 0.00159 -0.00072 -0.00069
F13 -0.00174 -0.00188 -0.00348
F14 -0.01289 0.02339 -0.02197
F15 0.00069 0.00021 0.00045
F16 0.00065 0.00000 0.00032
F17 -0.00255 -0.00481 0.00440
F18 0.00124 0.00094 0.00044
F19 -0.00168 0.00151 -0.00022
F20 0.00056 0.00157 -0.00204
F21 -0.00424 0.00311 0.00293
F22 -0.00403 -0.01124 0.02417
F23 0.00261 -0.00035 -0.00164
F24 -0.00162 -0.00032 -0.00142
Na1 -0.00055 -0.00057 0.00071
Na2 0.00221 -0.00020 0.00080
Na3 -0.00316 0.00403 -0.00077
Na4 -0.00076 -0.00119 -0.00120
Si1 0.00382 0.00040 0.00215
Si2 -0.05760 0.00777 -0.03771
Ti1 0.00081 -0.00133 -0.00005
Ti2 -0.00332 0.00128 0.00024

F7 moved by 0.01500 0.00000 0.00000
Li1 0.00004 -0.00005 -0.00008
Li2 0.00160 -0.00148 -0.00040
Li3 0.00532 -0.00102 -0.00409
Li4 -0.00378 -0.00060 -0.00015
F1 -0.00020 0.00119 -0.00072
F2 0.00031 -0.00098 -0.00095
F3 -0.00027 0.00026 0.00006
F4 -0.00133 0.00044 0.00024
F5 0.00048 0.00036 -0.00117
F6 -0.00008 -0.00006 0.00073
F7 -0.11060 0.01018 -0.05036
F8 -0.00789 -0.00754 -0.00994
F9 -0.00031 0.00031 0.00045
F10 0.00264 0.00348 0.00209
F11 0.03342 0.01772 0.02682
F12 0.00116 0.00056 -0.00007
F13 0.00275 0.00406 0.00248
F14 0.01387 -0.02507 0.02054
F15 0.00082 -0.00011 0.00055
F16 0.00086 -0.00011 0.00068
F17 0.00447 0.00273 -0.00336
F18 0.00072 0.00104 0.00048
F19 -0.00055 -0.00003 -0.00030
F20 -0.00282 -0.00306 0.00155
F21 0.00290 -0.00281 -0.00238
F22 0.00249 0.01106 -0.02377
F23 -0.00185 -0.00017 0.00399
F24 0.00080 0.00033 -0.00012
Na1 -0.00027 -0.00003 0.00005
Na2 -0.00160 0.00112 -0.00153
Na3 0.00272 -0.00392 0.00160
Na4 0.00135 0.00028 0.00050
Si1 -0.00598 -0.00487 -0.00118
Si2 0.05590 -0.00331 0.03751
Ti1 -0.00061 -0.00038 0.00010
Ti2 0.00348 0.00047 -0.00020

F7 moved by -0.00006 0.00000 -0.01500
Li1 0.00011 -0.00041 0.00012
Li2 0.00170 0.00458 -0.00130
Li3 -0.00155 0.00042 0.00351
Li4 -0.00013 -0.00524 -0.00194
F1 -0.00075 0.00335 -0.00161
F2 -0.00009 -0.00228 -0.00009
F3 0.00123 -0.00119 -0.00680
F4 0.00043 0.00242 0.00342
F5 0.00014 0.00029 0.00075
F6 0.00008 0.00009 -0.00071
F7 0.05423 -0.00882 0.31520
F8 0.00568 -0.03429 -0.03968
F9 -0.00067 -0.00105 -0.00033
F10 -0.00062 -0.00230 0.00430
F11 -0.02273 -0.01110 -0.01021
F12 0.00137 -0.00141 -0.00121
F13 -0.00465 -0.00506 -0.00884
F14 -0.01935 0.02148 -0.01152
F15 0.00079 -0.00064 0.00047
F16 0.00179 0.00165 0.00061
F17 0.00517 0.00700 -0.00533
F18 0.00148 0.00302 0.00071
F19 -0.00151 0.00178 0.00010
F20 0.00024 0.00690 -0.00816
F21 0.00533 -0.00616 -0.00312
F22 0.02026 0.02199 -0.04113
F23 -0.00260 0.00000 -0.00964
F24 -0.00105 -0.00046 -0.00646
Na1 -0.00045 -0.00087 0.00184
Na2 -0.00071 0.00142 0.00761
Na3 0.00186 -0.00232 -0.00743
Na4 -0.00031 0.00056 -0.00358
Si1 -0.00094 0.00812 0.00569
Si2 -0.04069 0.01167 -0.18149
Ti1 -0.00009 -0.00137 -0.00106
Ti2 -0.00303 -0.01177 0.00694

F7 moved by 0.00006 0.00000 0.01500
Li1 0.00006 0.00026 -0.00020
Li2 -0.00152 -0.00447 0.00118
Li3 0.00072 -0.00015 -0.00246
Li4 -0.00037 0.00517 0.00145
F1 0.00060 -0.00098 0.00017
F2 -0.00005 -0.00009 -0.00134
F3 -0.00036 0.00056 0.00503
F4 -0.00064 -0.00234 -0.00244
F5 0.00074 0.00034 -0.00254
F6 -0.00032 -0.00010 0.00180
F7 -0.04806 0.00724 -0.29614
F8 -0.00703 0.03245 0.03906
F9 -0.00093 0.00180 0.00072
F10 0.00131 0.00279 -0.00208
F11 0.02523 0.01117 0.00957
F12 0.00138 0.00127 0.00043
F13 0.00580 0.00738 0.00794
F14 0.02015 -0.02342 0.01054
F15 0.00073 0.00074 0.00054
F16 -0.00030 -0.00176 0.00037
F17 -0.00332 -0.00909 0.00627
F18 0.00048 -0.00104 0.00022
F19 -0.00072 -0.00030 -0.00061
F20 -0.00250 -0.00859 0.00779
F21 -0.00673 0.00648 0.00362
F22 -0.02085 -0.02148 0.04047
F23 0.00331 -0.00052 0.01202
F24 0.00025 0.00050 0.00493
Na1 -0.00038 0.00027 -0.00108
Na2 0.00127 -0.00048 -0.00837
Na3 -0.00270 0.00289 0.00827
Na4 0.00090 -0.00145 0.00290
Si1 -0.00122 -0.01267 -0.00457
Si2 0.03148 -0.00563 0.16187
Ti1 0.00027 -0.00036 0.00108
Ti2 0.00328 0.01362 -0.00678

F7 moved by 0.00000 -0.01500 0.00000
Li1 -0.00022 0.00268 -0.00005
Li2 0.00160 0.00315 0.00082
Li3 0.00035 -0.00685 -0.00084
Li4 -0.00152 0.00287 -0.00126
F1 0.00088 -0.00198 0.00012
F2 -0.00128 -0.00535 -0.00159
F3 -0.00014 -0.00080 -0.00038
F4 -0.00271 -0.00715 0.00405
F5 0.00039 -0.00153 -0.00084
F6 -0.00007 -0.00149 0.00083
F7 -0.01074 0.10268 -0.00862
F8 0.00405 -0.01306 -0.03568
F9 -0.00134 -0.00243 -0.00017
F10 -0.00263 -0.00386 -0.00165
F11 -0.01400 0.00373 -0.01256
F12 0.00191 -0.00165 -0.00108
F13 0.00004 0.00263 -0.00274
F14 0.02609 -0.02016 0.02549
F15 0.00222 -0.00249 0.00077
F16 -0.00034 -0.00177 0.00068
F17 -0.00145 -0.00057 0.00368
F18 -0.00004 -0.00299 0.00047
F19 0.00042 -0.00260 0.00015
F20 -0.00158 -0.00210 0.00280
F21 0.00310 -0.00198 -0.00332
F22 -0.01059 0.00085 0.02373
F23 0.00054 0.00461 0.00178
F24 -0.00009 -0.00105 -0.00029
Na1 -0.00024 0.00208 0.00027
Na2 -0.00013 -0.00365 0.00014
Na3 0.00431 -0.00740 -0.00018
Na4 0.00013 0.00460 0.00019
Si1 -0.00202 0.00117 0.00462
Si2 0.00246 -0.05485 0.00611
Ti1 -0.00059 0.01046 -0.00002
Ti2 0.00316 0.00627 -0.00580

F7 moved by 0.00000 0.01500 0.00000
Li1 0.00040 -0.00283 -0.00004
Li2 -0.00142 -0.00304 -0.00090
Li3 -0.00077 0.00689 0.00027
Li4 0.00105 -0.00292 0.00083
F1 -0.00103 0.00436 -0.00155
F2 0.00113 0.00297 0.00015
F3 0.00100 0.00018 -0.00137
F4 0.00239 0.00689 -0.00291
F5 0.00049 0.00217 -0.00096
F6 -0.00017 0.00147 0.00025
F7 0.00945 -0.10202 0.00731
F8 -0.00552 0.01222 0.03539
F9 -0.00025 0.00318 0.00057
F10 0.00347 0.00450 0.00400
F11 0.01678 -0.00335 0.01184
F12 0.00085 0.00149 0.00032
F13 0.00096 -0.00050 0.00170
F14 -0.02577 0.01834 -0.02720
F15 -0.00071 0.00260 0.00023
F16 0.00184 0.00167 0.00033
F17 0.00338 -0.00140 -0.00274
F18 0.00200 0.00497 0.00044
F19 -0.00265 0.00408 -0.00067
F20 -0.00065 0.00059 -0.00324
F21 -0.00451 0.00226 0.00389
F22 0.00933 -0.00130 -0.02333
F23 0.00020 -0.00514 0.00059
F24 -0.00074 0.00106 -0.00124
Na1 -0.00058 -0.00267 0.00049
Na2 0.00071 0.00457 -0.00089
Na3 -0.00458 0.00749 0.00104
Na4 0.00047 -0.00555 -0.00089
Si1 -0.00011 -0.00559 -0.00368
Si2 -0.00430 0.05910 -0.00424
Ti1 0.00078 -0.01218 0.00007
Ti2 -0.00292 -0.00457 0.00575

F8 moved by -0.01500 0.00000 0.00000
Li1 0.00012 -0.00038 -0.00010
Li2 -0.00893 -0.00184 0.00158
Li3 -0.00098 0.00071 0.00061
Li4 0.00120 -0.00019 0.00006
F1 0.00031 0.00087 -0.00046
F2 -0.00209 0.00203 -0.00103
F3 -0.00360 -0.00350 -0.00572
F4 0.00075 -0.00179 0.00294
F5 0.00063 0.00067 -0.00145
F6 -0.00031 0.00038 0.00097
F7 0.00669 0.00466 0.00535
F8 0.14895 -0.06035 -0.02118
F9 -0.00080 0.00097 0.00016
F10 0.00016 0.00062 0.00094
F11 -0.06436 0.01532 0.01825
F12 0.00131 0.00029 -0.00035
F13 0.00071 0.00096 -0.00019
F14 0.00092 0.00237 0.00026
F15 0.00118 0.00096 0.00040
F16 0.00018 -0.00033 0.00013
F17 0.00071 -0.00211 0.00080
F18 0.00124 0.00158 0.00051
F19 -0.00162 0.00166 -0.00037
F20 0.00080 -0.00065 0.00143
F21 -0.00128 0.00089 0.00007
F22 0.00183 -0.02305 0.00047
F23 -0.01079 0.02129 -0.01676
F24 -0.00090 0.00055 -0.00064
Na1 -0.00048 -0.00084 0.00013
Na2 -0.00053 0.00075 0.00208
Na3 -0.00016 0.00171 0.00069
Na4 0.00008 -0.00123 -0.00020
Si1 0.00000 -0.00377 0.00042
Si2 -0.06898 0.04388 0.00925
Ti1 0.00001 -0.00534 0.00016
Ti2 -0.00200 0.00225 0.00043

F8 moved by 0.01500 0.00000 0.00000
Li1 0.00006 0.00025 0.00001
Li2 0.00857 0.00136 -0.00153
Li3 0.00049 -0.00064 -0.00103
Li4 -0.00165 0.00014 -0.00049
F1 -0.00046 0.00151 -0.00098
F2 0.00196 -0.00455 -0.00040
F3 0.00445 0.00277 0.00380
F4 -0.00095 0.00183 -0.00192
F5 0.00024 -0.00005 -0.00033
F6 0.00007 -0.00040 0.00010
F7 -0.00733 -0.00493 -0.00732
F8 -0.14701 0.05570 0.02077
F9 -0.00079 -0.00024 0.00023
F10 0.00056 -0.00010 0.00137
F11 0.06509 -0.01435 -0.01818
F12 0.00145 -0.00046 -0.00042
F13 0.00027 0.00118 -0.00088
F14 0.00011 -0.00450 -0.00133
F15 0.00032 -0.00085 0.00059
F16 0.00134 0.00023 0.00087
F17 0.00127 0.00013 0.00012
F18 0.00072 0.00036 0.00040
F19 -0.00061 -0.00020 -0.00014
F20 -0.00304 -0.00081 -0.00193
F21 -0.00003 -0.00066 0.00043
F22 -0.00349 0.02250 0.00003
F23 0.01158 -0.02144 0.01877
F24 0.00007 -0.00055 -0.00091
Na1 -0.00034 0.00026 0.00064
Na2 0.00153 0.00031 -0.00319
Na3 -0.00052 -0.00116 0.00023
Na4 0.00051 0.00032 -0.00051
Si1 -0.00213 -0.00062 0.00058
Si2 0.06534 -0.03552 -0.00739
Ti1 0.00024 0.00375 -0.00011
Ti2 0.00212 -0.00054 -0.00033

F8 moved by -0.00006 0.00000 -0.01500
Li1 0.00004 0.00021 0.00029
Li2 0.00178 0.00042 -0.00588
Li3 -0.00116 -0.00060 0.00679
Li4 -0.00046 0.00010 -0.00108
F1 -0.00012 0.00091 -0.00157
F2 0.00000 0.00015 0.00020
F3 -0.00250 -0.00379 -0.00745
F4 0.00433 0.00554 -0.01191
F5 0.00035 0.00031 -0.00065
F6 -0.00020 -0.00031 0.00101
F7 0.00974 -0.03489 -0.03958
F8 -0.02117 0.02419 0.11292
F9 -0.00084 0.00006 -0.00013
F10 -0.00002 -0.00034 0.00047
F11 0.01874 -0.00538 0.00518
F12 0.00140 -0.00015 -0.00078
F13 0.00039 0.00173 -0.00228
F14 0.00147 -0.00268 0.00273
F15 0.00117 -0.00095 0.00134
F16 0.00029 -0.00025 -0.00091
F17 0.00077 -0.00026 -0.00247
F18 0.00100 0.00087 0.00070
F19 -0.00094 0.00047 -0.00002
F20 -0.00350 -0.00267 -0.00822
F21 0.00014 -0.00029 -0.00119
F22 0.00061 0.00439 0.01068
F23 -0.02079 0.02390 -0.01009
F24 -0.00066 0.00037 -0.00129
Na1 -0.00041 -0.00019 0.00037
Na2 0.00366 0.00182 -0.00517
Na3 -0.00103 -0.00157 -0.00278
Na4 0.00022 0.00047 -0.00034
Si1 -0.00116 -0.00205 0.00342
Si2 0.00865 -0.01256 -0.05617
Ti1 -0.00085 -0.00066 -0.00201
Ti2 0.00102 0.00367 0.01551

F8 moved by 0.00006 0.00000 0.01500
Li1 0.00013 -0.00034 -0.00037
Li2 -0.00155 -0.00030 0.00573
Li3 0.00070 0.00066 -0.00726
Li4 0.00000 -0.00013 0.00065
F1 -0.00003 0.00144 0.00014
F2 -0.00015 -0.00254 -0.00163
F3 0.00329 0.00311 0.00564
F4 -0.00469 -0.00571 0.01319
F5 0.00053 0.00032 -0.00115
F6 -0.00004 0.00029 0.00007
F7 -0.01089 0.03615 0.03919
F8 0.01951 -0.02586 -0.11326
F9 -0.00076 0.00067 0.00053
F10 0.00074 0.00086 0.00182
F11 -0.01576 0.00549 -0.00621
F12 0.00135 -0.00003 0.00002
F13 0.00060 0.00042 0.00121
F14 -0.00047 0.00050 -0.00383
F15 0.00034 0.00103 -0.00033
F16 0.00120 0.00013 0.00190
F17 0.00118 -0.00170 0.00337
F18 0.00095 0.00107 0.00021
F19 -0.00129 0.00099 -0.00049
F20 0.00122 0.00115 0.00750
F21 -0.00147 0.00053 0.00169
F22 -0.00205 -0.00513 -0.01014
F23 0.02116 -0.02401 0.01241
F24 -0.00016 -0.00037 -0.00024
Na1 -0.00041 -0.00039 0.00039
Na2 -0.00269 -0.00078 0.00414
Na3 0.00056 0.00204 0.00414
Na4 0.00037 -0.00138 -0.00035
Si1 -0.00097 -0.00236 -0.00244
Si2 -0.01080 0.01708 0.05684
Ti1 0.00104 -0.00100 0.00204
Ti2 -0.00074 -0.00190 -0.01546

F8 moved by 0.00000 -0.01500 0.00000
Li1 -0.00025 0.00279 0.00006
Li2 0.00325 -0.00429 -0.00102
Li3 -0.00062 -0.00338 -0.00001
Li4 0.00187 0.00727 0.00079
F1 0.00009 -0.00023 -0.00091
F2 0.00000 -0.00886 -0.00040
F3 -0.00346 -0.00044 -0.00751
F4 -0.00447 -0.00221 0.01204
F5 0.00016 -0.00210 0.00057
F6 0.00034 -0.00230 -0.00038
F7 0.00680 -0.01265 -0.03392
F8 -0.05508 0.22718 0.02408
F9 -0.00140 -0.00318 0.00051
F10 0.00007 -0.00206 -0.00021
F11 0.01566 0.01020 -0.00470
F12 0.00216 -0.00283 -0.00054
F13 -0.00019 0.00032 0.00009
F14 0.00413 -0.00483 -0.00228
F15 0.00411 -0.00923 0.00120
F16 0.00033 -0.00031 0.00047
F17 -0.00004 0.00545 -0.00013
F18 -0.00035 -0.00688 -0.00007
F19 0.00100 -0.00414 0.00018
F20 -0.00040 0.00386 -0.00212
F21 0.00030 -0.00154 0.00029
F22 -0.01694 -0.06175 0.00105
F23 0.02284 -0.01587 0.02177
F24 -0.00047 -0.00280 0.00063
Na1 -0.00020 0.00355 0.00105
Na2 -0.00372 -0.01031 0.00131
Na3 -0.00203 -0.00677 -0.00207
Na4 0.00026 0.00365 -0.00027
Si1 -0.00151 0.00605 -0.00029
Si2 0.02900 -0.11567 -0.01021
Ti1 -0.00341 0.02032 -0.00108
Ti2 0.00213 -0.00598 0.00166

F8 moved by 0.00000 0.01500 0.00000
Li1 0.00042 -0.00295 -0.00015
Li2 -0.00363 0.00378 0.00103
Li3 0.00013 0.00348 -0.00043
Li4 -0.00238 -0.00734 -0.00125
F1 -0.00026 0.00265 -0.00053
F2 -0.00009 0.00643 -0.00101
F3 0.00427 -0.00015 0.00568
F4 0.00417 0.00223 -0.01080
F5 0.00071 0.00273 -0.00233
F6 -0.00057 0.00228 0.00143
F7 -0.00774 0.01263 0.03286
F8 0.06110 -0.24143 -0.02650
F9 -0.00019 0.00391 -0.00011
F10 0.00066 0.00256 0.00254
F11 -0.01253 -0.01030 0.00381
F12 0.00059 0.00265 -0.00023
F13 0.00116 0.00178 -0.00116
F14 -0.00317 0.00264 0.00122
F15 -0.00258 0.00913 -0.00020
F16 0.00119 0.00024 0.00053
F17 0.00199 -0.00739 0.00104
F18 0.00231 0.00884 0.00099
F19 -0.00322 0.00560 -0.00070
F20 -0.00179 -0.00527 0.00164
F21 -0.00161 0.00175 0.00020
F22 0.01643 0.06410 -0.00064
F23 -0.02259 0.01553 -0.01987
F24 -0.00035 0.00280 -0.00221
Na1 -0.00062 -0.00414 -0.00027
Na2 0.00438 0.01121 -0.00213
Na3 0.00120 0.00728 0.00290
Na4 0.00033 -0.00455 -0.00045
Si1 -0.00063 -0.01039 0.00130
Si2 -0.03869 0.13207 0.01395
Ti1 0.00352 -0.02194 0.00108
Ti2 -0.00195 0.00754 -0.00163

F10 moved by -0.01500 0.00000 0.00000
Li1 -0.00226 -0.00002 0.00007
Li2 0.00017 -0.00001 -0.00001
Li3 0.00299 -0.00181 -0.00098
Li4 -0.00523 0.00003 0.00192
F1 -0.00054 0.00137 -0.00080
F2 0.00040 -0.00066 -0.00070
F3 0.00042 -0.00024 -0.00112
F4 -0.00033 0.00000 0.00091
F5 0.00158 0.00347 -0.00192
F6 0.00098 -0.00003 -0.00062
F7 -0.00269 -0.00310 -0.00175
F8 -0.00099 -0.00067 -0.00019
F9 -0.01199 -0.02214 -0.02056
F10 0.11735 -0.00571 0.05488
F11 0.00112 0.00026 -0.00062
F12 -0.00134 0.01366 0.02592
F13 0.00724 -0.00554 0.00809
F14 -0.00455 0.00127 0.00159
F15 0.00061 0.00041 0.00040
F16 0.00076 -0.00034 0.00056
F17 0.00084 0.00001 0.00047
F18 0.00141 0.00476 -0.00286
F19 -0.00091 -0.00299 0.00246
F20 -0.00130 -0.00078 -0.00023
F21 -0.04089 0.01893 -0.03041
F22 -0.00149 -0.00168 -0.00161
F23 -0.00025 0.00024 0.00015
F24 0.00180 -0.00017 -0.00376
Na1 0.00148 -0.00021 0.00137
Na2 -0.00015 0.00042 -0.00004
Na3 -0.00076 0.00038 0.00016
Na4 -0.00406 0.00466 -0.00242
Si1 -0.05866 -0.00307 -0.03372
Si2 0.00301 0.00221 0.00339
Ti1 -0.00480 -0.00341 0.00161
Ti2 0.00097 0.00049 -0.00002

F10 moved by 0.01500 0.00000 0.00000
Li1 0.00244 -0.00010 -0.00016
Li2 0.00000 0.00016 -0.00008
Li3 -0.00351 0.00191 0.00051
Li4 0.00467 -0.00012 -0.00236
F1 0.00040 0.00100 -0.00063
F2 -0.00055 -0.00172 -0.00073
F3 0.00045 -0.00040 -0.00068
F4 0.00008 0.00001 0.00017
F5 -0.00068 -0.00283 0.00015
F6 -0.00122 0.00002 0.00168
F7 0.00185 0.00299 0.00017
F8 -0.00060 -0.00008 0.00057
F9 0.01037 0.02327 0.02130
F10 -0.11646 0.00572 -0.05450
F11 0.00162 -0.00011 -0.00015
F12 0.00434 -0.01378 -0.02660
F13 -0.00610 0.00791 -0.00950
F14 0.00559 -0.00349 -0.00277
F15 0.00089 -0.00031 0.00060
F16 0.00075 0.00024 0.00044
F17 0.00111 -0.00200 0.00045
F18 0.00057 -0.00272 0.00371
F19 -0.00134 0.00452 -0.00301
F20 -0.00093 -0.00069 -0.00029
F21 0.04064 -0.01935 0.03202
F22 0.00019 0.00143 0.00207
F23 0.00098 -0.00077 0.00215
F24 -0.00266 0.00018 0.00217
Na1 -0.00231 -0.00038 -0.00058
Na2 0.00076 0.00049 -0.00065
Na3 -0.00007 0.00022 0.00060
Na4 0.00349 -0.00508 0.00154
Si1 0.05615 -0.00131 0.03586
Si2 -0.00515 0.00228 -0.00233
Ti1 0.00497 0.00165 -0.00157
Ti2 -0.00078 0.00124 0.00005

F10 moved by -0.00006 0.00000 -0.01500
Li1 -0.00031 0.00463 -0.00123
Li2 0.00005 -0.00003 0.00014
Li3 -0.00153 -0.00474 -0.00217
Li4 -0.00266 -0.00065 0.00955
F1 0.00025 -0.00094 -0.00061
F2 0.00062 0.00076 -0.00048
F3 0.00061 -0.00030 -0.00218
F4 -0.00047 -0.00001 0.00224
F5 0.00003 0.00280 0.00228
F6 0.00074 -0.00045 -0.00495
F7 -0.00133 -0.00282 0.00246
F8 -0.00102 -0.00176 -0.00047
F9 -0.01850 -0.02043 -0.01111
F10 0.05244 0.00989 0.28599
F11 0.00147 -0.00142 -0.00105
F12 0.02188 -0.02670 -0.04233
F13 0.00633 0.03151 -0.03731
F14 0.00533 -0.00674 -0.00447
F15 -0.00052 0.00167 -0.00045
F16 0.00097 -0.00045 0.00095
F17 0.00055 0.00041 0.00106
F18 -0.00141 0.01069 -0.00972
F19 0.00003 0.00930 -0.00475
F20 -0.00048 0.00056 -0.00004
F21 -0.02822 0.01094 -0.00957
F22 -0.00384 -0.00691 -0.00775
F23 -0.00065 -0.00055 -0.00440
F24 -0.00321 -0.00058 -0.01164
Na1 -0.00106 0.00170 0.00628
Na2 0.00073 -0.00122 0.00303
Na3 -0.00047 0.00084 -0.00119
Na4 0.00152 -0.00261 -0.00942
Si1 -0.03020 -0.00661 -0.15767
Si2 0.00195 0.01337 0.00623
Ti1 0.00080 -0.01423 0.00532
Ti2 -0.00044 0.00109 -0.00090

F10 moved by 0.00006 0.00000 0.01500
Li1 0.00047 -0.00476 0.00117
Li2 0.00013 0.00017 -0.00023
Li3 0.00107 0.00477 0.00178
Li4 0.00234 0.00053 -0.01092
F1 -0.00040 0.00333 -0.00084
F2 -0.00077 -0.00313 -0.00094
F3 0.00027 -0.00034 0.00038
F4 0.00023 0.00002 -0.00116
F5 0.00084 -0.00225 -0.00397
F6 -0.00097 0.00044 0.00600
F7 0.00054 0.00285 -0.00393
F8 -0.00058 0.00100 0.00088
F9 0.01711 0.02138 0.01141
F10 -0.05821 -0.01041 -0.30472
F11 0.00129 0.00158 0.00030
F12 -0.01988 0.02742 0.04271
F13 -0.00555 -0.03033 0.03719
F14 -0.00428 0.00455 0.00339
F15 0.00203 -0.00155 0.00146
F16 0.00054 0.00034 0.00005
F17 0.00141 -0.00238 -0.00015
F18 0.00328 -0.00845 0.01043
F19 -0.00220 -0.00770 0.00422
F20 -0.00176 -0.00205 -0.00049
F21 0.02717 -0.01077 0.00992
F22 0.00242 0.00649 0.00809
F23 0.00136 0.00001 0.00668
F24 0.00241 0.00060 0.01002
Na1 0.00025 -0.00230 -0.00548
Na2 -0.00015 0.00216 -0.00372
Na3 -0.00036 -0.00025 0.00195
Na4 -0.00090 0.00171 0.00862
Si1 0.03481 0.00315 0.17931
Si2 -0.00401 -0.00884 -0.00535
Ti1 -0.00061 0.01236 -0.00542
Ti2 0.00065 0.00063 0.00096

F10 moved by 0.00000 -0.01500 0.00000
Li1 -0.00074 0.00351 0.00098
Li2 0.00034 0.00269 -0.00003
Li3 0.00141 0.00257 -0.00113
Li4 -0.00028 -0.00633 0.00088
F1 0.00111 -0.00273 -0.00025
F2 -0.00118 -0.00434 -0.00099
F3 0.00053 -0.00181 -0.00095
F4 -0.00013 -0.00165 0.00032
F5 0.00118 -0.00736 0.00273
F6 -0.00008 -0.00092 0.00076
F7 -0.00365 -0.00425 -0.00333
F8 -0.00044 -0.00268 -0.00041
F9 -0.02190 -0.01519 -0.02340
F10 -0.00517 0.09696 0.01125
F11 0.00091 -0.00143 -0.00089
F12 0.01201 -0.00193 -0.02614
F13 -0.00414 -0.01156 0.03260
F14 0.00166 0.00039 -0.00224
F15 0.00192 -0.00158 0.00109
F16 -0.00072 -0.00255 0.00010
F17 0.00203 -0.00476 0.00097
F18 0.00200 0.00115 0.00327
F19 -0.00248 -0.00202 0.00350
F20 -0.00250 -0.00364 -0.00039
F21 0.01784 0.00395 0.01307
F22 -0.00182 -0.00105 -0.00233
F23 -0.00015 -0.00086 0.00143
F24 -0.00033 0.00488 -0.00107
Na1 -0.00049 -0.00080 0.00161
Na2 -0.00023 0.00274 -0.00078
Na3 -0.00060 0.00362 0.00044
Na4 0.00537 -0.00781 -0.00086
Si1 -0.00305 -0.05701 -0.00895
Si2 0.00116 0.00508 0.00441
Ti1 -0.00004 0.00525 -0.00564
Ti2 0.00060 0.01148 0.00000

F10 moved by 0.00000 0.01500 0.00000
Li1 0.00092 -0.00363 -0.00108
Li2 -0.00016 -0.00254 -0.00006
Li3 -0.00187 -0.00253 0.00068
Li4 -0.00025 0.00623 -0.00122
F1 -0.00126 0.00510 -0.00118
F2 0.00103 0.00195 -0.00045
F3 0.00035 0.00118 -0.00085
F4 -0.00012 0.00167 0.00077
F5 -0.00037 0.00830 -0.00458
F6 -0.00017 0.00090 0.00029
F7 0.00272 0.00412 0.00174
F8 -0.00116 0.00194 0.00079
F9 0.02085 0.01621 0.02435
F10 0.00623 -0.09669 -0.00905
F11 0.00184 0.00159 0.00012
F12 -0.00937 0.00157 0.02556
F13 0.00499 0.01360 -0.03304
F14 -0.00066 -0.00251 0.00115
F15 -0.00041 0.00168 -0.00011
F16 0.00224 0.00245 0.00090
F17 -0.00007 0.00279 -0.00004
F18 -0.00006 0.00084 -0.00241
F19 0.00031 0.00356 -0.00410
F20 0.00027 0.00217 -0.00012
F21 -0.01920 -0.00346 -0.01261
F22 0.00047 0.00079 0.00276
F23 0.00087 0.00035 0.00086
F24 -0.00051 -0.00487 -0.00055
Na1 -0.00035 0.00022 -0.00082
Na2 0.00082 -0.00183 0.00009
Na3 -0.00022 -0.00301 0.00032
Na4 -0.00491 0.00688 0.00009
Si1 0.00064 0.05237 0.00900
Si2 -0.00326 -0.00067 -0.00335
Ti1 0.00022 -0.00696 0.00575
Ti2 -0.00041 -0.00976 0.00003

F11 moved by -0.01500 0.00000 0.00000
Li1 0.00012 0.00057 -0.00012
Li2 -0.00733 0.00039 0.00110
Li3 -0.00119 -0.00085 0.00027
Li4 -0.00092 -0.00058 -0.00016
F1 0.00024 0.00071 -0.00068
F2 -0.00243 -0.00813 -0.00153
F3 0.00251 -0.00094 -0.00252
F4 0.00009 0.00172 -0.00144
F5 0.00013 -0.00028 -0.00049
F6 -0.00012 -0.00049 0.00013
F7 -0.03251 -0.01512 -0.02424
F8 -0.06455 0.01341 0.01730
F9 -0.00086 -0.00041 0.00022
F10 0.00012 -0.00020 0.00125
F11 0.22644 0.08231 -0.04076
F12 0.00145 -0.00066 -0.00040
F13 -0.00036 0.00074 -0.00090
F14 0.00360 -0.01170 -0.00005
F15 0.00047 0.00026 0.00035
F16 0.00125 -0.00036 0.00103
F17 0.00292 -0.00068 0.00265
F18 0.00032 -0.00056 0.00032
F19 -0.00043 -0.00058 -0.00016
F20 -0.00077 0.00066 0.00028
F21 0.00018 -0.00043 0.00036
F22 -0.01062 -0.00083 0.00074
F23 -0.00263 -0.01095 0.02209
F24 -0.00019 -0.00052 -0.00078
Na1 -0.00041 0.00048 0.00046
Na2 0.00185 -0.00054 0.00287
Na3 -0.00034 -0.00222 0.00266
Na4 0.00044 0.00087 -0.00019
Si1 -0.00129 -0.00040 0.00034
Si2 -0.11377 -0.05008 0.01850
Ti1 0.00217 0.00456 0.00096
Ti2 -0.00362 0.00084 0.00014

F11 moved by 0.01500 0.00000 0.00000
Li1 0.00005 -0.00072 0.00002
Li2 0.00761 -0.00047 -0.00126
Li3 0.00074 0.00094 -0.00076
Li4 0.00040 0.00048 -0.00029
F1 -0.00039 0.00168 -0.00076
F2 0.00232 0.00569 0.00010
F3 -0.00164 0.00035 0.00082
F4 -0.00038 -0.00170 0.00249
F5 0.00074 0.00091 -0.00129
F6 -0.00013 0.00048 0.00094
F7 0.03240 0.01567 0.02347
F8 0.06490 -0.01480 -0.01773
F9 -0.00073 0.00116 0.00017
F10 0.00062 0.00074 0.00107
F11 -0.23662 -0.09004 0.04289
F12 0.00130 0.00050 -0.00036
F13 0.00135 0.00141 -0.00017
F14 -0.00282 0.00917 -0.00104
F15 0.00103 -0.00016 0.00064
F16 0.00028 0.00027 -0.00002
F17 -0.00094 -0.00129 -0.00177
F18 0.00164 0.00254 0.00060
F19 -0.00179 0.00204 -0.00035
F20 -0.00150 -0.00216 -0.00080
F21 -0.00150 0.00067 0.00014
F22 0.00914 0.00075 -0.00030
F23 0.00305 0.01043 -0.01970
F24 -0.00062 0.00054 -0.00077
Na1 -0.00041 -0.00107 0.00031
Na2 -0.00140 0.00145 -0.00365
Na3 -0.00094 0.00257 -0.00152
Na4 0.00016 -0.00179 -0.00051
Si1 -0.00087 -0.00404 0.00065
Si2 0.12306 0.06320 -0.02061
Ti1 -0.00198 -0.00623 -0.00092
Ti2 0.00385 0.00087 -0.00009

F11 moved by -0.00006 0.00000 -0.01500
Li1 0.00009 -0.00042 0.00020
Li2 0.00108 0.00060 -0.00527
Li3 -0.00064 0.00126 0.00719
Li4 -0.00028 -0.00063 -0.00151
F1 -0.00020 0.00178 -0.00161
F2 0.00064 0.00052 0.00048
F3 0.00264 -0.00625 -0.01131
F4 -0.00162 0.00329 -0.00420
F5 0.00039 0.00053 -0.00065
F6 -0.00023 0.00005 0.00078
F7 -0.02800 -0.01217 -0.01067
F8 0.01702 -0.00454 0.00602
F9 -0.00076 0.00052 -0.00020
F10 0.00012 -0.00025 0.00048
F11 -0.03973 -0.02608 0.11117
F12 0.00136 0.00018 -0.00084
F13 0.00098 0.00155 -0.00249
F14 0.00037 -0.00245 0.00819
F15 0.00100 -0.00020 0.00080
F16 0.00045 0.00041 -0.00056
F17 -0.00068 0.00132 -0.00771
F18 0.00118 0.00161 0.00077
F19 -0.00120 0.00097 -0.00009
F20 -0.00153 -0.00158 -0.00276
F21 -0.00052 -0.00007 -0.00134
F22 -0.00035 0.00150 0.00434
F23 0.02707 0.02604 -0.04204
F24 -0.00072 0.00071 -0.00159
Na1 -0.00045 -0.00078 0.00041
Na2 0.00125 0.00174 -0.00039
Na3 0.00241 0.00043 -0.00413
Na4 0.00021 -0.00016 -0.00042
Si1 -0.00105 -0.00267 0.00415
Si2 0.01981 0.01721 -0.05760
Ti1 -0.00052 -0.00222 -0.00138
Ti2 0.00039 -0.00173 0.01344

F11 moved by 0.00006 0.00000 0.01500
Li1 0.00009 0.00029 -0.00029
Li2 -0.00092 -0.00052 0.00520
Li3 0.00014 -0.00119 -0.00760
Li4 -0.00023 0.00057 0.00106
F1 0.00006 0.00057 0.00018
F2 -0.00079 -0.00291 -0.00193
F3 -0.00173 0.00545 0.00939
F4 0.00142 -0.00333 0.00528
F5 0.00049 0.00010 -0.00115
F6 -0.00002 -0.00007 0.00030
F7 0.02758 0.01235 0.00907
F8 -0.01888 0.00385 -0.00536
F9 -0.00083 0.00021 0.00060
F10 0.00060 0.00077 0.00182
F11 0.04192 0.02580 -0.11122
F12 0.00140 -0.00035 0.00007
F13 0.00001 0.00060 0.00141
F14 0.00051 -0.00009 -0.00926
F15 0.00052 0.00031 0.00020
F16 0.00105 -0.00052 0.00156
F17 0.00268 -0.00337 0.00885
F18 0.00077 0.00035 0.00014
F19 -0.00103 0.00049 -0.00042
F20 -0.00069 0.00010 0.00225
F21 -0.00080 0.00032 0.00183
F22 -0.00100 -0.00176 -0.00380
F23 -0.02543 -0.02559 0.04304
F24 -0.00010 -0.00069 0.00005
Na1 -0.00037 0.00018 0.00035
Na2 -0.00085 -0.00079 -0.00072
Na3 -0.00351 0.00000 0.00510
Na4 0.00038 -0.00074 -0.00027
Si1 -0.00108 -0.00178 -0.00314
Si2 -0.02185 -0.01271 0.05903
Ti1 0.00071 0.00053 0.00142
Ti2 -0.00026 0.00355 -0.01342

F11 moved by 0.00000 -0.01500 0.00000
Li1 -0.00014 0.00250 -0.00012
Li2 -0.00488 0.00688 0.00232
Li3 -0.00050 -0.00315 -0.00083
Li4 -0.00354 0.00469 -0.00106
F1 0.00074 -0.00106 -0.00024
F2 -0.00559 -0.01465 -0.00193
F3 0.00237 -0.00387 -0.01028
F4 0.00283 -0.00314 0.00714
F5 0.00003 -0.00186 -0.00013
F6 0.00000 -0.00186 0.00001
F7 -0.01837 0.00342 -0.01187
F8 0.01384 0.01003 -0.00525
F9 -0.00118 -0.00239 0.00026
F10 0.00055 -0.00126 -0.00034
F11 0.08457 0.14367 -0.02592
F12 0.00196 -0.00199 -0.00065
F13 0.00025 0.00135 -0.00055
F14 -0.01551 -0.05088 -0.00022
F15 0.00259 -0.00311 0.00047
F16 0.00038 -0.00092 0.00091
F17 0.00096 0.00341 0.00198
F18 -0.00099 -0.00492 0.00021
F19 0.00131 -0.00414 0.00015
F20 0.00015 0.00264 0.00023
F21 0.00010 -0.00062 -0.00040
F22 -0.00123 0.00170 0.00171
F23 -0.01332 -0.00213 0.02820
F24 0.00023 -0.00158 0.00055
Na1 -0.00024 0.00280 0.00032
Na2 0.00046 -0.00640 0.00125
Na3 -0.00057 -0.00494 0.00000
Na4 0.00110 0.00376 0.00103
Si1 -0.00226 0.00276 0.00129
Si2 -0.04567 -0.08991 0.01227
Ti1 0.00135 0.01658 0.00097
Ti2 -0.00183 -0.00141 -0.00188

F11 moved by 0.00000 0.01500 0.00000
Li1 0.00031 -0.00264 0.00002
Li2 0.00516 -0.00720 -0.00246
Li3 0.00002 0.00323 0.00039
Li4 0.00310 -0.00472 0.00062
F1 -0.00090 0.00345 -0.00119
F2 0.00531 0.01198 0.00049
F3 -0.00147 0.00319 0.00832
F4 -0.00299 0.00310 -0.00593
F5 0.00084 0.00248 -0.00163
F6 -0.00024 0.00184 0.00103
F7 0.01749 -0.00366 0.01026
F8 -0.01581 -0.01047 0.00574
F9 -0.00042 0.00310 0.00014
F10 0.00017 0.00176 0.00266
F11 -0.08761 -0.14688 0.02665
F12 0.00080 0.00181 -0.00012
F13 0.00072 0.00076 -0.00052
F14 0.01719 0.05083 -0.00087
F15 -0.00108 0.00320 0.00051
F16 0.00114 0.00083 0.00009
F17 0.00098 -0.00531 -0.00109
F18 0.00294 0.00686 0.00070
F19 -0.00354 0.00561 -0.00066
F20 -0.00235 -0.00407 -0.00073
F21 -0.00141 0.00083 0.00090
F22 -0.00011 -0.00200 -0.00123
F23 0.01411 0.00136 -0.02602
F24 -0.00106 0.00156 -0.00213
Na1 -0.00058 -0.00339 0.00047
Na2 0.00013 0.00728 -0.00200
Na3 -0.00035 0.00544 0.00087
Na4 -0.00052 -0.00467 -0.00177
Si1 0.00013 -0.00708 -0.00029
Si2 0.04896 0.09679 -0.01257
Ti1 -0.00111 -0.01820 -0.00090
Ti2 0.00201 0.00299 0.00187

F13 moved by -0.01500 0.00000 0.00000
Li1 -0.00076 0.00073 0.00007
Li2 0.00029 0.00100 -0.00008
Li3 -0.00445 -0.00490 -0.00088
Li4 -0.00126 -0.00144 0.00111
F1 0.00004 -0.00005 -0.00051
F2 -0.00048 -0.00252 -0.00097
F3 0.00017 -0.00081 -0.00072
F4 -0.00037 -0.00056 0.00014
F5 0.00059 -0.00024 -0.00115
F6 0.00029 -0.00092 0.00050
F7 -0.00266 -0.00048 -0.00604
F8 -0.00057 -0.00105 0.00009
F9 -0.00041 -0.00327 0.00117
F10 0.00695 -0.00443 0.00727
F11 0.00052 -0.00016 0.00011
F12 0.00470 0.01611 -0.00046
F13 0.14857 0.10071 -0.01398
F14 -0.00099 0.00147 0.00012
F15 0.00129 -0.00079 0.00063
F16 0.00001 -0.00103 0.00022
F17 -0.00150 0.00097 0.00069
F18 0.00125 0.00027 0.00042
F19 -0.00056 -0.00051 -0.00051
F20 -0.00360 -0.00653 -0.00066
F21 -0.05319 -0.01346 0.01712
F22 0.00054 0.00114 0.00158
F23 -0.00476 -0.00146 0.00608
F24 -0.01382 -0.02570 -0.02030
Na1 0.00124 0.00088 0.00031
Na2 -0.00329 0.00254 -0.00279
Na3 -0.00116 0.00104 0.00085
Na4 0.00148 -0.00039 -0.00060
Si1 -0.07786 -0.06326 0.01068
Si2 0.00083 -0.00067 -0.00119
Ti1 -0.00095 0.00295 0.00037
Ti2 0.00384 0.00483 0.00094

F13 moved by 0.01500 0.00000 0.00000
Li1 0.00095 -0.00084 -0.00017
Li2 -0.00011 -0.00083 -0.00001
Li3 0.00268 0.00433 0.00012
Li4 0.00080 0.00134 -0.00158
F1 -0.00018 0.00239 -0.00092
F2 0.00032 0.00012 -0.00047
F3 0.00070 0.00016 -0.00106
F4 0.00013 0.00056 0.00093
F5 0.00029 0.00086 -0.00063
F6 -0.00054 0.00089 0.00057
F7 0.00184 0.00044 0.00439
F8 -0.00101 0.00030 0.00030
F9 -0.00123 0.00403 -0.00077
F10 -0.00639 0.00471 -0.00457
F11 0.00222 0.00031 -0.00086
F12 -0.00173 -0.01658 -0.00029
F13 -0.14904 -0.10291 0.01428
F14 0.00196 -0.00358 -0.00119
F15 0.00023 0.00087 0.00036
F16 0.00148 0.00091 0.00078
F17 0.00345 -0.00303 0.00021
F18 0.00071 0.00170 0.00050
F19 -0.00168 0.00198 0.00000
F20 0.00136 0.00497 0.00014
F21 0.05337 0.01442 -0.01736
F22 -0.00181 -0.00135 -0.00111
F23 0.00537 0.00086 -0.00358
F24 0.01294 0.02614 0.01908
Na1 -0.00207 -0.00148 0.00047
Na2 0.00384 -0.00168 0.00213
Na3 0.00033 -0.00044 -0.00008
Na4 -0.00091 -0.00058 -0.00010
Si1 0.07719 0.06353 -0.01081
Si2 -0.00301 0.00506 0.00214
Ti1 0.00115 -0.00461 -0.00034
Ti2 -0.00362 -0.00299 -0.00090

F13 moved by -0.00006 0.00000 -0.01500
Li1 0.00020 -0.00072 -0.00054
Li2 -0.00001 -0.00039 0.00027
Li3 -0.00394 0.00072 -0.00650
Li4 -0.00074 0.00135 0.00686
F1 -0.00020 0.00165 -0.00059
F2 0.00009 -0.00071 -0.00085
F3 0.00014 0.00030 -0.00031
F4 -0.00021 0.00007 0.00089
F5 0.00058 0.00135 -0.00176
F6 0.00016 -0.00022 0.00003
F7 -0.00346 -0.00227 -0.00924
F8 -0.00045 0.00024 -0.00155
F9 -0.00001 0.00209 0.00349
F10 0.00932 0.03365 -0.03667
F11 0.00100 0.00007 -0.00233
F12 0.00192 -0.00055 0.00834
F13 -0.01328 -0.04042 0.10321
F14 0.00113 -0.00210 -0.00329
F15 0.00047 0.00038 0.00022
F16 0.00108 0.00031 0.00076
F17 0.00150 -0.00201 0.00176
F18 0.00078 0.00088 -0.00125
F19 -0.00110 0.00146 -0.00180
F20 -0.00020 0.00051 0.00115
F21 0.01392 0.00507 0.00432
F22 0.00194 0.00049 -0.00853
F23 0.00249 0.00142 -0.00274
F24 -0.02155 -0.02623 -0.01180
Na1 0.00027 0.00101 0.00004
Na2 -0.00071 0.00133 -0.00366
Na3 -0.00055 0.00165 0.00095
Na4 0.00138 -0.00246 0.00086
Si1 0.01159 0.02389 -0.05450
Si2 -0.00308 0.00083 0.01333
Ti1 0.00016 -0.00234 0.00297
Ti2 -0.00066 -0.00029 -0.00194

F13 moved by 0.00006 0.00000 0.01500
Li1 -0.00002 0.00062 0.00045
Li2 0.00019 0.00056 -0.00036
Li3 0.00356 -0.00067 0.00618
Li4 0.00024 -0.00147 -0.00728
F1 0.00006 0.00069 -0.00085
F2 -0.00024 -0.00169 -0.00059
F3 0.00075 -0.00095 -0.00149
F4 -0.00004 -0.00006 0.00019
F5 0.00029 -0.00072 -0.00001
F6 -0.00041 0.00019 0.00103
F7 0.00253 0.00218 0.00756
F8 -0.00115 -0.00100 0.00195
F9 -0.00160 -0.00138 -0.00307
F10 -0.00831 -0.03197 0.03786
F11 0.00174 0.00009 0.00157
F12 0.00090 -0.00003 -0.00910
F13 0.01373 0.04204 -0.10447
F14 -0.00016 -0.00001 0.00223
F15 0.00105 -0.00029 0.00078
F16 0.00042 -0.00042 0.00023
F17 0.00046 0.00003 -0.00084
F18 0.00118 0.00111 0.00215
F19 -0.00113 0.00003 0.00127
F20 -0.00204 -0.00201 -0.00169
F21 -0.01535 -0.00487 -0.00363
F22 -0.00333 -0.00075 0.00931
F23 -0.00183 -0.00197 0.00509
F24 0.02107 0.02667 0.01024
Na1 -0.00110 -0.00159 0.00076
Na2 0.00141 -0.00068 0.00312
Na3 -0.00028 -0.00103 -0.00019
Na4 -0.00079 0.00153 -0.00161
Si1 -0.01376 -0.02849 0.05611
Si2 0.00102 0.00361 -0.01238
Ti1 0.00004 0.00064 -0.00291
Ti2 0.00087 0.00208 0.00199

F13 moved by 0.00000 -0.01500 0.00000
Li1 0.00080 0.00724 -0.00063
Li2 0.00044 0.00305 -0.00020
Li3 0.00273 -0.00770 0.00189
Li4 -0.00064 -0.00413 -0.00037
F1 0.00268 -0.00734 0.00055
F2 -0.00173 -0.00602 -0.00165
F3 0.00045 -0.00272 0.00033
F4 -0.00003 -0.00223 -0.00157
F5 0.00013 -0.00249 0.00066
F6 -0.00010 -0.00273 -0.00033
F7 -0.00339 0.00159 -0.00699
F8 -0.00091 -0.00107 0.00086
F9 -0.00422 -0.00339 0.00180
F10 -0.00630 -0.01233 0.03187
F11 0.00105 0.00039 0.00009
F12 0.01154 -0.04993 0.00074
F13 0.09773 0.25425 -0.04050
F14 -0.00203 0.00469 0.00053
F15 0.00253 -0.00287 0.00090
F16 -0.00217 -0.00442 -0.00039
F17 0.00570 -0.00883 -0.00072
F18 0.00069 -0.00131 -0.00027
F19 -0.00021 -0.00181 -0.00008
F20 -0.00868 -0.01491 -0.00123
F21 -0.01486 0.00729 0.00417
F22 0.00025 0.00428 0.00279
F23 -0.00202 0.00122 0.00681
F24 -0.02437 -0.01913 -0.02290
Na1 -0.00073 0.00331 0.00249
Na2 -0.00009 -0.00241 -0.00117
Na3 -0.00092 0.00371 0.00328
Na4 -0.00091 -0.00091 -0.00342
Si1 -0.05664 -0.15913 0.02376
Si2 0.00086 -0.00655 -0.00281
Ti1 -0.00055 0.01131 0.00020
Ti2 0.00389 0.02204 0.00114

F13 moved by 0.00000 0.01500 0.00000
Li1 -0.00065 -0.00739 0.00055
Li2 -0.00026 -0.00290 0.00010
Li3 -0.00349 0.00750 -0.00237
Li4 0.00018 0.00407 -0.00007
F1 -0.00283 0.00970 -0.00198
F2 0.00157 0.00362 0.00021
F3 0.00042 0.00209 -0.00208
F4 -0.00021 0.00225 0.00260
F5 0.00075 0.00311 -0.00246
F6 -0.00014 0.00271 0.00142
F7 0.00255 -0.00154 0.00542
F8 -0.00070 0.00038 -0.00045
F9 0.00265 0.00408 -0.00141
F10 0.00715 0.01283 -0.03001
F11 0.00172 -0.00020 -0.00086
F12 -0.00934 0.05177 -0.00154
F13 -0.10606 -0.26769 0.04288
F14 0.00301 -0.00681 -0.00159
F15 -0.00101 0.00295 0.00011
F16 0.00365 0.00430 0.00137
F17 -0.00364 0.00678 0.00160
F18 0.00126 0.00326 0.00119
F19 -0.00201 0.00326 -0.00043
F20 0.00628 0.01307 0.00071
F21 0.01328 -0.00731 -0.00356
F22 -0.00155 -0.00447 -0.00235
F23 0.00273 -0.00168 -0.00450
F24 0.02410 0.01936 0.02182
Na1 -0.00008 -0.00387 -0.00174
Na2 0.00087 0.00283 0.00084
Na3 0.00009 -0.00312 -0.00247
Na4 0.00150 0.00006 0.00270
Si1 0.06406 0.16935 -0.02658
Si2 -0.00303 0.01083 0.00380
Ti1 0.00074 -0.01294 -0.00017
Ti2 -0.00361 -0.02023 -0.00107

F15 moved by -0.01500 0.00000 0.00000
Li1 -0.00093 0.00233 0.00036
Li2 -0.00015 0.00130 -0.00117
Li3 -0.00037 -0.00183 -0.00010
Li4 -0.00020 -0.00349 -0.00054
F1 0.00155 0.00034 -0.00543
F2 -0.02827 -0.01670 -0.00693
F3 -0.00396 0.00530 -0.00884
F4 -0.00019 0.00197 0.00446
F5 0.00448 0.00251 -0.01495
F6 -0.02077 0.00502 0.01885
F7 -0.00048 0.00145 -0.00076
F8 -0.00035 0.00291 0.00061
F9 -0.00138 0.00079 -0.00025
F10 0.00022 0.00142 -0.00011
F11 0.00110 0.00191 -0.00015
F12 0.00186 0.00030 -0.00068
F13 0.00102 0.00282 -0.00083
F14 -0.00023 0.00181 -0.00021
F15 0.20220 -0.09483 0.04685
F16 -0.00219 -0.00254 -0.00070
F17 0.00021 0.00096 -0.00048
F18 0.00605 0.01119 0.00164
F19 -0.03238 0.01509 -0.00050
F20 -0.00035 0.00044 -0.00048
F21 -0.00117 0.00138 0.00014
F22 0.00000 0.00214 0.00031
F23 0.00037 0.00120 0.00137
F24 -0.00052 0.00108 0.00026
Na1 0.00096 0.00588 0.00180
Na2 0.00050 -0.00124 -0.00052
Na3 -0.00114 0.00068 0.00104
Na4 0.00031 -0.00109 0.00088
Si1 -0.00102 -0.00591 0.00121
Si2 -0.00059 -0.00581 -0.00024
Ti1 -0.12711 0.06128 -0.04354
Ti2 0.00288 -0.00005 0.00721

F15 moved by 0.01500 0.00000 0.00000
Li1 0.00115 -0.00253 -0.00047
Li2 -0.00018 -0.00046 0.00129
Li3 -0.00011 0.00194 -0.00034
Li4 -0.00024 0.00347 0.00011
F1 -0.00163 0.00203 0.00414
F2 0.02841 0.01478 0.00581
F3 0.00484 -0.00582 0.00693
F4 0.00002 -0.00199 -0.00350
F5 -0.00387 -0.00182 0.01331
F6 0.02084 -0.00521 -0.01834
F7 -0.00034 -0.00149 -0.00082
F8 -0.00122 -0.00378 -0.00023
F9 -0.00022 -0.00007 0.00066
F10 0.00050 -0.00091 0.00244
F11 0.00167 -0.00176 -0.00063
F12 0.00089 -0.00046 -0.00008
F13 -0.00004 -0.00071 -0.00024
F14 0.00124 -0.00400 -0.00087
F15 -0.21252 0.10160 -0.05049
F16 0.00373 0.00248 0.00171
F17 0.00177 -0.00298 0.00139
F18 -0.00439 -0.00908 -0.00081
F19 0.03071 -0.01411 0.00003
F20 -0.00188 -0.00194 -0.00002
F21 -0.00014 -0.00116 0.00036
F22 -0.00133 -0.00242 0.00018
F23 0.00037 -0.00176 0.00095
F24 -0.00031 -0.00109 -0.00184
Na1 -0.00195 -0.00661 -0.00109
Na2 0.00010 0.00221 -0.00018
Na3 0.00034 -0.00007 -0.00027
Na4 0.00025 0.00018 -0.00160
Si1 -0.00109 0.00156 -0.00022
Si2 -0.00161 0.01040 0.00126
Ti1 0.13908 -0.07022 0.04830
Ti2 -0.00286 0.00182 -0.00717

F15 moved by -0.00006 0.00000 -0.01500
Li1 -0.00039 0.00139 0.00459
Li2 0.00550 -0.00698 -0.00664
Li3 -0.00026 -0.00058 0.00002
Li4 -0.00045 -0.00129 -0.00082
F1 -0.00260 0.00559 -0.01616
F2 -0.00697 -0.00516 0.00058
F3 -0.00262 0.00376 -0.00554
F4 0.00229 -0.00407 -0.01010
F5 -0.00962 0.00887 -0.01621
F6 0.01194 -0.00645 0.00379
F7 -0.00046 0.00027 -0.00082
F8 -0.00089 0.00033 0.00103
F9 -0.00117 0.00040 -0.00121
F10 0.00026 0.00086 0.00018
F11 0.00123 0.00007 -0.00008
F12 0.00191 -0.00050 -0.00144
F13 0.00063 0.00147 -0.00082
F14 0.00021 -0.00017 -0.00027
F15 0.05007 -0.02124 0.07199
F16 -0.00047 -0.00072 -0.00140
F17 0.00057 0.00015 -0.00072
F18 0.00246 0.00297 0.00684
F19 -0.00750 0.00795 -0.00296
F20 -0.00114 -0.00005 -0.00137
F21 -0.00078 0.00046 -0.00005
F22 -0.00053 0.00042 0.00041
F23 0.00043 0.00015 0.00161
F24 -0.00059 -0.00016 -0.00064
Na1 0.00074 0.00284 -0.00065
Na2 0.00030 -0.00053 -0.00066
Na3 -0.00028 0.00137 0.00126
Na4 0.00014 -0.00234 0.00074
Si1 -0.00126 -0.00274 0.00265
Si2 -0.00063 0.00052 -0.00045
Ti1 -0.04235 0.01831 -0.04143
Ti2 0.00222 -0.00519 0.01448

F15 moved by 0.00006 0.00000 0.01500
Li1 0.00055 -0.00153 -0.00470
Li2 -0.00532 0.00711 0.00638
Li3 -0.00021 0.00066 -0.00046
Li4 -0.00002 0.00116 0.00037
F1 0.00236 -0.00311 0.01425
F2 0.00681 0.00276 -0.00210
F3 0.00343 -0.00433 0.00377
F4 -0.00257 0.00424 0.01131
F5 0.01087 -0.00859 0.01491
F6 -0.01198 0.00635 -0.00265
F7 -0.00036 -0.00028 -0.00075
F8 -0.00071 -0.00109 -0.00063
F9 -0.00043 0.00033 0.00161
F10 0.00046 -0.00034 0.00210
F11 0.00152 0.00009 -0.00069
F12 0.00086 0.00032 0.00068
F13 0.00036 0.00067 -0.00026
F14 0.00077 -0.00195 -0.00080
F15 -0.04883 0.02153 -0.06952
F16 0.00197 0.00061 0.00238
F17 0.00138 -0.00211 0.00163
F18 -0.00057 -0.00079 -0.00594
F19 0.00512 -0.00633 0.00249
F20 -0.00109 -0.00141 0.00085
F21 -0.00055 -0.00022 0.00054
F22 -0.00079 -0.00065 0.00009
F23 0.00030 -0.00067 0.00071
F24 -0.00023 0.00018 -0.00090
Na1 -0.00163 -0.00354 0.00129
Na2 0.00029 0.00145 -0.00005
Na3 -0.00055 -0.00077 -0.00048
Na4 0.00046 0.00141 -0.00140
Si1 -0.00088 -0.00167 -0.00165
Si2 -0.00151 0.00389 0.00145
Ti1 0.04264 -0.02015 0.04041
Ti2 -0.00195 0.00678 -0.01441

F15 moved by 0.00000 -0.01500 0.00000
Li1 0.00049 -0.00372 -0.00043
Li2 0.00446 -0.01468 -0.00269
Li3 -0.00013 0.00281 -0.00028
Li4 -0.00166 0.00501 -0.00034
F1 -0.00146 0.00718 0.00008
F2 -0.00071 0.01456 -0.00212
F3 0.00511 -0.00426 0.00706
F4 0.00177 -0.00221 -0.00800
F5 0.00266 0.00226 0.01179
F6 0.00764 0.00460 -0.00820
F7 -0.00025 -0.00254 -0.00145
F8 0.00010 -0.00945 -0.00078
F9 -0.00052 0.00011 0.00039
F10 0.00073 -0.00136 0.00277
F11 0.00158 -0.00306 -0.00064
F12 0.00169 -0.00094 -0.00085
F13 -0.00034 -0.00183 -0.00020
F14 0.00146 -0.00541 -0.00090
F15 -0.09805 0.11275 -0.02116
F16 0.00325 0.00294 0.00115
F17 0.00156 -0.00285 0.00101
F18 0.01380 -0.02864 0.00394
F19 0.00174 -0.00974 0.00115
F20 -0.00137 -0.00182 0.00026
F21 0.00012 -0.00181 0.00021
F22 -0.00198 -0.00459 0.00029
F23 0.00065 -0.00276 0.00154
F24 -0.00046 -0.00170 -0.00249
Na1 -0.00026 -0.00530 0.00198
Na2 0.00053 0.00355 -0.00092
Na3 0.00060 0.00147 0.00148
Na4 0.00084 0.00152 -0.00290
Si1 -0.00157 0.00359 0.00077
Si2 -0.00269 0.01709 0.00149
Ti1 0.06264 -0.06740 0.02068
Ti2 -0.00200 -0.00339 -0.00402

F15 moved by 0.00000 0.01500 0.00000
Li1 -0.00031 0.00358 0.00033
Li2 -0.00542 0.01651 0.00313
Li3 -0.00035 -0.00274 -0.00016
Li4 0.00115 -0.00513 -0.00012
F1 0.00135 -0.00490 -0.00143
F2 0.00057 -0.01705 0.00069
F3 -0.00436 0.00369 -0.00900
F4 -0.00205 0.00222 0.00920
F5 -0.00180 -0.00153 -0.01358
F6 -0.00795 -0.00450 0.00933
F7 -0.00057 0.00255 -0.00008
F8 -0.00171 0.00892 0.00121
F9 -0.00108 0.00066 0.00001
F10 0.00000 0.00191 -0.00044
F11 0.00116 0.00325 -0.00012
F12 0.00106 0.00081 0.00008
F13 0.00133 0.00399 -0.00088
F14 -0.00049 0.00331 -0.00016
F15 0.09824 -0.11342 0.02082
F16 -0.00177 -0.00308 -0.00016
F17 0.00041 0.00084 -0.00010
F18 -0.01135 0.02949 -0.00289
F19 -0.00428 0.01127 -0.00168
F20 -0.00088 0.00032 -0.00080
F21 -0.00145 0.00207 0.00028
F22 0.00067 0.00438 0.00021
F23 0.00007 0.00225 0.00075
F24 -0.00035 0.00174 0.00092
Na1 -0.00070 0.00439 -0.00148
Na2 0.00006 -0.00263 0.00024
Na3 -0.00144 -0.00085 -0.00074
Na4 -0.00023 -0.00250 0.00221
Si1 -0.00057 -0.00811 0.00024
Si2 0.00061 -0.01280 -0.00051
Ti1 -0.05977 0.06582 -0.01982
Ti2 0.00219 0.00528 0.00412

F17 moved by -0.01500 0.00000 0.00000
Li1 0.00202 -0.00105 -0.00070
Li2 -0.00049 0.00124 -0.00024
Li3 -0.00998 -0.00312 -0.00171
Li4 -0.00016 -0.00097 -0.00012
F1 -0.00965 0.01291 -0.00380
F2 -0.00001 -0.00210 -0.00120
F3 0.00665 -0.00075 -0.00650
F4 -0.00509 0.00738 0.00967
F5 -0.00008 0.00095 -0.00038
F6 -0.00033 0.00044 -0.00003
F7 -0.00391 -0.00239 0.00342
F8 -0.00109 -0.00138 0.00000
F9 -0.00054 0.00170 0.00022
F10 0.00023 0.00132 0.00073
F11 0.00331 0.00006 -0.00205
F12 0.00072 0.00190 -0.00018
F13 -0.00199 0.00580 0.00000
F14 0.00076 -0.00078 -0.00074
F15 -0.00003 0.00063 0.00010
F16 0.00601 -0.01261 0.00197
F17 0.11182 -0.05365 0.02212
F18 0.00108 0.00201 0.00045
F19 -0.00146 0.00154 -0.00041
F20 -0.04573 0.00324 -0.00843
F21 0.00019 0.00156 0.00027
F22 -0.00135 -0.00025 0.00079
F23 0.00076 -0.00129 -0.00120
F24 -0.00014 0.00103 -0.00028
Na1 -0.00081 -0.00182 0.00073
Na2 -0.00022 0.00175 -0.00132
Na3 -0.00447 0.00022 -0.00483
Na4 0.00023 -0.00152 -0.00019
Si1 -0.00162 -0.00943 0.00040
Si2 -0.00277 0.00246 0.00049
Ti1 0.00153 -0.00245 0.00073
Ti2 -0.04344 0.04745 -0.00814

F17 moved by 0.01500 0.00000 0.00000
Li1 -0.00185 0.00089 0.00061
Li2 0.00068 -0.00109 0.00016
Li3 0.01025 0.00403 0.00142
Li4 -0.00032 0.00088 -0.00032
F1 0.00961 -0.01042 0.00234
F2 -0.00014 -0.00029 -0.00024
F3 -0.00587 0.00026 0.00455
F4 0.00480 -0.00751 -0.00873
F5 0.00096 -0.00031 -0.00141
F6 0.00009 -0.00046 0.00110
F7 0.00311 0.00244 -0.00510
F8 -0.00053 0.00065 0.00040
F9 -0.00106 -0.00096 0.00017
F10 0.00050 -0.00078 0.00158
F11 -0.00055 0.00008 0.00132
F12 0.00203 -0.00203 -0.00059
F13 0.00296 -0.00354 -0.00106
F14 0.00022 -0.00136 -0.00034
F15 0.00154 -0.00052 0.00089
F16 -0.00443 0.01253 -0.00101
F17 -0.11112 0.05396 -0.02159
F18 0.00088 -0.00002 0.00047
F19 -0.00079 -0.00005 -0.00011
F20 0.04430 -0.00525 0.00842
F21 -0.00149 -0.00137 0.00023
F22 0.00002 0.00001 -0.00030
F23 -0.00007 0.00076 0.00348
F24 -0.00067 -0.00101 -0.00128
Na1 -0.00003 0.00121 0.00003
Na2 0.00066 -0.00078 0.00080
Na3 0.00308 0.00016 0.00499
Na4 0.00036 0.00059 -0.00050
Si1 -0.00058 0.00495 0.00061
Si2 0.00070 0.00197 0.00054
Ti1 -0.00134 0.00072 -0.00068
Ti2 0.04401 -0.04836 0.00875

F17 moved by -0.00006 0.00000 -0.01500
Li1 0.00060 -0.00047 -0.00068
Li2 0.00038 0.00135 0.00464
Li3 -0.00192 -0.00078 -0.00731
Li4 -0.00014 -0.00055 0.00038
F1 -0.00198 0.00511 -0.00434
F2 -0.00021 -0.00265 -0.00213
F3 -0.00570 0.01877 -0.01950
F4 0.00777 -0.01153 0.00172
F5 0.00059 0.00021 -0.00113
F6 0.00015 0.00049 -0.00035
F7 0.00351 0.00323 -0.00660
F8 -0.00046 -0.00097 -0.00273
F9 -0.00074 0.00091 0.00044
F10 0.00038 0.00078 0.00177
F11 0.00362 0.00164 -0.00879
F12 0.00123 0.00018 -0.00007
F13 0.00072 -0.00007 0.00076
F14 0.00045 -0.00032 -0.00223
F15 -0.00018 0.00060 -0.00068
F16 0.00203 -0.00342 0.00691
F17 0.02373 -0.02774 0.07404
F18 0.00097 0.00129 0.00020
F19 -0.00130 0.00107 -0.00054
F20 -0.00957 0.00214 0.00447
F21 -0.00106 0.00121 0.00182
F22 -0.00091 -0.00007 -0.00189
F23 -0.00287 -0.00305 -0.00884
F24 -0.00043 0.00000 -0.00054
Na1 -0.00052 -0.00101 0.00059
Na2 0.00110 0.00144 -0.00404
Na3 -0.00606 -0.00108 -0.00722
Na4 0.00028 -0.00111 -0.00042
Si1 -0.00015 -0.00294 -0.00182
Si2 -0.00263 -0.00077 0.01498
Ti1 0.00074 -0.00081 0.00277
Ti2 -0.01144 0.01890 -0.03402

F17 moved by 0.00006 0.00000 0.01500
Li1 -0.00040 0.00029 0.00059
Li2 -0.00022 -0.00116 -0.00474
Li3 0.00140 0.00088 0.00681
Li4 -0.00034 0.00043 -0.00082
F1 0.00168 -0.00244 0.00288
F2 0.00004 0.00022 0.00069
F3 0.00675 -0.02012 0.01830
F4 -0.00784 0.01132 -0.00062
F5 0.00028 0.00043 -0.00063
F6 -0.00039 -0.00050 0.00139
F7 -0.00422 -0.00317 0.00500
F8 -0.00113 0.00021 0.00312
F9 -0.00085 -0.00015 -0.00005
F10 0.00035 -0.00024 0.00056
F11 -0.00081 -0.00144 0.00779
F12 0.00152 -0.00032 -0.00070
F13 0.00026 0.00221 -0.00184
F14 0.00053 -0.00178 0.00117
F15 0.00170 -0.00051 0.00167
F16 -0.00047 0.00350 -0.00587
F17 -0.02087 0.02566 -0.07308
F18 0.00099 0.00071 0.00072
F19 -0.00094 0.00042 0.00002
F20 0.00723 -0.00362 -0.00515
F21 -0.00027 -0.00100 -0.00131
F22 -0.00040 -0.00015 0.00239
F23 0.00371 0.00264 0.01131
F24 -0.00039 0.00002 -0.00103
Na1 -0.00032 0.00039 0.00020
Na2 -0.00089 -0.00035 0.00401
Na3 0.00465 0.00150 0.00751
Na4 0.00031 0.00016 -0.00029
Si1 -0.00198 -0.00154 0.00282
Si2 0.00042 0.00514 -0.01396
Ti1 -0.00053 -0.00090 -0.00272
Ti2 0.01139 -0.01677 0.03351

F17 moved by 0.00000 -0.01500 0.00000
Li1 -0.00096 0.00698 0.00000
Li2 -0.00013 -0.00389 -0.00039
Li3 0.00542 -0.00414 0.00118
Li4 -0.00075 0.00391 -0.00046
F1 0.01110 -0.02480 0.00557
F2 -0.00105 -0.00195 -0.00148
F3 0.00059 -0.00166 0.02251
F4 0.01041 -0.00319 -0.01416
F5 0.00069 -0.00254 -0.00269
F6 -0.00019 -0.00243 0.00294
F7 -0.00416 0.00037 0.00728
F8 -0.00192 0.00605 0.00092
F9 -0.00142 -0.00750 0.00030
F10 0.00136 -0.00352 0.00253
F11 0.00166 0.00441 0.00199
F12 0.00293 -0.00599 -0.00102
F13 0.00245 -0.00673 -0.00155
F14 0.00122 -0.00338 -0.00043
F15 0.00273 -0.00179 0.00163
F16 -0.00963 -0.02967 -0.00140
F17 -0.05608 0.19187 -0.02726
F18 -0.00003 -0.00405 0.00017
F19 0.00054 -0.00314 0.00020
F20 0.01285 0.01749 0.00240
F21 0.00184 -0.01519 0.00004
F22 -0.00163 -0.00062 0.00042
F23 -0.00337 -0.00013 -0.00838
F24 -0.00036 -0.00398 -0.00280
Na1 0.00030 0.00519 -0.00028
Na2 -0.00238 -0.00712 0.00380
Na3 -0.00661 -0.01181 -0.00369
Na4 0.00074 0.00480 -0.00136
Si1 -0.00645 0.02167 0.00225
Si2 0.00088 -0.00434 -0.00201
Ti1 -0.00143 0.00987 -0.00039
Ti2 0.04081 -0.11905 0.01324

F17 moved by 0.00000 0.01500 0.00000
Li1 0.00114 -0.00710 -0.00010
Li2 0.00032 0.00397 0.00029
Li3 -0.00518 0.00498 -0.00149
Li4 0.00027 -0.00396 0.00002
F1 -0.01109 0.02657 -0.00688
F2 0.00092 -0.00036 0.00005
F3 0.00023 0.00119 -0.02391
F4 -0.01045 0.00324 0.01492
F5 0.00019 0.00317 0.00086
F6 -0.00006 0.00241 -0.00183
F7 0.00337 -0.00045 -0.00883
F8 0.00032 -0.00678 -0.00052
F9 -0.00020 0.00822 0.00010
F10 -0.00065 0.00403 -0.00024
F11 0.00106 -0.00430 -0.00269
F12 -0.00016 0.00580 0.00025
F13 -0.00155 0.00888 0.00051
F14 -0.00021 0.00119 -0.00065
F15 -0.00121 0.00190 -0.00062
F16 0.01065 0.02846 0.00229
F17 0.05168 -0.18473 0.02578
F18 0.00200 0.00603 0.00075
F19 -0.00278 0.00462 -0.00072
F20 -0.01502 -0.01854 -0.00298
F21 -0.00314 0.01579 0.00045
F22 0.00029 0.00034 0.00009
F23 0.00411 -0.00044 0.01074
F24 -0.00046 0.00398 0.00127
Na1 -0.00112 -0.00576 0.00100
Na2 0.00290 0.00814 -0.00436
Na3 0.00562 0.01240 0.00429
Na4 -0.00016 -0.00571 0.00069
Si1 0.00440 -0.02603 -0.00127
Si2 -0.00297 0.00890 0.00297
Ti1 0.00159 -0.01164 0.00043
Ti2 -0.03469 0.11159 -0.01102

F19 moved by -0.01500 0.00000 0.00000
Li1 -0.00084 0.00168 0.00023
Li2 0.00026 -0.00216 -0.00069
Li3 -0.00016 -0.00150 -0.00007
Li4 -0.00912 -0.00277 -0.00176
F1 -0.00092 0.00113 -0.00119
F2 0.00531 0.00583 0.00113
F3 0.00051 0.00075 -0.00200
F4 -0.00040 0.00066 0.00128
F5 -0.01393 0.00290 0.01417
F6 0.00317 0.00293 -0.01372
F7 -0.00097 0.00154 -0.00118
F8 -0.00131 0.00176 0.00037
F9 0.00112 -0.00033 -0.00220
F10 0.00061 -0.00112 0.00224
F11 0.00206 0.00252 -0.00047
F12 0.00177 -0.00135 -0.00081
F13 0.00106 0.00199 -0.00053
F14 -0.00202 0.00643 0.00040
F15 -0.03097 0.00311 -0.00576
F16 0.00152 0.00020 0.00047
F17 0.00064 0.00068 0.00028
F18 -0.04438 -0.01317 -0.00799
F19 0.17943 -0.08581 0.03324
F20 -0.00070 0.00044 -0.00026
F21 -0.00040 0.00102 -0.00031
F22 -0.00097 0.00064 0.00051
F23 0.00018 0.00113 0.00180
F24 0.00129 0.00049 0.00064
Na1 0.00144 0.00278 -0.00328
Na2 0.00022 -0.00111 -0.00042
Na3 -0.00028 -0.00150 0.00000
Na4 0.00082 0.00158 -0.00158
Si1 -0.00451 -0.00303 0.00111
Si2 0.00154 -0.00616 -0.00071
Ti1 -0.09105 0.07969 -0.01444
Ti2 -0.00006 -0.00183 0.00112

F19 moved by 0.01500 0.00000 0.00000
Li1 0.00098 -0.00179 -0.00033
Li2 -0.00007 0.00226 0.00059
Li3 -0.00032 0.00156 -0.00037
Li4 0.00845 0.00226 0.00121
F1 0.00076 0.00127 -0.00025
F2 -0.00527 -0.00814 -0.00251
F3 0.00037 -0.00138 0.00020
F4 0.00015 -0.00063 -0.00018
F5 0.01460 -0.00214 -0.01556
F6 -0.00314 -0.00305 0.01471
F7 0.00015 -0.00153 -0.00039
F8 -0.00030 -0.00246 0.00003
F9 -0.00272 0.00106 0.00253
F10 0.00017 0.00167 0.00001
F11 0.00070 -0.00233 -0.00030
F12 0.00104 0.00115 0.00003
F13 -0.00006 0.00018 -0.00056
F14 0.00294 -0.00853 -0.00146
F15 0.03211 -0.00291 0.00661
F16 -0.00001 -0.00030 0.00053
F17 0.00131 -0.00264 0.00064
F18 0.04565 0.01470 0.00846
F19 -0.17399 0.08098 -0.03192
F20 -0.00154 -0.00190 -0.00026
F21 -0.00095 -0.00075 0.00081
F22 -0.00033 -0.00085 -0.00001
F23 0.00055 -0.00164 0.00052
F24 -0.00209 -0.00043 -0.00210
Na1 -0.00209 -0.00333 0.00388
Na2 0.00037 0.00201 -0.00027
Na3 -0.00055 0.00207 0.00076
Na4 0.00026 -0.00279 0.00133
Si1 0.00232 -0.00142 -0.00006
Si2 -0.00366 0.01048 0.00170
Ti1 0.08389 -0.07419 0.01267
Ti2 0.00027 0.00350 -0.00108

F19 moved by -0.00006 0.00000 -0.01500
Li1 -0.00025 0.00136 0.00488
Li2 0.00023 -0.00058 -0.00094
Li3 -0.00018 -0.00053 0.00017
Li4 -0.00084 0.00081 -0.00636
F1 -0.00070 0.00190 -0.00241
F2 0.00196 -0.00087 0.00310
F3 0.00069 0.00025 -0.00182
F4 0.00001 -0.00034 0.00008
F5 0.00980 -0.00627 0.00149
F6 -0.01445 0.01453 -0.01841
F7 -0.00037 0.00040 -0.00043
F8 -0.00092 0.00007 0.00044
F9 0.00087 0.00222 -0.00756
F10 0.00306 0.00401 -0.00333
F11 0.00147 0.00049 -0.00022
F12 0.00191 -0.00057 -0.00289
F13 0.00023 0.00124 -0.00207
F14 0.00008 -0.00006 0.00089
F15 0.00053 0.00142 -0.00222
F16 0.00053 -0.00057 -0.00061
F17 0.00083 -0.00054 0.00018
F18 -0.00756 -0.00172 0.00535
F19 0.03177 -0.02648 0.06514
F20 -0.00112 -0.00050 -0.00053
F21 -0.00060 0.00098 -0.00147
F22 -0.00093 -0.00025 0.00070
F23 0.00039 -0.00012 0.00139
F24 -0.00222 -0.00307 -0.00880
Na1 -0.00082 0.00071 -0.00071
Na2 0.00032 0.00019 -0.00028
Na3 -0.00039 0.00010 0.00026
Na4 -0.00301 0.00105 -0.00591
Si1 -0.00174 -0.00536 0.01281
Si2 -0.00058 0.00091 -0.00081
Ti1 -0.01854 0.01499 -0.03296
Ti2 0.00049 0.00022 0.00346

F19 moved by 0.00006 0.00000 0.01500
Li1 0.00045 -0.00154 -0.00497
Li2 -0.00005 0.00078 0.00085
Li3 -0.00030 0.00064 -0.00061
Li4 0.00037 -0.00097 0.00592
F1 0.00054 0.00051 0.00097
F2 -0.00210 -0.00163 -0.00456
F3 0.00018 -0.00089 0.00006
F4 -0.00025 0.00035 0.00097
F5 -0.00913 0.00703 -0.00333
F6 0.01374 -0.01401 0.01893
F7 -0.00045 -0.00042 -0.00114
F8 -0.00068 -0.00083 -0.00004
F9 -0.00251 -0.00154 0.00819
F10 -0.00241 -0.00358 0.00566
F11 0.00128 -0.00034 -0.00055
F12 0.00083 0.00041 0.00213
F13 0.00074 0.00087 0.00100
F14 0.00089 -0.00206 -0.00197
F15 0.00131 -0.00144 0.00329
F16 0.00098 0.00049 0.00160
F17 0.00114 -0.00146 0.00074
F18 0.00964 0.00377 -0.00427
F19 -0.03477 0.02846 -0.06572
F20 -0.00112 -0.00098 0.00001
F21 -0.00072 -0.00076 0.00197
F22 -0.00039 0.00001 -0.00020
F23 0.00033 -0.00041 0.00093
F24 0.00135 0.00297 0.00713
Na1 0.00025 -0.00133 0.00092
Na2 0.00027 0.00075 -0.00043
Na3 -0.00044 0.00051 0.00052
Na4 0.00395 -0.00220 0.00548
Si1 -0.00033 0.00104 -0.01183
Si2 -0.00156 0.00354 0.00181
Ti1 0.01922 -0.01722 0.03359
Ti2 -0.00031 0.00149 -0.00343

F19 moved by 0.00000 -0.01500 0.00000
Li1 0.00055 -0.00353 -0.00066
Li2 0.00087 0.00629 0.00018
Li3 -0.00009 0.00330 -0.00042
Li4 0.00783 0.00688 0.00294
F1 0.00076 0.00089 0.00016
F2 0.00454 -0.01625 -0.00139
F3 0.00035 -0.00248 0.00077
F4 -0.00003 -0.00181 -0.00134
F5 0.00839 0.00531 -0.01116
F6 0.00447 0.00055 0.01894
F7 0.00037 -0.00336 0.00027
F8 0.00013 -0.00525 -0.00006
F9 -0.00087 0.00497 0.00209
F10 -0.00343 -0.00255 0.00974
F11 0.00007 -0.00481 -0.00013
F12 -0.00004 0.00330 0.00047
F13 -0.00075 -0.00146 0.00019
F14 0.00631 -0.01522 -0.00183
F15 0.01528 -0.01033 0.00753
F16 -0.00044 -0.00113 -0.00018
F17 0.00178 -0.00489 0.00079
F18 -0.00318 0.01907 -0.00238
F19 -0.08208 0.10564 -0.02690
F20 -0.00229 -0.00358 -0.00050
F21 0.00008 -0.00097 0.00081
F22 -0.00159 -0.00363 -0.00029
F23 0.00041 -0.00317 -0.00016
F24 -0.00274 -0.00134 -0.00857
Na1 -0.00217 -0.00869 0.00288
Na2 0.00029 0.00411 0.00001
Na3 -0.00075 0.00433 0.00100
Na4 -0.00029 -0.00640 -0.00079
Si1 0.00091 -0.00534 -0.00281
Si2 -0.00387 0.01967 0.00216
Ti1 0.05011 -0.08666 0.00830
Ti2 0.00110 0.00859 -0.00002

F19 moved by 0.00000 0.01500 0.00000
Li1 -0.00037 0.00339 0.00058
Li2 -0.00070 -0.00611 -0.00027
Li3 -0.00039 -0.00321 -0.00003
Li4 -0.00846 -0.00751 -0.00345
F1 -0.00090 0.00146 -0.00159
F2 -0.00488 0.01438 -0.00003
F3 0.00053 0.00183 -0.00258
F4 -0.00022 0.00180 0.00242
F5 -0.00751 -0.00479 0.00943
F6 -0.00471 -0.00071 -0.01803
F7 -0.00118 0.00332 -0.00180
F8 -0.00173 0.00449 0.00046
F9 -0.00071 -0.00416 -0.00173
F10 0.00407 0.00304 -0.00728
F11 0.00269 0.00494 -0.00063
F12 0.00278 -0.00342 -0.00122
F13 0.00173 0.00361 -0.00125
F14 -0.00519 0.01276 0.00074
F15 -0.01393 0.01069 -0.00663
F16 0.00194 0.00100 0.00118
F17 0.00019 0.00287 0.00014
F18 0.00530 -0.01696 0.00335
F19 0.08463 -0.10557 0.02739
F20 0.00004 0.00207 -0.00002
F21 -0.00140 0.00123 -0.00031
F22 0.00027 0.00338 0.00077
F23 0.00032 0.00264 0.00245
F24 0.00190 0.00136 0.00691
Na1 0.00137 0.00805 -0.00219
Na2 0.00030 -0.00317 -0.00069
Na3 -0.00007 -0.00372 -0.00026
Na4 0.00105 0.00534 0.00026
Si1 -0.00306 0.00078 0.00377
Si2 0.00169 -0.01515 -0.00113
Ti1 -0.05452 0.08680 -0.00914
Ti2 -0.00090 -0.00676 0.00007

F21 moved by -0.01500 0.00000 0.00000
Li1 0.00119 -0.00145 -0.00029
Li2 -0.00002 -0.00099 -0.00012
Li3 -0.00515 0.00851 -0.00014
Li4 -0.00121 0.00148 0.00021
F1 -0.00052 0.00280 -0.00099
F2 0.00037 0.00017 -0.00048
F3 0.00049 0.00031 -0.00108
F4 -0.00012 0.00075 0.00060
F5 0.00005 0.00110 -0.00110
F6 -0.00039 0.00072 0.00086
F7 -0.00397 0.00374 0.00520
F8 -0.00143 0.00058 0.00099
F9 0.00202 0.01684 0.00151
F10 -0.04090 0.01911 -0.02688
F11 0.00221 0.00084 -0.00024
F12 -0.00843 0.00056 0.00001
F13 -0.05350 -0.01328 0.01467
F14 0.00165 -0.00196 0.00211
F15 0.00024 0.00083 0.00038
F16 0.00142 0.00127 0.00063
F17 0.00181 0.00155 0.00005
F18 0.00029 0.00196 0.00020
F19 -0.00084 0.00148 -0.00020
F20 -0.00145 0.00017 -0.00053
F21 0.25715 -0.11651 -0.04103
F22 -0.00276 -0.00189 0.00112
F23 -0.00050 0.00088 -0.00197
F24 -0.00354 0.00998 0.01976
Na1 -0.00151 0.00017 0.00083
Na2 -0.00062 0.00165 -0.00108
Na3 -0.00018 -0.00040 0.00049
Na4 0.00059 0.00210 -0.00168
Si1 -0.14414 0.06327 0.03092
Si2 0.00081 0.00262 -0.00381
Ti1 0.00054 -0.00451 0.00011
Ti2 0.00027 -0.00448 0.00059

F21 moved by 0.01500 0.00000 0.00000
Li1 -0.00105 0.00131 0.00020
Li2 0.00020 0.00114 0.00003
Li3 0.00534 -0.00938 -0.00010
Li4 0.00069 -0.00157 -0.00062
F1 0.00036 -0.00041 -0.00045
F2 -0.00051 -0.00255 -0.00096
F3 0.00038 -0.00095 -0.00071
F4 -0.00013 -0.00074 0.00048
F5 0.00084 -0.00046 -0.00069
F6 0.00016 -0.00074 0.00020
F7 0.00317 -0.00387 -0.00690
F8 -0.00017 -0.00134 -0.00061
F9 -0.00331 -0.01650 -0.00113
F10 0.04063 -0.01793 0.02820
F11 0.00053 -0.00067 -0.00052
F12 0.01133 -0.00056 -0.00071
F13 0.05305 0.01488 -0.01503
F14 -0.00071 -0.00016 -0.00315
F15 0.00127 -0.00073 0.00061
F16 0.00009 -0.00137 0.00037
F17 0.00013 -0.00342 0.00085
F18 0.00167 0.00004 0.00071
F19 -0.00139 0.00000 -0.00032
F20 -0.00081 -0.00169 0.00001
F21 -0.24357 0.10876 0.03736
F22 0.00143 0.00166 -0.00063
F23 0.00118 -0.00141 0.00428
F24 0.00299 -0.00996 -0.02138
Na1 0.00072 -0.00077 -0.00005
Na2 0.00117 -0.00071 0.00038
Na3 -0.00067 0.00101 0.00027
Na4 0.00013 -0.00294 0.00087
Si1 0.12808 -0.05870 -0.02550
Si2 -0.00286 0.00179 0.00486
Ti1 -0.00038 0.00277 -0.00006
Ti2 -0.00002 0.00620 -0.00053

F21 moved by -0.00006 0.00000 -0.01500
Li1 0.00003 0.00026 -0.00060
Li2 0.00004 0.00029 0.00020
Li3 -0.00487 0.00527 -0.00605
Li4 -0.00043 -0.00124 0.00717
F1 0.00001 0.00088 -0.00049
F2 -0.00010 -0.00134 -0.00093
F3 0.00039 -0.00020 -0.00077
F4 -0.00024 -0.00017 0.00098
F5 0.00087 0.00107 -0.00150
F6 0.00024 -0.00067 -0.00041
F7 0.00226 -0.00363 -0.00415
F8 -0.00098 -0.00034 -0.00124
F9 -0.00048 -0.00064 0.01059
F10 -0.03124 0.01327 -0.00855
F11 0.00148 -0.00057 -0.00197
F12 0.00187 -0.00156 0.00367
F13 0.01757 0.00489 0.00333
F14 0.00187 -0.00367 -0.00960
F15 0.00064 0.00002 0.00020
F16 0.00082 -0.00009 0.00066
F17 0.00100 -0.00117 0.00202
F18 0.00152 0.00084 -0.00168
F19 -0.00168 0.00131 -0.00197
F20 -0.00086 -0.00021 0.00019
F21 -0.03819 0.01765 0.10534
F22 0.00021 -0.00006 -0.00228
F23 -0.00145 0.00224 -0.00672
F24 0.02310 -0.02306 -0.04093
Na1 0.00070 0.00227 0.00103
Na2 -0.00015 -0.00150 0.00072
Na3 -0.00041 0.00125 0.00015
Na4 0.00113 -0.00134 -0.00262
Si1 0.02783 -0.01637 -0.05857
Si2 -0.00230 0.00625 0.01225
Ti1 -0.00002 -0.00095 0.00337
Ti2 -0.00023 0.00101 -0.00123

F21 moved by 0.00006 0.00000 0.01500
Li1 0.00012 -0.00038 0.00051
Li2 0.00013 -0.00013 -0.00029
Li3 0.00427 -0.00505 0.00538
Li4 -0.00002 0.00114 -0.00764
F1 -0.00016 0.00150 -0.00095
F2 -0.00005 -0.00105 -0.00051
F3 0.00049 -0.00044 -0.00103
F4 0.00000 0.00018 0.00011
F5 0.00002 -0.00044 -0.00027
F6 -0.00048 0.00065 0.00146
F7 -0.00301 0.00354 0.00256
F8 -0.00061 -0.00043 0.00163
F9 -0.00095 0.00091 -0.01024
F10 0.03150 -0.01256 0.01091
F11 0.00126 0.00071 0.00120
F12 0.00090 0.00138 -0.00446
F13 -0.01647 -0.00273 -0.00460
F14 -0.00083 0.00148 0.00823
F15 0.00087 0.00008 0.00079
F16 0.00069 -0.00002 0.00034
F17 0.00095 -0.00078 -0.00110
F18 0.00044 0.00116 0.00260
F19 -0.00057 0.00019 0.00146
F20 -0.00137 -0.00127 -0.00071
F21 0.03804 -0.01836 -0.10476
F22 -0.00152 -0.00018 0.00276
F23 0.00223 -0.00286 0.00914
F24 -0.02480 0.02394 0.04070
Na1 -0.00153 -0.00288 -0.00023
Na2 0.00075 0.00242 -0.00140
Na3 -0.00041 -0.00064 0.00061
Na4 -0.00039 0.00061 0.00173
Si1 -0.03027 0.01210 0.05895
Si2 0.00011 -0.00174 -0.01122
Ti1 0.00021 -0.00080 -0.00334
Ti2 0.00043 0.00074 0.00127

F21 moved by 0.00000 -0.01500 0.00000
Li1 -0.00315 0.00533 0.00064
Li2 0.00030 0.00269 -0.00002
Li3 0.01132 -0.01763 0.00363
Li4 -0.00010 -0.00345 0.00016
F1 0.00172 -0.00503 0.00018
F2 -0.00121 -0.00470 -0.00128
F3 0.00048 -0.00227 -0.00002
F4 0.00013 -0.00196 -0.00039
F5 0.00064 -0.00144 0.00082
F6 0.00056 -0.00177 -0.00105
F7 0.00259 -0.00215 -0.00717
F8 -0.00002 -0.00201 -0.00022
F9 0.02152 -0.06121 -0.00457
F10 0.01956 0.00382 0.01199
F11 0.00083 -0.00064 -0.00058
F12 0.00218 0.00174 -0.00201
F13 -0.01329 0.00851 0.00445
F14 -0.00077 0.00334 -0.00113
F15 0.00203 -0.00190 0.00084
F16 -0.00153 -0.00454 -0.00003
F17 0.00244 -0.01670 0.00157
F18 0.00111 0.00049 0.00042
F19 -0.00023 -0.00038 0.00061
F20 -0.00185 -0.00424 -0.00012
F21 -0.11145 0.17608 0.01793
F22 0.00113 0.00250 0.00017
F23 0.00194 -0.00117 0.00789
F24 0.01073 0.00095 -0.02256
Na1 0.00116 0.00130 0.00317
Na2 0.00131 0.00193 -0.00238
Na3 -0.00019 0.00301 0.00129
Na4 -0.00006 -0.00728 -0.00021
Si1 0.05475 -0.09512 -0.01276
Si2 -0.00217 -0.00162 0.00232
Ti1 -0.00109 0.00634 -0.00088
Ti2 -0.00138 0.01920 -0.00105

F21 moved by 0.00000 0.01500 0.00000
Li1 0.00337 -0.00547 -0.00075
Li2 -0.00013 -0.00253 -0.00007
Li3 -0.01048 0.01631 -0.00372
Li4 -0.00038 0.00336 -0.00061
F1 -0.00185 0.00737 -0.00161
F2 0.00104 0.00228 -0.00016
F3 0.00040 0.00162 -0.00173
F4 -0.00036 0.00197 0.00144
F5 0.00023 0.00205 -0.00262
F6 -0.00081 0.00174 0.00215
F7 -0.00333 0.00210 0.00550
F8 -0.00158 0.00128 0.00060
F9 -0.02405 0.06464 0.00514
F10 -0.01870 -0.00358 -0.00957
F11 0.00193 0.00082 -0.00019
F12 0.00060 -0.00196 0.00125
F13 0.01456 -0.00609 -0.00560
F14 0.00173 -0.00541 0.00009
F15 -0.00051 0.00198 0.00016
F16 0.00303 0.00442 0.00102
F17 -0.00048 0.01429 -0.00062
F18 0.00085 0.00145 0.00050
F19 -0.00200 0.00182 -0.00113
F20 -0.00036 0.00276 -0.00039
F21 0.11362 -0.17798 -0.01898
F22 -0.00243 -0.00270 0.00031
F23 -0.00118 0.00066 -0.00549
F24 -0.01156 -0.00120 0.02099
Na1 -0.00199 -0.00184 -0.00241
Na2 -0.00070 -0.00104 0.00165
Na3 -0.00064 -0.00241 -0.00050
Na4 0.00083 0.00664 -0.00079
Si1 -0.06153 0.09204 0.01503
Si2 0.00003 0.00591 -0.00126
Ti1 0.00128 -0.00794 0.00093
Ti2 0.00151 -0.01735 0.00106

Na1 moved by -0.01500 0.00000 0.00000
Li1 -0.00699 -0.00073 0.00058
Li2 0.00074 -0.00005 -0.00002
Li3 0.00009 -0.00017 -0.00015
Li4 -0.00347 -0.00134 0.00178
F1 -0.00376 0.00249 -0.00013
F2 0.00084 -0.00113 -0.00104
F3 -0.00019 -0.00040 -0.00026
F4 -0.00025 0.00022 0.00030
F5 0.00208 0.00096 -0.00173
F6 -0.00219 0.00505 -0.00351
F7 -0.00055 0.00017 -0.00081
F8 -0.00087 -0.00016 0.00020
F9 -0.00069 0.00196 -0.00067
F10 0.00225 0.00019 0.00049
F11 0.00138 0.00025 -0.00042
F12 0.00190 -0.00010 0.00239
F13 0.00215 0.00075 0.00014
F14 -0.00026 -0.00056 -0.00066
F15 0.00225 0.00027 0.00171
F16 0.00000 -0.00108 0.00064
F17 0.00059 -0.00028 0.00036
F18 -0.00251 0.00701 -0.00458
F19 0.00059 -0.00102 -0.00078
F20 -0.00098 -0.00040 -0.00023
F21 -0.00179 0.00170 0.00137
F22 -0.00041 -0.00034 0.00025
F23 0.00002 -0.00007 0.00110
F24 -0.00356 -0.00468 0.00149
Na1 0.05350 0.00219 0.00567
Na2 0.00014 0.00014 -0.00041
Na3 -0.00052 0.00027 0.00046
Na4 0.00231 -0.00037 -0.00034
Si1 -0.01815 -0.00647 -0.00670
Si2 -0.00026 0.00179 0.00041
Ti1 -0.02734 -0.00439 0.00243
Ti2 0.00389 -0.00166 0.00030

Na1 moved by 0.01500 0.00000 0.00000
Li1 0.00716 0.00065 -0.00079
Li2 -0.00056 0.00020 -0.00008
Li3 -0.00057 0.00025 -0.00029
Li4 0.00301 0.00122 -0.00219
F1 0.00361 -0.00002 -0.00136
F2 -0.00100 -0.00128 -0.00042
F3 0.00106 -0.00024 -0.00152
F4 0.00001 -0.00020 0.00077
F5 -0.00119 -0.00032 -0.00008
F6 0.00097 -0.00458 0.00457
F7 -0.00027 -0.00018 -0.00075
F8 -0.00073 -0.00058 0.00020
F9 -0.00105 -0.00127 0.00091
F10 -0.00153 0.00033 0.00182
F11 0.00138 -0.00009 -0.00034
F12 0.00131 -0.00033 -0.00354
F13 -0.00116 0.00140 -0.00121
F14 0.00124 -0.00158 -0.00040
F15 -0.00065 -0.00016 -0.00066
F16 0.00148 0.00096 0.00036
F17 0.00137 -0.00170 0.00056
F18 0.00504 -0.00522 0.00609
F19 -0.00294 0.00253 0.00032
F20 -0.00125 -0.00108 -0.00029
F21 0.00045 -0.00145 -0.00087
F22 -0.00090 0.00011 0.00025
F23 0.00070 -0.00045 0.00121
F24 0.00232 0.00422 -0.00310
Na1 -0.05376 -0.00244 -0.00517
Na2 0.00046 0.00078 -0.00029
Na3 -0.00031 0.00033 0.00031
Na4 -0.00173 -0.00055 -0.00036
Si1 0.01606 0.00193 0.00756
Si2 -0.00189 0.00264 0.00059
Ti1 0.02748 0.00283 -0.00196
Ti2 -0.00365 0.00332 -0.00024

Na1 moved by -0.00006 0.00000 -0.01500
Li1 0.00028 0.00424 -0.00163
Li2 0.00019 -0.00288 -0.00035
Li3 -0.00008 -0.00123 -0.00026
Li4 0.00084 0.00455 -0.00091
F1 0.00269 -0.00185 -0.00351
F2 0.00120 0.00307 0.00076
F3 0.00107 -0.00031 -0.00376
F4 -0.00056 0.00016 0.00356
F5 -0.00092 -0.00013 0.00731
F6 0.00117 0.00013 -0.00881
F7 -0.00008 -0.00012 0.00068
F8 -0.00105 0.00029 0.00019
F9 -0.00075 0.00282 -0.00357
F10 0.00135 0.00148 0.00702
F11 0.00145 0.00001 -0.00035
F12 0.00364 0.00026 -0.00512
F13 0.00042 0.00318 -0.00091
F14 0.00095 -0.00393 0.00004
F15 0.00225 0.00183 -0.00040
F16 0.00140 -0.00117 0.00136
F17 0.00133 -0.00163 0.00065
F18 -0.00365 0.00492 -0.00666
F19 -0.00478 0.00325 -0.00079
F20 -0.00150 -0.00137 -0.00039
F21 -0.00022 0.00293 0.00087
F22 -0.00056 -0.00102 0.00002
F23 0.00014 -0.00032 -0.00041
F24 -0.00159 0.00063 -0.00865
Na1 0.00495 0.00193 0.04350
Na2 0.00028 0.00007 0.00067
Na3 -0.00034 -0.00035 -0.00088
Na4 0.00049 0.00032 -0.01020
Si1 -0.00440 -0.01841 -0.00103
Si2 -0.00166 0.00462 0.00064
Ti1 -0.00137 -0.01590 -0.00763
Ti2 -0.00261 0.00993 -0.00145

Na1 moved by 0.00006 0.00000 0.01500
Li1 -0.00010 -0.00436 0.00158
Li2 -0.00001 0.00304 0.00025
Li3 -0.00039 0.00131 -0.00018
Li4 -0.00133 -0.00465 0.00043
F1 -0.00274 0.00450 0.00191
F2 -0.00134 -0.00547 -0.00218
F3 -0.00020 -0.00032 0.00196
F4 0.00031 -0.00015 -0.00250
F5 0.00177 0.00075 -0.00905
F6 -0.00136 -0.00018 0.00997
F7 -0.00075 0.00011 -0.00223
F8 -0.00054 -0.00103 0.00021
F9 -0.00119 -0.00216 0.00336
F10 -0.00062 -0.00095 -0.00472
F11 0.00130 0.00016 -0.00041
F12 -0.00053 -0.00060 0.00410
F13 0.00056 -0.00105 -0.00019
F14 0.00003 0.00182 -0.00110
F15 -0.00066 -0.00163 0.00153
F16 0.00010 0.00105 -0.00038
F17 0.00063 -0.00035 0.00026
F18 0.00621 -0.00311 0.00808
F19 0.00236 -0.00181 0.00082
F20 -0.00074 -0.00011 -0.00013
F21 -0.00109 -0.00266 -0.00039
F22 -0.00077 0.00078 0.00049
F23 0.00059 -0.00021 0.00273
F24 0.00080 -0.00055 0.00703
Na1 -0.00635 -0.00243 -0.04288
Na2 0.00031 0.00086 -0.00138
Na3 -0.00049 0.00095 0.00164
Na4 0.00012 -0.00130 0.00949
Si1 0.00219 0.01390 0.00219
Si2 -0.00046 -0.00021 0.00033
Ti1 0.00154 0.01427 0.00743
Ti2 0.00282 -0.00820 0.00155

Na1 moved by 0.00000 -0.01500 0.00000
Li1 -0.00090 0.00515 0.00297
Li2 0.00025 -0.00371 -0.00134
Li3 -0.00038 -0.00468 -0.00101
Li4 -0.00233 0.00049 0.00373
F1 -0.00373 0.00205 -0.00053
F2 -0.00071 -0.00186 0.00008
F3 -0.00015 0.00298 -0.00073
F4 0.00016 0.00166 -0.00104
F5 0.00018 -0.00287 0.00136
F6 0.00330 -0.00690 0.00446
F7 -0.00068 0.00237 -0.00135
F8 -0.00135 0.00348 0.00030
F9 -0.00224 -0.00668 0.00202
F10 0.00045 -0.00027 0.00315
F11 0.00215 0.00318 -0.00087
F12 0.00384 -0.00531 -0.00066
F13 0.00167 0.00464 0.00077
F14 -0.00024 0.00235 -0.00189
F15 0.00703 -0.00463 0.00375
F16 0.00039 0.00112 -0.00056
F17 -0.00053 0.00448 -0.00023
F18 0.00097 -0.01108 0.00177
F19 0.00192 -0.00762 0.00074
F20 0.00067 0.00329 -0.00006
F21 -0.00017 0.00167 0.00284
F22 0.00004 0.00259 -0.00070
F23 0.00028 0.00306 0.00060
F24 -0.00468 -0.00773 0.00181
Na1 0.00214 0.03332 0.00274
Na2 0.00038 -0.00364 -0.00085
Na3 -0.00038 -0.00233 0.00103
Na4 0.00050 0.00272 -0.00159
Si1 -0.00556 -0.00376 -0.01528
Si2 -0.00053 -0.00995 0.00286
Ti1 -0.00482 0.02088 -0.01527
Ti2 0.00304 -0.01846 0.00661

Na1 moved by 0.00000 0.01500 0.00000
Li1 0.00107 -0.00537 -0.00305
Li2 -0.00007 0.00386 0.00128
Li3 -0.00009 0.00476 0.00055
Li4 0.00183 -0.00052 -0.00415
F1 0.00378 0.00088 -0.00129
F2 0.00060 -0.00047 -0.00151
F3 0.00103 -0.00364 -0.00103
F4 -0.00041 -0.00164 0.00214
F5 0.00068 0.00353 -0.00314
F6 -0.00384 0.00702 -0.00335
F7 -0.00015 -0.00238 -0.00021
F8 -0.00025 -0.00421 0.00009
F9 0.00064 0.00738 -0.00160
F10 0.00028 0.00075 -0.00085
F11 0.00060 -0.00301 0.00010
F12 -0.00094 0.00507 -0.00021
F13 -0.00069 -0.00254 -0.00183
F14 0.00123 -0.00448 0.00079
F15 -0.00546 0.00505 -0.00258
F16 0.00114 -0.00120 0.00158
F17 0.00250 -0.00646 0.00116
F18 0.00104 0.01312 -0.00081
F19 -0.00419 0.00913 -0.00127
F20 -0.00290 -0.00476 -0.00045
F21 -0.00112 -0.00146 -0.00232
F22 -0.00137 -0.00283 0.00119
F23 0.00044 -0.00357 0.00170
F24 0.00327 0.00717 -0.00343
Na1 -0.00252 -0.03427 -0.00159
Na2 0.00021 0.00456 0.00014
Na3 -0.00044 0.00292 -0.00026
Na4 0.00009 -0.00360 0.00088
Si1 0.00333 -0.00045 0.01623
Si2 -0.00159 0.01434 -0.00181
Ti1 0.00506 -0.02290 0.01526
Ti2 -0.00284 0.02022 -0.00669

Na2 moved by -0.01500 0.00000 0.00000
Li1 0.00021 0.00004 -0.00007
Li2 -0.00277 0.00089 -0.00104
Li3 -0.00788 0.00039 -0.00025
Li4 0.00116 0.00028 -0.00033
F1 0.00111 0.00044 -0.00075
F2 -0.00071 -0.00159 -0.00068
F3 -0.00037 0.00156 -0.00480
F4 0.00146 0.00022 -0.00037
F5 0.00039 0.00021 -0.00092
F6 -0.00037 -0.00011 0.00068
F7 0.00149 -0.00043 -0.00178
F8 -0.00205 -0.00450 0.00358
F9 -0.00101 0.00041 0.00012
F10 -0.00009 -0.00026 0.00159
F11 0.00306 0.00027 0.00068
F12 0.00152 -0.00089 -0.00047
F13 -0.00307 0.00062 -0.00161
F14 0.00169 0.00012 0.00052
F15 0.00095 0.00029 0.00050
F16 0.00079 -0.00058 0.00034
F17 0.00061 -0.00366 0.00138
F18 0.00091 0.00054 0.00044
F19 -0.00119 0.00073 -0.00024
F20 -0.00106 -0.00022 -0.00395
F21 -0.00154 0.00112 -0.00020
F22 -0.00049 0.00035 0.00106
F23 -0.00278 -0.00518 0.00243
F24 -0.00146 0.00018 -0.00138
Na1 -0.00057 -0.00022 0.00037
Na2 0.05101 -0.00048 -0.00258
Na3 0.00161 0.00010 0.00056
Na4 0.00001 -0.00044 -0.00037
Si1 0.00334 0.00000 0.00071
Si2 -0.02757 0.00532 -0.00040
Ti1 0.00086 -0.00059 0.00010
Ti2 -0.01722 0.00505 0.00674

Na2 moved by 0.01500 0.00000 0.00000
Li1 -0.00003 -0.00019 -0.00002
Li2 0.00293 -0.00077 0.00098
Li3 0.00742 -0.00025 -0.00034
Li4 -0.00164 -0.00037 -0.00012
F1 -0.00126 0.00195 -0.00069
F2 0.00057 -0.00080 -0.00075
F3 0.00151 -0.00251 0.00301
F4 -0.00170 -0.00021 0.00145
F5 0.00048 0.00043 -0.00087
F6 0.00013 0.00009 0.00040
F7 -0.00232 0.00041 0.00022
F8 0.00001 0.00360 -0.00277
F9 -0.00058 0.00033 0.00027
F10 0.00082 0.00079 0.00071
F11 -0.00019 -0.00007 -0.00141
F12 0.00123 0.00073 -0.00030
F13 0.00405 0.00159 0.00048
F14 -0.00070 -0.00229 -0.00163
F15 0.00055 -0.00018 0.00050
F16 0.00073 0.00049 0.00066
F17 0.00148 0.00162 -0.00061
F18 0.00105 0.00144 0.00048
F19 -0.00104 0.00075 -0.00028
F20 -0.00161 -0.00155 0.00301
F21 0.00024 -0.00089 0.00070
F22 -0.00095 -0.00053 -0.00046
F23 0.00476 0.00512 -0.00002
F24 0.00065 -0.00016 -0.00018
Na1 -0.00025 -0.00038 0.00040
Na2 -0.05123 0.00158 0.00167
Na3 -0.00242 0.00051 0.00021
Na4 0.00058 -0.00049 -0.00033
Si1 -0.00551 -0.00448 0.00032
Si2 0.02551 -0.00076 0.00183
Ti1 -0.00066 -0.00113 -0.00006
Ti2 0.01736 -0.00344 -0.00681

Na2 moved by -0.00006 0.00000 -0.01500
Li1 0.00017 -0.00114 -0.00005
Li2 -0.00038 0.00500 -0.00064
Li3 -0.00081 0.00310 -0.00229
Li4 -0.00060 -0.00423 -0.00080
F1 -0.00112 0.00438 -0.00156
F2 -0.00047 -0.00416 -0.00017
F3 0.00122 -0.00041 -0.00933
F4 -0.00105 0.00015 0.00601
F5 0.00017 0.00041 0.00056
F6 0.00010 0.00011 -0.00099
F7 0.00076 0.00050 0.00721
F8 0.00163 0.00127 -0.00428
F9 -0.00064 0.00028 0.00020
F10 0.00066 -0.00018 0.00452
F11 0.00472 0.00169 -0.00002
F12 0.00154 -0.00148 -0.00046
F13 -0.00204 0.00021 -0.00403
F14 0.00024 0.00199 0.00072
F15 0.00059 -0.00053 0.00020
F16 0.00199 0.00251 0.00155
F17 0.00010 0.00301 -0.00390
F18 0.00113 0.00201 0.00040
F19 -0.00119 0.00109 -0.00018
F20 -0.00277 -0.00033 -0.00611
F21 -0.00140 -0.00190 0.00131
F22 -0.00201 -0.00031 -0.00181
F23 -0.00167 0.00017 -0.00782
F24 -0.00127 -0.00052 -0.00403
Na1 -0.00047 -0.00079 0.00141
Na2 -0.00132 0.00527 0.04260
Na3 -0.00041 0.00151 -0.00946
Na4 0.00027 -0.00107 -0.00185
Si1 0.00129 0.00755 -0.00102
Si2 0.00068 -0.00905 -0.00639
Ti1 0.00065 0.00080 0.00007
Ti2 0.00166 -0.01692 0.00005

Na2 moved by 0.00006 0.00000 0.01500
Li1 0.00000 0.00099 -0.00003
Li2 0.00058 -0.00488 0.00053
Li3 0.00033 -0.00300 0.00190
Li4 0.00012 0.00415 0.00033
F1 0.00097 -0.00199 0.00011
F2 0.00032 0.00181 -0.00125
F3 -0.00035 -0.00019 0.00747
F4 0.00081 -0.00013 -0.00497
F5 0.00071 0.00022 -0.00235
F6 -0.00035 -0.00013 0.00207
F7 -0.00158 -0.00053 -0.00875
F8 -0.00363 -0.00215 0.00503
F9 -0.00095 0.00046 0.00019
F10 0.00006 0.00069 -0.00222
F11 -0.00181 -0.00156 -0.00033
F12 0.00122 0.00132 -0.00031
F13 0.00291 0.00223 0.00274
F14 0.00073 -0.00414 -0.00177
F15 0.00092 0.00063 0.00080
F16 -0.00049 -0.00259 -0.00057
F17 0.00222 -0.00511 0.00414
F18 0.00083 -0.00002 0.00052
F19 -0.00104 0.00039 -0.00034
F20 0.00014 -0.00138 0.00529
F21 0.00007 0.00212 -0.00082
F22 0.00054 0.00027 0.00252
F23 0.00233 -0.00073 0.01020
F24 0.00044 0.00055 0.00245
Na1 -0.00035 0.00019 -0.00064
Na2 0.00251 -0.00432 -0.04306
Na3 -0.00044 -0.00096 0.01023
Na4 0.00032 0.00015 0.00114
Si1 -0.00344 -0.01195 0.00208
Si2 -0.00279 0.01356 0.00717
Ti1 -0.00048 -0.00254 -0.00006
Ti2 -0.00142 0.01856 0.00018

Na2 moved by 0.00000 -0.01500 0.00000
Li1 0.00032 -0.00444 -0.00033
Li2 0.00126 -0.00036 0.00276
Li3 0.00102 0.00650 0.00329
Li4 -0.00033 -0.00539 -0.00295
F1 -0.00121 0.00526 -0.00046
F2 0.00139 0.00356 -0.00108
F3 0.00126 -0.00602 0.00424
F4 -0.00083 -0.00017 0.00395
F5 0.00071 0.00248 -0.00136
F6 -0.00007 0.00288 -0.00011
F7 -0.00107 -0.00410 0.00018
F8 -0.00060 -0.01113 0.00152
F9 -0.00003 0.00447 -0.00072
F10 0.00033 0.00255 -0.00053
F11 0.00039 -0.00675 0.00089
F12 0.00005 0.00414 -0.00066
F13 0.00251 -0.00131 0.00026
F14 0.00038 -0.00153 0.00146
F15 -0.00097 0.00313 -0.00049
F16 0.00136 0.00195 0.00237
F17 0.00226 -0.00866 0.00136
F18 0.00204 0.00624 0.00109
F19 -0.00268 0.00438 -0.00054
F20 -0.00340 -0.00666 -0.00195
F21 0.00051 0.00161 -0.00170
F22 -0.00326 -0.00693 0.00137
F23 -0.00441 -0.00759 0.00335
F24 0.00032 0.00505 -0.00177
Na1 -0.00073 -0.00440 -0.00001
Na2 -0.00081 0.03543 0.00460
Na3 -0.00050 0.00348 -0.00042
Na4 0.00027 -0.00331 0.00026
Si1 -0.00291 -0.01934 0.00897
Si2 0.00285 0.02428 -0.01157
Ti1 0.00007 -0.01555 0.00153
Ti2 0.00448 -0.00380 -0.01719

Na2 moved by 0.00000 0.01500 0.00000
Li1 -0.00015 0.00429 0.00023
Li2 -0.00106 0.00055 -0.00283
Li3 -0.00149 -0.00649 -0.00371
Li4 -0.00015 0.00532 0.00256
F1 0.00108 -0.00292 -0.00096
F2 -0.00154 -0.00595 -0.00038
F3 0.00011 0.00478 -0.00602
F4 0.00058 0.00016 -0.00287
F5 0.00017 -0.00185 -0.00043
F6 -0.00017 -0.00289 0.00117
F7 0.00025 0.00412 -0.00172
F8 -0.00105 0.01040 -0.00107
F9 -0.00157 -0.00373 0.00113
F10 0.00041 -0.00202 0.00285
F11 0.00238 0.00693 -0.00164
F12 0.00271 -0.00430 -0.00009
F13 -0.00170 0.00394 -0.00173
F14 0.00057 -0.00056 -0.00253
F15 0.00248 -0.00304 0.00148
F16 0.00010 -0.00208 -0.00137
F17 -0.00027 0.00661 -0.00043
F18 -0.00007 -0.00426 -0.00018
F19 0.00044 -0.00290 0.00001
F20 0.00096 0.00508 0.00128
F21 -0.00185 -0.00135 0.00223
F22 0.00177 0.00700 -0.00060
F23 0.00531 0.00711 -0.00100
F24 -0.00115 -0.00509 0.00025
Na1 -0.00009 0.00381 0.00077
Na2 0.00128 -0.03461 -0.00499
Na3 -0.00032 -0.00284 0.00119
Na4 0.00032 0.00237 -0.00097
Si1 0.00074 0.01495 -0.00813
Si2 -0.00501 -0.02008 0.01247
Ti1 0.00011 0.01382 -0.00145
Ti2 -0.00417 0.00572 0.01712

Si1 moved by -0.01500 0.00000 0.00000
Li1 0.01548 0.00882 -0.00362
Li2 -0.00012 0.00053 0.00013
Li3 -0.02620 0.00766 -0.00434
Li4 0.00628 0.00022 -0.00937
F1 0.00342 -0.00321 0.00010
F2 -0.00092 -0.00214 -0.00103
F3 0.00066 -0.00066 -0.00069
F4 0.00038 -0.00018 0.00072
F5 -0.00262 -0.00331 0.00353
F6 -0.00465 0.00029 0.00184
F7 0.00448 -0.00096 -0.00065
F8 0.00026 -0.00081 0.00010
F9 -0.06728 -0.03186 0.00989
F10 -0.05680 -0.00157 -0.03094
F11 0.00118 -0.00111 -0.00037
F12 -0.12289 0.05149 0.02248
F13 -0.07768 -0.06114 0.01291
F14 0.00243 -0.00301 -0.00258
F15 0.00079 -0.00045 0.00031
F16 0.00126 0.00160 0.00094
F17 0.00046 -0.00640 0.00137
F18 -0.00078 -0.00093 -0.00108
F19 -0.00453 0.00274 -0.00095
F20 0.00148 0.00203 0.00022
F21 -0.12965 0.05397 0.02780
F22 0.00115 0.00097 -0.00097
F23 0.00444 -0.00245 0.00409
F24 -0.05739 -0.00336 -0.03638
Na1 -0.01755 -0.00465 -0.00276
Na2 0.00471 -0.00136 0.00199
Na3 0.00040 -0.00023 -0.00021
Na4 -0.02624 -0.00430 0.00128
Si1 0.55429 -0.00654 0.00829
Si2 -0.01014 0.00519 0.00129
Ti1 0.00832 0.00176 -0.00124
Ti2 -0.00648 0.00333 -0.00245

Si1 moved by 0.01500 0.00000 0.00000
Li1 -0.01522 -0.00893 0.00352
Li2 0.00030 -0.00039 -0.00022
Li3 0.02583 -0.00787 0.00388
Li4 -0.00676 -0.00030 0.00893
F1 -0.00355 0.00559 -0.00153
F2 0.00077 -0.00024 -0.00040
F3 0.00022 0.00003 -0.00109
F4 -0.00063 0.00019 0.00035
F5 0.00346 0.00392 -0.00527
F6 0.00439 -0.00030 -0.00076
F7 -0.00532 0.00095 -0.00089
F8 -0.00187 0.00007 0.00030
F9 0.06704 0.03564 -0.01014
F10 0.05801 0.00211 0.03327
F11 0.00159 0.00129 -0.00040
F12 0.11394 -0.04331 -0.02025
F13 0.07737 0.05933 -0.01311
F14 -0.00142 0.00088 0.00154
F15 0.00072 0.00055 0.00068
F16 0.00025 -0.00169 0.00006
F17 0.00151 0.00445 -0.00046
F18 0.00269 0.00291 0.00197
F19 0.00230 -0.00123 0.00044
F20 -0.00373 -0.00353 -0.00074
F21 0.14257 -0.06254 -0.03156
F22 -0.00252 -0.00123 0.00146
F23 -0.00372 0.00197 -0.00183
F24 0.05611 0.00340 0.03499
Na1 0.01666 0.00423 0.00368
Na2 -0.00414 0.00230 -0.00271
Na3 -0.00123 0.00083 0.00099
Na4 0.02684 0.00357 -0.00240
Si1 -0.55915 0.00328 -0.00614
Si2 0.00806 -0.00079 -0.00026
Ti1 -0.00807 -0.00350 0.00126
Ti2 0.00667 -0.00163 0.00249

Si1 moved by -0.00006 0.00000 -0.01500
Li1 -0.00331 -0.00052 0.00809
Li2 0.00024 -0.00012 -0.00088
Li3 0.00473 -0.00291 0.00951
Li4 0.00633 0.00192 -0.05082
F1 -0.00105 0.00295 -0.00225
F2 0.00001 -0.00085 0.00090
F3 0.00074 -0.00062 -0.00183
F4 0.00015 0.00006 -0.00049
F5 -0.00033 -0.00610 0.00668
F6 -0.00205 0.00531 0.00726
F7 0.00128 0.00416 0.00430
F8 -0.00087 -0.00115 0.00313
F9 0.00700 0.01184 -0.05613
F10 -0.03808 -0.00924 -0.17786
F11 0.00122 0.00089 0.00326
F12 0.02082 -0.01258 -0.05895
F13 0.01119 0.02644 -0.05615
F14 -0.00120 0.00228 0.01233
F15 0.00149 0.00030 0.00266
F16 0.00000 -0.00104 -0.00045
F17 0.00088 0.00072 -0.00186
F18 0.00096 0.00340 0.01490
F19 -0.00053 -0.00260 0.01208
F20 -0.00232 -0.00239 -0.00156
F21 0.02661 -0.01334 -0.05819
F22 -0.00494 -0.00185 0.01198
F23 0.00323 -0.00413 0.00700
F24 -0.03499 -0.00446 -0.16194
Na1 -0.00756 -0.01603 -0.00128
Na2 0.00050 0.00899 -0.00194
Na3 -0.00050 -0.00204 0.00056
Na4 -0.00093 0.01159 -0.00705
Si1 0.00849 0.00058 0.58435
Si2 -0.00035 0.00034 -0.02565
Ti1 0.00061 -0.00032 -0.02891
Ti2 0.00248 0.00052 0.00483

Si1 moved by 0.00006 0.00000 0.01500
Li1 0.00352 0.00020 -0.00818
Li2 -0.00006 0.00027 0.00079
Li3 -0.00519 0.00311 -0.00995
Li4 -0.00680 -0.00199 0.05042
F1 0.00090 -0.00051 0.00082
F2 -0.00017 -0.00158 -0.00234
F3 0.00012 -0.00001 0.00009
F4 -0.00039 -0.00005 0.00152
F5 0.00123 0.00669 -0.00856
F6 0.00181 -0.00538 -0.00611
F7 -0.00209 -0.00414 -0.00595
F8 -0.00072 0.00044 -0.00273
F9 -0.00906 -0.01195 0.05687
F10 0.03229 0.00877 0.15911
F11 0.00153 -0.00069 -0.00403
F12 -0.01722 0.01186 0.05767
F13 -0.00962 -0.02328 0.05444
F14 0.00211 -0.00432 -0.01337
F15 0.00005 -0.00023 -0.00165
F16 0.00150 0.00095 0.00144
F17 0.00109 -0.00276 0.00277
F18 0.00102 -0.00155 -0.01403
F19 -0.00168 0.00397 -0.01255
F20 0.00007 0.00088 0.00105
F21 -0.02855 0.01396 0.05933
F22 0.00371 0.00172 -0.01152
F23 -0.00252 0.00365 -0.00459
F24 0.04102 0.00597 0.18142
Na1 0.00683 0.01552 0.00192
Na2 0.00008 -0.00810 0.00114
Na3 -0.00032 0.00263 0.00025
Na4 0.00151 -0.01242 0.00648
Si1 -0.01147 -0.00556 -0.58317
Si2 -0.00182 0.00386 0.02666
Ti1 -0.00046 -0.00114 0.02896
Ti2 -0.00229 0.00120 -0.00480

Si1 moved by 0.00000 -0.01500 0.00000
Li1 0.01059 -0.03554 -0.00071
Li2 -0.00092 -0.01010 0.00007
Li3 -0.00874 -0.01951 -0.00258
Li4 -0.00008 0.01394 -0.00226
F1 -0.00688 0.02484 -0.00349
F2 0.00354 0.01027 0.00103
F3 -0.00016 0.00734 -0.00082
F4 -0.00001 0.00715 0.00197
F5 -0.00015 0.00601 -0.01292
F6 -0.00254 0.00673 0.01257
F7 0.00224 0.00334 0.00964
F8 -0.00237 0.00783 0.00036
F9 -0.03698 -0.11739 0.01388
F10 -0.00024 -0.05435 -0.00274
F11 0.00319 0.00498 -0.00083
F12 0.05558 -0.09229 -0.01501
F13 -0.06770 -0.17064 0.02788
F14 0.00338 -0.00981 0.00083
F15 -0.00299 0.00592 -0.00003
F16 0.00885 0.01488 0.00216
F17 -0.00625 0.02292 -0.00021
F18 0.00074 -0.00556 0.00342
F19 -0.00194 -0.00227 -0.00345
F20 0.00721 0.01668 0.00102
F21 0.06212 -0.09403 -0.01475
F22 -0.00110 -0.00393 -0.00375
F23 0.00038 0.00259 -0.00998
F24 -0.00624 -0.05710 -0.01033
Na1 -0.00458 -0.00201 -0.01571
Na2 0.00253 -0.01672 0.00946
Na3 0.00000 -0.01185 -0.00205
Na4 -0.00273 0.02163 0.01098
Si1 -0.00401 0.60031 0.00274
Si2 -0.00406 -0.00016 0.00227
Ti1 0.00283 -0.01424 0.00117
Ti2 -0.00257 -0.05982 -0.00016

Si1 moved by 0.00000 0.01500 0.00000
Li1 -0.01055 0.03585 0.00061
Li2 0.00110 0.01025 -0.00016
Li3 0.00826 0.01963 0.00213
Li4 -0.00038 -0.01401 0.00182
F1 0.00674 -0.02247 0.00205
F2 -0.00368 -0.01261 -0.00245
F3 0.00103 -0.00797 -0.00097
F4 -0.00024 -0.00714 -0.00089
F5 0.00106 -0.00537 0.01128
F6 0.00232 -0.00677 -0.01168
F7 -0.00303 -0.00342 -0.01112
F8 0.00078 -0.00861 0.00004
F9 0.04260 0.13035 -0.01617
F10 0.00153 0.05503 0.00697
F11 -0.00045 -0.00486 0.00008
F12 -0.05752 0.09441 0.01539
F13 0.05932 0.15784 -0.02513
F14 -0.00235 0.00757 -0.00192
F15 0.00449 -0.00578 0.00102
F16 -0.00737 -0.01502 -0.00116
F17 0.00813 -0.02477 0.00113
F18 0.00124 0.00769 -0.00249
F19 -0.00033 0.00386 0.00294
F20 -0.00943 -0.01814 -0.00155
F21 -0.05961 0.09313 0.01422
F22 -0.00026 0.00361 0.00423
F23 0.00031 -0.00316 0.01223
F24 0.00484 0.05685 0.00686
Na1 0.00382 0.00129 0.01656
Na2 -0.00195 0.01756 -0.01003
Na3 -0.00085 0.01244 0.00278
Na4 0.00335 -0.02272 -0.01166
Si1 0.00497 -0.60313 -0.00315
Si2 0.00193 0.00484 -0.00127
Ti1 -0.00265 0.01226 -0.00111
Ti2 0.00282 0.06150 0.00022

Ti1 moved by -0.01500 0.00000 0.00000
Li1 0.00937 0.00017 0.01118
Li2 -0.02721 0.01113 0.00644
Li3 -0.00053 0.00082 -0.00048
Li4 0.01696 0.00957 0.00330
F1 0.00314 -0.00288 0.00303
F2 -0.04660 -0.06458 -0.01762
F3 0.00684 -0.00139 -0.00237
F4 0.00476 -0.00366 -0.00476
F5 -0.03478 -0.00546 0.04828
F6 -0.03271 -0.00101 0.03764
F7 0.00029 -0.00069 -0.00096
F8 -0.00092 -0.00384 -0.00075
F9 -0.00283 -0.00168 0.00109
F10 -0.00451 0.00013 0.00188
F11 0.00346 0.00132 -0.00100
F12 -0.00237 0.00182 -0.00005
F13 -0.00055 0.00043 -0.00047
F14 0.00422 -0.00480 -0.00132
F15 -0.13859 0.06499 -0.04377
F16 0.00367 0.00207 0.00258
F17 0.00243 -0.00251 0.00109
F18 -0.04288 -0.03762 -0.01100
F19 -0.08453 0.04970 -0.01787
F20 -0.00129 -0.00174 0.00014
F21 -0.00020 -0.00106 0.00013
F22 -0.00052 0.00133 -0.00008
F23 0.00124 -0.00077 0.00061
F24 -0.00380 -0.00304 -0.00391
Na1 -0.02784 -0.00535 -0.00117
Na2 0.00105 0.00044 0.00021
Na3 0.00336 -0.00266 -0.00236
Na4 -0.01695 -0.00486 0.00134
Si1 0.00711 0.00055 0.00100
Si2 -0.00764 0.00489 0.00291
Ti1 0.42387 -0.00598 -0.01200
Ti2 -0.01452 0.00624 -0.00124

Ti1 moved by 0.01500 0.00000 0.00000
Li1 -0.00919 -0.00032 -0.01130
Li2 0.02722 -0.01064 -0.00649
Li3 0.00006 -0.00074 0.00003
Li4 -0.01751 -0.00971 -0.00375
F1 -0.00332 0.00525 -0.00441
F2 0.04652 0.06482 0.01677
F3 -0.00592 0.00074 0.00061
F4 -0.00499 0.00363 0.00574
F5 0.03629 0.00607 -0.04984
F6 0.03169 0.00100 -0.03647
F7 -0.00112 0.00068 -0.00060
F8 -0.00069 0.00309 0.00114
F9 0.00129 0.00240 -0.00068
F10 0.00526 0.00038 0.00043
F11 -0.00069 -0.00114 0.00024
F12 0.00511 -0.00202 -0.00071
F13 0.00154 0.00171 -0.00060
F14 -0.00324 0.00270 0.00024
F15 0.12763 -0.05762 0.04029
F16 -0.00208 -0.00213 -0.00156
F17 -0.00045 0.00052 -0.00017
F18 0.04460 0.03775 0.01149
F19 0.09045 -0.05504 0.01924
F20 -0.00095 0.00026 -0.00065
F21 -0.00112 0.00130 0.00037
F22 -0.00081 -0.00156 0.00058
F23 -0.00051 0.00025 0.00171
F24 0.00301 0.00305 0.00238
Na1 0.02698 0.00452 0.00151
Na2 -0.00046 0.00048 -0.00091
Na3 -0.00418 0.00321 0.00310
Na4 0.01763 0.00379 -0.00188
Si1 -0.00928 -0.00493 -0.00002
Si2 0.00551 -0.00051 -0.00191
Ti1 -0.41887 0.00322 0.01445
Ti2 0.01462 -0.00449 0.00125

Ti1 moved by -0.00006 0.00000 -0.01500
Li1 -0.01078 -0.00363 -0.06029
Li2 -0.00628 0.00393 0.01049
Li3 -0.00037 0.00046 -0.00144
Li4 0.00375 -0.00042 0.00955
F1 0.00289 -0.00525 0.01592
F2 -0.01676 -0.03781 -0.03283
F3 -0.00263 -0.00503 0.00689
F4 -0.00470 0.00509 0.00938
F5 0.05005 0.01447 -0.15785
F6 0.04677 0.00973 -0.15946
F7 -0.00048 -0.00006 -0.00183
F8 -0.00068 -0.00143 -0.00183
F9 -0.00044 -0.00120 0.01569
F10 0.00193 -0.00541 0.00658
F11 0.00233 0.00103 -0.00179
F12 0.00147 0.00187 0.01306
F13 0.00085 0.00127 0.00240
F14 0.00144 -0.00221 -0.00251
F15 -0.04548 0.02049 -0.03984
F16 0.00788 0.00393 0.01492
F17 0.00170 -0.00144 0.00321
F18 -0.00737 -0.01070 -0.03307
F19 -0.01553 0.01009 -0.03382
F20 -0.00003 -0.00073 0.00318
F21 -0.00058 -0.00077 0.00361
F22 -0.00010 0.00094 -0.00101
F23 0.00033 -0.00025 0.00020
F24 -0.00021 0.00580 0.00602
Na1 0.00169 -0.01565 -0.00707
Na2 0.00038 0.00195 -0.00026
Na3 -0.00013 -0.00637 -0.00118
Na4 0.00695 0.01663 -0.00052
Si1 -0.00227 -0.00121 -0.02843
Si2 -0.00356 0.00241 0.00533
Ti1 -0.01087 -0.00522 0.47666
Ti2 -0.00118 0.00468 -0.03843

Ti1 moved by 0.00006 0.00000 0.01500
Li1 0.01096 0.00349 0.06022
Li2 0.00643 -0.00396 -0.01056
Li3 -0.00010 -0.00038 0.00100
Li4 -0.00424 0.00053 -0.00998
F1 -0.00290 0.00744 -0.01734
F2 0.01615 0.03456 0.03034
F3 0.00351 0.00434 -0.00882
F4 0.00448 -0.00513 -0.00816
F5 -0.05597 -0.01620 0.17308
F6 -0.04103 -0.00906 0.14405
F7 -0.00034 0.00004 0.00031
F8 -0.00094 0.00075 0.00223
F9 -0.00119 0.00211 -0.01529
F10 -0.00121 0.00598 -0.00416
F11 0.00043 -0.00085 0.00102
F12 0.00127 -0.00190 -0.01381
F13 0.00014 0.00090 -0.00348
F14 -0.00044 0.00003 0.00144
F15 0.04728 -0.02048 0.04198
F16 -0.00653 -0.00423 -0.01393
F17 0.00027 -0.00060 -0.00228
F18 0.00988 0.01378 0.03450
F19 0.01224 -0.00775 0.03279
F20 -0.00222 -0.00080 -0.00370
F21 -0.00076 0.00105 -0.00311
F22 -0.00122 -0.00119 0.00150
F23 0.00039 -0.00028 0.00207
F24 -0.00063 -0.00573 -0.00768
Na1 -0.00248 0.01492 0.00802
Na2 0.00021 -0.00103 -0.00040
Na3 -0.00069 0.00695 0.00185
Na4 -0.00647 -0.01765 -0.00035
Si1 0.00018 -0.00351 0.02942
Si2 0.00143 0.00200 -0.00433
Ti1 0.01267 0.00442 -0.47724
Ti2 0.00144 -0.00260 0.03846

Ti1 moved by 0.00000 -0.01500 0.00000
Li1 0.00007 0.01801 0.00326
Li2 -0.00930 -0.02039 0.00257
Li3 -0.00110 -0.01278 -0.00040
Li4 0.00986 -0.03668 -0.00045
F1 0.00320 -0.01152 -0.00241
F2 -0.07099 -0.16440 -0.03604
F3 0.00368 0.00426 -0.01340
F4 -0.00122 0.00350 0.01473
F5 -0.00996 -0.03174 0.02023
F6 0.00026 -0.03025 0.00300
F7 -0.00089 0.01133 -0.00130
F8 -0.00532 0.02074 0.00039
F9 -0.00220 -0.00646 -0.00258
F10 -0.00218 0.00636 -0.01223
F11 0.00676 0.01747 -0.00178
F12 0.00140 -0.00234 0.00225
F13 0.00428 0.01319 -0.00204
F14 -0.00343 0.02011 0.00067
F15 0.06514 -0.06649 0.01910
F16 0.00172 -0.00433 0.00646
F17 -0.00062 0.00981 0.00050
F18 -0.05001 -0.11929 -0.01839
F19 0.07815 -0.08687 0.01605
F20 0.00157 0.00697 0.00037
F21 -0.00431 0.00725 0.00019
F22 0.00470 0.01819 0.00010
F23 0.00074 0.01037 0.00095
F24 -0.00082 0.00540 0.01199
Na1 -0.00405 0.02173 -0.01471
Na2 0.00057 -0.01423 0.00129
Na3 0.00207 -0.01901 -0.00863
Na4 -0.00397 -0.00516 0.01749
Si1 0.00157 -0.01534 0.00092
Si2 -0.00356 -0.05848 0.00085
Ti1 -0.00658 0.51423 -0.00581
Ti2 -0.00527 -0.00311 -0.00357

Ti1 moved by 0.00000 0.01500 0.00000
Li1 0.00010 -0.01813 -0.00336
Li2 0.00961 0.02045 -0.00271
Li3 0.00062 0.01283 -0.00004
Li4 -0.01016 0.03612 -0.00002
F1 -0.00343 0.01404 0.00091
F2 0.07917 0.17557 0.03875
F3 -0.00285 -0.00482 0.01172
F4 0.00102 -0.00342 -0.01375
F5 0.01148 0.03309 -0.02388
F6 -0.00105 0.03022 0.00015
F7 0.00006 -0.01132 -0.00029
F8 0.00378 -0.02152 0.00001
F9 0.00059 0.00706 0.00298
F10 0.00289 -0.00586 0.01435
F11 -0.00403 -0.01731 0.00102
F12 0.00138 0.00206 -0.00302
F13 -0.00329 -0.01106 0.00097
F14 0.00439 -0.02216 -0.00174
F15 -0.06619 0.06674 -0.01885
F16 -0.00015 0.00434 -0.00550
F17 0.00255 -0.01170 0.00040
F18 0.04596 0.11137 0.01697
F19 -0.07562 0.08660 -0.01558
F20 -0.00376 -0.00837 -0.00088
F21 0.00298 -0.00704 0.00030
F22 -0.00598 -0.01836 0.00040
F23 -0.00001 -0.01087 0.00140
F24 -0.00002 -0.00544 -0.01340
Na1 0.00319 -0.02205 0.01544
Na2 0.00003 0.01514 -0.00205
Na3 -0.00291 0.01968 0.00952
Na4 0.00451 0.00436 -0.01803
Si1 -0.00370 0.01117 0.00012
Si2 0.00140 0.06284 0.00015
Ti1 0.00197 -0.51860 0.00350
Ti2 0.00547 0.00443 0.00366
```

### The modes' shifts

Each relaxed mode's eigenvector was applied to the two cells' dynamical matrices, which gives its frequency in each to first order and keeps the modes paired. The bulk modulus from the two cells is 1.2184/0.02400 = 50.8 GPa. For the highest mode the slope is (781.12 − 773.48)/1.2184 = 6.27 cm⁻¹ per GPa, and its Grüneisen parameter, the modulus times the slope over the frequency, is 50.8 × 6.27/777.3 = 0.41. An error bar is half the difference between the slopes from squeezing and from stretching, so it holds both the noise and the curvature.

| cm⁻¹ | Symmetry | Squeezed | Stretched | Slope (cm⁻¹ per GPa) | Grüneisen parameter | Kinetic energy and motion |
| --- | --- | --- | --- | --- | --- | --- |
| 83.21 | A″ | 85.12 | 81.43 | 3.03 ± 0.02 | 1.85 | F 60%, Na 16% |
| 85.94 | A′ | 87.88 | 84.09 | 3.11 ± 0.02 | 1.84 | F 63% |
| 86.08 | A″ | 87.94 | 84.28 | 3.00 ± 0.04 | 1.77 | F 62%, Ti 17% |
| 96.86 | A′ | 98.89 | 94.92 | 3.26 ± 0.02 | 1.71 | F 74% |
| 100.18 | A′ | 102.00 | 98.46 | 2.91 ± 0.01 | 1.47 | F 71% |
| 101.91 | A″ | 103.89 | 99.99 | 3.20 ± 0.04 | 1.59 | F 59%, Na 26% |
| 117.11 | A′ | 120.86 | 113.52 | 6.03 ± 0.05 | 2.61 | F 65%, Ti 15% |
| 122.10 | A′ | 125.83 | 118.53 | 5.99 ± 0.05 | 2.49 | F 65%, Na 21% |
| 123.91 | A″ | 127.20 | 120.81 | 5.24 ± 0.02 | 2.15 | F 83% |
| 126.62 | A″ | 130.16 | 123.24 | 5.68 ± 0.02 | 2.28 | F 76%, Na 18% |
| 130.88 | A″ | 133.30 | 128.60 | 3.86 ± 0.01 | 1.50 | F 90% |
| 132.97 | A′ | 135.55 | 130.53 | 4.12 ± 0.01 | 1.57 | F 89% |
| 135.98 | A′ | 139.24 | 132.89 | 5.21 ± 0.01 | 1.95 | F 79%, Na 20% |
| 137.06 | A″ | 140.68 | 133.59 | 5.82 ± 0.05 | 2.15 | F 77% |
| 143.02 | A′ | 145.00 | 141.15 | 3.16 ± 0.01 | 1.12 | F 87% |
| 144.74 | A″ | 148.47 | 141.18 | 5.98 ± 0.04 | 2.10 | F 82% |
| 147.08 | A′ | 150.14 | 144.17 | 4.90 ± 0.02 | 1.69 | F 91% |
| 152.95 | A′ | 157.70 | 148.39 | 7.64 ± 0.06 | 2.54 | F 51%, Na 46% |
| 153.52 | A″ | 156.34 | 150.82 | 4.53 ± 0.03 | 1.50 | F 64% |
| 156.79 | A′ | 161.26 | 152.54 | 7.16 ± 0.03 | 2.32 | F 63%, Na 34% |
| 157.11 | A″ | 160.93 | 153.48 | 6.12 ± 0.03 | 1.98 | F 82% |
| 160.35 | A″ | 164.93 | 155.96 | 7.36 ± 0.06 | 2.33 | F 83% |
| 166.63 | A″ | 170.70 | 162.72 | 6.55 ± 0.06 | 2.00 | F 56%, Na 34% |
| 170.02 | A″ | 175.65 | 164.65 | 9.03 ± 0.05 | 2.70 | Na 57%, F 39% |
| 175.05 | A′ | 180.80 | 169.42 | 9.34 ± 0.18 | 2.71 | Na 77%, F 20% |
| 178.59 | A″ | 182.94 | 174.43 | 6.99 ± 0.05 | 1.99 | F 54%, Na 44% |
| 178.81 | A′ | 184.06 | 173.76 | 8.46 ± 0.08 | 2.40 | F 52%, Na 45% |
| 183.89 | A″ | 188.66 | 179.33 | 7.66 ± 0.06 | 2.11 | F 63%, Na 30% |
| 186.59 | A′ | 192.04 | 181.40 | 8.73 ± 0.03 | 2.38 | F 80%, Na 15% |
| 194.54 | A″ | 198.71 | 190.57 | 6.68 ± 0.03 | 1.74 | F 57%, Na 36% |
| 198.86 | A″ | 203.30 | 194.60 | 7.14 ± 0.06 | 1.82 | F 61%, Na 36% |
| 201.75 | A′ | 207.17 | 196.47 | 8.78 ± 0.14 | 2.21 | Na 70%, F 26% |
| 203.60 | A″ | 208.06 | 199.23 | 7.25 ± 0.13 | 1.81 | Na 57%, F 41% |
| 205.98 | A′ | 209.85 | 202.30 | 6.20 ± 0.03 | 1.53 | F 81% |
| 211.03 | A″ | 216.13 | 206.06 | 8.26 ± 0.13 | 1.99 | Na 53%, F 44% |
| 211.54 | A′ | 216.95 | 206.24 | 8.79 ± 0.17 | 2.11 | Na 64%, F 32% |
| 220.65 | A″ | 226.67 | 214.80 | 9.74 ± 0.16 | 2.24 | Na 73%, F 22% |
| 221.74 | A′ | 226.23 | 217.38 | 7.27 ± 0.10 | 1.66 | F 58%, Na 33% |
| 233.90 | A′ | 239.99 | 228.03 | 9.82 ± 0.11 | 2.13 | F 51%, Na 43% |
| 246.99 | A″ | 253.92 | 240.31 | 11.17 ± 0.13 | 2.30 | Li 60%, F 32% |
| 253.24 | A′ | 260.72 | 246.04 | 12.05 ± 0.12 | 2.42 | Li 68%, F 25% |
| 259.02 | A″ | 261.04 | 257.15 | 3.19 ± 0.03 | 0.63 | F 64%, Ti 18% |
| 260.96 | A″ | 262.60 | 259.41 | 2.62 ± 0.01 | 0.51 | F 86% |
| 261.96 | A′ | 263.44 | 260.61 | 2.32 ± 0.04 | 0.45 | F 76% |
| 269.22 | A′ | 272.34 | 266.31 | 4.95 ± 0.03 | 0.93 | F 76% |
| 272.27 | A″ | 275.14 | 269.55 | 4.59 ± 0.02 | 0.86 | F 79% |
| 273.35 | A′ | 275.77 | 271.07 | 3.85 ± 0.01 | 0.72 | F 91% |
| 277.16 | A″ | 279.73 | 274.73 | 4.11 ± 0.01 | 0.75 | F 89% |
| 279.28 | A′ | 281.62 | 277.06 | 3.75 ± 0.02 | 0.68 | F 93% |
| 283.00 | A″ | 286.97 | 279.19 | 6.39 ± 0.06 | 1.15 | F 69%, Li 20% |
| 287.96 | A″ | 291.38 | 284.72 | 5.47 ± 0.02 | 0.96 | F 91% |
| 293.51 | A′ | 296.77 | 290.41 | 5.22 ± 0.02 | 0.90 | F 85% |
| 296.46 | A′ | 299.42 | 293.64 | 4.74 ± 0.03 | 0.81 | F 69%, Li 17% |
| 302.79 | A′ | 305.72 | 300.00 | 4.70 ± 0.02 | 0.79 | F 77% |
| 306.89 | A″ | 309.94 | 303.99 | 4.88 ± 0.01 | 0.81 | F 86% |
| 312.26 | A′ | 315.63 | 309.03 | 5.42 ± 0.04 | 0.88 | F 92% |
| 313.81 | A″ | 316.80 | 310.93 | 4.82 ± 0.05 | 0.78 | F 84% |
| 324.57 | A′ | 329.16 | 320.11 | 7.43 ± 0.11 | 1.16 | F 71%, Li 23% |
| 326.92 | A″ | 331.44 | 322.53 | 7.32 ± 0.10 | 1.14 | F 77%, Li 16% |
| 347.01 | A″ | 354.54 | 339.60 | 12.26 ± 0.26 | 1.79 | Li 66%, F 29% |
| 352.03 | A′ | 359.69 | 344.48 | 12.48 ± 0.27 | 1.80 | Li 61%, F 36% |
| 367.38 | A′ | 375.30 | 359.60 | 12.88 ± 0.27 | 1.78 | Li 80%, F 16% |
| 372.36 | A″ | 381.03 | 363.83 | 14.12 ± 0.30 | 1.92 | Li 78%, F 20% |
| 380.47 | A′ | 385.69 | 375.32 | 8.52 ± 0.20 | 1.14 | Li 50%, F 47% |
| 383.81 | A″ | 388.68 | 378.99 | 7.96 ± 0.19 | 1.05 | F 50%, Li 47% |
| 395.17 | A′ | 400.59 | 389.87 | 8.79 ± 0.16 | 1.13 | F 64%, Li 34% |
| 396.13 | A″ | 398.67 | 393.68 | 4.10 ± 0.06 | 0.52 | F 91% |
| 401.76 | A′ | 406.28 | 397.35 | 7.32 ± 0.13 | 0.93 | F 69%, Li 28% |
| 402.41 | A″ | 409.94 | 395.02 | 12.24 ± 0.24 | 1.54 | Li 54%, F 42% |
| 404.16 | A′ | 409.77 | 398.68 | 9.11 ± 0.16 | 1.14 | F 67%, Li 31% |
| 407.43 | A″ | 412.60 | 402.36 | 8.41 ± 0.16 | 1.05 | F 59%, Li 39% |
| 411.39 | A″ | 416.11 | 406.78 | 7.66 ± 0.14 | 0.95 | F 77%, Li 22% |
| 412.21 | A′ | 414.79 | 409.72 | 4.16 ± 0.04 | 0.51 | F 97% |
| 417.12 | A″ | 420.84 | 413.48 | 6.04 ± 0.11 | 0.74 | F 72%, Li 25% |
| 425.25 | A′ | 431.02 | 419.57 | 9.40 ± 0.20 | 1.12 | Li 55%, F 40% |
| 462.73 | A′ | 465.83 | 459.64 | 5.08 ± 0.13 | 0.56 | F 94% |
| 462.76 | A″ | 465.70 | 459.83 | 4.82 ± 0.12 | 0.53 | F 92% |
| 471.36 | A′ | 473.98 | 468.80 | 4.25 ± 0.08 | 0.46 | F 79% |
| 479.13 | A″ | 482.07 | 476.20 | 4.81 ± 0.13 | 0.51 | F 95% |
| 480.39 | A′ | 482.83 | 478.01 | 3.96 ± 0.07 | 0.42 | F 87% |
| 484.95 | A″ | 487.14 | 482.81 | 3.55 ± 0.07 | 0.37 | F 80% |
| 487.20 | A′ | 490.48 | 483.95 | 5.35 ± 0.13 | 0.56 | F 93% |
| 492.12 | A″ | 494.60 | 489.74 | 3.99 ± 0.04 | 0.41 | F 82% |
| 493.16 | A′ | 496.30 | 490.06 | 5.12 ± 0.13 | 0.53 | F 87% |
| 503.09 | A″ | 506.64 | 499.58 | 5.80 ± 0.14 | 0.59 | F 93% |
| 507.30 | A″ | 510.81 | 503.86 | 5.70 ± 0.12 | 0.57 | F 79% |
| 507.99 | A′ | 511.38 | 504.66 | 5.51 ± 0.12 | 0.55 | F 89% |
| 509.19 | A′ | 512.51 | 505.91 | 5.42 ± 0.13 | 0.54 | F 77% |
| 539.02 | A″ | 542.61 | 535.46 | 5.86 ± 0.15 | 0.55 | F 90% |
| 564.87 | A′ | 568.19 | 561.54 | 5.46 ± 0.17 | 0.49 | F 62%, Ti 36% |
| 584.48 | A″ | 587.58 | 581.36 | 5.10 ± 0.16 | 0.44 | F 60%, Ti 35% |
| 588.22 | A′ | 590.98 | 585.45 | 4.54 ± 0.14 | 0.39 | F 58%, Ti 37% |
| 611.07 | A″ | 614.40 | 607.73 | 5.48 ± 0.17 | 0.46 | F 75%, Ti 20% |
| 614.20 | A′ | 617.26 | 611.14 | 5.02 ± 0.16 | 0.41 | F 69%, Ti 25% |
| 628.89 | A″ | 632.25 | 625.53 | 5.51 ± 0.17 | 0.45 | F 75%, Ti 16% |
| 630.23 | A″ | 633.21 | 627.24 | 4.91 ± 0.16 | 0.40 | F 51%, Ti 42% |
| 633.48 | A′ | 636.67 | 630.29 | 5.24 ± 0.17 | 0.42 | F 76%, Ti 20% |
| 660.93 | A″ | 663.76 | 658.11 | 4.64 ± 0.13 | 0.36 | F 97%; stretches Si–F |
| 663.88 | A′ | 666.86 | 660.92 | 4.88 ± 0.13 | 0.37 | F 96%; stretches Si–F |
| 714.02 | A′ | 717.57 | 710.46 | 5.83 ± 0.18 | 0.41 | Si 58%, F 41%; stretches Si–F |
| 730.05 | A″ | 733.44 | 726.64 | 5.58 ± 0.18 | 0.39 | Si 59%, F 39%; stretches Si–F |
| 730.61 | A′ | 732.79 | 728.43 | 3.58 ± 0.11 | 0.25 | Si 59%, F 39%; stretches Si–F |
| 763.85 | A″ | 766.30 | 761.40 | 4.02 ± 0.12 | 0.27 | Si 61%, F 35%; stretches Si–F |
| 764.74 | A′ | 768.05 | 761.42 | 5.44 ± 0.17 | 0.36 | Si 58%, F 39%; stretches Si–F |
| 777.30 | A″ | 781.12 | 773.48 | 6.27 ± 0.19 | 0.41 | Si 51%, F 41%; stretches Si–F |

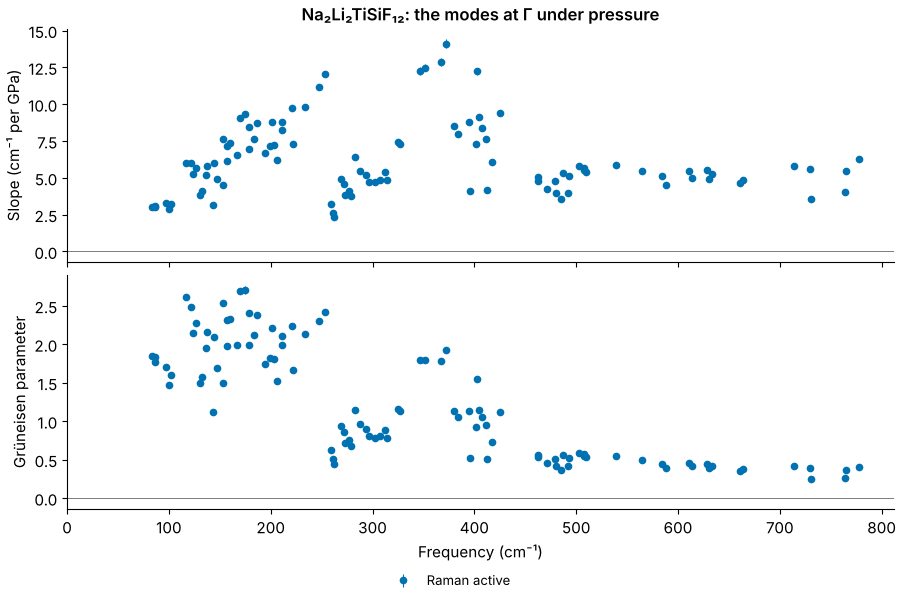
The slope with pressure (top) and the Grüneisen parameter (bottom) of each mode at Γ of polymorph S40 of Na2Li2TiSiF12. An error bar is half the difference between the slopes from squeezing and from stretching.

The error bars are numerical, and rounded up. They leave out the functional's own error, which is usually the larger, and all effects of temperature.

```
Our DFT code, r²SCAN+rVV10, the forces in the squeezed cell: 36 atoms (Pc at rest), 5×3×2 k-points, 500 eV, 4 s (median of 109 runs) on one NVIDIA H100 GPU
Our DFT code, r²SCAN+rVV10, the forces in the stretched cell: 36 atoms (Pc at rest), 5×3×2 k-points, 500 eV, 4 s (median of 109 runs) on one NVIDIA H100 GPU
```

## Thermal expansion and heat capacity of polymorph S40

The phonons here are calculated in the learned interatomic potential that was used for the structure search.

A harmonic crystal doesn't expand. A real one does because its frequencies change with strain, so that straining it can lower the phonons' free energy at the cost of some elastic energy. Two routes are taken. The first expands to first order about the static structure, which gives every direction. The second finds the least of the free energy over several volumes, which also gives the bulk modulus against temperature, but it keeps the static shape of the cell at each volume. Neither includes the change of frequency that the phonons' own amplitudes bring.

### Polymorph S40

The structure (Pc, 36 atoms) was taken from DFT and relaxed again in the learned potential, since phonons need a structure at rest in the forces that are used. Its volume went from 10.786 to 10.925 Å³ per atom, a change of 1.3%, and the furthest that an atom moved within the cell was 0.053 Å. The conventional cell is then a = 5.129, b = 10.612 and c = 8.848 Å, with α = 90.0°, β = 125.3° and γ = 90.0°.

The force constants come from moving each of the 36 atoms of the primitive cell by ±0.02 Å along three axes, in a supercell of 504 atoms whose shortest repeat is 18.7 Å. On a mesh of 12×8×6 wave vectors, which avoids Γ, the frequencies reach 25.09 THz and average 10.04 THz. The lowest is 0.28 THz, so none is imaginary.

The mesh's modes are spread as follows, per atom of the crystal. Each mode is divided among the elements by their shares of its kinetic energy.

| Frequency (THz) | All | Li | F | Na | Si | Ti |
| --- | --- | --- | --- | --- | --- | --- |
| 0.00 to 0.84 | 0.0031 | 0.0001 | 0.0019 | 0.0004 | 0.0002 | 0.0004 |
| 0.84 to 1.67 | 0.0186 | 0.0006 | 0.0118 | 0.0023 | 0.0014 | 0.0025 |
| 1.67 to 2.51 | 0.0769 | 0.0019 | 0.0494 | 0.0100 | 0.0052 | 0.0104 |
| 2.51 to 3.35 | 0.1887 | 0.0040 | 0.1301 | 0.0283 | 0.0098 | 0.0164 |
| 3.35 to 4.18 | 0.2633 | 0.0046 | 0.1907 | 0.0448 | 0.0088 | 0.0144 |
| 4.18 to 5.02 | 0.2376 | 0.0035 | 0.1461 | 0.0744 | 0.0056 | 0.0081 |
| 5.02 to 5.86 | 0.1872 | 0.0049 | 0.0912 | 0.0860 | 0.0018 | 0.0034 |
| 5.86 to 6.69 | 0.1634 | 0.0054 | 0.0930 | 0.0617 | 0.0009 | 0.0024 |
| 6.69 to 7.53 | 0.0663 | 0.0253 | 0.0297 | 0.0091 | 0.0004 | 0.0018 |
| 7.53 to 8.37 | 0.1600 | 0.0246 | 0.1217 | 0.0036 | 0.0004 | 0.0098 |
| 8.37 to 9.20 | 0.2049 | 0.0257 | 0.1638 | 0.0045 | 0.0006 | 0.0103 |
| 9.20 to 10.04 | 0.1438 | 0.0298 | 0.1050 | 0.0019 | 0.0008 | 0.0063 |
| 10.04 to 10.88 | 0.0793 | 0.0438 | 0.0310 | 0.0009 | 0.0010 | 0.0027 |
| 10.88 to 11.71 | 0.1271 | 0.0736 | 0.0481 | 0.0013 | 0.0011 | 0.0030 |
| 11.71 to 12.55 | 0.2052 | 0.0460 | 0.1545 | 0.0010 | 0.0018 | 0.0018 |
| 12.55 to 13.39 | 0.0415 | 0.0101 | 0.0303 | 0.0004 | 0.0005 | 0.0002 |
| 13.39 to 14.22 | 0.0253 | 0.0007 | 0.0229 | 0.0001 | 0.0010 | 0.0005 |
| 14.22 to 15.06 | 0.1931 | 0.0071 | 0.1691 | 0.0005 | 0.0144 | 0.0020 |
| 15.06 to 15.89 | 0.1335 | 0.0074 | 0.1172 | 0.0005 | 0.0071 | 0.0013 |
| 15.89 to 16.73 | 0.0370 | 0.0032 | 0.0311 | 0.0002 | 0.0020 | 0.0005 |
| 16.73 to 17.57 | 0.0206 | 0.0007 | 0.0120 | 0.0001 | 0.0001 | 0.0078 |
| 17.57 to 18.40 | 0.0626 | 0.0027 | 0.0359 | 0.0003 | 0.0005 | 0.0232 |
| 18.40 to 19.24 | 0.0442 | 0.0018 | 0.0293 | 0.0002 | 0.0006 | 0.0123 |
| 19.24 to 20.08 | 0.0740 | 0.0019 | 0.0566 | 0.0003 | 0.0019 | 0.0132 |
| 20.08 to 20.91 | 0.0764 | 0.0016 | 0.0638 | 0.0002 | 0.0024 | 0.0085 |
| 21.75 to 22.59 | 0.0511 | 0.0006 | 0.0200 | 0.0001 | 0.0299 | 0.0005 |
| 22.59 to 23.42 | 0.0532 | 0.0009 | 0.0207 | 0.0002 | 0.0301 | 0.0014 |
| 23.42 to 24.26 | 0.0311 | 0.0006 | 0.0116 | 0.0001 | 0.0180 | 0.0008 |
| 24.26 to 25.10 | 0.0312 | 0.0004 | 0.0116 | 0.0001 | 0.0184 | 0.0007 |

#### Heat capacity and entropy

With x = hν/kT, a mode adds k·x²eˣ/(eˣ − 1)² to the heat capacity, k[x/(eˣ − 1) − ln(1 − e⁻ˣ)] to the entropy, and hν/2 + kT ln(1 − e⁻ˣ) to the free energy. These are averaged over the mesh, and given per atom. The mean square frequency is 135.84 THz², which corresponds to a Debye temperature of (h/k)·√(5⟨ν²⟩/3) = 722 K.

| T (K) | Free energy (meV) | Energy (meV) | Entropy (k) | Cv (k) | Cv (J/(g K)) |
| --- | --- | --- | --- | --- | --- |
| 0 | 62.28 | 62.28 | 0.0000 | 0.0000 | 0.0000 |
| 30 | 62.25 | 62.36 | 0.0392 | 0.1214 | 0.0500 |
| 40 | 62.20 | 62.51 | 0.0907 | 0.2468 | 0.1015 |
| 50 | 62.09 | 62.79 | 0.1606 | 0.3868 | 0.1591 |
| 75 | 61.52 | 64.00 | 0.3838 | 0.7330 | 0.3015 |
| 100 | 60.42 | 65.92 | 0.6382 | 1.0442 | 0.4296 |
| 125 | 58.76 | 68.47 | 0.9012 | 1.3160 | 0.5414 |
| 150 | 56.54 | 71.56 | 1.1623 | 1.5499 | 0.6376 |
| 200 | 50.44 | 79.07 | 1.6615 | 1.9173 | 0.7888 |
| 250 | 42.28 | 87.93 | 2.1190 | 2.1785 | 0.8962 |
| 300 | 32.24 | 97.74 | 2.5336 | 2.3641 | 0.9726 |
| 350 | 20.50 | 108.23 | 2.9086 | 2.4976 | 1.0275 |
| 400 | 7.23 | 119.21 | 3.2488 | 2.5954 | 1.0677 |
| 450 | −7.45 | 130.56 | 3.5589 | 2.6685 | 1.0978 |
| 500 | −23.40 | 142.18 | 3.8431 | 2.7241 | 1.1207 |
| 600 | −58.75 | 166.01 | 4.3471 | 2.8013 | 1.1524 |
| 700 | −98.13 | 190.38 | 4.7829 | 2.8506 | 1.1727 |
| 800 | −141.03 | 215.10 | 5.1658 | 2.8839 | 1.1864 |
| 900 | −187.04 | 240.06 | 5.5069 | 2.9073 | 1.1960 |
| 1000 | −235.84 | 265.19 | 5.8142 | 2.9243 | 1.2030 |

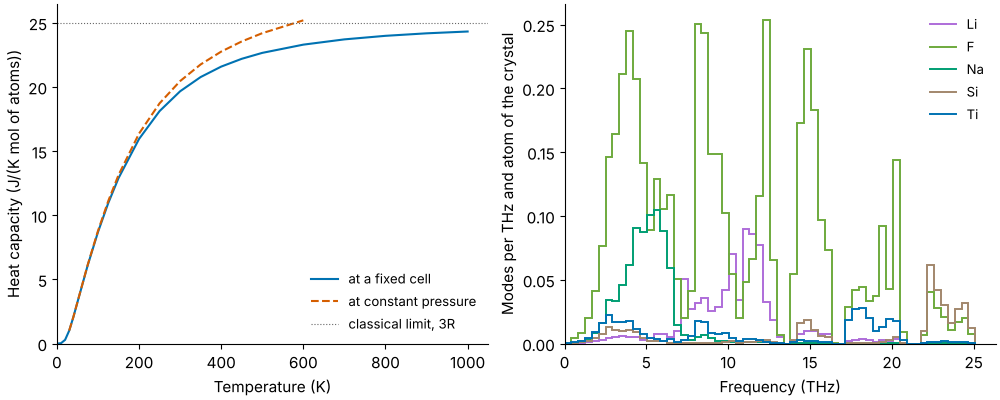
The lattice's heat capacity in S40 (left), and the density of the phonons from which it comes, divided among the elements by their shares of each mode's kinetic energy (right). The curve at constant pressure ends before the strain from warming passes 1.7% in the mean or 3% in one direction.

#### Stiffness

The cell was strained by ±0.6% in each of the six Voigt directions, with shears as engineering strains, and its atoms were relaxed each time. x, y and z are the Cartesian axes in which the conventional cell's unit vectors are a = (1.000, 0.000, 0.000), b = (0.000, 1.000, 0.000), c = (−0.577, 0.000, 0.817). Stresses are in GPa, and positive in tension.

| Strain | xx | yy | zz | yz | xz | xy | Energy (meV/atom) | Largest shift (Å) |
| --- | --- | --- | --- | --- | --- | --- | --- | --- |
| +xx | 0.475 | 0.179 | 0.169 | 0.000 | 0.006 | 0.000 | 0.101 | 0.013 |
| −xx | −0.494 | −0.187 | −0.178 | 0.000 | −0.006 | 0.000 | 0.104 | 0.013 |
| +yy | 0.175 | 0.464 | 0.151 | 0.000 | 0.003 | 0.000 | 0.100 | 0.013 |
| −yy | −0.190 | −0.496 | −0.155 | 0.000 | −0.003 | 0.000 | 0.104 | 0.013 |
| +zz | 0.171 | 0.149 | 0.519 | 0.000 | 0.005 | 0.000 | 0.108 | 0.011 |
| −zz | −0.176 | −0.157 | −0.571 | 0.000 | −0.005 | 0.000 | 0.115 | 0.010 |
| +yz | −0.002 | −0.001 | −0.002 | 0.158 | 0.000 | −0.004 | 0.036 | 0.007 |
| −yz | −0.002 | −0.001 | −0.002 | −0.158 | 0.000 | 0.004 | 0.036 | 0.007 |
| +xz | 0.003 | 0.003 | 0.002 | 0.000 | 0.169 | 0.000 | 0.038 | 0.006 |
| −xz | −0.009 | −0.004 | −0.007 | 0.000 | −0.168 | 0.000 | 0.038 | 0.006 |
| +xy | −0.003 | −0.003 | −0.002 | −0.004 | 0.000 | 0.181 | 0.041 | 0.007 |
| −xy | −0.003 | −0.003 | −0.002 | 0.004 | 0.000 | −0.181 | 0.041 | 0.007 |

Each column of the stiffness is the difference between two such stresses over 0.012. So C₁₁ = (0.475 − (−0.494))/0.012 = 80.8 GPa. Making the matrix symmetric and giving it the relaxed structure's symmetry changes no entry by more than 0.1 GPa.

| C (GPa) | xx | yy | zz | yz | xz | xy |
| --- | --- | --- | --- | --- | --- | --- |
| xx | 80.8 | 30.5 | 28.9 | 0.0 | 1.0 | 0.0 |
| yy | 30.5 | 80.0 | 25.5 | 0.0 | 0.6 | 0.0 |
| zz | 28.9 | 25.5 | 90.8 | 0.0 | 0.8 | 0.0 |
| yz | 0.0 | 0.0 | 0.0 | 26.4 | 0.0 | −0.6 |
| xz | 1.0 | 0.6 | 0.8 | 0.0 | 28.1 | 0.0 |
| xy | 0.0 | 0.0 | 0.0 | −0.6 | 0.0 | 30.2 |

Its least eigenvalue is 26.3 GPa, so it resists every strain. Its inverse is the compliance S, and one over the sum of S's upper left nine entries is the static bulk modulus under even pressure, 46.7 GPa.

#### Grüneisen parameters

The force constants were calculated again in each of the twelve strained cells. A mode with eigenvector e and angular frequency ω then has γᵢ = −⟨e|∂D/∂εᵢ|e⟩/(2ω²) = −∂ln ω/∂εᵢ, where D is the dynamical matrix, and its volume parameter is the mean of γ along x, y and z. The optical modes at Γ are these. Each tensor is given the relaxed structure's symmetry, since a supercell can have less. Modes within 0.005 THz share their mean. No separate long-range electric term is added to the phonons, so the splitting of longitudinal from transverse optical modes is missing at Γ and rough near it.

| Mode | THz | Mostly | γ xx | γ yy | γ zz | γ volume |
| --- | --- | --- | --- | --- | --- | --- |
| 4 | 2.35 | F 63% | 2.40 | 3.64 | 1.38 | 2.47 |
| 5 | 2.41 | F 64% | 2.99 | 3.28 | 1.25 | 2.51 |
| 6 | 2.46 | F 62% | 1.78 | 3.12 | 0.98 | 1.96 |
| 7 | 2.80 | F 78% | 2.68 | 1.53 | 1.57 | 1.93 |
| 8 | 2.91 | F 68% | 1.96 | 1.73 | 1.23 | 1.64 |
| 9 | 2.94 | F 53% | 1.71 | 1.71 | 2.67 | 2.03 |
| 10 | 3.27 | F 63% | 2.74 | 6.06 | 0.80 | 3.20 |
| 11 | 3.41 | F 67% | 2.88 | 2.87 | 2.23 | 2.66 |
| 12 | 3.49 | F 90% | 3.21 | 3.60 | 1.41 | 2.74 |
| 13 | 3.58 | F 68% | 2.28 | 1.69 | 4.63 | 2.87 |
| 14 | 3.82 | F 83% | 1.70 | 1.85 | 2.22 | 1.92 |
| 15 | 3.86 | F 92% | 1.15 | 1.31 | 3.43 | 1.96 |
| 16 | 3.90 | F 79% | 1.58 | 4.28 | 0.36 | 2.07 |
| 17 | 3.91 | F 74% | 2.19 | 2.81 | 1.92 | 2.31 |
| 18 | 4.16 | F 53% | 3.28 | 4.29 | 2.89 | 3.49 |
| 19 | 4.17 | F 79% | 2.39 | 1.76 | 2.62 | 2.26 |
| 20 | 4.25 | F 82% | 0.79 | 0.93 | 1.90 | 1.21 |
| 21 | 4.34 | F 76% | 1.78 | 1.28 | 2.74 | 1.93 |
| 22 | 4.44 | Na 44% | 3.08 | 3.17 | 3.37 | 3.21 |
| 23 | 4.51 | F 74% | 2.15 | 2.04 | 2.70 | 2.30 |
| 24 | 4.52 | F 63% | 2.15 | 2.04 | 2.70 | 2.30 |
| 25 | 4.58 | F 84% | 1.53 | 1.69 | 2.34 | 1.85 |
| 26 | 4.72 | F 60% | 2.55 | 2.95 | 2.30 | 2.60 |
| 27 | 4.95 | F 53% | 3.28 | 1.19 | 2.40 | 2.29 |
| 28 | 4.95 | Na 77% | 3.28 | 1.19 | 2.40 | 2.29 |
| 29 | 5.07 | F 59% | 2.60 | 2.81 | 3.03 | 2.81 |
| 30 | 5.12 | F 55% | 2.73 | 2.44 | 2.84 | 2.67 |
| 31 | 5.38 | F 75% | 2.02 | 1.53 | 1.54 | 1.70 |
| 32 | 5.42 | F 87% | 1.74 | 2.82 | 1.21 | 1.92 |
| 33 | 5.73 | Na 64% | 2.51 | 0.61 | 1.90 | 1.67 |
| 34 | 5.78 | Na 80% | 3.80 | 1.23 | 2.44 | 2.49 |
| 35 | 5.79 | Na 64% | 3.52 | 1.26 | 2.17 | 2.32 |
| 36 | 6.01 | F 62% | 3.01 | 0.25 | 1.31 | 1.52 |
| 37 | 6.03 | Na 55% | 3.29 | 1.62 | 1.70 | 2.21 |
| 38 | 6.19 | F 54% | 3.55 | 0.35 | 1.75 | 1.88 |
| 39 | 6.21 | F 75% | 1.70 | 0.94 | 1.42 | 1.35 |
| 40 | 6.36 | Na 63% | 2.65 | 1.49 | 2.19 | 2.11 |
| 41 | 6.45 | F 54% | 2.56 | 1.61 | 2.31 | 2.16 |
| 42 | 6.92 | F 76% | 1.10 | 0.44 | 2.57 | 1.37 |
| 43 | 6.98 | Li 77% | 0.24 | −0.91 | 9.21 | 2.85 |
| 44 | 7.12 | Li 71% | 0.44 | −0.61 | 8.83 | 2.89 |
| 45 | 7.88 | F 59% | 0.93 | 1.48 | −0.30 | 0.70 |
| 46 | 8.05 | F 87% | 0.53 | 0.22 | 0.51 | 0.42 |
| 47 | 8.08 | F 85% | 0.64 | 0.96 | 0.80 | 0.80 |
| 48 | 8.14 | F 80% | 0.18 | 0.48 | 0.34 | 0.33 |
| 49 | 8.18 | F 80% | 0.72 | 0.24 | 1.46 | 0.81 |
| 50 | 8.27 | F 86% | 0.64 | 0.59 | 0.68 | 0.64 |
| 51 | 8.35 | F 88% | 0.57 | 0.86 | 0.70 | 0.71 |
| 52 | 8.44 | F 89% | 0.65 | 0.44 | 0.74 | 0.61 |
| 53 | 8.47 | F 68% | 0.65 | 0.25 | 2.87 | 1.26 |
| 54 | 8.68 | F 95% | 0.60 | 0.55 | 0.81 | 0.66 |
| 55 | 8.82 | F 71% | 1.09 | 1.19 | 0.64 | 0.98 |
| 56 | 8.95 | F 75% | 1.00 | 0.71 | 0.62 | 0.78 |
| 57 | 9.15 | F 72% | 0.68 | 0.49 | 1.81 | 0.99 |
| 58 | 9.27 | F 84% | 0.72 | 0.87 | 0.67 | 0.75 |
| 59 | 9.42 | F 82% | 0.78 | 0.77 | 1.08 | 0.88 |
| 60 | 9.46 | F 66% | 1.51 | 1.29 | 0.46 | 1.09 |
| 61 | 9.69 | F 76% | 1.23 | 1.23 | 0.51 | 0.99 |
| 62 | 9.75 | F 83% | 1.28 | 1.19 | 0.42 | 0.96 |
| 63 | 10.13 | Li 57% | 2.11 | 2.43 | 0.05 | 1.53 |
| 64 | 10.29 | Li 54% | 2.20 | 2.57 | −0.05 | 1.57 |
| 65 | 10.68 | Li 79% | 2.42 | 3.40 | −0.81 | 1.67 |
| 66 | 10.81 | Li 78% | 2.71 | 3.39 | −0.86 | 1.74 |
| 67 | 11.35 | F 48% | 0.72 | 0.48 | 2.90 | 1.37 |
| 68 | 11.53 | F 55% | 1.14 | 1.33 | 0.18 | 0.88 |
| 69 | 11.56 | Li 55% | 0.44 | 0.28 | 4.40 | 1.71 |
| 70 | 11.68 | Li 53% | −0.26 | −0.56 | 6.97 | 2.05 |
| 71 | 11.98 | F 63% | 1.03 | 1.20 | 0.12 | 0.78 |
| 72 | 12.10 | F 74% | 0.71 | 0.87 | 0.22 | 0.60 |
| 73 | 12.14 | F 66% | 0.88 | 1.12 | 0.24 | 0.75 |
| 74 | 12.18 | F 87% | 0.53 | 0.54 | 0.50 | 0.52 |
| 75 | 12.45 | F 97% | 0.42 | 0.35 | 0.52 | 0.43 |
| 76 | 12.50 | F 92% | 0.52 | 0.58 | 0.43 | 0.51 |
| 77 | 12.61 | F 89% | 0.69 | 0.65 | 0.16 | 0.50 |
| 78 | 12.67 | F 61% | 1.07 | 1.45 | −0.17 | 0.78 |
| 79 | 14.08 | F 95% | 0.43 | 0.85 | 0.31 | 0.53 |
| 80 | 14.10 | F 92% | 0.37 | 0.81 | 0.31 | 0.50 |
| 81 | 14.36 | F 81% | 0.34 | 0.45 | 0.33 | 0.37 |
| 82 | 14.63 | F 94% | 0.34 | 0.60 | 0.47 | 0.47 |
| 83 | 14.63 | F 87% | 0.25 | 0.30 | 0.60 | 0.38 |
| 84 | 14.80 | F 82% | 0.40 | 0.36 | 0.16 | 0.31 |
| 85 | 14.84 | F 97% | 0.50 | 0.43 | 0.61 | 0.51 |
| 86 | 14.99 | F 83% | 0.26 | 0.24 | 0.70 | 0.40 |
| 87 | 14.99 | F 85% | 0.26 | 0.24 | 0.70 | 0.40 |
| 88 | 15.31 | F 90% | 0.65 | 0.54 | 0.43 | 0.54 |
| 89 | 15.44 | F 84% | 0.59 | 0.51 | 0.31 | 0.47 |
| 90 | 15.46 | F 89% | 0.49 | 0.61 | 0.28 | 0.46 |
| 91 | 15.50 | F 80% | 0.56 | 0.57 | 0.27 | 0.47 |
| 92 | 16.44 | F 91% | 0.38 | 0.51 | 0.57 | 0.49 |
| 93 | 17.16 | F 61% | 0.35 | 0.65 | 0.23 | 0.41 |
| 94 | 17.85 | F 58% | 0.21 | 0.46 | 0.49 | 0.39 |
| 95 | 17.95 | F 56% | 0.08 | 0.26 | 0.67 | 0.34 |
| 96 | 18.75 | F 69% | 0.43 | 0.40 | 0.44 | 0.43 |
| 97 | 18.84 | F 65% | 0.54 | 0.22 | 0.34 | 0.37 |
| 98 | 19.29 | F 49% | 0.21 | 0.34 | 0.51 | 0.35 |
| 99 | 19.45 | F 82% | 0.41 | 0.35 | 0.31 | 0.36 |
| 100 | 19.50 | F 80% | 0.37 | 0.27 | 0.39 | 0.34 |
| 101 | 20.30 | F 98% | 0.34 | 0.29 | 0.30 | 0.31 |
| 102 | 20.38 | F 97% | 0.37 | 0.31 | 0.29 | 0.32 |
| 103 | 21.95 | Si 59% | 0.35 | 0.49 | 0.27 | 0.37 |
| 104 | 22.46 | Si 60% | 0.26 | 0.43 | 0.37 | 0.35 |
| 105 | 22.55 | Si 59% | 0.14 | 0.20 | 0.29 | 0.21 |
| 106 | 23.50 | Si 58% | 0.49 | 0.28 | 0.20 | 0.32 |
| 107 | 23.54 | Si 62% | 0.20 | 0.29 | 0.18 | 0.22 |
| 108 | 23.88 | Si 52% | 0.50 | 0.35 | 0.24 | 0.36 |

Over the whole mesh, with the branches numbered by frequency at each wave vector:

| Branch | Range (THz) | Mean γ | Its standard deviation | Heat capacity at 300 K (k) | Mostly |
| --- | --- | --- | --- | --- | --- |
| 1 | 0.28 to 2.49 | 2.36 | 0.78 | 0.993 | F 64% |
| 2 | 0.43 to 2.59 | 2.10 | 0.33 | 0.992 | F 65% |
| 3 | 0.72 to 2.68 | 2.02 | 0.44 | 0.989 | F 64% |
| 4 | 1.61 to 2.80 | 2.06 | 0.24 | 0.988 | F 65% |
| 5 | 2.02 to 2.86 | 2.03 | 0.34 | 0.986 | F 65% |
| 6 | 2.49 to 2.97 | 2.15 | 0.31 | 0.984 | F 66% |
| 7 | 2.57 to 3.10 | 2.25 | 0.31 | 0.983 | F 69% |
| 8 | 2.69 to 3.20 | 2.15 | 0.22 | 0.981 | F 68% |
| 9 | 2.84 to 3.35 | 2.31 | 0.29 | 0.980 | F 71% |
| 10 | 3.11 to 3.39 | 2.43 | 0.34 | 0.978 | F 73% |
| 11 | 3.19 to 3.50 | 2.31 | 0.28 | 0.976 | F 74% |
| 12 | 3.34 to 3.57 | 2.32 | 0.32 | 0.975 | F 73% |
| 13 | 3.43 to 3.78 | 2.26 | 0.26 | 0.973 | F 73% |
| 14 | 3.52 to 3.82 | 2.09 | 0.18 | 0.972 | F 74% |
| 15 | 3.59 to 3.87 | 1.98 | 0.17 | 0.971 | F 74% |
| 16 | 3.71 to 3.92 | 2.05 | 0.17 | 0.969 | F 72% |
| 17 | 3.84 to 3.99 | 2.09 | 0.18 | 0.968 | F 72% |
| 18 | 3.90 to 4.15 | 2.11 | 0.23 | 0.967 | F 71% |
| 19 | 3.98 to 4.18 | 2.00 | 0.22 | 0.965 | F 73% |
| 20 | 4.03 to 4.28 | 2.09 | 0.28 | 0.964 | F 69% |
| 21 | 4.14 to 4.34 | 2.34 | 0.29 | 0.962 | F 64% |
| 22 | 4.23 to 4.42 | 2.45 | 0.32 | 0.961 | F 60% |
| 23 | 4.30 to 4.50 | 2.45 | 0.37 | 0.960 | F 61% |
| 24 | 4.39 to 4.56 | 2.23 | 0.28 | 0.958 | F 70% |
| 25 | 4.50 to 4.75 | 2.54 | 0.32 | 0.956 | F 65% |
| 26 | 4.57 to 4.89 | 2.66 | 0.35 | 0.954 | F 59% |
| 27 | 4.70 to 4.99 | 2.65 | 0.28 | 0.952 | F 59% |
| 28 | 4.74 to 5.07 | 2.58 | 0.25 | 0.951 | F 56% |
| 29 | 4.88 to 5.35 | 2.51 | 0.17 | 0.947 | Na 58% |
| 30 | 4.91 to 5.39 | 2.51 | 0.15 | 0.945 | Na 53% |
| 31 | 5.27 to 5.49 | 1.91 | 0.36 | 0.941 | F 57% |
| 32 | 5.33 to 5.58 | 1.97 | 0.28 | 0.939 | F 56% |
| 33 | 5.41 to 5.72 | 2.01 | 0.22 | 0.936 | F 49% |
| 34 | 5.50 to 5.83 | 2.02 | 0.18 | 0.934 | F 50% |
| 35 | 5.68 to 5.93 | 2.16 | 0.23 | 0.931 | F 49% |
| 36 | 5.80 to 6.00 | 2.25 | 0.23 | 0.929 | Na 53% |
| 37 | 5.84 to 6.09 | 1.94 | 0.32 | 0.927 | F 55% |
| 38 | 5.95 to 6.24 | 1.93 | 0.32 | 0.925 | F 56% |
| 39 | 6.21 to 6.43 | 1.86 | 0.21 | 0.919 | F 59% |
| 40 | 6.33 to 6.64 | 1.84 | 0.24 | 0.916 | F 60% |
| 41 | 6.41 to 6.74 | 1.70 | 0.23 | 0.912 | F 70% |
| 42 | 6.66 to 6.96 | 1.56 | 0.24 | 0.907 | F 73% |
| 43 | 7.01 to 7.73 | 2.35 | 0.37 | 0.892 | Li 61% |
| 44 | 7.13 to 7.81 | 2.24 | 0.42 | 0.889 | Li 57% |
| 45 | 7.84 to 8.05 | 0.75 | 0.15 | 0.876 | F 74% |
| 46 | 7.88 to 8.15 | 0.64 | 0.10 | 0.872 | F 82% |
| 47 | 8.07 to 8.26 | 0.74 | 0.11 | 0.869 | F 81% |
| 48 | 8.14 to 8.33 | 0.70 | 0.12 | 0.867 | F 82% |
| 49 | 8.19 to 8.39 | 0.71 | 0.07 | 0.865 | F 84% |
| 50 | 8.29 to 8.49 | 0.75 | 0.08 | 0.862 | F 80% |
| 51 | 8.34 to 8.72 | 0.79 | 0.12 | 0.859 | F 79% |
| 52 | 8.40 to 8.74 | 0.77 | 0.10 | 0.857 | F 79% |
| 53 | 8.47 to 8.82 | 0.83 | 0.13 | 0.854 | F 80% |
| 54 | 8.63 to 8.89 | 0.80 | 0.10 | 0.851 | F 84% |
| 55 | 8.68 to 8.98 | 0.88 | 0.08 | 0.848 | F 77% |
| 56 | 8.71 to 9.08 | 0.84 | 0.08 | 0.846 | F 81% |
| 57 | 9.01 to 9.33 | 0.85 | 0.09 | 0.838 | F 80% |
| 58 | 9.06 to 9.41 | 0.83 | 0.08 | 0.835 | F 82% |
| 59 | 9.41 to 9.68 | 0.87 | 0.12 | 0.827 | F 72% |
| 60 | 9.47 to 9.74 | 0.87 | 0.13 | 0.825 | F 77% |
| 61 | 9.66 to 10.04 | 1.25 | 0.17 | 0.818 | F 63% |
| 62 | 9.67 to 10.13 | 1.23 | 0.18 | 0.814 | F 60% |
| 63 | 10.12 to 10.43 | 1.59 | 0.12 | 0.803 | Li 57% |
| 64 | 10.16 to 10.62 | 1.45 | 0.12 | 0.798 | Li 51% |
| 65 | 10.70 to 11.03 | 1.59 | 0.09 | 0.782 | Li 66% |
| 66 | 10.83 to 11.24 | 1.46 | 0.15 | 0.775 | Li 65% |
| 67 | 11.05 to 11.47 | 1.22 | 0.14 | 0.768 | Li 55% |
| 68 | 11.25 to 11.55 | 1.33 | 0.26 | 0.764 | Li 54% |
| 69 | 11.46 to 11.75 | 1.53 | 0.20 | 0.756 | Li 55% |
| 70 | 11.62 to 11.91 | 1.38 | 0.25 | 0.751 | Li 54% |
| 71 | 11.82 to 12.15 | 0.99 | 0.21 | 0.743 | F 57% |
| 72 | 11.89 to 12.20 | 0.85 | 0.19 | 0.741 | F 66% |
| 73 | 12.10 to 12.28 | 0.54 | 0.10 | 0.736 | F 87% |
| 74 | 12.10 to 12.36 | 0.55 | 0.10 | 0.734 | F 84% |
| 75 | 12.28 to 12.51 | 0.50 | 0.05 | 0.728 | F 91% |
| 76 | 12.31 to 12.55 | 0.52 | 0.07 | 0.726 | F 89% |
| 77 | 12.41 to 13.03 | 0.60 | 0.10 | 0.721 | F 80% |
| 78 | 12.53 to 13.21 | 0.65 | 0.13 | 0.715 | F 73% |
| 79 | 14.08 to 14.34 | 0.44 | 0.05 | 0.662 | F 90% |
| 80 | 14.10 to 14.42 | 0.44 | 0.05 | 0.659 | F 89% |
| 81 | 14.31 to 14.60 | 0.38 | 0.03 | 0.652 | F 85% |
| 82 | 14.50 to 14.67 | 0.39 | 0.05 | 0.648 | F 87% |
| 83 | 14.64 to 14.76 | 0.40 | 0.04 | 0.643 | F 90% |
| 84 | 14.69 to 14.87 | 0.39 | 0.04 | 0.641 | F 89% |
| 85 | 14.79 to 15.03 | 0.39 | 0.04 | 0.635 | F 88% |
| 86 | 14.87 to 15.11 | 0.38 | 0.02 | 0.632 | F 86% |
| 87 | 15.01 to 15.41 | 0.45 | 0.03 | 0.625 | F 89% |
| 88 | 15.14 to 15.53 | 0.47 | 0.03 | 0.621 | F 88% |
| 89 | 15.22 to 15.64 | 0.46 | 0.02 | 0.616 | F 89% |
| 90 | 15.28 to 15.74 | 0.47 | 0.02 | 0.612 | F 88% |
| 91 | 15.50 to 16.15 | 0.49 | 0.01 | 0.601 | F 82% |
| 92 | 15.71 to 16.38 | 0.50 | 0.02 | 0.593 | F 85% |
| 93 | 17.22 to 18.12 | 0.40 | 0.01 | 0.537 | F 57% |
| 94 | 17.33 to 18.33 | 0.40 | 0.02 | 0.530 | F 58% |
| 95 | 17.70 to 18.59 | 0.40 | 0.02 | 0.516 | F 57% |
| 96 | 17.94 to 18.97 | 0.40 | 0.02 | 0.502 | F 60% |
| 97 | 18.81 to 19.48 | 0.41 | 0.02 | 0.481 | F 84% |
| 98 | 19.12 to 19.61 | 0.40 | 0.02 | 0.474 | F 83% |
| 99 | 19.50 to 20.25 | 0.35 | 0.01 | 0.459 | F 67% |
| 100 | 19.55 to 20.35 | 0.35 | 0.02 | 0.451 | F 69% |
| 101 | 20.30 to 20.49 | 0.34 | 0.01 | 0.441 | F 91% |
| 102 | 20.38 to 20.62 | 0.35 | 0.01 | 0.439 | F 86% |
| 103 | 21.97 to 22.61 | 0.32 | 0.03 | 0.381 | Si 59% |
| 104 | 22.20 to 22.78 | 0.32 | 0.03 | 0.376 | Si 58% |
| 105 | 22.53 to 23.32 | 0.31 | 0.04 | 0.363 | Si 56% |
| 106 | 22.76 to 23.79 | 0.30 | 0.03 | 0.351 | Si 56% |
| 107 | 23.40 to 25.00 | 0.31 | 0.03 | 0.328 | Si 59% |
| 108 | 23.82 to 25.09 | 0.32 | 0.03 | 0.317 | Si 58% |

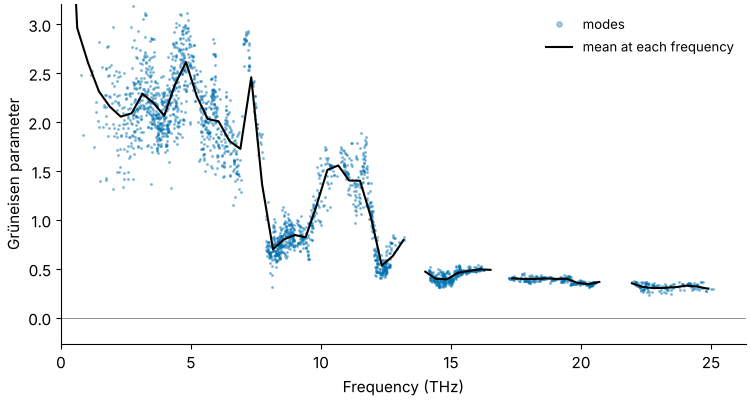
The volume Grüneisen parameters of 2,500 modes of S40 picked at random from the mesh, of which 5 lie outside the plot. A positive one softens as the crystal swells. Modes with a negative one hold 0.0% of the heat capacity at 300 K.

#### Expansion to first order

Warming at a fixed cell builds up a thermal pressure, positive in compression, whose slope with temperature is Σ c·γᵢ/V over the modes, where c is a mode's heat capacity. Letting the cell yield turns that into α = S·Σ c·γ/V. At 300 K, Cv = 2.3641 k per atom and V = 10.925 Å³ per atom, so Cv/V = 2.9877 MPa/K.

| Direction | γ, weighted by heat capacity | Thermal pressure's slope (MPa/K) | α (10⁻⁶/K) |
| --- | --- | --- | --- |
| xx | 1.463 | 4.371 | 32.04 |
| yy | 1.343 | 4.014 | 27.51 |
| zz | 1.544 | 4.613 | 32.92 |
| yz | 0.000 | 0.000 | 0.00 |
| xz | −0.027 | −0.080 | −5.46 |
| xy | 0.000 | 0.000 | 0.00 |

The first three add up to a volume coefficient of 92.5×10⁻⁶/K, and the shears are engineering strains. The tensor's principal values are 27.5, 29.7, 35.2×10⁻⁶/K. Zero-point motion alone swells the static cell by 1.72% in volume. The heat capacity at constant pressure adds T·V·α·C·α, which is 0.0956 k per atom at 300 K.

| T (K) | γ = αBV/Cv | α along a (10⁻⁶/K) | along b | along c | α volume | Volume over the static one (%) | Cp (J/(K mol of atoms)) |
| --- | --- | --- | --- | --- | --- | --- | --- |
| 30 | 2.224 | 1.95 | 3.16 | 2.35 | 7.31 | 1.728 | 1.010 |
| 40 | 2.204 | 4.21 | 6.01 | 4.90 | 14.72 | 1.738 | 2.054 |
| 50 | 2.177 | 6.93 | 8.68 | 7.93 | 22.78 | 1.757 | 3.224 |
| 75 | 2.059 | 13.53 | 13.60 | 15.29 | 40.83 | 1.838 | 6.133 |
| 100 | 1.927 | 18.63 | 16.92 | 20.93 | 54.43 | 1.958 | 8.774 |
| 125 | 1.811 | 22.33 | 19.45 | 24.97 | 64.49 | 2.107 | 11.103 |
| 150 | 1.718 | 25.03 | 21.45 | 27.87 | 72.02 | 2.278 | 13.127 |
| 200 | 1.584 | 28.57 | 24.34 | 31.61 | 82.18 | 2.666 | 16.360 |
| 250 | 1.500 | 30.69 | 26.23 | 33.81 | 88.42 | 3.093 | 18.719 |
| 300 | 1.446 | 32.04 | 27.51 | 35.20 | 92.46 | 3.546 | 20.451 |
| 350 | 1.409 | 32.94 | 28.38 | 36.13 | 95.20 | 4.016 | 21.749 |
| 400 | 1.383 | 33.57 | 29.01 | 36.77 | 97.12 | 4.497 | 22.748 |
| 450 | 1.365 | 34.02 | 29.47 | 37.23 | 98.51 | 4.986 | 23.540 |
| 500 | 1.351 | 34.36 | 29.82 | 37.58 | 99.55 | 5.481 | 24.184 |
| 600 | 1.332 | 34.82 | 30.29 | 38.05 | 100.96 | 6.484 | 25.185 |

Under 30 K the mesh is too coarse for the few modes that count. By 700 K the strain from warming has passed 1.7% in the mean or 3% in one direction, and a theory of first order gives no value.

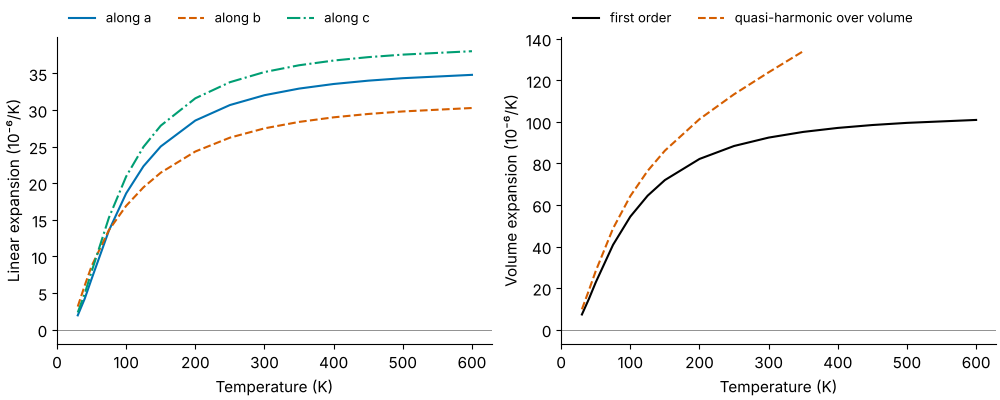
The coefficients of thermal expansion of S40, along the conventional cell's axes to first order (left) and of its volume (right). The first-order curves end before the strain from warming passes 1.7% in the mean or 3% in one direction. The quasi-harmonic curve ends where its least free energy leaves the volumes in the fit, or at 1,000 K.

#### The quasi-harmonic approximation over volume

At each of these volumes the cell's shape and the atoms were relaxed in the static potential, and the phonons were calculated again. Energies are in meV per atom, the static one being measured from the static minimum.

| Change (%) | Volume (Å³/atom) | Static energy | Static pressure (GPa) | Lowest mode (THz) | Mean (THz) | Phonons' free energy at 0 K | 300 K | 600 K | 900 K | In the fit |
| --- | --- | --- | --- | --- | --- | --- | --- | --- | --- | --- |
| −3.5 | 10.542 | 2.13 | 1.860 | 0.35 | 10.365 | 64.30 | 36.22 | −51.52 | −176.42 | yes |
| −2.0 | 10.706 | 0.67 | 1.006 | 0.32 | 10.221 | 63.41 | 34.50 | −54.64 | −181.00 | yes |
| −1.0 | 10.816 | 0.16 | 0.485 | 0.30 | 10.129 | 62.84 | 33.37 | −56.69 | −184.00 | yes |
| 0.0 | 10.925 | 0.00 | 0.000 | 0.29 | 10.039 | 62.28 | 32.24 | −58.75 | −187.04 | yes |
| 1.0 | 11.034 | 0.16 | −0.451 | 0.26 | 9.952 | 61.74 | 31.12 | −60.81 | −190.08 | yes |
| 2.0 | 11.143 | 0.61 | −0.869 | 0.24 | 9.868 | 61.22 | 29.99 | −62.88 | −193.13 | yes |
| 3.5 | 11.307 | 1.79 | −1.438 | 0.20 | 9.747 | 60.47 | 28.31 | −65.99 | −197.73 | yes |
| 5.0 | 11.471 | 3.53 | −1.942 | 0.13 | 9.633 | 59.76 | 26.64 | −69.12 | −202.34 | yes |
| 7.0 | 11.690 | 6.58 | −2.515 | 0.12i | 9.494 | 58.89 | 24.44 | −73.24 | −208.45 | no |
| 9.5 | 11.963 | 11.36 | −3.053 | 0.46i | 9.344 | 57.97 | 21.81 | −78.20 | −215.78 | no |

Modes that are imaginary or under 0.1 THz are left out of the sums, and take their entropy with them. So the fit uses the longest run of volumes round the static one in which a real lowest mode keeps a third of its frequency, the share that is left out changes by under 0.05%, the cell relaxed, and the results lie on smooth curves.

The static energy is fitted by a third-order Birch–Murnaghan curve, which gives the calculated pressures within 0.01 GPa, and the phonons' free energy by a parabola, which misses it at 300 K by at most 0.010 meV per atom. Their sum F is least at the equilibrium volume. There B = V·∂²F/∂V², α = (∂s/∂V)/B with s the entropy, and Cp = Cv + T·V·B·α².

| T (K) | Volume (Å³/atom) | B (GPa) | α volume (10⁻⁶/K) | The same to first order | Cp (J/(K mol of atoms)) |
| --- | --- | --- | --- | --- | --- |
| 0 | 11.1140 | 44.3 | 0.0 | 0.0 | 0.000 |
| 50 | 11.1189 | 44.0 | 28.2 | 22.8 | 3.453 |
| 75 | 11.1298 | 43.5 | 48.7 | 40.8 | 6.418 |
| 100 | 11.1456 | 42.8 | 64.3 | 54.4 | 9.084 |
| 125 | 11.1653 | 42.1 | 76.4 | 64.5 | 11.432 |
| 150 | 11.1881 | 41.4 | 86.2 | 72.0 | 13.475 |
| 200 | 11.2408 | 39.7 | 101.3 | 82.2 | 16.755 |
| 250 | 11.3014 | 38.0 | 113.3 | 88.4 | 19.186 |
| 300 | 11.3687 | 36.3 | 123.9 | 92.5 | 21.023 |
| 350 | 11.4423 | 34.5 | 134.0 | 95.2 | 22.466 |

By 400 K the least free energy has left the volumes in the fit, and no value is given.

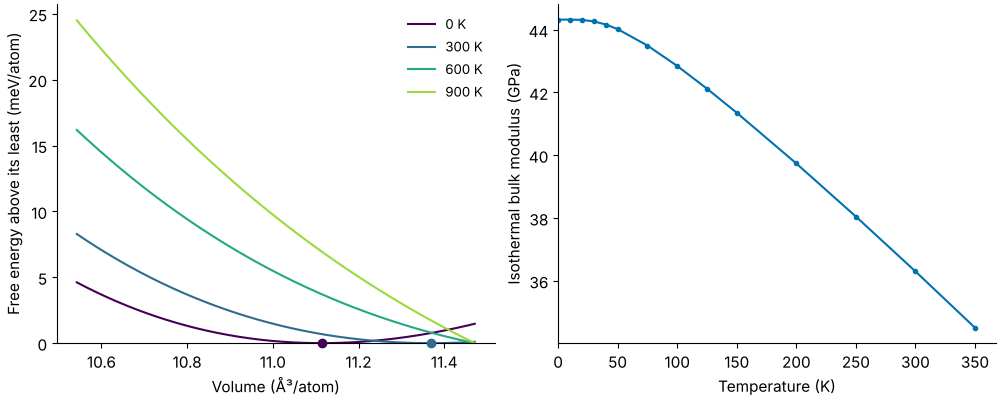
The fitted quasi-harmonic free energy of S40 against volume, each curve measured from its own lowest value, with a dot on each minimum that lies inside the range (left). The bulk modulus is the curvature at the minimum (right).

#### Error bars

The first-order calculation was repeated with a supercell of 216 atoms, a mesh of 8×6×4 and strains of ±1.0%. Its lowest mode is 0.44 THz. At 300 K the two runs give the following.

| Run | α along a (10⁻⁶/K) | along b | along c | α volume | γ = αBV/Cv | Static B (GPa) | Cp (J/(K mol of atoms)) | Entropy (J/(K mol of atoms)) |
| --- | --- | --- | --- | --- | --- | --- | --- | --- |
| Main | 32.04 | 27.51 | 35.20 | 92.46 | 1.45 | 46.72 | 20.45 | 21.07 |
| Repeated | 33.05 | 27.92 | 36.22 | 94.39 | 1.48 | 46.77 | 20.49 | 21.14 |

The fit over volume was repeated without an outer volume.

| Fit | B (GPa) | α volume (10⁻⁶/K) |
| --- | --- | --- |
| All volumes | 36.30 | 123.88 |
| Without the smallest | 35.95 | 125.47 |

The potential was tested against r²SCAN+rVV10 in a cell of 36 atoms of S40, at rest and with every atom moved at random by about 0.06 Å along each axis, one way and then the opposite way. The part of the forces that changes sign is harmonic, and the part that keeps its sign is anharmonic.

| Part | DFT's rms force (eV/Å) | The potential's over DFT's, by least squares | Rms miss |
| --- | --- | --- | --- |
| Harmonic | 1.0781 | 1.00 | 3% |
| Anharmonic | 0.3962 | 0.99 | 2% |

Scaling each set of constants to match DFT gives a further row. The expansion goes as the cubic constants over the square of the harmonic ones, γ as their plain ratio, B as the harmonic ones, and the entropy as −1.5R times their logarithm.

| Value | Source | Arithmetic | Change |
| --- | --- | --- | --- |
| Volume expansion, first order (10⁻⁶/K) | supercell, mesh and strain | 94.39 − 92.46 | 1.93 |
| Volume expansion, first order (10⁻⁶/K) | the two theories | 123.88 − 92.46 | 31.42 |
| Volume expansion, first order (10⁻⁶/K) | the potential against DFT | 92.46 × (1.00²/0.99 − 1) | 0.93 |
| Volume expansion, quasi-harmonic over volume (10⁻⁶/K) | the two theories | 92.46 − 123.88 | −31.42 |
| Volume expansion, quasi-harmonic over volume (10⁻⁶/K) | the fit's range | 125.47 − 123.88 | 1.59 |
| Volume expansion, quasi-harmonic over volume (10⁻⁶/K) | the potential against DFT | 123.88 × (1.00²/0.99 − 1) | 1.25 |
| Grüneisen parameter, αBV/Cv | supercell, mesh and strain | 1.48 − 1.45 | 0.03 |
| Grüneisen parameter, αBV/Cv | the two theories | 31.42 × 0.0156, which is BV/Cv in 10⁶ K | 0.49 |
| Grüneisen parameter, αBV/Cv | the potential against DFT | 1.45 × (1.00/0.99 − 1) | 0.01 |
| Cp (J/(K mol of atoms)) | supercell, mesh and strain | 20.49 − 20.45 | 0.04 |
| Cp (J/(K mol of atoms)) | the expansion's bar | 2 × 31.49/92.46 × 0.79, which is Cp − Cv | 0.54 |
| Vibrational entropy (J/(K mol of atoms)) | supercell, mesh and strain | 21.14 − 21.07 | 0.07 |
| Vibrational entropy (J/(K mol of atoms)) | the potential against DFT | 1.5R × ln 1.00 | 0.00 |
| Static bulk modulus (GPa) | supercell, mesh and strain | 46.77 − 46.72 | 0.05 |
| Static bulk modulus (GPa) | the potential against DFT | 46.72 × (1/1.00 − 1) | 0.00 |
| Bulk modulus, quasi-harmonic over volume (GPa) | the fit's range | 35.95 − 36.30 | −0.35 |
| Bulk modulus, quasi-harmonic over volume (GPa) | the potential against DFT | 36.30 × (1/1.00 − 1) | 0.00 |

A value's bar is the root of the sum of the squares of its changes, and at least one in the last place that is printed.

### The polymorph's values

| At 300 K | Value | Error bar | The bar covers |
| --- | --- | --- | --- |
| Volume expansion, first order (10⁻⁶/K) | 92.5 | ±31.5 | supercell, mesh and strain; the two theories; the potential against DFT |
| Volume expansion, quasi-harmonic over volume (10⁻⁶/K) | 123.9 | ±31.5 | the two theories; the fit's range; the potential against DFT |
| Grüneisen parameter, αBV/Cv | 1.45 | ±0.49 | supercell, mesh and strain; the two theories; the potential against DFT |
| Cp (J/(K mol of atoms)) | 20.45 | ±0.54 | supercell, mesh and strain; the expansion's bar |
| Vibrational entropy (J/(K mol of atoms)) | 21.07 | ±0.07 | supercell, mesh and strain; the potential against DFT |
| Static bulk modulus (GPa) | 46.7 | ±0.1 | supercell, mesh and strain; the potential against DFT |
| Bulk modulus, quasi-harmonic over volume (GPa) | 36.3 | ±0.3 | the fit's range; the potential against DFT |
| Cp (J/(g K)) | 1.012 | ±0.027 | supercell, mesh and strain; the expansion's bar |
| Debye temperature of the hot limit, from the mean square frequency (K) | 722 | not calculated | nothing |

The linear expansion of S40 at 300 K, to first order and in 10⁻⁶/K, is:

| Run | Along a | Along b | Along c | Least principal value | Middle | Greatest |
| --- | --- | --- | --- | --- | --- | --- |
| Main | 32.0 | 27.5 | 35.2 | 27.5 | 29.7 | 35.2 |
| Repeated with other settings | 33.1 | 27.9 | 36.2 | 27.9 | 30.1 | 36.3 |

As a test, six supercells were drawn from the harmonic phonons' own distribution of displacements, with zero-point motion. This is the rms force that the harmonic constants miss in them, as a share of the whole, at the first of 100, 300 and 600 K where it passes 40%. A large share need not shift an element's mean frequency much.

| T (K) | All atoms of S40 | Li | F | Na | Si | Ti |
| --- | --- | --- | --- | --- | --- | --- |
| 300 | 26% | 43% | 26% | 41% | 22% | 22% |
| 600 | 43% | 65% | 43% | 64% | 28% | 30% |

No bar covers anharmonicity beyond the quasi-harmonic level or the functional's error. The test against DFT enters only as overall ratios of the forces in a fixed cell, and strains nothing, so the potential's error can be far over these bars, most of all in the bulk modulus. In S40 43% of the rms force at 600 K isn't harmonic, so its values at that temperature and above are rough. For Li in S40 43% of the rms force isn't harmonic at 300 K, so that element's motion is rough from there. No separate long-range electric term is added to the phonons, so the splitting of longitudinal from transverse optical modes is missing at Γ and rough near it. Values above room temperature assume that the phase survives.

## Optical properties of Na2Li2TiSiF12 in polymorph S40

It is one ordered structure, in space group Pc.

#### Set-up

The cell has 36 atoms, and these vectors in Å, which fix the axes x, y and z and all fractional coordinates: a₁ = (-5.1026, 0.0000, -0.0026); a₂ = (-0.0267, 0.0000, -7.2029); a₃ = (0.0000, -10.5647, 0.0000). The ground state is that of r²SCAN+rVV10 in VASP, at 600 eV on a 5×3×2 mesh, with 240 valence electrons.

```
       N       E                     dE             d eps       ncg     rms          rms(c)
DAV:   1    -0.268948342302E+03   -0.26895E+03   -0.48755E+00  7770   0.182E+01    0.451E+00
DAV:   2    -0.268572917758E+03    0.37542E+00   -0.81652E-01  8490   0.109E+01    0.280E+00
DAV:   3    -0.268557438438E+03    0.15479E-01   -0.99309E-02  9825   0.344E+00    0.179E+00
DAV:   4    -0.268559747392E+03   -0.23090E-02   -0.41881E-02  9750   0.150E+00    0.364E-01
DAV:   5    -0.268557729296E+03    0.20181E-02   -0.84566E-03  9180   0.965E-01    0.130E-01
DAV:   6    -0.268558025461E+03   -0.29616E-03   -0.12791E-03  8340   0.179E-01    0.647E-02
DAV:   7    -0.268558033201E+03   -0.77400E-05   -0.76689E-05  8070   0.111E-01
   1 F= -.26855803E+03 E0= -.26855803E+03  d E =-.261519E-43
```

Its density was then held while many empty bands were found on other meshes. ε₂ is the sum of the squared dipoles of all the vertical transitions at each energy, integrated by tetrahedra, and ε₁ follows from it by the Kramers–Kronig relation. This treats electrons and holes as independent, so it has no excitons, no local fields and no transitions that need a phonon. These are the optical run's main settings.

```
ENCUT = 600
NBANDS = 241
ISMEAR = -5
SIGMA = 0.03
METAGGA = R2SCAN
LUSE_VDW = True
BPARAM = 11.95
CPARAM = 0.0093
ICHARG = 11
LOPTICS = True
OMEGAMAX = 120
NEDOS = 12001
CSHIFT = 1e-06
```

#### Convergence

On the 4×3×2 mesh VASP's real part begins with the static tensor:

```
  frequency dependent      REAL DIELECTRIC FUNCTION (independent particle, no local field effects) density-density
     E(ev)        X           Y           Z          XY          YZ          ZX
    0.000000    2.106550    2.105396    2.110886    0.000000    0.000000   -0.009129
```

On the 6×4×3 mesh VASP's real part begins with the static tensor:

```
  frequency dependent      REAL DIELECTRIC FUNCTION (independent particle, no local field effects) density-density
     E(ev)        X           Y           Z          XY          YZ          ZX
    0.000000    2.122396    2.119082    2.125543    0.000000    0.000000   -0.009871
```

| Mesh | Distinct points | Bands | Complete to (eV) | Least direct gap (eV) | ε₁(0) along x | Along y | Along z | Mean |
| --- | --- | --- | --- | --- | --- | --- | --- | --- |
| 4×3×2 | 14 | 250 | 31.14 | 5.289 | 2.107 | 2.105 | 2.111 | 2.108 |
| 6×4×3 | 28 | 260 | 32.29 | 5.276 | 2.122 | 2.119 | 2.126 | 2.122 |

A run is complete up to its top band's lowest level, measured from the valence top. VASP rounds the number of bands up to suit its processors, so two meshes can have unlike numbers. The finer mesh is the one used from here on. As a check, the static limit was also summed directly from the dipoles at the mesh's points, as ε = 1 + (8π e²/V) Σ w r²/ΔE, where r² is the squared dipole as a mean over x, y and z, with e² = 14.400 eV Å, V = 388.29 Å³ and w each point's weight with its spins. That gives 2.116, against 2.122 from VASP. Up to 28 eV, where both runs are complete, this sum is 2.038 on the coarser mesh and 2.038 on the finer. The table shows how this sum and the oscillator strengths build up with the transitions' energy.

| Up to (eV) | ε₁(0) so far | Electrons' worth of strength |
| --- | --- | --- |
| 6 | 1.071 | 0.68 |
| 7 | 1.206 | 2.22 |
| 8 | 1.235 | 2.67 |
| 9 | 1.310 | 4.26 |
| 10 | 1.409 | 6.78 |
| 11 | 1.458 | 8.28 |
| 12 | 1.491 | 9.50 |
| 13 | 1.524 | 10.95 |
| 14 | 1.557 | 12.66 |
| 16 | 1.636 | 17.70 |
| 18 | 1.724 | 24.86 |
| 20 | 1.807 | 33.37 |
| 22 | 1.899 | 44.79 |
| 24 | 1.967 | 54.81 |
| 26 | 2.008 | 62.04 |
| 28 | 2.038 | 68.02 |
| 30 | 2.058 | 72.87 |
| all | 2.116 | 96.61 |

A complete set of bands would give about the cell's 240 electrons, so 143 are missing, all in transitions above 32.29 eV. One electron's strength at the energy ΔE adds (4π e² ħ²/mV)/ΔE² = 3.55 eV²/ΔE² to the static permittivity. So the permittivity here is too low, by at most 143 × 3.55/32.29² = 0.49, and by less as far as those transitions lie higher.

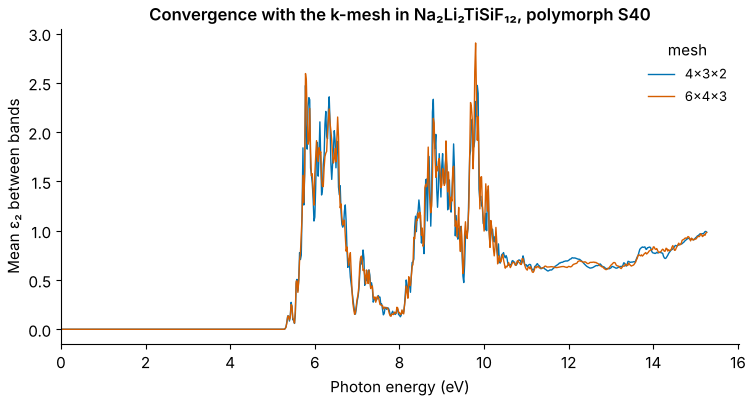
The mean ε₂ of transitions between bands on each k-mesh, as calculated, with no shift and no further smoothing.

#### The gap

The band edges were sought on the finer mesh and in a further run at the held density, at Γ and at the band edges' own points. These are VASP's levels in eV round the gap, where the edges and the least direct gap lie.

```
 k-point     1 :       0.5000    0.5000    0.3333
  band No.  band energies     occupation
    119      -1.5020      2.00000
    120      -1.4232      2.00000
    121       3.8527      0.00000
    122       3.8851      0.00000
```

So r²SCAN+rVV10 has the valence top at (0.5, 0.5, 0.333) and the conduction bottom at (0.5, 0.5, 0.333), and its gap is 3.8527 − (-1.4232) = 5.276 eV. The least direct gap is 5.276 eV, at (0.5, 0.5, 0.333).

A semilocal functional tends to make gaps too narrow, so the levels were calculated again in the hybrid HSE06. A gap needs fewer k-points than a spectrum does. It was run at 500 eV on a 3×2×2 mesh, with the band edges' own points added at no weight where the mesh lacks them. r²SCAN was run first with the same settings and no rVV10, to give the starting orbitals and a gap to compare with.

```
 k-point     8 :       0.3333    0.5000    0.5000
  band No.  band energies     occupation
    119      -1.4850      2.00000
    120      -1.4251      2.00000
    121       3.8647      0.00000
    122       3.8894      0.00000
 k-point    10 :      -0.4000    0.3333    0.0000
  band No.  band energies     occupation
    119      -1.4918      2.00000
    120      -1.4345      2.00000
    121       3.8610      0.00000
    122       3.8870      0.00000
```

Its gap is 3.8610 − (-1.4251) = 5.286 eV, and its least direct gap among these few points 5.290 eV. The hybrid then took these settings and cycles.

```
ENCUT = 500
NBANDS = 132
GGA = PE
LHFCALC = True
HFSCREEN = 0.20787
PRECFOCK = Fast
```

```
       N       E                     dE             d eps       ncg     rms          rms(c)
DAV:   1    -0.254626204420E+03   -0.25463E+03   -0.21988E+00  4152   0.161E+01    0.223E+00
DAV:   2    -0.254586358391E+03    0.39846E-01   -0.25628E-01  4782   0.430E+00    0.159E+00
DAV:   3    -0.254567549356E+03    0.18809E-01   -0.56353E-02  4914   0.209E+00    0.120E+00
DAV:   4    -0.254566905811E+03    0.64355E-03   -0.61971E-03  3168   0.849E-01    0.936E-01
DAV:   5    -0.254565470831E+03    0.14350E-02   -0.58801E-03  2694   0.608E-01    0.692E-01
DAV:   6    -0.254564831622E+03    0.63921E-03   -0.24406E-03  2232   0.378E-01    0.505E-01
DAV:   7    -0.254564600130E+03    0.23149E-03   -0.87980E-04  1554   0.323E-01
   1 F= -.25456460E+03 E0= -.25456460E+03  d E =-.241770E-12
```

These are its levels at every point that was run.

```
 k-point     1 :       0.0000    0.0000    0.0000
  band No.  band energies     occupation
    119      -2.6402      2.00000
    120      -2.6219      2.00000
    121       4.4899      0.00000
    122       4.4987      0.00000
 k-point     2 :       0.3333    0.0000    0.0000
  band No.  band energies     occupation
    119      -2.6231      2.00000
    120      -2.6219      2.00000
    121       4.4856      0.00000
    122       4.4862      0.00000
 k-point     3 :       0.0000    0.5000    0.0000
  band No.  band energies     occupation
    119      -2.5953      2.00000
    120      -2.5953      2.00000
    121       4.4909      0.00000
    122       4.4909      0.00000
 k-point     4 :       0.3333    0.5000    0.0000
  band No.  band energies     occupation
    119      -2.6256      2.00000
    120      -2.5723      2.00000
    121       4.4731      0.00000
    122       4.4985      0.00000
 k-point     5 :       0.0000    0.0000    0.5000
  band No.  band energies     occupation
    119      -2.6421      2.00000
    120      -2.6221      2.00000
    121       4.4900      0.00000
    122       4.4993      0.00000
 k-point     6 :       0.3333    0.0000    0.5000
  band No.  band energies     occupation
    119      -2.6233      2.00000
    120      -2.6166      2.00000
    121       4.4863      0.00000
    122       4.4868      0.00000
 k-point     7 :       0.0000    0.5000    0.5000
  band No.  band energies     occupation
    119      -2.5994      2.00000
    120      -2.5994      2.00000
    121       4.4914      0.00000
    122       4.4914      0.00000
 k-point     8 :       0.3333    0.5000    0.5000
  band No.  band energies     occupation
    119      -2.6290      2.00000
    120      -2.5692      2.00000
    121       4.4730      0.00000
    122       4.4990      0.00000
 k-point     9 :       0.4000    0.3333    0.5000
  band No.  band energies     occupation
    119      -2.6376      2.00000
    120      -2.5748      2.00000
    121       4.4691      0.00000
    122       4.4928      0.00000
 k-point    10 :      -0.4000    0.3333    0.0000
  band No.  band energies     occupation
    119      -2.6355      2.00000
    120      -2.5787      2.00000
    121       4.4695      0.00000
    122       4.4957      0.00000
```

The valence top lies at (0.333, 0.5, 0.5) and the conduction bottom at (0.4, 0.333, 0.5), so the gap is 4.4691 − (-2.5692) = 7.038 eV. Among these points the least direct gap is 7.042 eV, at (0.333, 0.5, 0.5). At the same settings the hybrid thus changes the gap by +1.752 eV. Those settings, with no rVV10, a lower cutoff and fewer points, take the gap from r²SCAN+rVV10's 5.276 to 5.286 eV, which no error bar here covers. Against the gap of the spectrum's own bands, HSE06's lies 7.0383 − 5.2759 = 1.7624 eV higher. Moving all their empty levels up by that puts their least direct gap at 5.276 + 1.762 = 7.04 eV.

For an error bar both were run again on a 2×2×1 mesh. First r²SCAN, then HSE06:

```
 k-point     4 :       0.5000    0.5000    0.0000
  band No.  band energies     occupation
    119      -1.4939      2.00000
    120      -1.4201      2.00000
    121       3.8543      0.00000
    122       3.8865      0.00000
```

```
 k-point     4 :       0.5000    0.5000    0.0000
  band No.  band energies     occupation
    119      -2.6382      2.00000
    120      -2.5649      2.00000
    121       4.4634      0.00000
    122       4.4975      0.00000
```

Here the gaps are 3.8543 − (-1.4201) = 5.274 eV and 4.4634 − (-2.5649) = 7.028 eV, so the hybrid's change is +1.754 eV. HSE06's gaps on the two meshes differ by |7.0383 − 7.0283| = 0.0100 eV.

Spin–orbit coupling was left out, since no p, d or f shell of arsenic or a heavier element makes up 5% of either band edge.

#### Which transitions are allowed

A transition's oscillator strength along an axis is f = ΔE |r|² / (ħ²/2m), with r the dipole between its two states, read from VASP's file WAVEDER. It is added up over degenerate levels, for one spin. ħ²/2m is 3.810 eV Å². Here and below, physical constants are CODATA's. V1 is the highest filled band and C1 the lowest empty one. Here a transition counts as allowed if f reaches 0.05 along some axis, as forbidden if it stays under 0.001, and as weak in between. These are the lowest at the points of the further run, among those from at most the 11 highest filled bands to at most the 7 lowest empty ones, with r²SCAN+rVV10's own energies.

At (0.5, 0.5, 0.333):

| ΔE (eV) | From | To | r² along x, y, z (Å²) | f along x | f along y | f along z | Kind |
| --- | --- | --- | --- | --- | --- | --- | --- |
| 5.276 | V1 (F p 100%) | C1 (Ti d 88% and F p 11%) | 0.0003, 0.0004, 0.0001 | 0.0005 | 0.0005 | 0.0002 | forbidden |
| 5.308 | V1 (F p 100%) | C2 (Ti d 87% and F p 12%) | 0.0001, 0.0015, 0.0001 | 0.0001 | 0.0020 | 0.0001 | weak |
| 5.314 | V1 (F p 100%) | C3 (Ti d 87% and F p 12%) | 0.0004, 0.0001, 0.0000 | 0.0006 | 0.0001 | 0.0001 | forbidden |
| 5.326 | V1 (F p 100%) | C4 (Ti d 85% and F p 14%) | 0.0000, 0.0001, 0.0000 | 0.0000 | 0.0001 | 0.0000 | forbidden |
| 5.354 | V1 (F p 100%) | C5 (Ti d 86% and F p 13%) | 0.0004, 0.0001, 0.0003 | 0.0006 | 0.0001 | 0.0004 | forbidden |
| 5.355 | V2 (F p 100%) | C1 (Ti d 88% and F p 11%) | 0.0001, 0.0015, 0.0000 | 0.0002 | 0.0022 | 0.0001 | weak |
| 5.367 | V1 (F p 100%) | C6 (Ti d 86% and F p 13%) | 0.0001, 0.0000, 0.0000 | 0.0001 | 0.0001 | 0.0000 | forbidden |
| 5.387 | V2 (F p 100%) | C2 (Ti d 87% and F p 12%) | 0.0003, 0.0006, 0.0000 | 0.0004 | 0.0008 | 0.0001 | forbidden |
| 5.393 | V2 (F p 100%) | C3 (Ti d 87% and F p 12%) | 0.0001, 0.0033, 0.0002 | 0.0002 | 0.0046 | 0.0002 | weak |
| 5.399 | V3 (F p 100%) | C1 (Ti d 88% and F p 11%) | 0.0000, 0.0009, 0.0001 | 0.0000 | 0.0013 | 0.0002 | weak |
| 5.405 | V2 (F p 100%) | C4 (Ti d 85% and F p 14%) | 0.0001, 0.0001, 0.0001 | 0.0001 | 0.0001 | 0.0001 | forbidden |
| 5.409 | V4 (F p 100%) | C1 (Ti d 88% and F p 11%) | 0.0000, 0.0003, 0.0001 | 0.0000 | 0.0004 | 0.0002 | forbidden |

At (0.4, 0.333, 0.5):

| ΔE (eV) | From | To | r² along x, y, z (Å²) | f along x | f along y | f along z | Kind |
| --- | --- | --- | --- | --- | --- | --- | --- |
| 5.295 | V1 (F p 100%) | C1 (Ti d 87% and F p 12%) | 0.0002, 0.0000, 0.0002 | 0.0003 | 0.0000 | 0.0003 | forbidden |
| 5.317 | V1 (F p 100%) | C2 (Ti d 87% and F p 12%) | 0.0000, 0.0012, 0.0000 | 0.0000 | 0.0016 | 0.0000 | weak |
| 5.328 | V1 (F p 100%) | C3 (Ti d 87% and F p 12%) | 0.0004, 0.0000, 0.0001 | 0.0005 | 0.0000 | 0.0001 | forbidden |
| 5.338 | V1 (F p 100%) | C4 (Ti d 86% and F p 13%) | 0.0000, 0.0001, 0.0000 | 0.0000 | 0.0001 | 0.0000 | forbidden |
| 5.358 | V2 (F p 100%) | C1 (Ti d 87% and F p 12%) | 0.0000, 0.0008, 0.0000 | 0.0000 | 0.0012 | 0.0000 | weak |
| 5.366 | V1 (F p 100%) | C5 (Ti d 86% and F p 13%) | 0.0004, 0.0000, 0.0004 | 0.0006 | 0.0000 | 0.0006 | forbidden |
| 5.380 | V2 (F p 100%) | C2 (Ti d 87% and F p 12%) | 0.0002, 0.0000, 0.0001 | 0.0003 | 0.0000 | 0.0002 | forbidden |
| 5.390 | V1 (F p 100%) | C6 (Ti d 85% and F p 14%) | 0.0000, 0.0004, 0.0000 | 0.0000 | 0.0006 | 0.0000 | forbidden |
| 5.391 | V2 (F p 100%) | C3 (Ti d 87% and F p 12%) | 0.0000, 0.0046, 0.0000 | 0.0000 | 0.0065 | 0.0000 | weak |
| 5.401 | V2 (F p 100%) | C4 (Ti d 86% and F p 13%) | 0.0001, 0.0000, 0.0004 | 0.0001 | 0.0000 | 0.0006 | forbidden |
| 5.408 | V3 (F p 100%) | C1 (Ti d 87% and F p 12%) | 0.0001, 0.0000, 0.0003 | 0.0001 | 0.0000 | 0.0005 | forbidden |
| 5.415 | V4 (F p 100%) | C1 (Ti d 87% and F p 12%) | 0.0000, 0.0013, 0.0000 | 0.0000 | 0.0018 | 0.0000 | weak |

At (-0.4, 0.333, 0):

| ΔE (eV) | From | To | r² along x, y, z (Å²) | f along x | f along y | f along z | Kind |
| --- | --- | --- | --- | --- | --- | --- | --- |
| 5.299 | V1 (F p 100%) | C1 (Ti d 88% and F p 11%) | 0.0000, 0.0018, 0.0000 | 0.0000 | 0.0024 | 0.0000 | weak |
| 5.325 | V1 (F p 100%) | C2 (Ti d 86% and F p 12%) | 0.0002, 0.0000, 0.0002 | 0.0003 | 0.0000 | 0.0002 | forbidden |
| 5.331 | V1 (F p 100%) | C3 (Ti d 86% and F p 13%) | 0.0000, 0.0008, 0.0000 | 0.0000 | 0.0012 | 0.0000 | weak |
| 5.341 | V1 (F p 100%) | C4 (Ti d 86% and F p 13%) | 0.0001, 0.0000, 0.0001 | 0.0002 | 0.0000 | 0.0002 | forbidden |
| 5.357 | V2 (F p 100%) | C1 (Ti d 88% and F p 11%) | 0.0004, 0.0000, 0.0003 | 0.0006 | 0.0000 | 0.0004 | forbidden |
| 5.379 | V1 (F p 100%) | C5 (Ti d 86% and F p 13%) | 0.0000, 0.0002, 0.0000 | 0.0000 | 0.0003 | 0.0000 | forbidden |
| 5.383 | V1 (F p 100%) | C6 (Ti d 86% and F p 13%) | 0.0005, 0.0000, 0.0000 | 0.0008 | 0.0000 | 0.0001 | forbidden |
| 5.383 | V2 (F p 100%) | C2 (Ti d 86% and F p 12%) | 0.0000, 0.0028, 0.0000 | 0.0000 | 0.0039 | 0.0000 | weak |
| 5.389 | V2 (F p 100%) | C3 (Ti d 86% and F p 13%) | 0.0003, 0.0000, 0.0002 | 0.0005 | 0.0000 | 0.0003 | forbidden |
| 5.399 | V2 (F p 100%) | C4 (Ti d 86% and F p 13%) | 0.0000, 0.0004, 0.0000 | 0.0000 | 0.0006 | 0.0000 | forbidden |
| 5.408 | V3+4 (F p 100%) | C1 (Ti d 88% and F p 11%) | 0.0002, 0.0036, 0.0009 | 0.0002 | 0.0051 | 0.0013 | weak |
| 5.434 | V3+4 (F p 100%) | C2 (Ti d 86% and F p 12%) | 0.0000, 0.0003, 0.0006 | 0.0000 | 0.0005 | 0.0008 | forbidden |

At Γ:

| ΔE (eV) | From | To | r² along x, y, z (Å²) | f along x | f along y | f along z | Kind |
| --- | --- | --- | --- | --- | --- | --- | --- |
| 5.357 | V1 (F p 100%) | C1 (Ti d 88% and F p 11%) | 0.0000, 0.0000, 0.0000 | 0.0000 | 0.0000 | 0.0000 | forbidden |
| 5.365 | V1 (F p 100%) | C2 (Ti d 87% and F p 12%) | 0.0030, 0.0000, 0.0002 | 0.0042 | 0.0000 | 0.0002 | weak |
| 5.376 | V2 (F p 100%) | C1 (Ti d 88% and F p 11%) | 0.0000, 0.0000, 0.0005 | 0.0000 | 0.0000 | 0.0007 | forbidden |
| 5.382 | V1 (F p 100%) | C3 (Ti d 87% and F p 12%) | 0.0000, 0.0000, 0.0008 | 0.0000 | 0.0000 | 0.0011 | weak |
| 5.384 | V1 (F p 100%) | C4 (Ti d 86% and F p 13%) | 0.0000, 0.0008, 0.0000 | 0.0000 | 0.0011 | 0.0000 | weak |
| 5.384 | V2 (F p 100%) | C2 (Ti d 87% and F p 12%) | 0.0000, 0.0013, 0.0000 | 0.0000 | 0.0019 | 0.0000 | weak |
| 5.401 | V2 (F p 100%) | C3 (Ti d 87% and F p 12%) | 0.0000, 0.0006, 0.0000 | 0.0000 | 0.0008 | 0.0000 | forbidden |
| 5.403 | V2 (F p 100%) | C4 (Ti d 86% and F p 13%) | 0.0000, 0.0000, 0.0001 | 0.0000 | 0.0000 | 0.0001 | forbidden |
| 5.415 | V1 (F p 100%) | C5 (Ti d 86% and F p 13%) | 0.0000, 0.0004, 0.0000 | 0.0000 | 0.0006 | 0.0000 | forbidden |
| 5.434 | V2 (F p 100%) | C5 (Ti d 86% and F p 13%) | 0.0000, 0.0000, 0.0028 | 0.0000 | 0.0000 | 0.0040 | weak |
| 5.441 | V3 (F p 100%) | C1 (Ti d 88% and F p 11%) | 0.0000, 0.0002, 0.0000 | 0.0000 | 0.0003 | 0.0000 | forbidden |
| 5.449 | V3 (F p 100%) | C2 (Ti d 87% and F p 12%) | 0.0009, 0.0000, 0.0001 | 0.0013 | 0.0000 | 0.0001 | weak |

The lowest transition, at (0.5, 0.5, 0.333), goes from F p 100% to Ti d 88% and F p 11%. It is forbidden. None of the transitions listed is allowed.

#### The spectrum

These are rows of VASP's imaginary part, every 0.1 eV and then every 0.5, on the 6×4×3 mesh, from just under the gap, before any shift.

```
  frequency dependent IMAGINARY DIELECTRIC FUNCTION (independent particle, no local field effects) density-density
     E(ev)      X         Y         Z        XY        YZ        ZX
    5.000000    0.000000    0.000000    0.000000    0.000000    0.000000    0.000000
    5.100000    0.000000    0.000000    0.000000    0.000000    0.000000    0.000000
    5.200000    0.000000    0.000000    0.000000    0.000000    0.000000    0.000000
    5.300000    0.002611    0.015556    0.002766    0.000000    0.000000   -0.002002
    5.400000    0.033975    0.080199    0.042224    0.000000    0.000000   -0.012160
    5.500000    0.037787    0.079696    0.168986    0.000000    0.000000   -0.007948
    5.600000    0.247976    0.387691    0.538029    0.000000    0.000000    0.085105
    5.700000    1.032373    0.807476    1.614942    0.000000    0.000000    0.314995
    5.800000    2.881684    1.369886    3.037943    0.000000    0.000000    1.330440
    5.900000    1.823285    1.108327    2.477659    0.000000    0.000000    0.164360
    6.000000    1.927573    1.160298    1.889760    0.000000    0.000000    0.162060
    6.100000    2.088518    1.253738    2.541805    0.000000    0.000000   -0.691254
    6.200000    1.209596    1.656932    1.527547    0.000000    0.000000   -0.267383
    6.300000    2.192685    2.083631    1.689365    0.000000    0.000000    0.041462
    6.400000    1.924982    2.254155    1.620493    0.000000    0.000000   -0.042067
    6.500000    1.596014    2.009759    1.201031    0.000000    0.000000   -0.164771
    6.600000    1.286174    1.232083    1.094836    0.000000    0.000000   -0.086180
    6.700000    1.038516    1.546846    0.865667    0.000000    0.000000   -0.064476
    6.800000    0.663136    0.719732    0.517237    0.000000    0.000000   -0.013432
    6.900000    0.201764    0.280359    0.276506    0.000000    0.000000   -0.044715
    7.000000    0.308888    0.451615    0.158543    0.000000    0.000000   -0.017033
    7.100000    0.796482    1.015723    0.421048    0.000000    0.000000    0.114474
    7.200000    0.404572    0.497611    0.331824    0.000000    0.000000    0.030196
    7.300000    0.674024    0.468195    0.477496    0.000000    0.000000   -0.213216
    7.400000    0.291323    0.433023    0.199193    0.000000    0.000000   -0.035760
    7.500000    0.382941    0.307667    0.245187    0.000000    0.000000   -0.041484
    7.600000    0.272581    0.270065    0.180469    0.000000    0.000000    0.030869
    7.700000    0.230017    0.255182    0.180443    0.000000    0.000000   -0.026809
    7.800000    0.145051    0.152617    0.103181    0.000000    0.000000    0.012709
    7.900000    0.177216    0.201483    0.114947    0.000000    0.000000    0.009250
    8.000000    0.194951    0.176401    0.158618    0.000000    0.000000   -0.025521
    8.100000    0.151375    0.142483    0.140208    0.000000    0.000000    0.003788
    8.200000    0.329537    0.223503    0.269031    0.000000    0.000000    0.007370
    8.300000    0.864847    0.441727    0.624572    0.000000    0.000000    0.284156
    8.400000    0.903222    1.875204    0.559458    0.000000    0.000000    0.111712
    8.500000    0.901618    1.514222    1.098994    0.000000    0.000000   -0.074387
    8.600000    1.112697    2.344732    0.880904    0.000000    0.000000   -0.158276
    8.700000    1.295572    1.661343    1.208678    0.000000    0.000000   -0.019433
    8.800000    1.252193    3.132172    2.218545    0.000000    0.000000   -0.189107
    8.900000    1.325901    1.359655    2.065634    0.000000    0.000000   -0.062037
    9.000000    1.689308    1.216804    1.262083    0.000000    0.000000    0.167205
    9.100000    2.498950    1.943821    1.556454    0.000000    0.000000    0.149311
    9.200000    1.349937    0.993940    1.167836    0.000000    0.000000   -0.075797
    9.300000    1.697889    1.150518    0.911527    0.000000    0.000000    0.284808
    9.400000    1.564937    1.234552    1.029953    0.000000    0.000000   -0.020162
    9.500000    0.537081    0.469325    0.716349    0.000000    0.000000   -0.201217
    9.600000    1.186086    0.816730    0.749571    0.000000    0.000000   -0.026505
    9.700000    2.138090    2.511406    2.003667    0.000000    0.000000   -0.163144
    9.800000    2.523037    3.221978    2.978167    0.000000    0.000000   -0.502653
    9.900000    0.796928    1.545720    1.047031    0.000000    0.000000   -0.173139
   10.000000    0.937047    0.789668    1.139019    0.000000    0.000000   -0.047833
   10.100000    0.915388    0.963814    2.819798    0.000000    0.000000   -0.123503
   10.200000    0.833147    1.046492    0.954025    0.000000    0.000000    0.018031
   10.300000    0.836530    0.761514    0.913413    0.000000    0.000000    0.027398
   10.400000    0.630215    0.567242    0.868547    0.000000    0.000000   -0.028131
   10.500000    0.639826    0.551639    0.591259    0.000000    0.000000    0.003872
   10.600000    0.671742    0.627263    0.660773    0.000000    0.000000    0.014369
   10.700000    0.637637    0.669207    0.695500    0.000000    0.000000    0.033165
   10.800000    0.714932    0.660114    0.724674    0.000000    0.000000    0.051421
   10.900000    0.777608    0.685666    0.725054    0.000000    0.000000    0.067745
   11.000000    0.635521    0.577041    0.613295    0.000000    0.000000    0.008753
   11.100000    0.661134    0.636557    0.640172    0.000000    0.000000    0.045693
   11.200000    0.641693    0.634600    0.603283    0.000000    0.000000    0.036391
   11.300000    0.626747    0.614588    0.626578    0.000000    0.000000    0.029691
   11.400000    0.616385    0.585370    0.671412    0.000000    0.000000    0.013568
   11.500000    0.596355    0.601414    0.695422    0.000000    0.000000    0.003308
   11.600000    0.605402    0.602092    0.697031    0.000000    0.000000    0.001023
   11.700000    0.622714    0.579797    0.674791    0.000000    0.000000    0.007085
   11.800000    0.666924    0.567016    0.664242    0.000000    0.000000    0.010660
   11.900000    0.713133    0.559977    0.631131    0.000000    0.000000    0.009477
   12.000000    0.745208    0.568129    0.603360    0.000000    0.000000   -0.000011
   12.100000    0.753803    0.622858    0.586975    0.000000    0.000000    0.002576
   12.200000    0.743740    0.662368    0.612422    0.000000    0.000000    0.016613
   12.300000    0.732648    0.686598    0.645147    0.000000    0.000000    0.023593
   12.400000    0.720240    0.643953    0.681164    0.000000    0.000000    0.030763
   12.500000    0.731953    0.598067    0.702915    0.000000    0.000000    0.036659
   12.600000    0.739144    0.602142    0.700585    0.000000    0.000000    0.007399
   12.700000    0.725039    0.609823    0.658269    0.000000    0.000000   -0.039708
   12.800000    0.665372    0.607309    0.636021    0.000000    0.000000   -0.027521
   12.900000    0.610722    0.585154    0.621688    0.000000    0.000000    0.008737
   13.000000    0.653044    0.637195    0.664811    0.000000    0.000000    0.043870
   13.100000    0.657256    0.718939    0.646625    0.000000    0.000000    0.027342
   13.200000    0.635644    0.653515    0.605345    0.000000    0.000000   -0.001603
   13.300000    0.663940    0.662935    0.593008    0.000000    0.000000    0.004756
   13.400000    0.669602    0.663327    0.617785    0.000000    0.000000    0.014414
   13.500000    0.643328    0.692247    0.599677    0.000000    0.000000    0.018742
   13.600000    0.713072    0.747555    0.649690    0.000000    0.000000    0.043548
   13.700000    0.756641    0.774062    0.708786    0.000000    0.000000    0.025160
   13.800000    0.808117    0.831316    0.670011    0.000000    0.000000   -0.004322
   13.900000    0.804534    0.860702    0.718484    0.000000    0.000000    0.015070
   14.000000    0.858039    0.862903    0.799151    0.000000    0.000000    0.039753
   14.100000    0.818391    0.817961    0.762148    0.000000    0.000000    0.024414
   14.200000    0.859539    0.805451    0.738216    0.000000    0.000000    0.039379
   14.300000    0.877376    0.857448    0.756728    0.000000    0.000000    0.000739
   14.400000    0.900534    0.770349    0.734416    0.000000    0.000000    0.015091
   14.500000    0.894755    0.785324    0.717773    0.000000    0.000000    0.037759
   14.600000    0.974296    0.913169    0.760800    0.000000    0.000000    0.027856
   14.700000    0.946907    0.909279    0.863681    0.000000    0.000000    0.003268
   14.800000    0.945606    0.950848    0.891465    0.000000    0.000000   -0.003570
   14.900000    0.991398    0.943676    0.884927    0.000000    0.000000    0.009809
   15.000000    0.959994    0.933773    0.845022    0.000000    0.000000   -0.009518
   15.100000    1.039484    0.914171    0.892148    0.000000    0.000000    0.007560
   15.200000    1.025228    0.968562    0.916481    0.000000    0.000000    0.005977
   15.500000    1.118601    0.997932    0.990696    0.000000    0.000000    0.027125
   16.000000    1.146227    1.007010    0.977182    0.000000    0.000000    0.060309
   16.500000    1.135149    1.097489    0.995687    0.000000    0.000000   -0.002823
   17.000000    1.141869    1.191360    1.111462    0.000000    0.000000    0.042419
   17.500000    1.244555    1.433749    1.312549    0.000000    0.000000   -0.049303
   18.000000    1.292763    1.344120    1.321334    0.000000    0.000000   -0.015565
   18.500000    1.205996    1.203238    1.242765    0.000000    0.000000   -0.001558
   19.000000    1.178797    1.280601    1.198744    0.000000    0.000000   -0.014125
   19.500000    1.215692    1.122993    1.239257    0.000000    0.000000   -0.055461
   20.000000    1.505453    1.285136    1.446390    0.000000    0.000000   -0.086869
   20.500000    1.554388    1.584000    1.659824    0.000000    0.000000    0.000140
   21.000000    1.421494    1.622336    1.580222    0.000000    0.000000   -0.016770
   21.500000    1.280457    1.465375    1.683022    0.000000    0.000000    0.103280
   22.000000    1.278206    1.431961    1.322564    0.000000    0.000000    0.054219
   22.500000    1.155904    1.266560    1.242070    0.000000    0.000000   -0.011062
   23.000000    1.282387    1.258162    1.265538    0.000000    0.000000    0.048620
```

Every transition under 30 eV was moved up by the 1.762 eV that brings the gap to HSE06's, with its dipole kept, and ε₁ was found again. That takes the mean static permittivity from 2.12 to 1.98, with principal values from 1.97 to 1.99.

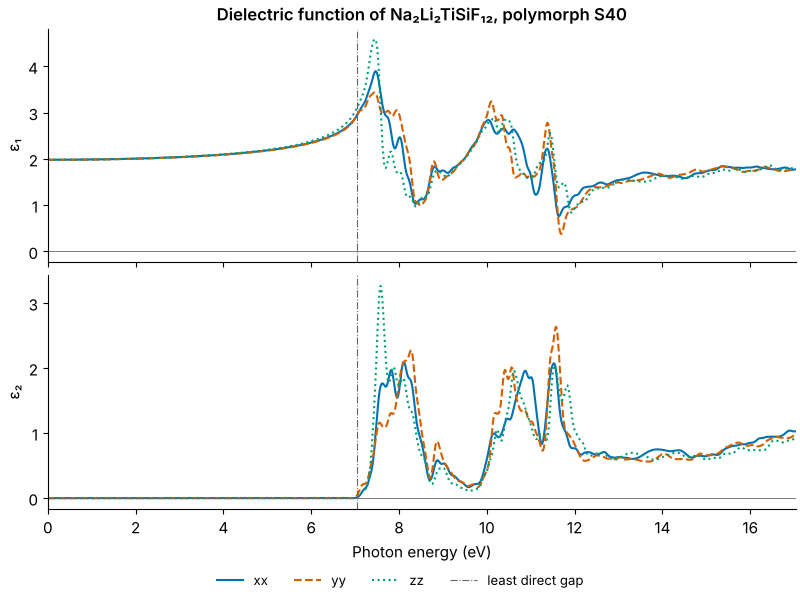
The real (top) and imaginary (bottom) diagonal parts of the dielectric tensor from independent transitions in r²SCAN+rVV10, moved up by 1.76 eV to HSE06's gap, smoothed by 0.05 eV.

The table gives the tensor that results, in the axes above, each value as a mean over 0.02 eV. The complex index is n + ik = √ε, the absorption coefficient is α = 4πk/λ, and the reflectance face on is |(√ε − 1)/(√ε + 1)|². In the table n, k and α are those of the mean of the tensor's diagonal, and R is the mean over its three principal polarisations.

| Energy (eV) | ε₁ xx | ε₁ yy | ε₁ zz | ε₁ xz | ε₂ xx | ε₂ yy | ε₂ zz | ε₂ xz | n | k | α (1/µm) | R (%) |
| --- | --- | --- | --- | --- | --- | --- | --- | --- | --- | --- | --- | --- |
| 0.0 | 1.98 | 1.98 | 1.98 | -0.01 | 0.00 | 0.00 | 0.00 | 0.00 | 1.408 | 0.000 | 0.00 | 2.9 |
| 0.5 | 1.98 | 1.98 | 1.98 | -0.01 | 0.00 | 0.00 | 0.00 | 0.00 | 1.408 | 0.000 | 0.00 | 2.9 |
| 1.0 | 1.99 | 1.99 | 1.99 | -0.01 | 0.00 | 0.00 | 0.00 | 0.00 | 1.410 | 0.000 | 0.00 | 2.9 |
| 1.5 | 2.00 | 1.99 | 2.00 | -0.01 | 0.00 | 0.00 | 0.00 | 0.00 | 1.412 | 0.000 | 0.00 | 2.9 |
| 2.0 | 2.01 | 2.00 | 2.01 | -0.01 | 0.00 | 0.00 | 0.00 | 0.00 | 1.416 | 0.000 | 0.00 | 3.0 |
| 2.5 | 2.02 | 2.02 | 2.02 | -0.01 | 0.00 | 0.00 | 0.00 | 0.00 | 1.421 | 0.000 | 0.00 | 3.0 |
| 3.0 | 2.04 | 2.04 | 2.04 | -0.01 | 0.00 | 0.00 | 0.00 | 0.00 | 1.428 | 0.000 | 0.00 | 3.1 |
| 3.5 | 2.06 | 2.06 | 2.07 | -0.01 | 0.00 | 0.00 | 0.00 | 0.00 | 1.437 | 0.000 | 0.00 | 3.2 |
| 4.0 | 2.09 | 2.09 | 2.10 | -0.01 | 0.00 | 0.00 | 0.00 | 0.00 | 1.448 | 0.000 | 0.00 | 3.3 |
| 4.5 | 2.13 | 2.13 | 2.14 | -0.01 | 0.00 | 0.00 | 0.00 | 0.00 | 1.461 | 0.000 | 0.00 | 3.5 |
| 5.0 | 2.18 | 2.18 | 2.20 | -0.01 | 0.00 | 0.00 | 0.00 | 0.00 | 1.479 | 0.000 | 0.00 | 3.7 |
| 5.5 | 2.25 | 2.25 | 2.27 | -0.01 | 0.00 | 0.00 | 0.00 | 0.00 | 1.503 | 0.000 | 0.00 | 4.0 |
| 6.0 | 2.35 | 2.34 | 2.38 | -0.01 | 0.00 | 0.00 | 0.00 | 0.00 | 1.536 | 0.000 | 0.00 | 4.5 |
| 6.1 | 2.38 | 2.37 | 2.41 | -0.01 | 0.00 | 0.00 | 0.00 | 0.00 | 1.545 | 0.000 | 0.00 | 4.6 |
| 6.2 | 2.41 | 2.40 | 2.45 | -0.01 | 0.00 | 0.00 | 0.00 | 0.00 | 1.554 | 0.000 | 0.00 | 4.7 |
| 6.3 | 2.44 | 2.43 | 2.48 | -0.01 | 0.00 | 0.00 | 0.00 | 0.00 | 1.565 | 0.000 | 0.00 | 4.9 |
| 6.4 | 2.47 | 2.46 | 2.52 | -0.01 | 0.00 | 0.00 | 0.00 | 0.00 | 1.577 | 0.000 | 0.00 | 5.0 |
| 6.5 | 2.51 | 2.50 | 2.57 | -0.01 | 0.00 | 0.00 | 0.00 | 0.00 | 1.590 | 0.000 | 0.00 | 5.2 |
| 6.6 | 2.56 | 2.54 | 2.63 | -0.01 | 0.00 | 0.00 | 0.00 | 0.00 | 1.605 | 0.000 | 0.00 | 5.4 |
| 6.7 | 2.61 | 2.60 | 2.69 | -0.01 | 0.00 | 0.00 | 0.00 | 0.00 | 1.623 | 0.000 | 0.00 | 5.6 |
| 6.8 | 2.68 | 2.66 | 2.77 | -0.01 | 0.00 | 0.00 | 0.00 | 0.00 | 1.644 | 0.000 | 0.00 | 5.9 |
| 6.9 | 2.76 | 2.74 | 2.87 | -0.01 | 0.00 | 0.00 | 0.00 | 0.00 | 1.671 | 0.000 | 0.00 | 6.3 |
| 7.0 | 2.87 | 2.86 | 3.01 | -0.01 | 0.00 | 0.00 | 0.00 | 0.00 | 1.707 | 0.000 | 0.00 | 6.8 |
| 7.1 | 3.04 | 3.11 | 3.24 | -0.01 | 0.04 | 0.12 | 0.02 | 0.00 | 1.770 | 0.017 | 1.25 | 7.7 |
| 7.2 | 3.24 | 3.12 | 3.43 | 0.03 | 0.29 | 0.28 | 0.14 | 0.01 | 1.808 | 0.065 | 4.75 | 8.3 |
| 7.3 | 3.61 | 3.50 | 3.94 | 0.04 | 0.21 | 0.18 | 0.13 | -0.01 | 1.920 | 0.045 | 3.35 | 9.9 |
| 7.4 | 3.73 | 3.41 | 4.65 | 0.04 | 0.45 | 0.62 | 0.95 | 0.05 | 1.990 | 0.169 | 12.68 | 11.2 |
| 7.5 | 3.77 | 3.36 | 4.63 | 0.07 | 1.11 | 0.97 | 1.87 | 0.15 | 2.007 | 0.328 | 24.94 | 12.2 |
| 7.6 | 3.13 | 2.91 | 2.43 | -0.67 | 1.58 | 1.03 | 3.11 | 0.28 | 1.765 | 0.541 | 41.64 | 11.9 |
| 7.7 | 2.92 | 2.86 | 1.63 | -0.44 | 1.63 | 1.10 | 2.00 | -0.11 | 1.644 | 0.479 | 37.39 | 9.7 |
| 7.8 | 2.76 | 2.89 | 2.27 | -0.66 | 2.26 | 1.64 | 1.79 | -0.46 | 1.717 | 0.552 | 43.62 | 10.7 |
| 7.9 | 2.04 | 2.98 | 1.63 | 0.03 | 1.76 | 1.31 | 2.33 | -0.59 | 1.592 | 0.564 | 45.18 | 10.3 |
| 8.0 | 2.56 | 2.98 | 1.86 | 0.17 | 1.59 | 1.86 | 1.77 | -0.18 | 1.657 | 0.525 | 42.54 | 9.9 |
| 8.1 | 2.14 | 2.41 | 1.58 | -0.06 | 2.34 | 2.20 | 2.13 | -0.15 | 1.591 | 0.699 | 57.35 | 11.7 |
| 8.2 | 1.65 | 2.17 | 1.08 | 0.03 | 1.70 | 2.03 | 1.36 | -0.07 | 1.412 | 0.601 | 49.92 | 8.8 |
| 8.3 | 1.17 | 1.61 | 1.25 | 0.05 | 2.05 | 2.86 | 1.47 | -0.20 | 1.389 | 0.765 | 64.38 | 11.6 |
| 8.4 | 0.93 | 1.20 | 0.92 | 0.11 | 1.03 | 1.53 | 0.90 | -0.09 | 1.129 | 0.509 | 43.37 | 5.8 |
| 8.5 | 1.13 | 0.92 | 1.13 | 0.06 | 0.88 | 0.96 | 0.59 | -0.05 | 1.094 | 0.370 | 31.91 | 3.4 |
| 8.6 | 1.13 | 1.12 | 1.19 | 0.04 | 0.66 | 0.85 | 0.80 | -0.18 | 1.124 | 0.342 | 29.84 | 2.9 |
| 8.7 | 1.57 | 1.50 | 1.32 | 0.09 | 0.20 | 0.09 | 0.18 | -0.07 | 1.211 | 0.065 | 5.73 | 1.0 |
| 8.8 | 1.93 | 2.15 | 1.76 | 0.10 | 0.44 | 0.60 | 0.22 | 0.01 | 1.404 | 0.151 | 13.44 | 3.2 |
| 8.9 | 1.63 | 1.56 | 1.71 | -0.06 | 0.56 | 0.84 | 0.42 | 0.03 | 1.300 | 0.234 | 21.10 | 2.8 |
| 9.0 | 1.73 | 1.50 | 1.70 | -0.09 | 0.54 | 0.58 | 0.53 | -0.06 | 1.299 | 0.213 | 19.44 | 2.6 |
| 9.1 | 1.67 | 1.69 | 1.59 | 0.07 | 0.46 | 0.50 | 0.33 | -0.13 | 1.296 | 0.166 | 15.33 | 2.2 |
| 9.2 | 1.80 | 1.68 | 1.75 | 0.10 | 0.31 | 0.34 | 0.19 | -0.03 | 1.325 | 0.106 | 9.88 | 2.2 |
| 9.3 | 1.82 | 1.79 | 1.79 | 0.09 | 0.29 | 0.25 | 0.23 | 0.01 | 1.345 | 0.095 | 8.96 | 2.3 |
| 9.4 | 1.95 | 1.93 | 1.91 | 0.00 | 0.24 | 0.29 | 0.14 | 0.00 | 1.391 | 0.080 | 7.62 | 2.8 |
| 9.5 | 2.00 | 1.97 | 1.99 | 0.05 | 0.21 | 0.24 | 0.15 | -0.01 | 1.412 | 0.070 | 6.75 | 3.0 |
| 9.6 | 2.18 | 2.16 | 2.13 | 0.03 | 0.15 | 0.21 | 0.10 | 0.01 | 1.470 | 0.052 | 5.07 | 3.7 |
| 9.7 | 2.35 | 2.29 | 2.27 | 0.02 | 0.22 | 0.30 | 0.13 | 0.00 | 1.520 | 0.071 | 7.00 | 4.3 |
| 9.8 | 2.47 | 2.46 | 2.41 | 0.04 | 0.20 | 0.13 | 0.13 | -0.02 | 1.566 | 0.049 | 4.82 | 4.9 |
| 9.9 | 2.76 | 2.71 | 2.75 | 0.07 | 0.33 | 0.33 | 0.26 | 0.02 | 1.657 | 0.093 | 9.36 | 6.2 |
| 10.0 | 2.75 | 2.83 | 2.74 | 0.10 | 0.60 | 0.47 | 0.29 | 0.10 | 1.670 | 0.136 | 13.78 | 6.6 |
| 10.1 | 2.85 | 3.52 | 2.74 | -0.15 | 1.11 | 0.78 | 0.81 | 0.33 | 1.761 | 0.255 | 26.15 | 8.5 |
| 10.2 | 2.51 | 2.61 | 3.11 | -0.39 | 1.03 | 1.08 | 1.41 | -0.42 | 1.692 | 0.346 | 35.79 | 8.1 |
| 10.3 | 2.67 | 2.60 | 2.51 | -0.17 | 0.89 | 1.37 | 0.79 | -0.18 | 1.640 | 0.310 | 32.39 | 7.2 |
| 10.4 | 2.72 | 2.39 | 3.08 | 0.05 | 1.03 | 2.31 | 1.00 | -0.21 | 1.706 | 0.424 | 44.72 | 9.6 |
| 10.5 | 2.39 | 2.17 | 2.86 | 0.05 | 1.10 | 1.29 | 1.20 | 0.01 | 1.616 | 0.371 | 39.47 | 7.5 |
| 10.6 | 2.69 | 1.05 | 2.27 | 0.18 | 1.22 | 2.02 | 2.16 | -0.24 | 1.532 | 0.587 | 63.04 | 10.5 |
| 10.7 | 2.52 | 1.57 | 1.82 | 0.20 | 1.67 | 1.67 | 1.85 | 0.09 | 1.515 | 0.571 | 61.90 | 9.1 |
| 10.8 | 2.24 | 1.72 | 1.70 | -0.05 | 1.87 | 1.37 | 1.59 | 0.11 | 1.478 | 0.546 | 59.74 | 8.2 |
| 10.9 | 1.81 | 1.54 | 1.53 | 0.04 | 1.90 | 1.12 | 1.27 | 0.11 | 1.377 | 0.518 | 57.26 | 6.9 |
| 11.0 | 1.99 | 1.87 | 1.58 | 0.13 | 1.73 | 1.07 | 1.12 | 0.13 | 1.422 | 0.459 | 51.17 | 6.4 |
| 11.1 | 1.14 | 1.61 | 1.72 | -0.28 | 1.46 | 0.95 | 0.87 | 0.13 | 1.292 | 0.423 | 47.54 | 5.5 |
| 11.2 | 1.25 | 1.67 | 2.14 | -0.35 | 0.77 | 0.84 | 0.81 | 0.02 | 1.334 | 0.302 | 34.28 | 4.0 |
| 11.3 | 2.29 | 2.41 | 2.10 | -0.04 | 0.93 | 0.75 | 1.10 | -0.33 | 1.536 | 0.301 | 34.43 | 5.9 |
| 11.4 | 2.40 | 3.40 | 2.43 | 0.03 | 1.48 | 1.61 | 0.56 | 0.25 | 1.695 | 0.359 | 41.47 | 8.4 |
| 11.5 | 1.51 | 1.93 | 2.07 | -0.18 | 1.66 | 1.45 | 1.96 | -0.44 | 1.471 | 0.574 | 66.87 | 8.6 |
| 11.6 | 0.69 | 0.68 | 1.40 | -0.01 | 1.70 | 2.44 | 1.78 | -0.24 | 1.245 | 0.792 | 93.14 | 12.3 |
| 11.7 | 0.97 | 0.17 | 1.43 | 0.20 | 1.26 | 1.77 | 1.61 | -0.19 | 1.146 | 0.675 | 80.03 | 10.6 |
| 11.8 | 1.03 | 0.87 | 1.64 | 0.13 | 1.11 | 1.12 | 2.08 | -0.20 | 1.234 | 0.583 | 69.68 | 7.5 |
| 11.9 | 1.12 | 0.92 | 0.84 | 0.10 | 0.61 | 0.87 | 1.07 | -0.04 | 1.059 | 0.401 | 48.34 | 4.0 |
| 12.0 | 1.22 | 0.92 | 1.05 | 0.08 | 0.67 | 0.70 | 0.88 | -0.03 | 1.087 | 0.346 | 42.13 | 3.0 |
| 12.1 | 1.21 | 0.99 | 1.15 | 0.06 | 0.64 | 0.66 | 0.79 | -0.06 | 1.103 | 0.315 | 38.66 | 2.5 |
| 12.2 | 1.39 | 1.18 | 1.06 | 0.13 | 0.76 | 0.58 | 0.93 | 0.02 | 1.147 | 0.330 | 40.76 | 2.9 |
| 12.3 | 1.41 | 1.32 | 1.19 | 0.11 | 0.71 | 0.56 | 0.63 | -0.01 | 1.174 | 0.270 | 33.62 | 2.2 |
| 12.4 | 1.43 | 1.38 | 1.33 | 0.09 | 0.68 | 0.59 | 0.65 | 0.03 | 1.205 | 0.265 | 33.34 | 2.3 |
| 12.5 | 1.46 | 1.38 | 1.35 | 0.08 | 0.63 | 0.65 | 0.67 | 0.02 | 1.212 | 0.269 | 34.05 | 2.4 |
| 12.6 | 1.47 | 1.39 | 1.36 | 0.05 | 0.70 | 0.64 | 0.68 | 0.05 | 1.218 | 0.276 | 35.28 | 2.5 |
| 12.7 | 1.43 | 1.37 | 1.35 | 0.03 | 0.73 | 0.63 | 0.70 | 0.05 | 1.209 | 0.284 | 36.55 | 2.5 |
| 12.8 | 1.48 | 1.48 | 1.42 | 0.05 | 0.63 | 0.64 | 0.60 | 0.02 | 1.234 | 0.252 | 32.72 | 2.3 |
| 12.9 | 1.50 | 1.45 | 1.45 | 0.03 | 0.61 | 0.56 | 0.58 | 0.02 | 1.234 | 0.237 | 30.92 | 2.2 |
| 13.0 | 1.54 | 1.50 | 1.53 | 0.03 | 0.64 | 0.62 | 0.61 | 0.04 | 1.258 | 0.248 | 32.73 | 2.5 |
| 13.1 | 1.56 | 1.48 | 1.56 | 0.01 | 0.62 | 0.59 | 0.65 | 0.03 | 1.261 | 0.246 | 32.62 | 2.5 |
| 13.2 | 1.58 | 1.52 | 1.56 | 0.01 | 0.64 | 0.60 | 0.69 | 0.01 | 1.271 | 0.252 | 33.67 | 2.6 |
| 13.3 | 1.61 | 1.53 | 1.54 | 0.02 | 0.60 | 0.60 | 0.70 | 0.00 | 1.273 | 0.248 | 33.47 | 2.6 |
| 13.4 | 1.65 | 1.53 | 1.51 | 0.03 | 0.61 | 0.60 | 0.69 | 0.00 | 1.276 | 0.248 | 33.64 | 2.6 |
| 13.5 | 1.69 | 1.55 | 1.51 | 0.03 | 0.64 | 0.57 | 0.67 | 0.01 | 1.283 | 0.244 | 33.44 | 2.7 |
| 13.6 | 1.71 | 1.58 | 1.51 | 0.02 | 0.69 | 0.57 | 0.66 | 0.01 | 1.288 | 0.247 | 34.02 | 2.7 |
| 13.7 | 1.70 | 1.61 | 1.51 | 0.02 | 0.72 | 0.56 | 0.61 | 0.01 | 1.291 | 0.244 | 33.88 | 2.7 |
| 13.8 | 1.67 | 1.66 | 1.56 | 0.03 | 0.75 | 0.57 | 0.58 | 0.00 | 1.300 | 0.244 | 34.07 | 2.8 |
| 13.9 | 1.65 | 1.68 | 1.61 | 0.03 | 0.75 | 0.63 | 0.60 | 0.00 | 1.308 | 0.253 | 35.65 | 3.0 |
| 14.0 | 1.63 | 1.66 | 1.64 | 0.03 | 0.75 | 0.70 | 0.63 | 0.02 | 1.308 | 0.264 | 37.48 | 3.1 |
| 14.1 | 1.63 | 1.60 | 1.64 | 0.03 | 0.72 | 0.67 | 0.65 | 0.02 | 1.300 | 0.263 | 37.52 | 3.0 |
| 14.2 | 1.64 | 1.59 | 1.63 | 0.02 | 0.72 | 0.61 | 0.68 | 0.04 | 1.298 | 0.257 | 37.03 | 2.9 |
| 14.3 | 1.64 | 1.63 | 1.61 | -0.01 | 0.73 | 0.60 | 0.71 | 0.03 | 1.302 | 0.261 | 37.77 | 3.0 |
| 14.4 | 1.61 | 1.66 | 1.58 | -0.03 | 0.74 | 0.60 | 0.69 | -0.02 | 1.298 | 0.262 | 38.19 | 3.0 |
| 14.5 | 1.58 | 1.67 | 1.58 | 0.02 | 0.70 | 0.60 | 0.64 | -0.03 | 1.293 | 0.250 | 36.69 | 2.8 |
| 14.6 | 1.59 | 1.69 | 1.61 | 0.06 | 0.64 | 0.58 | 0.63 | -0.01 | 1.298 | 0.237 | 35.13 | 2.7 |
| 14.7 | 1.67 | 1.75 | 1.64 | 0.06 | 0.62 | 0.60 | 0.64 | 0.02 | 1.321 | 0.234 | 34.85 | 2.9 |
| 14.8 | 1.69 | 1.78 | 1.63 | 0.02 | 0.66 | 0.67 | 0.67 | 0.04 | 1.328 | 0.251 | 37.62 | 3.1 |
| 14.9 | 1.70 | 1.71 | 1.60 | 0.00 | 0.65 | 0.68 | 0.61 | 0.01 | 1.316 | 0.245 | 37.05 | 3.0 |
| 15.0 | 1.74 | 1.75 | 1.65 | 0.02 | 0.63 | 0.65 | 0.57 | 0.00 | 1.328 | 0.232 | 35.26 | 3.0 |
| 15.1 | 1.76 | 1.76 | 1.70 | 0.03 | 0.68 | 0.66 | 0.64 | 0.03 | 1.342 | 0.245 | 37.51 | 3.2 |
| 15.2 | 1.75 | 1.79 | 1.68 | 0.03 | 0.67 | 0.68 | 0.63 | 0.02 | 1.342 | 0.246 | 37.83 | 3.2 |
| 15.3 | 1.83 | 1.83 | 1.75 | 0.03 | 0.66 | 0.69 | 0.61 | 0.02 | 1.364 | 0.240 | 37.22 | 3.4 |
| 15.4 | 1.85 | 1.84 | 1.79 | 0.01 | 0.77 | 0.78 | 0.69 | 0.03 | 1.378 | 0.271 | 42.36 | 3.8 |
| 15.5 | 1.82 | 1.82 | 1.73 | 0.00 | 0.77 | 0.78 | 0.68 | 0.01 | 1.366 | 0.272 | 42.77 | 3.7 |
| 15.6 | 1.80 | 1.79 | 1.77 | 0.03 | 0.80 | 0.82 | 0.67 | 0.00 | 1.367 | 0.280 | 44.26 | 3.8 |
| 15.7 | 1.81 | 1.76 | 1.80 | 0.03 | 0.80 | 0.86 | 0.75 | 0.02 | 1.370 | 0.294 | 46.77 | 3.9 |
| 15.8 | 1.79 | 1.71 | 1.74 | 0.01 | 0.83 | 0.84 | 0.79 | 0.02 | 1.355 | 0.301 | 48.27 | 3.9 |
| 15.9 | 1.82 | 1.72 | 1.71 | 0.02 | 0.82 | 0.80 | 0.72 | 0.03 | 1.355 | 0.288 | 46.36 | 3.7 |
| 16.0 | 1.79 | 1.74 | 1.74 | 0.00 | 0.86 | 0.82 | 0.74 | 0.04 | 1.359 | 0.297 | 48.11 | 3.8 |
| 16.1 | 1.83 | 1.72 | 1.74 | 0.01 | 0.85 | 0.81 | 0.73 | 0.02 | 1.360 | 0.293 | 47.77 | 3.8 |
| 16.2 | 1.84 | 1.80 | 1.78 | 0.01 | 0.94 | 0.81 | 0.74 | 0.03 | 1.377 | 0.302 | 49.51 | 4.1 |
| 16.3 | 1.82 | 1.83 | 1.81 | 0.00 | 0.92 | 0.82 | 0.73 | 0.04 | 1.382 | 0.297 | 49.09 | 4.1 |
| 16.4 | 1.78 | 1.81 | 1.87 | -0.02 | 0.93 | 0.89 | 0.76 | 0.02 | 1.384 | 0.310 | 51.58 | 4.2 |
| 16.5 | 1.77 | 1.79 | 1.84 | -0.01 | 0.95 | 0.92 | 0.90 | 0.00 | 1.384 | 0.333 | 55.61 | 4.5 |
| 16.6 | 1.76 | 1.74 | 1.77 | 0.01 | 0.95 | 0.96 | 0.90 | 0.01 | 1.369 | 0.342 | 57.53 | 4.4 |
| 16.7 | 1.80 | 1.74 | 1.75 | -0.01 | 0.95 | 0.92 | 0.85 | 0.00 | 1.369 | 0.331 | 56.00 | 4.3 |
| 16.8 | 1.83 | 1.74 | 1.80 | 0.02 | 1.01 | 0.92 | 0.88 | -0.01 | 1.380 | 0.339 | 57.71 | 4.5 |
| 16.9 | 1.76 | 1.75 | 1.78 | 0.02 | 1.07 | 0.93 | 0.88 | 0.02 | 1.373 | 0.350 | 59.87 | 4.5 |
| 17.0 | 1.78 | 1.78 | 1.81 | 0.02 | 1.03 | 0.97 | 0.92 | 0.00 | 1.384 | 0.351 | 60.51 | 4.7 |
| 17.5 | 1.68 | 1.73 | 1.71 | 0.03 | 1.19 | 1.05 | 1.05 | 0.06 | 1.366 | 0.401 | 71.05 | 5.1 |
| 18.0 | 1.58 | 1.69 | 1.68 | -0.05 | 1.04 | 1.00 | 0.96 | 0.02 | 1.338 | 0.374 | 68.17 | 4.5 |
| 18.5 | 1.50 | 1.64 | 1.70 | 0.00 | 1.16 | 1.20 | 0.99 | -0.03 | 1.337 | 0.418 | 78.32 | 5.2 |
| 19.0 | 1.56 | 1.71 | 1.75 | -0.04 | 1.17 | 1.23 | 1.17 | 0.02 | 1.364 | 0.437 | 84.09 | 5.6 |
| 19.5 | 1.47 | 1.41 | 1.50 | -0.01 | 1.31 | 1.36 | 1.28 | 0.01 | 1.309 | 0.504 | 99.66 | 6.3 |
| 20.0 | 1.33 | 1.30 | 1.38 | 0.00 | 1.25 | 1.30 | 1.21 | 0.02 | 1.259 | 0.499 | 101.08 | 5.9 |
| 20.5 | 1.30 | 1.30 | 1.34 | -0.02 | 1.27 | 1.23 | 1.30 | 0.01 | 1.251 | 0.506 | 105.15 | 6.0 |
| 21.0 | 1.33 | 1.24 | 1.42 | -0.08 | 1.17 | 1.18 | 1.19 | -0.09 | 1.246 | 0.472 | 100.46 | 5.4 |
| 21.5 | 1.45 | 1.38 | 1.56 | 0.02 | 1.27 | 1.24 | 1.32 | -0.06 | 1.304 | 0.489 | 106.64 | 6.0 |
| 22.0 | 1.14 | 1.31 | 1.39 | 0.06 | 1.51 | 1.44 | 1.59 | -0.06 | 1.277 | 0.593 | 132.23 | 7.8 |
| 22.5 | 0.90 | 1.04 | 1.06 | 0.07 | 1.34 | 1.66 | 1.71 | 0.00 | 1.196 | 0.656 | 149.52 | 8.9 |
| 23.0 | 0.79 | 0.81 | 0.75 | 0.09 | 1.29 | 1.49 | 1.69 | 0.00 | 1.110 | 0.670 | 156.28 | 9.4 |
| 23.5 | 0.74 | 0.79 | 0.57 | -0.04 | 1.35 | 1.52 | 1.57 | 0.07 | 1.081 | 0.684 | 163.03 | 9.9 |
| 24.0 | 0.65 | 0.56 | 0.54 | -0.01 | 1.29 | 1.35 | 1.31 | 0.00 | 1.006 | 0.654 | 159.02 | 9.6 |
| 24.5 | 0.71 | 0.57 | 0.48 | 0.03 | 1.25 | 1.26 | 1.32 | 0.02 | 0.998 | 0.640 | 159.04 | 9.4 |
| 25.0 | 0.54 | 0.45 | 0.52 | -0.06 | 1.21 | 1.25 | 1.12 | -0.03 | 0.948 | 0.630 | 159.59 | 9.6 |

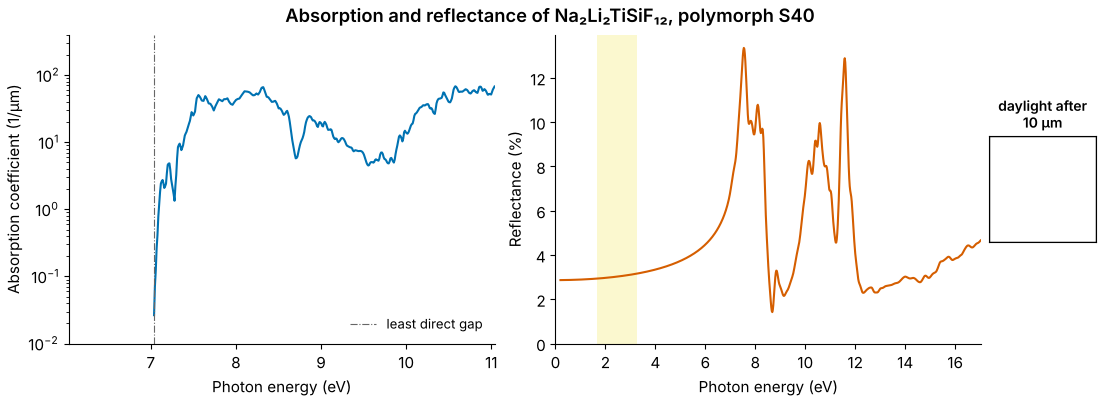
The absorption coefficient of the mean permittivity (left), and the reflectance face on as a mean over polarisations, smoothed by 0.05 eV (middle), moved up by 1.76 eV to HSE06's gap. Yellow marks the visible range. The square is the colour of daylight after 10 µm of the crystal, with no loss to reflection.

Daylight that has passed 10 µm of the crystal has the CIELAB coordinates L* 100, a* 0, b* 0, which is colourless. With no shift it has L* 100, a* 0, b* 0, which is colourless. Daylight and the eye are the CIE's standards, D65 and the observer of 1931.

These are the most prominent peaks of the mean ε₂ between bands below 17 eV, after smoothing by 0.1 eV. The shares are those of the transitions within 0.25 eV of each, by the shells on which they start and end.

| Energy (eV) | ε₂ | Largest shares |
| --- | --- | --- |
| 8.12 | 1.88 | F p → Ti d 85% and F p → F p 12% |
| 8.92 | 0.55 | F p → Ti d 82% and F p → F p 12% |
| 10.64 | 1.64 | F p → Ti d 78% and F p → F p 16% |
| 11.54 | 1.94 | F p → Ti d 69% and F p → F p 16% |

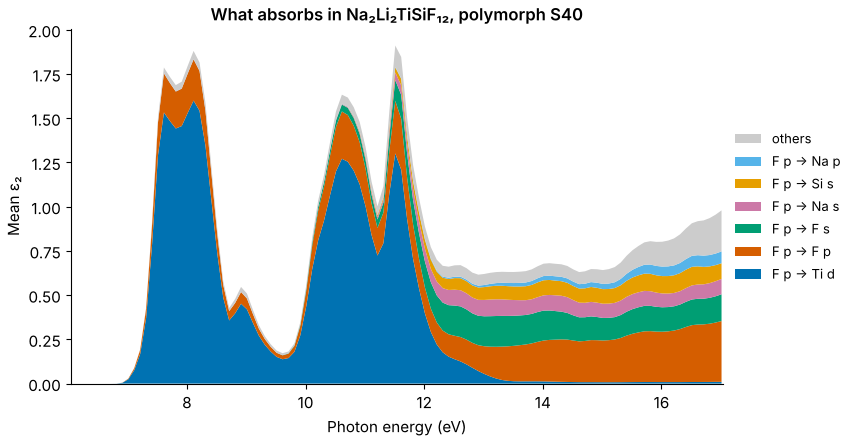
The mean ε₂, moved up by 1.76 eV to HSE06's gap, smoothed by 0.1 eV and split by the shells on which its transitions start and end. The shares are those at the coarser mesh's points, by the states' weights in the atoms' spheres.

#### Energy loss and films

A fast electron loses energy in proportion to −Im(1/ε), which peaks at a plasmon, where ε₁ passes through zero. A peak at which ε₁ stays far from zero comes from transitions between bands, and the main plasmon can lie above the range shown. Local fields, which are left out, move such peaks, and transitions above 30 eV count here only by their static part. The curve is highest near the end of its range, and isn't reliable there, since local fields can damp such a rise strongly and the calculated bands are running out.

A free-standing film of thickness d passes the share |(1 − r²) e^(iδ) / (1 − r² e^(2iδ))|² of the light, with r = (√ε − 1)/(√ε + 1) and δ = 2π √ε d/λ. The table gives it in %, for the mean permittivity.

| Wavelength (nm) | 50 nm | 200 nm | 1000 nm |
| --- | --- | --- | --- |
| 193 | 93.9 | 88.6 | 84.1 |
| 248 | 87.2 | 87.6 | 99.2 |
| 355 | 88.9 | 89.4 | 98.9 |
| 405 | 90.4 | 89.0 | 99.6 |
| 486 | 92.4 | 96.7 | 97.5 |
| 589 | 94.4 | 99.8 | 96.2 |
| 656 | 95.3 | 97.9 | 91.9 |
| 1064 | 98.0 | 89.1 | 91.1 |
| 1550 | 99.0 | 90.8 | 96.5 |
| 2500 | 99.6 | 95.1 | 98.2 |

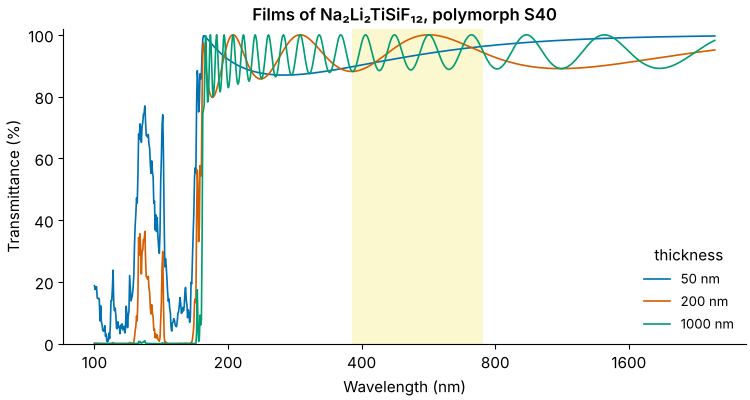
The transmittance of free-standing films of fine grains, with their interference fringes, moved up by 1.76 eV to HSE06's gap. Yellow marks the visible range.

#### Refractive index

Under the gap the principal indices are the roots of the tensor's eigenvalues, and the birefringence is the greatest less the least. The lattice's part, which lowers the index in the infrared, is left out.

| Wavelength (nm) | Least | Middle | Greatest | Mean | Birefringence |
| --- | --- | --- | --- | --- | --- |
| 193 | 1.572 | 1.574 | 1.593 | 1.580 | 0.022 |
| 248 | 1.476 | 1.476 | 1.485 | 1.479 | 0.009 |
| 355 | 1.434 | 1.435 | 1.441 | 1.437 | 0.007 |
| 405 | 1.427 | 1.428 | 1.433 | 1.429 | 0.006 |
| 486 | 1.420 | 1.421 | 1.426 | 1.422 | 0.006 |
| 589 | 1.415 | 1.416 | 1.421 | 1.417 | 0.006 |
| 656 | 1.413 | 1.414 | 1.419 | 1.415 | 0.006 |
| 1064 | 1.408 | 1.410 | 1.414 | 1.410 | 0.006 |
| 1550 | 1.407 | 1.408 | 1.412 | 1.409 | 0.006 |
| 2500 | 1.406 | 1.407 | 1.411 | 1.408 | 0.006 |
| 5000 | 1.405 | 1.407 | 1.411 | 1.408 | 0.006 |

The Abbe number is (n₅₈₉ − 1)/(n₄₈₆ − n₆₅₆) = 0.4172/0.00677 = 62. Infrared phonons and excitons, which are missing, would both lower it.

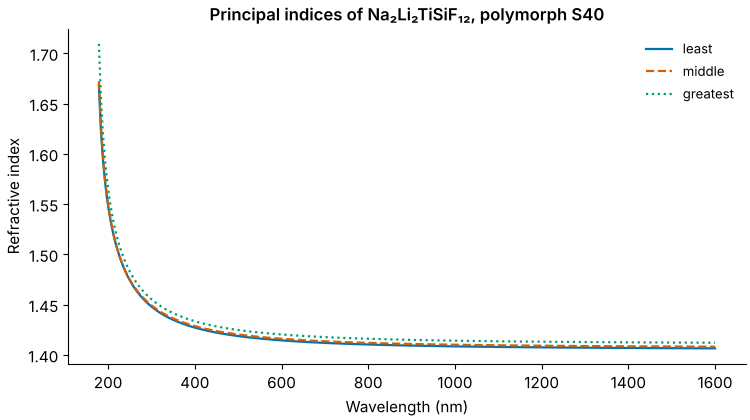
The three principal refractive indices where the crystal doesn't absorb by direct transitions, moved up by 1.76 eV to HSE06's gap. The lattice's part is left out.

Up to 5.28 eV the mean permittivity fits Sellmeier's form n² = 1.5123 + 0.4693 λ²/(λ² − 0.01874), with λ in µm, and misses by 2.2e-04 as a root mean square. From it come the group index, n − λ dn/dλ, and the dispersion of the group velocity, λ³/(2πc²) d²n/dλ². The lattice's part, which turns the dispersion negative in the infrared, is left out.

| Wavelength (nm) | Index | Group index | Dispersion (fs²/mm) |
| --- | --- | --- | --- |
| 248 | 1.479 | 1.679 | 406 |
| 355 | 1.437 | 1.504 | 154 |
| 405 | 1.429 | 1.477 | 119 |
| 486 | 1.422 | 1.453 | 88 |
| 589 | 1.417 | 1.437 | 67 |
| 656 | 1.415 | 1.431 | 58 |
| 1064 | 1.411 | 1.416 | 33 |
| 1550 | 1.409 | 1.412 | 22 |
| 2500 | 1.408 | 1.409 | 13 |

#### Excitons

The gap is indirect, so this is the exciton between the two band edges, and not the one that light makes directly. The band structure's run gave the edges' curvatures along x, y and z, as inverse masses in units of the free electron's: 0.047, 0.031, 0.094 for holes and 0.047, 0.000, 0.010 for electrons. Their means are 0.057 and 0.019, so the reduced mass is μ = 1/(0.057 + 0.019) = 13.100. With the electronic permittivity ε = 1.98, the hydrogen model binds an exciton by 13.606 eV × μ/ε² = 45401 meV, at a radius of 0.529 Å × ε/μ = 0.1 Å. That radius is under 8 Å, the least at which the model is trusted here, so the number only says that the exciton is tightly bound.

#### Error bars

Each value was found again from the coarser mesh's spectrum, and with the gap raised by its own error bar. Its error bar is the root of the sum of the two changes' squares. That covers the sampling of the Brillouin zone alone. The last column has each value with r²SCAN+rVV10's own gap, and so shows how much it hangs on the functional. Neither covers excitons, local fields or the lattice's motion.

|  | Finer mesh | Coarser mesh | Gap raised by its error bar | ± | With no shift |
| --- | --- | --- | --- | --- | --- |
| Mean electronic permittivity after the shift | 1.981 | 1.979 | 1.981 | 0.003 | 2.122 |
| Least principal permittivity | 1.975 | 1.972 | 1.974 | 0.003 | 2.114 |
| Greatest principal permittivity | 1.990 | 1.987 | 1.989 | 0.003 | 2.134 |
| Mean index at 589 nm | 1.4172 | 1.4162 | 1.4169 | 0.0011 | 1.4743 |
| Birefringence at 589 nm without local fields | 0.0059 | 0.0059 | 0.0059 | 0.0000 | 0.0077 |
| Abbe number | 61.6 | 61.8 | 61.8 | 0.3 | 36.7 |
| Energy at which absorption first reaches 1 per µm (eV) | 7.094 | 7.091 | 7.104 | 0.010 | 5.340 |
| Absorption 0.5 eV above the least direct gap (1/µm) | 44.11 | 43.40 | 41.46 | 2.75 | 33.48 |
| Absorption 1 eV above the least direct gap (1/µm) | 44.52 | 51.14 | 45.25 | 6.67 | 34.46 |
| Reflectance at 589 nm (%) | 2.98 | 2.97 | 2.98 | 0.01 | 3.67 |

The error bar of HSE06's gaps is the 0.0100 eV between its two meshes, and covers the mesh alone.

#### Limits

The shift rests on HSE06. Another hybrid can give another gap, which the error bars don't cover.

The exciton's radius is too small for the hydrogen model, so its binding is only a rough size.

Local fields differ between the axes, so they can change the birefringence by far more than its error bar here. A self-consistent response to a field includes them, and this spectrum doesn't.

HSE06's gap may not have fully settled, since a run with more cycles gives a slightly different one. The error bars don't cover that.

Further known sources of error: the limited number of empty bands; the electrons' incomplete convergence.

## The gap against temperature of Na2Li2TiSiF12 in polymorph S40

Structure: S40 (Pc), 36 atoms

Atoms move even at 0 K, and that moves the band edges. The shift is found here by freezing the motion. In a supercell every phonon is given its root mean square amplitude at a temperature, with a random sign, and DFT gives the levels of that one arrangement. Each pattern of signs is calculated forward and reversed, which cancels every term that is odd in the displacements, and several patterns show how much is left of the cross terms between modes. The same signs serve at every temperature. Freezing the atoms is sound between levels that lie far more than a phonon's energy apart, and is rough for closer ones.

The levels are from VASP with r²SCAN+rVV10 at a cutoff of 500 eV. The density is summed at the one wave vector (¼, ¼, ¼) of the supercell, which can split degenerate levels a little, and the wave vectors of the band edges are added with no weight. The weighted point alone sets the Fermi level, so the occupations that VASP prints at the others mean nothing, and the edges are found by counting bands. Only differences from the same supercell at rest are used. A single edge's shift is measured from the cell's mean electrostatic potential, and only the gap's is free of that reference.

### The supercells and their phonons

A displaced supercell samples only the phonons whose waves fit it, so it should be wide in every direction. Among the multiples of the cell of its size, the roundest was taken, and a smaller one to show how much the size matters.

| Supercell | Atoms | Rows, in the cell's vectors | Lengths (Å) | Volume (Å³) |
| --- | --- | --- | --- | --- |
| Main | 144 | 2 −1 0; 2 1 0; 0 −1 1 | 12.47, 12.52, 12.79 | 1553 |
| Small | 72 | 1 −1 0; 1 1 0; 0 0 1 | 8.81, 8.84, 10.56 | 777 |

The phonons come from PET-MAD, a potential learned from r²SCAN, which is the one meant here unless another is named, by displacements of 0.02 Å at DFT's lattice. Its atoms were first relaxed, and moved by at most 0.017 Å. The modes are then laid on DFT's own positions. The main supercell has 429 modes besides the translations, all real. Their frequencies in THz are:

```
2.23 2.23 2.31 2.35 2.36 2.39 2.39 2.43 2.45 2.45 2.51 2.55 2.55 2.59 2.60 2.67
2.67 2.70 2.70 2.78 2.78 2.82 2.83 2.85 2.88 2.91 2.91 2.98 3.00 3.01 3.25 3.25
3.31 3.31 3.31 3.32 3.35 3.35 3.37 3.39 3.39 3.48 3.48 3.56 3.59 3.64 3.73 3.73
3.76 3.76 3.78 3.78 3.86 3.86 3.87 3.88 3.90 3.90 3.92 3.92 3.97 3.99 3.99 4.01
4.01 4.06 4.06 4.09 4.09 4.13 4.13 4.14 4.15 4.15 4.17 4.17 4.22 4.23 4.37 4.38
4.38 4.42 4.42 4.50 4.50 4.54 4.54 4.55 4.57 4.57 4.58 4.60 4.64 4.79 4.81 4.81
4.82 4.82 4.89 4.92 4.92 4.94 4.95 4.99 4.99 5.03 5.12 5.12 5.18 5.19 5.25 5.31
5.31 5.33 5.40 5.40 5.40 5.47 5.49 5.49 5.57 5.62 5.62 5.62 5.62 5.70 5.70 5.71
5.71 5.79 5.79 5.83 5.83 5.83 5.95 5.95 5.96 6.04 6.04 6.05 6.13 6.16 6.19 6.20
6.28 6.28 6.30 6.30 6.31 6.33 6.47 6.48 6.61 6.62 6.62 6.63 6.65 6.65 6.80 6.80
6.82 6.82 6.83 6.84 7.02 7.38 7.47 7.48 7.55 7.58 7.58 7.65 7.65 7.76 7.77 7.78
7.79 7.80 7.95 7.95 8.01 8.01 8.02 8.14 8.15 8.19 8.19 8.19 8.19 8.22 8.23 8.30
8.30 8.30 8.31 8.31 8.34 8.35 8.36 8.37 8.37 8.45 8.57 8.57 8.58 8.59 8.64 8.64
8.65 8.67 8.67 8.67 8.67 8.71 8.71 8.77 8.84 8.84 8.85 8.95 8.96 9.06 9.06 9.07
9.14 9.14 9.17 9.26 9.26 9.33 9.37 9.37 9.39 9.57 9.57 9.74 9.74 9.75 9.75 9.76
9.82 10.12 10.12 10.17 10.17 10.40 10.47 10.47 10.60 10.63 10.63 10.78 10.78 11.04 11.14 11.14
11.16 11.22 11.23 11.24 11.24 11.40 11.40 11.49 11.49 11.50 11.62 11.64 11.64 11.81 11.81 11.88
11.91 11.91 11.93 11.94 11.94 12.04 12.05 12.06 12.08 12.08 12.10 12.10 12.10 12.11 12.12 12.18
12.21 12.21 12.26 12.26 12.31 12.32 12.33 12.37 12.43 12.43 12.45 12.45 12.45 12.54 12.55 12.60
12.66 12.66 12.72 12.72 12.84 13.65 13.69 13.84 13.84 13.93 13.94 13.95 13.95 14.06 14.13 14.13
14.16 14.24 14.24 14.24 14.25 14.26 14.27 14.27 14.35 14.35 14.35 14.36 14.41 14.52 14.52 14.54
14.68 14.70 14.70 14.71 14.71 14.76 14.78 14.78 14.80 14.80 14.96 15.00 15.00 15.01 15.02 15.16
15.17 15.17 15.20 15.20 15.21 15.32 15.66 15.66 15.75 15.75 15.78 15.79 16.02 16.61 16.78 16.78
16.79 16.79 17.25 17.37 17.58 17.58 17.82 17.82 17.88 17.89 18.07 18.07 18.07 18.25 18.39 18.40
18.48 18.48 18.53 18.61 18.64 18.71 18.71 19.19 19.19 19.29 19.30 19.45 19.45 19.58 19.70 19.73
19.77 19.77 19.80 19.80 19.82 21.30 21.44 21.44 21.53 21.53 21.71 21.79 21.80 21.81 22.05 22.07
22.59 22.59 22.60 22.60 22.72 22.81 23.22 23.44 23.46 23.64 23.64 23.70 23.70
```

A mode of angular frequency ω has the mean square amplitude σ² = (ħ/2ω) coth(ħω/2kT), in coordinates weighted by the square root of the mass. Summed over the modes, that gives each element's root mean square displacement along one axis, in pm:

| T (K) | Li | F | Na | Si | Ti |
| --- | --- | --- | --- | --- | --- |
| 0 | 8.6 | 6.2 | 6.8 | 4.2 | 4.0 |
| 75 | 8.8 | 6.6 | 7.4 | 4.6 | 4.4 |
| 150 | 9.5 | 7.8 | 8.9 | 5.4 | 5.4 |
| 300 | 11.6 | 10.2 | 12.0 | 7.0 | 7.2 |
| 600 | 15.5 | 14.1 | 16.7 | 9.6 | 10.0 |

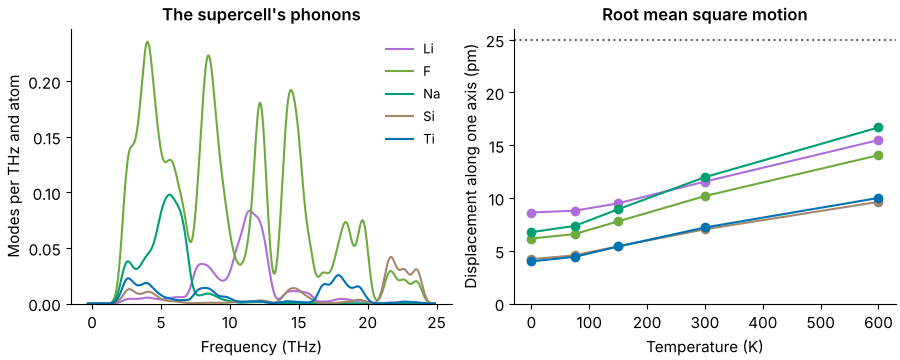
The phonons from which the supercell of 144 atoms is displaced, divided among the elements by their shares of each mode's kinetic energy (left), and each element's harmonic motion (right). Temperatures at which any element passes the dotted line aren't used.

Harmonic motion is taken as a guide only up to 25 pm, and the supercells are displaced as at 0, 300 and 600 K.

### The main supercell, of 144 atoms

At rest its 960 electrons fill 480 bands. VASP's settings, its cycles and its levels round the gap were:

```
ENCUT = 500
EDIFF = 4.32e-05
NBANDS = 610
ISMEAR = 0
SIGMA = 0.02
METAGGA = R2SCAN
LUSE_VDW = True
BPARAM = 11.95
CPARAM = 0.0093
ISYM = -1
```

```
       N       E                     dE             d eps       ncg     rms          rms(c)
DAV:   1    -0.107595100543E+04   -0.10760E+04   -0.21012E+01  5920   0.175E+01    0.896E+00
DAV:   2    -0.107445656245E+04    0.14944E+01   -0.34818E+00  6580   0.115E+01    0.546E+00
DAV:   3    -0.107441316466E+04    0.43398E-01   -0.42923E-01  6510   0.373E+00    0.346E+00
DAV:   4    -0.107441941360E+04   -0.62489E-02   -0.17938E-01  6460   0.166E+00    0.640E-01
DAV:   5    -0.107441141673E+04    0.79969E-02   -0.31674E-02  5480   0.960E-01    0.223E-01
DAV:   6    -0.107441279203E+04   -0.13753E-02   -0.14004E-02  6360   0.278E-01    0.129E-01
DAV:   7    -0.107441281858E+04   -0.26555E-04   -0.98536E-04  5290   0.179E-01    0.771E-02
DAV:   8    -0.107441276857E+04    0.50014E-04   -0.26686E-04  3800   0.592E-02    0.983E-03
DAV:   9    -0.107441276663E+04    0.19383E-05   -0.64465E-05  2550   0.406E-02    0.777E-03
DAV:  10    -0.107441275313E+04    0.13499E-04   -0.27250E-05  2460   0.404E-02    0.401E-03
DAV:  11    -0.107441274880E+04    0.43338E-05   -0.33856E-05  2460   0.248E-02    0.531E-03
DAV:  12    -0.107441274794E+04    0.85642E-06   -0.22738E-05  2400   0.328E-02
   1 F= -.10744127E+04 E0= -.10744127E+04  d E =-.581496E-70
```

```
 k-point     1 :       0.2500    0.2500    0.2500
  band No.  band energies     occupation
    475      -1.4819      2.00000
    476      -1.4790      2.00000
    477      -1.4774      2.00000
    478      -1.4642      2.00000
    479      -1.4463      2.00000
    480      -1.4254      2.00000
    481       3.8589      0.00000
    482       3.8715      0.00000
    483       3.8738      0.00000
    484       3.8760      0.00000
    485       3.8764      0.00000
    486       3.8784      0.00000
```
The first 16 valence levels, from the gap outwards: −1.4254 −1.4463 −1.4642 −1.4774 −1.4790 −1.4819 −1.4910 −1.4952 −1.5419 −1.5446 −1.5517 −1.5563 −1.5576 −1.5628 −1.5679 −1.5812
The first 24 conduction levels, from the gap outwards: 3.8589 3.8715 3.8738 3.8760 3.8764 3.8784 3.8842 3.8867 3.8909 3.8926 3.8961 3.8965 3.8984 3.8995 3.8998 3.9046 3.9287 3.9291 3.9338 3.9424 3.9447 3.9472 3.9671 3.9813

In the supercell's zone the valence edge lies at (0.25, 0.25, 0.25), and the conduction edge at (0.25, 0.25, 0.25). The gap at rest is 3.8589 − (−1.4254) = 5.2843 eV, the energy is −1074.4127 eV, and the root mean square force 0.013 eV/Å.

Vibrations mix levels that are closer than a phonon's energy, which here reaches 98 meV. So each edge is followed as the mean of a group of levels, cut off at the widest spacing that starts within 98 meV of the edge and ends beyond 35 meV. That is the mean of 8 levels within 0.070 eV for the valence edge, at −1.4701 eV, and the mean of 16 levels within 0.046 eV for the conduction edge, at 3.8865 eV. Their separation at rest is 5.3566 eV, and its change is taken as the gap's shift.

#### Main supercell at 0 K

Pattern 1, forward: 12 cycles, energy −1069.7793 eV, root mean square force 0.652 eV/Å.

```
 k-point     1 :       0.2500    0.2500    0.2500
  band No.  band energies     occupation
    475      -1.2580      2.00000
    476      -1.2463      2.00000
    477      -1.2183      2.00000
    478      -1.1814      2.00000
    479      -1.1598      2.00000
    480      -1.1466      2.00000
    481       3.4698      0.00000
    482       3.5317      0.00000
    483       3.5864      0.00000
    484       3.6872      0.00000
    485       3.7340      0.00000
    486       3.7658      0.00000
```
The first 16 valence levels, from the gap outwards: −1.1466 −1.1598 −1.1814 −1.2183 −1.2463 −1.2580 −1.3000 −1.3103 −1.3180 −1.3269 −1.3433 −1.3576 −1.3730 −1.4107 −1.4268 −1.4387
The first 24 conduction levels, from the gap outwards: 3.4698 3.5317 3.5864 3.6872 3.7340 3.7658 3.7803 3.8014 3.8493 3.8583 3.8632 3.8909 3.8962 3.9245 3.9308 3.9514 3.9850 4.0055 4.0184 4.0450 4.1164 4.1763 4.3893 4.4534

Pattern 1, reversed: 12 cycles, energy −1069.7527 eV, root mean square force 0.668 eV/Å.

```
 k-point     1 :       0.2500    0.2500    0.2500
  band No.  band energies     occupation
    475      -1.0854      2.00000
    476      -1.0715      2.00000
    477      -1.0627      2.00000
    478      -0.9785      2.00000
    479      -0.9514      2.00000
    480      -0.9196      2.00000
    481       3.4995      0.00000
    482       3.6023      0.00000
    483       3.7322      0.00000
    484       3.7655      0.00000
    485       3.7765      0.00000
    486       3.7916      0.00000
```
The first 16 valence levels, from the gap outwards: −0.9196 −0.9514 −0.9785 −1.0627 −1.0715 −1.0854 −1.1540 −1.2156 −1.3006 −1.3354 −1.3645 −1.3836 −1.4437 −1.4578 −1.4637 −1.4780
The first 24 conduction levels, from the gap outwards: 3.4995 3.6023 3.7322 3.7655 3.7765 3.7916 3.8121 3.8260 3.8392 3.8709 3.8824 3.9080 3.9352 3.9588 3.9780 3.9944 4.0291 4.0588 4.0730 4.0911 4.1030 4.1363 4.2224 4.3064

Pattern 2, forward: 12 cycles, energy −1069.7996 eV, root mean square force 0.641 eV/Å.

```
 k-point     1 :       0.2500    0.2500    0.2500
  band No.  band energies     occupation
    475      -1.2238      2.00000
    476      -1.1970      2.00000
    477      -1.1853      2.00000
    478      -1.1498      2.00000
    479      -1.0783      2.00000
    480      -1.0015      2.00000
    481       3.5078      0.00000
    482       3.5634      0.00000
    483       3.6295      0.00000
    484       3.6463      0.00000
    485       3.6662      0.00000
    486       3.7062      0.00000
```
The first 16 valence levels, from the gap outwards: −1.0015 −1.0783 −1.1498 −1.1853 −1.1970 −1.2238 −1.2447 −1.2595 −1.2967 −1.3125 −1.3468 −1.3527 −1.3767 −1.4112 −1.4273 −1.4387
The first 24 conduction levels, from the gap outwards: 3.5078 3.5634 3.6295 3.6463 3.6662 3.7062 3.7704 3.7814 3.8175 3.8894 3.9718 4.0405 4.0657 4.0876 4.1142 4.1280 4.1988 4.2084 4.2197 4.2230 4.2532 4.2656 4.2769 4.3680

Pattern 2, reversed: 12 cycles, energy −1069.7772 eV, root mean square force 0.655 eV/Å.

```
 k-point     1 :       0.2500    0.2500    0.2500
  band No.  band energies     occupation
    475      -1.1877      2.00000
    476      -1.1725      2.00000
    477      -1.1071      2.00000
    478      -1.0717      2.00000
    479      -1.0056      2.00000
    480      -0.9315      2.00000
    481       3.4687      0.00000
    482       3.4969      0.00000
    483       3.5168      0.00000
    484       3.5712      0.00000
    485       3.5783      0.00000
    486       3.5970      0.00000
```
The first 16 valence levels, from the gap outwards: −0.9315 −1.0056 −1.0717 −1.1071 −1.1725 −1.1877 −1.2067 −1.2469 −1.2552 −1.2827 −1.2957 −1.3450 −1.3739 −1.3810 −1.3979 −1.4298
The first 24 conduction levels, from the gap outwards: 3.4687 3.4969 3.5168 3.5712 3.5783 3.5970 3.6024 3.6393 3.6938 3.7054 3.7112 3.7521 3.8130 3.8384 3.9313 4.0025 4.0209 4.1057 4.1180 4.1604 4.1718 4.1902 4.2439 4.2741

Pattern 3, forward: 12 cycles, energy −1069.7967 eV, root mean square force 0.653 eV/Å.

```
 k-point     1 :       0.2500    0.2500    0.2500
  band No.  band energies     occupation
    475      -1.1505      2.00000
    476      -1.1377      2.00000
    477      -1.1124      2.00000
    478      -1.0761      2.00000
    479      -0.9865      2.00000
    480      -0.9782      2.00000
    481       3.3749      0.00000
    482       3.4415      0.00000
    483       3.4760      0.00000
    484       3.6407      0.00000
    485       3.7093      0.00000
    486       3.7155      0.00000
```
The first 16 valence levels, from the gap outwards: −0.9782 −0.9865 −1.0761 −1.1124 −1.1377 −1.1505 −1.1762 −1.2189 −1.2467 −1.2495 −1.2717 −1.2858 −1.3017 −1.3200 −1.3414 −1.3879
The first 24 conduction levels, from the gap outwards: 3.3749 3.4415 3.4760 3.6407 3.7093 3.7155 3.7328 3.7395 3.7587 3.7694 3.7723 3.7814 3.8134 3.8193 3.8227 3.8346 3.8491 3.8795 4.0087 4.1038 4.1565 4.3240 4.3964 4.5091

Pattern 3, reversed: 12 cycles, energy −1069.7998 eV, root mean square force 0.642 eV/Å.

```
 k-point     1 :       0.2500    0.2500    0.2500
  band No.  band energies     occupation
    475      -1.3151      2.00000
    476      -1.3083      2.00000
    477      -1.2319      2.00000
    478      -1.1264      2.00000
    479      -1.0975      2.00000
    480      -0.9323      2.00000
    481       3.4631      0.00000
    482       3.4792      0.00000
    483       3.5521      0.00000
    484       3.6849      0.00000
    485       3.7985      0.00000
    486       3.8697      0.00000
```
The first 16 valence levels, from the gap outwards: −0.9323 −1.0975 −1.1264 −1.2319 −1.3083 −1.3151 −1.3356 −1.3528 −1.3584 −1.3778 −1.3947 −1.4146 −1.4279 −1.4606 −1.4715 −1.4822
The first 24 conduction levels, from the gap outwards: 3.4631 3.4792 3.5521 3.6849 3.7985 3.8697 3.8821 3.9394 3.9445 3.9747 3.9930 4.0122 4.0404 4.0455 4.0573 4.0589 4.0626 4.0747 4.0795 4.1221 4.1782 4.3558 4.4244 4.5126

| Pattern | Separation, forward (eV) | Reversed (eV) | Their mean (eV) | Less that at rest (meV) | Valence edge's shift (meV) | Conduction edge's shift (meV) |
| --- | --- | --- | --- | --- | --- | --- |
| 1 | 5.0102 | 4.8781 | 4.9441 | −412.4 | +328.8 | −83.6 |
| 2 | 5.0041 | 4.7986 | 4.9014 | −455.2 | +328.2 | −127.0 |
| 3 | 4.8047 | 5.0747 | 4.9397 | −416.9 | +311.5 | −105.3 |

The mean shift of the gap is −428.2 meV, with a standard error of 13.6 meV over the 3 patterns.

#### Main supercell at 300 K

Pattern 1, forward: 12 cycles, energy −1066.8422 eV, root mean square force 0.727 eV/Å.

```
 k-point     1 :       0.2500    0.2500    0.2500
  band No.  band energies     occupation
    475      -1.2115      2.00000
    476      -1.1950      2.00000
    477      -1.1679      2.00000
    478      -1.1086      2.00000
    479      -1.0818      2.00000
    480      -1.0640      2.00000
    481       3.4379      0.00000
    482       3.5150      0.00000
    483       3.5761      0.00000
    484       3.7038      0.00000
    485       3.7414      0.00000
    486       3.7468      0.00000
```
The first 16 valence levels, from the gap outwards: −1.0640 −1.0818 −1.1086 −1.1679 −1.1950 −1.2115 −1.2588 −1.2745 −1.2886 −1.2979 −1.3203 −1.3285 −1.3441 −1.3625 −1.3753 −1.3836
The first 24 conduction levels, from the gap outwards: 3.4379 3.5150 3.5761 3.7038 3.7414 3.7468 3.7574 3.8021 3.8071 3.8244 3.8460 3.8697 3.8791 3.8934 3.9070 3.9407 3.9510 3.9628 3.9720 3.9989 4.0747 4.2179 4.4747 4.5578

Pattern 1, reversed: 12 cycles, energy −1066.7619 eV, root mean square force 0.754 eV/Å.

```
 k-point     1 :       0.2500    0.2500    0.2500
  band No.  band energies     occupation
    475      -0.9805      2.00000
    476      -0.9761      2.00000
    477      -0.9487      2.00000
    478      -0.8754      2.00000
    479      -0.8562      2.00000
    480      -0.8168      2.00000
    481       3.4246      0.00000
    482       3.5496      0.00000
    483       3.7448      0.00000
    484       3.7629      0.00000
    485       3.7842      0.00000
    486       3.7981      0.00000
```
The first 16 valence levels, from the gap outwards: −0.8168 −0.8562 −0.8754 −0.9487 −0.9761 −0.9805 −1.0734 −1.1514 −1.2159 −1.2746 −1.2820 −1.3056 −1.3788 −1.4004 −1.4223 −1.4402
The first 24 conduction levels, from the gap outwards: 3.4246 3.5496 3.7448 3.7629 3.7842 3.7981 3.8127 3.8232 3.8430 3.8691 3.9032 3.9087 3.9141 3.9345 3.9414 3.9481 3.9646 4.0053 4.0229 4.0731 4.0864 4.0929 4.1147 4.1977

Pattern 2, forward: 12 cycles, energy −1066.8579 eV, root mean square force 0.720 eV/Å.

```
 k-point     1 :       0.2500    0.2500    0.2500
  band No.  band energies     occupation
    475      -1.1671      2.00000
    476      -1.1485      2.00000
    477      -1.1035      2.00000
    478      -1.0859      2.00000
    479      -1.0306      2.00000
    480      -0.9557      2.00000
    481       3.4194      0.00000
    482       3.4806      0.00000
    483       3.5903      0.00000
    484       3.6299      0.00000
    485       3.6482      0.00000
    486       3.7047      0.00000
```
The first 16 valence levels, from the gap outwards: −0.9557 −1.0306 −1.0859 −1.1035 −1.1485 −1.1671 −1.1887 −1.2275 −1.2506 −1.2678 −1.2931 −1.3040 −1.3296 −1.3441 −1.3580 −1.3754
The first 24 conduction levels, from the gap outwards: 3.4194 3.4806 3.5903 3.6299 3.6482 3.7047 3.7885 3.8013 3.8371 3.8563 3.9501 4.0232 4.0693 4.0870 4.0997 4.1397 4.1737 4.1939 4.2053 4.2208 4.2300 4.2639 4.2781 4.4099

Pattern 2, reversed: 12 cycles, energy −1067.1252 eV, root mean square force 0.713 eV/Å.

```
 k-point     1 :       0.2500    0.2500    0.2500
  band No.  band energies     occupation
    475      -1.1490      2.00000
    476      -1.1183      2.00000
    477      -1.0267      2.00000
    478      -1.0190      2.00000
    479      -0.9373      2.00000
    480      -0.8428      2.00000
    481       3.4326      0.00000
    482       3.4424      0.00000
    483       3.4650      0.00000
    484       3.5308      0.00000
    485       3.5541      0.00000
    486       3.5655      0.00000
```
The first 16 valence levels, from the gap outwards: −0.8428 −0.9373 −1.0190 −1.0267 −1.1183 −1.1490 −1.1650 −1.1817 −1.2077 −1.2363 −1.2458 −1.2745 −1.2834 −1.3010 −1.3106 −1.3620
The first 24 conduction levels, from the gap outwards: 3.4326 3.4424 3.4650 3.5308 3.5541 3.5655 3.5808 3.5871 3.6309 3.6811 3.6831 3.7086 3.7907 3.8065 3.9585 3.9715 4.0297 4.1181 4.1217 4.1305 4.1558 4.1810 4.2120 4.2535

Pattern 3, forward: 12 cycles, energy −1066.9307 eV, root mean square force 0.726 eV/Å.

```
 k-point     1 :       0.2500    0.2500    0.2500
  band No.  band energies     occupation
    475      -1.0808      2.00000
    476      -1.0561      2.00000
    477      -1.0465      2.00000
    478      -1.0010      2.00000
    479      -0.8665      2.00000
    480      -0.8519      2.00000
    481       3.3363      0.00000
    482       3.3809      0.00000
    483       3.4379      0.00000
    484       3.5084      0.00000
    485       3.6131      0.00000
    486       3.6482      0.00000
```
The first 16 valence levels, from the gap outwards: −0.8519 −0.8665 −1.0010 −1.0465 −1.0561 −1.0808 −1.0926 −1.1442 −1.1666 −1.1794 −1.1926 −1.2336 −1.2493 −1.2576 −1.2796 −1.2957
The first 24 conduction levels, from the gap outwards: 3.3363 3.3809 3.4379 3.5084 3.6131 3.6482 3.6634 3.6708 3.6904 3.7093 3.7166 3.7393 3.7427 3.7729 3.7850 3.8050 3.8446 3.8913 3.9962 4.0895 4.1543 4.3754 4.4665 4.5880

Pattern 3, reversed: 12 cycles, energy −1066.9524 eV, root mean square force 0.710 eV/Å.

```
 k-point     1 :       0.2500    0.2500    0.2500
  band No.  band energies     occupation
    475      -1.2330      2.00000
    476      -1.1904      2.00000
    477      -1.1219      2.00000
    478      -1.0815      2.00000
    479      -0.9221      2.00000
    480      -0.8688      2.00000
    481       3.4331      0.00000
    482       3.4408      0.00000
    483       3.5390      0.00000
    484       3.6773      0.00000
    485       3.7740      0.00000
    486       3.8024      0.00000
```
The first 16 valence levels, from the gap outwards: −0.8688 −0.9221 −1.0815 −1.1219 −1.1904 −1.2330 −1.2394 −1.2580 −1.2671 −1.2870 −1.3341 −1.3552 −1.3696 −1.3777 −1.3979 −1.4143
The first 24 conduction levels, from the gap outwards: 3.4331 3.4408 3.5390 3.6773 3.7740 3.8024 3.8396 3.8987 3.9080 3.9467 3.9674 3.9953 4.0033 4.0262 4.0435 4.0582 4.0979 4.1189 4.1462 4.1725 4.2775 4.3325 4.4160 4.5323

| Pattern | Separation, forward (eV) | Reversed (eV) | Their mean (eV) | Less that at rest (meV) | Valence edge's shift (meV) | Conduction edge's shift (meV) |
| --- | --- | --- | --- | --- | --- | --- |
| 1 | 4.9358 | 4.7699 | 4.8529 | −503.7 | +405.0 | −98.7 |
| 2 | 4.9338 | 4.7043 | 4.8190 | −537.5 | +385.8 | −151.7 |
| 3 | 4.6562 | 4.9490 | 4.8026 | −554.0 | +404.1 | −149.8 |

The mean shift of the gap is −531.7 meV, with a standard error of 14.8 meV over the 3 patterns.

#### Main supercell at 600 K

Pattern 1, forward: 12 cycles, energy −1060.9106 eV, root mean square force 0.938 eV/Å.

```
 k-point     1 :       0.2500    0.2500    0.2500
  band No.  band energies     occupation
    475      -1.0851      2.00000
    476      -1.0679      2.00000
    477      -1.0575      2.00000
    478      -0.9821      2.00000
    479      -0.8974      2.00000
    480      -0.8216      2.00000
    481       3.3108      0.00000
    482       3.4030      0.00000
    483       3.4766      0.00000
    484       3.6332      0.00000
    485       3.6892      0.00000
    486       3.7070      0.00000
```
The first 16 valence levels, from the gap outwards: −0.8216 −0.8974 −0.9821 −1.0575 −1.0679 −1.0851 −1.1326 −1.1625 −1.1777 −1.1873 −1.1965 −1.2149 −1.2342 −1.2425 −1.2587 −1.2697
The first 24 conduction levels, from the gap outwards: 3.3108 3.4030 3.4766 3.6332 3.6892 3.7070 3.7231 3.7286 3.7856 3.8072 3.8310 3.8403 3.8544 3.8768 3.9019 3.9156 3.9355 3.9496 3.9539 3.9702 4.0767 4.2939 4.6271 4.7401

Pattern 1, reversed: 12 cycles, energy −1060.3292 eV, root mean square force 1.068 eV/Å.

```
 k-point     1 :       0.2500    0.2500    0.2500
  band No.  band energies     occupation
    475      -0.7793      2.00000
    476      -0.7644      2.00000
    477      -0.7235      2.00000
    478      -0.6743      2.00000
    479      -0.6584      2.00000
    480      -0.5452      2.00000
    481       3.3177      0.00000
    482       3.4958      0.00000
    483       3.7339      0.00000
    484       3.7497      0.00000
    485       3.7551      0.00000
    486       3.7631      0.00000
```
The first 16 valence levels, from the gap outwards: −0.5452 −0.6584 −0.6743 −0.7235 −0.7644 −0.7793 −0.9017 −0.9963 −1.0230 −1.0853 −1.1372 −1.1786 −1.2474 −1.2695 −1.2861 −1.3146
The first 24 conduction levels, from the gap outwards: 3.3177 3.4958 3.7339 3.7497 3.7551 3.7631 3.7763 3.7790 3.8083 3.8233 3.8859 3.8876 3.9047 3.9199 3.9318 3.9558 3.9798 3.9961 4.0072 4.0112 4.0894 4.1216 4.1332 4.1416

Pattern 2, forward: 12 cycles, energy −1060.9055 eV, root mean square force 0.938 eV/Å.

```
 k-point     1 :       0.2500    0.2500    0.2500
  band No.  band energies     occupation
    475      -1.0442      2.00000
    476      -0.9946      2.00000
    477      -0.9547      2.00000
    478      -0.8559      2.00000
    479      -0.8000      2.00000
    480      -0.7777      2.00000
    481       3.2649      0.00000
    482       3.3384      0.00000
    483       3.4817      0.00000
    484       3.5946      0.00000
    485       3.5996      0.00000
    486       3.6882      0.00000
```
The first 16 valence levels, from the gap outwards: −0.7777 −0.8000 −0.8559 −0.9547 −0.9946 −1.0442 −1.0727 −1.1168 −1.1482 −1.1540 −1.1673 −1.1799 −1.2001 −1.2035 −1.2350 −1.2485
The first 24 conduction levels, from the gap outwards: 3.2649 3.3384 3.4817 3.5946 3.5996 3.6882 3.7844 3.8160 3.8268 3.8487 3.9328 4.0117 4.0921 4.1003 4.1129 4.1750 4.1771 4.2138 4.2246 4.2389 4.2933 4.3061 4.3320 4.5076

Pattern 2, reversed: 12 cycles, energy −1061.7288 eV, root mean square force 0.903 eV/Å.

```
 k-point     1 :       0.2500    0.2500    0.2500
  band No.  band energies     occupation
    475      -1.0080      2.00000
    476      -0.9248      2.00000
    477      -0.8833      2.00000
    478      -0.8331      2.00000
    479      -0.7711      2.00000
    480      -0.6586      2.00000
    481       3.3130      0.00000
    482       3.3359      0.00000
    483       3.3430      0.00000
    484       3.4132      0.00000
    485       3.4600      0.00000
    486       3.4828      0.00000
```
The first 16 valence levels, from the gap outwards: −0.6586 −0.7711 −0.8331 −0.8833 −0.9248 −1.0080 −1.0217 −1.0632 −1.0800 −1.1001 −1.1050 −1.1137 −1.1532 −1.1696 −1.2120 −1.2250
The first 24 conduction levels, from the gap outwards: 3.3130 3.3359 3.3430 3.4132 3.4600 3.4828 3.4955 3.5278 3.5336 3.6007 3.6227 3.6657 3.7425 3.7591 3.9420 3.9844 4.0604 4.1049 4.1123 4.1653 4.2059 4.2201 4.2212 4.2766

Pattern 3, forward: 12 cycles, energy −1061.1368 eV, root mean square force 0.944 eV/Å.

```
 k-point     1 :       0.2500    0.2500    0.2500
  band No.  band energies     occupation
    475      -0.9208      2.00000
    476      -0.9003      2.00000
    477      -0.8617      2.00000
    478      -0.8242      2.00000
    479      -0.6229      2.00000
    480      -0.5483      2.00000
    481       3.2096      0.00000
    482       3.2537      0.00000
    483       3.3286      0.00000
    484       3.3477      0.00000
    485       3.4843      0.00000
    486       3.5350      0.00000
```
The first 16 valence levels, from the gap outwards: −0.5483 −0.6229 −0.8242 −0.8617 −0.9003 −0.9208 −0.9427 −0.9846 −0.9925 −1.0200 −1.0745 −1.0983 −1.1153 −1.1279 −1.1397 −1.1927
The first 24 conduction levels, from the gap outwards: 3.2096 3.2537 3.3286 3.3477 3.4843 3.5350 3.5666 3.5785 3.5937 3.6137 3.6403 3.6540 3.6789 3.6925 3.7139 3.7822 3.8547 3.9021 4.0104 4.1244 4.2119 4.4963 4.6171 4.7644

Pattern 3, reversed: 12 cycles, energy −1061.0987 eV, root mean square force 0.927 eV/Å.

```
 k-point     1 :       0.2500    0.2500    0.2500
  band No.  band energies     occupation
    475      -1.0221      2.00000
    476      -0.9771      2.00000
    477      -0.9636      2.00000
    478      -0.7861      2.00000
    479      -0.7165      2.00000
    480      -0.5958      2.00000
    481       3.3554      0.00000
    482       3.3659      0.00000
    483       3.4926      0.00000
    484       3.6395      0.00000
    485       3.6487      0.00000
    486       3.7341      0.00000
```
The first 16 valence levels, from the gap outwards: −0.5958 −0.7165 −0.7861 −0.9636 −0.9771 −1.0221 −1.0679 −1.0895 −1.1160 −1.1294 −1.1800 −1.2019 −1.2119 −1.2302 −1.2649 −1.2716
The first 24 conduction levels, from the gap outwards: 3.3554 3.3659 3.4926 3.6395 3.6487 3.7341 3.7953 3.8159 3.9260 3.9369 3.9523 3.9628 4.0251 4.0339 4.0598 4.0749 4.1392 4.1470 4.2278 4.2629 4.3717 4.3743 4.4848 4.6471

| Pattern | Separation, forward (eV) | Reversed (eV) | Their mean (eV) | Less that at rest (meV) | Valence edge's shift (meV) | Conduction edge's shift (meV) |
| --- | --- | --- | --- | --- | --- | --- |
| 1 | 4.7436 | 4.5359 | 4.6397 | −716.8 | +579.4 | −137.4 |
| 2 | 4.7438 | 4.4718 | 4.6078 | −748.7 | +546.3 | −202.5 |
| 3 | 4.3678 | 4.7035 | 4.5356 | −820.9 | +606.0 | −214.9 |

The mean shift of the gap is −762.2 meV, with a standard error of 30.8 meV over the 3 patterns.

### The small supercell, of 72 atoms

At rest its 480 electrons fill 240 bands. VASP's settings, its cycles and its levels round the gap were:

```
ENCUT = 500
EDIFF = 2.16e-05
NBANDS = 305
ISMEAR = 0
SIGMA = 0.02
METAGGA = R2SCAN
LUSE_VDW = True
BPARAM = 11.95
CPARAM = 0.0093
ISYM = -1
```

```
       N       E                     dE             d eps       ncg     rms          rms(c)
DAV:   1    -0.537946330447E+03   -0.53795E+03   -0.10033E+01  2880   0.164E+01    0.616E+00
DAV:   2    -0.537265700605E+03    0.68063E+00   -0.15799E+00  3315   0.103E+01    0.385E+00
DAV:   3    -0.537239002660E+03    0.26698E-01   -0.18870E-01  3465   0.323E+00    0.248E+00
DAV:   4    -0.537241586713E+03   -0.25841E-02   -0.77468E-02  3420   0.134E+00    0.435E-01
DAV:   5    -0.537237743632E+03    0.38431E-02   -0.14827E-02  3120   0.843E-01    0.151E-01
DAV:   6    -0.537238426876E+03   -0.68324E-03   -0.44221E-03  3435   0.248E-01    0.792E-02
DAV:   7    -0.537238456988E+03   -0.30112E-04   -0.23103E-04  2640   0.122E-01    0.476E-02
DAV:   8    -0.537238388903E+03    0.68085E-04   -0.49630E-05  1680   0.641E-02    0.698E-03
DAV:   9    -0.537238390699E+03   -0.17953E-05   -0.84496E-05  1725   0.405E-02    0.615E-03
DAV:  10    -0.537238388947E+03    0.17514E-05   -0.86521E-06  1320   0.240E-02    0.234E-03
DAV:  11    -0.537238390316E+03   -0.13686E-05   -0.57415E-06  1230   0.183E-02    0.175E-03
DAV:  12    -0.537238389579E+03    0.73655E-06   -0.43665E-06  1215   0.163E-02
   1 F= -.53723839E+03 E0= -.53723839E+03  d E =-.920769E-74
```

```
 k-point     2 :       0.0667   -0.2667   -0.5000
  band No.  band energies     occupation
    235      -1.5549      2.00000
    236      -1.5477      2.00000
    237      -1.4975      2.00000
    238      -1.4900      2.00000
    239      -1.4717      2.00000
    240      -1.4342      2.00000
    241       3.8600      0.00000
    242       3.8765      0.00000
    243       3.8823      0.00000
    244       3.8837      0.00000
    245       3.8937      0.00000
    246       3.8992      0.00000
 k-point     3 :       0.2667   -0.0667    0.0000
  band No.  band energies     occupation
    235      -1.5482      2.00000
    236      -1.5476      2.00000
    237      -1.4957      2.00000
    238      -1.4829      2.00000
    239      -1.4803      2.00000
    240      -1.4382      2.00000
    241       3.8596      0.00000
    242       3.8770      0.00000
    243       3.8849      0.00000
    244       3.8859      0.00000
    245       3.8921      0.00000
    246       3.8941      0.00000
```
The first 8 valence levels, from the gap outwards: −1.4342 −1.4717 −1.4900 −1.4975 −1.5477 −1.5549 −1.5583 −1.5842
The first 12 conduction levels, from the gap outwards: 3.8596 3.8770 3.8849 3.8859 3.8921 3.8941 3.9018 3.9027 3.9337 3.9403 3.9440 3.9731

In the supercell's zone the valence edge lies at (0.067, −0.267, −0.5), and the conduction edge at (0.267, −0.067, 0). The gap at rest is 3.8596 − (−1.4342) = 5.2938 eV, the energy is −537.2384 eV, and the root mean square force 0.015 eV/Å.

Vibrations mix levels that are closer than a phonon's energy, which here reaches 98 meV. So each edge is followed as the mean of a group of levels, cut off at the widest spacing that starts within 98 meV of the edge and ends beyond 35 meV. That is the mean of 4 levels within 0.063 eV for the valence edge, at −1.4733 eV, and the mean of 8 levels within 0.043 eV for the conduction edge, at 3.8873 eV. Their separation at rest is 5.3606 eV, and its change is taken as the gap's shift.

#### Small supercell at 300 K

Pattern 1, forward: 12 cycles, energy −533.4359 eV, root mean square force 0.888 eV/Å.

```
 k-point     2 :       0.0667   -0.2667   -0.5000
  band No.  band energies     occupation
    235      -1.2725      2.00000
    236      -1.2338      2.00000
    237      -1.2010      2.00000
    238      -1.0771      2.00000
    239      -1.0676      2.00000
    240      -0.9521      2.00000
    241       3.3312      0.00000
    242       3.4383      0.00000
    243       3.4727      0.00000
    244       3.8480      0.00000
    245       3.9054      0.00000
    246       3.9369      0.00000
 k-point     3 :       0.2667   -0.0667    0.0000
  band No.  band energies     occupation
    235      -1.2683      2.00000
    236      -1.2321      2.00000
    237      -1.1867      2.00000
    238      -1.0838      2.00000
    239      -1.0678      2.00000
    240      -0.9500      2.00000
    241       3.3309      0.00000
    242       3.4381      0.00000
    243       3.4719      0.00000
    244       3.8490      0.00000
    245       3.9050      0.00000
    246       3.9357      0.00000
```
The first 8 valence levels, from the gap outwards: −0.9521 −1.0676 −1.0771 −1.2010 −1.2338 −1.2725 −1.2915 −1.3321
The first 12 conduction levels, from the gap outwards: 3.3309 3.4381 3.4719 3.8490 3.9050 3.9357 3.9646 3.9945 4.0226 4.0388 4.1088 4.2423

Pattern 1, reversed: 12 cycles, energy −533.6254 eV, root mean square force 0.679 eV/Å.

```
 k-point     2 :       0.0667   -0.2667   -0.5000
  band No.  band energies     occupation
    235      -1.3270      2.00000
    236      -1.2923      2.00000
    237      -1.2625      2.00000
    238      -1.1570      2.00000
    239      -1.1328      2.00000
    240      -1.0877      2.00000
    241       3.6589      0.00000
    242       3.6849      0.00000
    243       3.7778      0.00000
    244       3.8056      0.00000
    245       3.8229      0.00000
    246       3.8524      0.00000
 k-point     3 :       0.2667   -0.0667    0.0000
  band No.  band energies     occupation
    235      -1.3273      2.00000
    236      -1.2885      2.00000
    237      -1.2622      2.00000
    238      -1.1502      2.00000
    239      -1.1219      2.00000
    240      -1.0953      2.00000
    241       3.6576      0.00000
    242       3.6848      0.00000
    243       3.7779      0.00000
    244       3.8058      0.00000
    245       3.8244      0.00000
    246       3.8508      0.00000
```
The first 8 valence levels, from the gap outwards: −1.0877 −1.1328 −1.1570 −1.2625 −1.2923 −1.3270 −1.4168 −1.4446
The first 12 conduction levels, from the gap outwards: 3.6576 3.6848 3.7779 3.8058 3.8244 3.8508 3.8552 3.8725 3.9310 4.2616 4.3354 4.4052

Pattern 2, forward: 12 cycles, energy −533.5717 eV, root mean square force 0.705 eV/Å.

```
 k-point     2 :       0.0667   -0.2667   -0.5000
  band No.  band energies     occupation
    235      -1.3909      2.00000
    236      -1.3666      2.00000
    237      -1.3339      2.00000
    238      -1.3038      2.00000
    239      -1.2157      2.00000
    240      -1.0687      2.00000
    241       3.7388      0.00000
    242       3.7789      0.00000
    243       3.7995      0.00000
    244       3.8210      0.00000
    245       3.8704      0.00000
    246       3.9029      0.00000
 k-point     3 :       0.2667   -0.0667    0.0000
  band No.  band energies     occupation
    235      -1.3915      2.00000
    236      -1.3752      2.00000
    237      -1.3233      2.00000
    238      -1.2943      2.00000
    239      -1.2199      2.00000
    240      -1.0683      2.00000
    241       3.7378      0.00000
    242       3.7762      0.00000
    243       3.8016      0.00000
    244       3.8201      0.00000
    245       3.8744      0.00000
    246       3.9037      0.00000
```
The first 8 valence levels, from the gap outwards: −1.0687 −1.2157 −1.3038 −1.3339 −1.3666 −1.3909 −1.4112 −1.4341
The first 12 conduction levels, from the gap outwards: 3.7378 3.7762 3.8016 3.8201 3.8744 3.9037 3.9407 3.9525 4.0656 4.3844 4.4806 4.5606

Pattern 2, reversed: 12 cycles, energy −533.4342 eV, root mean square force 0.715 eV/Å.

```
 k-point     2 :       0.0667   -0.2667   -0.5000
  band No.  band energies     occupation
    235      -1.2596      2.00000
    236      -1.2333      2.00000
    237      -1.2044      2.00000
    238      -1.1916      2.00000
    239      -1.1666      2.00000
    240      -1.0515      2.00000
    241       3.3164      0.00000
    242       3.4036      0.00000
    243       3.4768      0.00000
    244       3.7798      0.00000
    245       3.8149      0.00000
    246       3.8263      0.00000
 k-point     3 :       0.2667   -0.0667    0.0000
  band No.  band energies     occupation
    235      -1.2670      2.00000
    236      -1.2228      2.00000
    237      -1.2029      2.00000
    238      -1.1963      2.00000
    239      -1.1710      2.00000
    240      -1.0495      2.00000
    241       3.3165      0.00000
    242       3.4031      0.00000
    243       3.4768      0.00000
    244       3.7795      0.00000
    245       3.8138      0.00000
    246       3.8275      0.00000
```
The first 8 valence levels, from the gap outwards: −1.0515 −1.1666 −1.1916 −1.2044 −1.2333 −1.2596 −1.2985 −1.3427
The first 12 conduction levels, from the gap outwards: 3.3165 3.4031 3.4768 3.7795 3.8138 3.8275 3.8501 3.8663 3.8835 3.9343 3.9568 4.0386

| Pattern | Separation, forward (eV) | Reversed (eV) | Their mean (eV) | Less that at rest (meV) | Valence edge's shift (meV) | Conduction edge's shift (meV) |
| --- | --- | --- | --- | --- | --- | --- |
| 1 | 4.8107 | 4.9511 | 4.8809 | −479.7 | +356.1 | −123.6 |
| 2 | 5.0814 | 4.8202 | 4.9508 | −409.8 | +281.3 | −128.5 |

The mean shift of the gap is −444.8 meV, with a standard error of 35.0 meV over the 2 patterns.

### Wider groups of levels

Displacements also make the edge's levels repel those a little further out. That narrows the gap in the real crystal too, but a supercell holds only a few of those levels, and one that happens to lie close can push far too hard. In a flat band the outermost level is also just that of the site which the displacements favour most. The mean of a wider group, cut off at the widest spacing between 0.15 and 0.35 eV from the edge, has none of these effects among its own levels, real or not, though it keeps those with deeper ones, and may take in other bands that move differently. Its difference from the edge's own shift is counted as an error. In the main supercell the wide groups have 16 and 24 of the valence and conduction levels, whose means lie 5.4206 eV apart at rest. In the small supercell the wide groups have 8 and 12 of the valence and conduction levels, whose means lie 5.4247 eV apart at rest.

| Supercell | T (K) | Pattern | Separation, forward (eV) | Reversed (eV) | Their mean less that at rest (meV) |
| --- | --- | --- | --- | --- | --- |
| Main | 0 | 1 | 5.2056 | 5.1538 | −240.9 |
| Main | 0 | 2 | 5.2439 | 5.0725 | −262.4 |
| Main | 0 | 3 | 5.0538 | 5.3015 | −243.0 |
| Main | 300 | 1 | 5.1480 | 5.0466 | −323.4 |
| Main | 300 | 2 | 5.1769 | 4.9826 | −340.9 |
| Main | 300 | 3 | 4.9424 | 5.2093 | −344.8 |
| Main | 600 | 1 | 5.0006 | 4.8477 | −496.5 |
| Main | 600 | 2 | 5.0288 | 4.7947 | −508.9 |
| Main | 600 | 3 | 4.7377 | 5.0296 | −537.0 |
| Small | 300 | 1 | 5.0370 | 5.2036 | −304.5 |
| Small | 300 | 2 | 5.3405 | 4.9808 | −264.1 |

### The amplitudes against DFT's forces

The displaced supercells also test the amplitudes. DFT's forces F do the work W = −F·u against the displacements u, which for harmonic motion is twice the energy E above rest. So 2E − W/2 is the quadratic part of DFT's energy, which should equal the potential's harmonic energy, and W/2 − E is the quartic part.

| T (K) | Pattern | Potential's harmonic energy (eV) | E, mean of the pair (eV) | W, mean of the pair (eV) | Quadratic part (eV) | Quartic part (eV) |
| --- | --- | --- | --- | --- | --- | --- |
| 0 | 1 | 4.437 | 4.647 | 9.447 | 4.570 | 0.077 |
| 0 | 2 | 4.437 | 4.624 | 9.381 | 4.558 | 0.066 |
| 0 | 3 | 4.437 | 4.614 | 9.353 | 4.552 | 0.062 |
| 300 | 1 | 6.954 | 7.611 | 16.052 | 7.195 | 0.415 |
| 300 | 2 | 6.954 | 7.421 | 15.335 | 7.175 | 0.246 |
| 300 | 3 | 6.954 | 7.471 | 15.513 | 7.186 | 0.285 |
| 600 | 1 | 11.848 | 13.793 | 31.045 | 12.063 | 1.730 |
| 600 | 2 | 11.848 | 13.096 | 27.948 | 12.217 | 0.878 |
| 600 | 3 | 11.848 | 13.295 | 28.789 | 12.196 | 1.099 |

The mean work over twice the potential's mean harmonic energy is r = 1.058 at 0 K, r = 1.124 at 300 K and r = 1.235 at 600 K. A ratio above 1, from either part, means that DFT's own amplitudes would be smaller. Their squares, and with them the shift, go as 1/√r at 0 K and nearer to 1/r when warm.

### Polar waves longer than the supercell

A periodic supercell holds no wave longer than itself, and so misses the long-range field of those longitudinal optical phonons, which binds a free electron and a free hole. That part is added by Fröhlich's model, to lowest order, over a sphere of wave vectors with the volume of the supercell's zone. Its radius is q = (6π²/1553)^(1/3) = 0.3366 Å⁻¹. A phonon of energy ħω and strength s moves an edge of mass m into the gap by s (e²k/π) [(n + 1) arctan(q/k) + (n/2) ln|(q − k)/(q + k)|], where k = √(2mω/ħ), n is its Bose occupation and e² = 14.400 eV Å. The second term, for absorption, works against the first, so this part need not grow on warming. Its singularity at q = k is rounded off over a tenth of k.

The phonons and strengths are the poles of the inverse of the direction-averaged permittivity, from this structure's Born charges, modes at Γ and electronic permittivity, ε∞ = 2.086. Those three are taken from the calculation of the permittivity and Born charges, by perturbation theory and finite displacements. The strengths add up to 0.3231, which is 1/ε∞ less the inverse of the static permittivity. The bands' curvatures are second differences of VASP's r²SCAN levels in the relaxed structure, at each edge and 0.05 Å⁻¹ to either side of it:

| Inverse mass (1/mₑ) | Along x | Along y | Along z |
| --- | --- | --- | --- |
| Holes | 0.047 | 0.031 | 0.094 |
| Electrons | 0.047 | 0.000 | 0.010 |

The masses are the inverses of these, and are capped at 50 electron masses. An inverse mass under 0.1 means that the level moves by under 1 meV over that step, or the wrong way, so it shows little more than that the band is flat there. The formula is averaged over 400 directions d, along each of which the inverse mass is the sum of d²/m over x, y and z.

| Phonon (meV) | Strength s | Hole at 0 K (meV) | Electron at 0 K (meV) | Hole at 300 K (meV) | Electron at 300 K (meV) | Hole at 600 K (meV) | Electron at 600 K (meV) |
| --- | --- | --- | --- | --- | --- | --- | --- |
| 10.33 | 0.0002 | 0.2 | 0.3 | 0.3 | −0.1 | 0.4 | −0.5 |
| 10.81 | 0.0038 | 3.8 | 4.4 | 4.5 | −0.9 | 5.4 | −7.4 |
| 12.02 | 0.0004 | 0.4 | 0.4 | 0.4 | 0.0 | 0.4 | −0.6 |
| 12.43 | 0.0003 | 0.3 | 0.3 | 0.3 | 0.0 | 0.2 | −0.5 |
| 14.57 | 0.0007 | 0.8 | 0.9 | 0.6 | 0.1 | 0.2 | −0.9 |
| 15.16 | 0.0003 | 0.3 | 0.4 | 0.2 | 0.1 | 0.1 | −0.3 |
| 15.41 | 0.0007 | 0.8 | 0.9 | 0.5 | 0.2 | 0.1 | −0.8 |
| 16.32 | 0.0013 | 1.5 | 1.6 | 0.9 | 0.5 | 0.0 | −1.1 |
| 16.50 | 0.0003 | 0.3 | 0.4 | 0.2 | 0.1 | 0.0 | −0.2 |
| 16.87 | 0.0001 | 0.1 | 0.2 | 0.1 | 0.1 | 0.0 | −0.1 |
| 17.79 | 0.0006 | 0.7 | 0.7 | 0.4 | 0.3 | −0.1 | −0.3 |
| 17.97 | 0.0003 | 0.3 | 0.3 | 0.2 | 0.1 | 0.0 | −0.1 |
| 18.34 | 0.0014 | 1.6 | 1.7 | 0.8 | 0.8 | −0.2 | −0.6 |
| 19.11 | 0.0008 | 1.0 | 1.1 | 0.5 | 0.5 | −0.2 | −0.3 |
| 19.57 | 0.0015 | 1.7 | 1.9 | 0.9 | 1.0 | −0.3 | −0.3 |
| 20.68 | 0.0001 | 0.1 | 0.2 | 0.1 | 0.1 | 0.0 | 0.0 |
| 21.23 | 0.0010 | 1.1 | 1.3 | 0.6 | 0.8 | −0.2 | 0.0 |
| 22.10 | 0.0009 | 1.1 | 1.2 | 0.6 | 0.8 | −0.2 | 0.1 |
| 22.43 | 0.0079 | 9.4 | 10.5 | 5.2 | 7.0 | −1.3 | 1.6 |
| 23.17 | 0.0009 | 1.0 | 1.1 | 0.6 | 0.8 | −0.1 | 0.3 |
| 25.06 | 0.0004 | 0.4 | 0.5 | 0.3 | 0.4 | 0.0 | 0.2 |
| 25.29 | 0.0004 | 0.5 | 0.5 | 0.3 | 0.4 | 0.0 | 0.2 |
| 25.63 | 0.0010 | 1.2 | 1.4 | 0.8 | 1.1 | 0.0 | 0.6 |
| 26.29 | 0.0006 | 0.7 | 0.8 | 0.5 | 0.6 | 0.0 | 0.4 |
| 27.99 | 0.0041 | 5.0 | 5.5 | 3.4 | 4.6 | 0.5 | 2.9 |
| 29.49 | 0.0055 | 6.9 | 7.5 | 4.8 | 6.4 | 1.1 | 4.4 |
| 30.64 | 0.0002 | 0.2 | 0.2 | 0.1 | 0.2 | 0.0 | 0.1 |
| 31.59 | 0.0013 | 1.7 | 1.8 | 1.2 | 1.6 | 0.4 | 1.2 |
| 32.21 | 0.0005 | 0.6 | 0.7 | 0.5 | 0.6 | 0.2 | 0.5 |
| 32.42 | 0.0003 | 0.4 | 0.5 | 0.3 | 0.4 | 0.1 | 0.3 |
| 32.55 | 0.0009 | 1.2 | 1.3 | 0.9 | 1.1 | 0.3 | 0.9 |
| 33.75 | 0.0007 | 0.9 | 1.0 | 0.7 | 0.9 | 0.3 | 0.7 |
| 33.76 | 0.0002 | 0.3 | 0.3 | 0.2 | 0.3 | 0.1 | 0.2 |
| 34.27 | 0.0039 | 5.1 | 5.5 | 4.0 | 5.0 | 1.8 | 3.9 |
| 34.37 | 0.0001 | 0.1 | 0.2 | 0.1 | 0.1 | 0.1 | 0.1 |
| 34.81 | 0.0032 | 4.1 | 4.4 | 3.2 | 4.0 | 1.5 | 3.2 |
| 35.10 | 0.0002 | 0.3 | 0.3 | 0.2 | 0.3 | 0.1 | 0.2 |
| 35.74 | 0.0004 | 0.5 | 0.5 | 0.4 | 0.5 | 0.2 | 0.4 |
| 36.90 | 0.0008 | 1.0 | 1.1 | 0.8 | 1.0 | 0.4 | 0.8 |
| 38.03 | 0.0007 | 0.9 | 1.0 | 0.8 | 0.9 | 0.5 | 0.8 |
| 38.10 | 0.0023 | 3.0 | 3.2 | 2.5 | 3.0 | 1.5 | 2.6 |
| 38.75 | 0.0001 | 0.1 | 0.1 | 0.1 | 0.1 | 0.1 | 0.1 |
| 39.40 | 0.0037 | 4.9 | 5.2 | 4.2 | 4.9 | 2.6 | 4.2 |
| 40.28 | 0.0001 | 0.2 | 0.2 | 0.1 | 0.2 | 0.1 | 0.1 |
| 41.41 | 0.0071 | 9.4 | 10.1 | 8.2 | 9.6 | 5.6 | 8.4 |
| 43.54 | 0.0008 | 1.1 | 1.2 | 1.0 | 1.1 | 0.7 | 1.0 |
| 44.18 | 0.0071 | 9.4 | 10.0 | 8.4 | 9.6 | 6.2 | 8.6 |
| 45.91 | 0.0015 | 1.9 | 2.1 | 1.8 | 2.0 | 1.3 | 1.8 |
| 46.50 | 0.0031 | 4.1 | 4.4 | 3.8 | 4.2 | 2.9 | 3.8 |
| 47.25 | 0.0003 | 0.4 | 0.5 | 0.4 | 0.5 | 0.3 | 0.4 |
| 48.41 | 0.0044 | 5.9 | 6.3 | 5.5 | 6.1 | 4.3 | 5.6 |
| 49.38 | 0.0024 | 3.2 | 3.4 | 3.0 | 3.3 | 2.4 | 3.0 |
| 49.96 | 0.0003 | 0.5 | 0.5 | 0.4 | 0.5 | 0.3 | 0.4 |
| 50.98 | 0.0005 | 0.6 | 0.7 | 0.6 | 0.6 | 0.5 | 0.6 |
| 51.08 | 0.0004 | 0.5 | 0.5 | 0.5 | 0.5 | 0.4 | 0.5 |
| 51.58 | 0.0030 | 4.1 | 4.3 | 3.8 | 4.2 | 3.2 | 3.9 |
| 52.62 | 0.0096 | 12.9 | 13.7 | 12.2 | 13.4 | 10.3 | 12.5 |
| 53.03 | 0.0303 | 41.1 | 43.6 | 38.9 | 42.6 | 32.8 | 39.8 |
| 57.51 | 0.0014 | 2.0 | 2.1 | 1.9 | 2.0 | 1.6 | 1.9 |
| 58.87 | 0.0049 | 6.7 | 7.0 | 6.4 | 6.9 | 5.7 | 6.6 |
| 59.73 | 0.0028 | 3.8 | 4.0 | 3.7 | 3.9 | 3.2 | 3.7 |
| 60.14 | 0.0003 | 0.4 | 0.4 | 0.4 | 0.4 | 0.3 | 0.4 |
| 60.51 | 0.0019 | 2.7 | 2.8 | 2.6 | 2.8 | 2.3 | 2.7 |
| 62.44 | 0.0005 | 0.7 | 0.7 | 0.7 | 0.7 | 0.6 | 0.7 |
| 63.04 | 0.0002 | 0.3 | 0.3 | 0.3 | 0.3 | 0.2 | 0.3 |
| 63.40 | 0.0037 | 5.1 | 5.4 | 5.0 | 5.3 | 4.5 | 5.1 |
| 71.16 | 0.0041 | 5.8 | 6.0 | 5.7 | 6.0 | 5.3 | 5.8 |
| 74.36 | 0.0059 | 8.2 | 8.6 | 8.1 | 8.6 | 7.6 | 8.3 |
| 76.08 | 0.0002 | 0.3 | 0.3 | 0.3 | 0.3 | 0.3 | 0.3 |
| 76.87 | 0.0040 | 5.6 | 5.8 | 5.5 | 5.8 | 5.2 | 5.7 |
| 81.75 | 0.0225 | 31.7 | 33.0 | 31.4 | 32.9 | 30.0 | 32.3 |
| 82.08 | 0.0149 | 21.1 | 22.0 | 20.9 | 21.9 | 20.0 | 21.5 |
| 82.34 | 0.0031 | 4.4 | 4.6 | 4.4 | 4.6 | 4.2 | 4.5 |
| 89.51 | 0.0032 | 4.5 | 4.7 | 4.5 | 4.7 | 4.3 | 4.6 |
| 94.04 | 0.0201 | 28.7 | 29.7 | 28.5 | 29.7 | 27.7 | 29.3 |
| 95.09 | 0.0058 | 8.3 | 8.6 | 8.3 | 8.6 | 8.0 | 8.5 |
| 100.27 | 0.0978 | 140.2 | 145.1 | 139.7 | 144.9 | 136.4 | 143.4 |
| Sum | 0.3231 | 442.4 | 466.1 | 414.7 | 439.2 | 355.2 | 392.8 |

Both edges move into the gap, so its shift is minus their sum. A band isn't parabolic over the whole sphere, so the sum is repeated with every mass halved and doubled, and the larger change is its error bar.

| T (K) | Shift of the gap (meV) | With the masses halved | Doubled | Error bar |
| --- | --- | --- | --- | --- |
| 0 | −908.5 | −848.0 | −947.4 | 60.5 |
| 300 | −853.9 | −808.0 | −906.2 | 52.3 |
| 600 | −748.0 | −700.0 | −836.7 | 88.7 |

Fröhlich's coupling constant, the sum of s e²k/2ħω averaged over directions, is 21.18 for holes and 29.63 for electrons with these masses. Thermally averaged masses and one effective phonon would give other constants.

### Thermal expansion

The supercells keep the static lattice. In the calculation of compression and biaxial strain, VASP's relaxations under pressure changed this polymorph's gap by dE/d ln V = −1.47 eV. The calculation of thermal expansion and heat capacity works to first order in the phonons' Grüneisen tensors, in the structure search's learned potential, which isn't PET-MAD. It gave the volume's expansion coefficient, in 10⁻⁶/K, as 54.4 at 100 K, 82.2 at 200 K, 92.5 at 300 K, 97.1 at 400 K and 101.0 at 600 K. That is joined by straight lines from zero at 0 K and integrated. This leaves out the expansion by zero-point motion, and takes the cell to swell in the shape in which it shrinks under pressure.

| T (K) | ΔV/V | Shift of the gap (meV) |
| --- | --- | --- |
| 300 | 0.01828 | −1.47 eV × 0.01828 = −26.9 |
| 600 | 0.04757 | −1.47 eV × 0.04757 = −70.1 |

### Error bars and the sum

The sampling error is the standard error over the patterns. The error from the choice of levels is the difference from the wide groups' mean shifts, of −248.8 meV at 0 K, −336.3 meV at 300 K and −514.1 meV at 600 K. The error from the size is the difference between the two supercells' wide groups at 300 K, |−336.3 − (−284.3)| = 52.0 meV, or that difference's standard error of 21.2 meV if it is more. It includes the smaller supercell's sampling noise and its coarser sum over the electrons' wave vectors, and tests no direction in which the two are equally long. At another temperature it is multiplied by the ratio of the wide groups' shifts, capped at 2. The error from the amplitudes is the shift times |1/√r − 1| at 0 K, and times |1/r − 1| above.

| T (K) | Sampling (meV) | Choice of levels (meV) | Supercell's size, by the wider groups (meV) | Amplitudes (meV) | In quadrature (meV) | DFT's restoring work over the harmonic one |
| --- | --- | --- | --- | --- | --- | --- |
| 0 | 13.6 | 179.4 | 38.5 | 12.0 | 184.4 | 1.06 |
| 300 | 14.8 | 195.4 | 52.0 | 58.7 | 211.1 | 1.12 |
| 600 | 30.8 | 248.0 | 79.5 | 145.0 | 299.7 | 1.23 |

The parts add up as follows, and their bars in quadrature.

| T (K) | In the supercell (meV) | By longer polar waves (meV) | By expansion (meV) | In all (meV) |
| --- | --- | --- | --- | --- |
| 0 | −428 ± 184 | −909 ± 60 | 0 | −1337 ± 194 |
| 300 | −532 ± 211 | −854 ± 52 | −27 | −1413 ± 217 |
| 600 | −762 ± 300 | −748 ± 89 | −70 | −1580 ± 313 |

Between 300 and 600 K the slope is (−1580 − (−1413))/300 = −0.557 meV/K. The patterns' own slopes in the supercell are −0.710, −0.704 and −0.890 meV/K, with a standard error of 0.061. The errors from the levels, the size and the amplitudes change between those temperatures by 0.175, 0.092 and 0.288 meV/K, and all four in quadrature give ±0.354 meV/K.

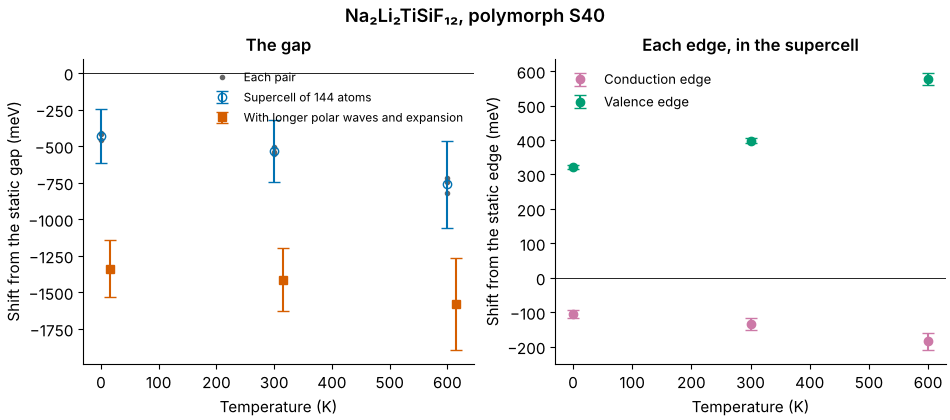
The gap's shift from its value with the atoms at rest, with its error bars (left), and each edge's shift in the main supercell, with its standard error (right). Points of one temperature are set a little apart.

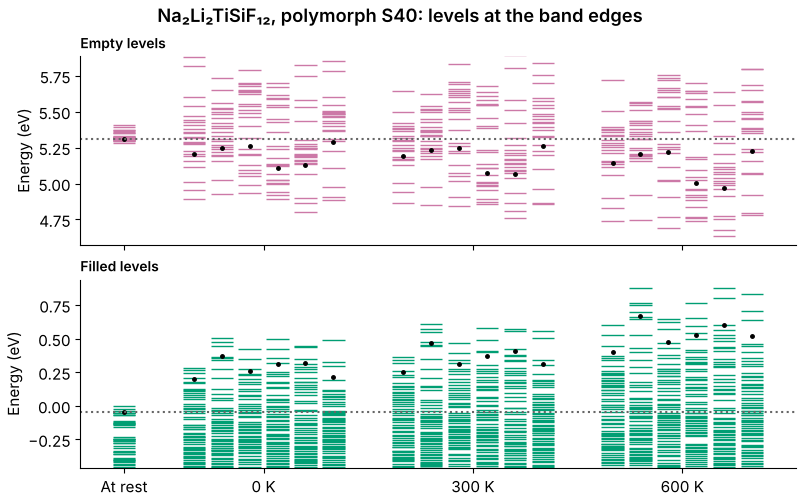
The levels at each band edge's wave vector in the main supercell, at rest and in each displaced arrangement that is used, measured from the highest filled level at rest. Black dots are the means that stand for the edges, and the dotted lines are those at rest.

### Limits

No bar covers the functional's error in the coupling, or the error of the expansion's part. Self-trapping and spin–orbit coupling are left out. Each edge is followed at one wave vector, and another may pass it.

The conduction edge lies among many close levels, so its outermost ones pick out whichever sites the displacements favour. Reversal doesn't cancel that, and it grows with the supercell. Its wider group moves by +7, −13 and −34 meV, which that edge's standard errors don't cover, and the error from the choice of levels is one-sided, towards a smaller shift.

Fröhlich's coupling constant is 21.2 for holes and 29.6 for electrons, from the masses at the very edges and summed over all polar phonons (thermally averaged masses and one effective phonon, as used for mobility, give other values). The longer polar waves are taken only to lowest order, which no bar covers.

The longer polar waves' part is for a free electron and a free hole, and would be smaller for a bound pair. Its bar is from halving and doubling the masses.

The expansion by zero-point motion is left out.

### Wall time and hardware

Phonons by finite displacements in PET-MAD, supercells of 144 and 72 atoms: 126 s of wall time on 16 virtual x86-64 CPUs (AMD EPYC), loading included

## The melt of Na2Li2TiSiF12

Classical molecular dynamics of the melt in a learned interatomic potential, with diffusion from mean squared displacements and viscosity from the Green–Kubo relation. A melt has no memory of a polymorph, so this holds for the composition. The box holds 432 atoms for 82 ps, so the melt cannot part into two liquids or lose a gas as a real one might, and diffusion in so small a box is somewhat too slow. The nuclei are classical, and the potential has no explicit electrons.

A box of 432 atoms was melted at 1640 K and drawn out into a cube. Copies were run at 1.05, 1.2 and 1.35 times 1060 K, a working value that was set from the runs on polymorph S40 and is not a melting point. Each settled for 12 ps and was measured for 20 ps at zero pressure, and then ran for 50 ps at its mean volume with a weak thermostat. The time step was 2 fs.

A run is left out if it swelled to over 2.5 times the volume of the crystal at rest, as when something boils off, or if its volume drifted steadily by over 6% from the first three tenths of the measured stretch to the last three. So is any run hotter than one that swelled.

| T (K) | Volume over the crystal's | Drift (%) | Kept |
| --- | --- | --- | --- |
| 1110 | 1.47 ± 0.01 | 0.1 | yes |
| 1270 | 1.58 ± 0.02 | -0.8 | yes |
| 1430 | 1.75 ± 0.03 | 3.6 | yes |

At 1430 K the volume still changed by over 3%, so the values there are rough.

### Density and heat capacity

The enthalpy is measured from the crystal at rest, whose volume is 10.93 Å³ per atom. Errors are from five blocks, and are doubled, since a melt's blocks are correlated. The density is 1.66054 × 20.211/V, where 20.211 is the mean atomic mass.

| T set (K) | T found (K) | Enthalpy (meV/atom) | V (Å³/atom) | Density (g/cm³) |
| --- | --- | --- | --- | --- |
| 1110 | 1117 | 394.1 ± 3.9 | 16.04 ± 0.06 | 2.092 ± 0.007 |
| 1270 | 1268 | 454.2 ± 3.1 | 17.23 ± 0.22 | 1.948 ± 0.025 |
| 1430 | 1430 | 515.9 ± 4.1 | 19.13 ± 0.38 | 1.754 ± 0.035 |

A melt that is still settling, or boiling, shows a drift. These are successive tenths of each measured stretch, as the enthalpy and V.

| Tenth | 1110 K | 1270 K | 1430 K |
| --- | --- | --- | --- |
| 1 | 393.1, 16.23 | 460.8, 17.82 | 516.7, 18.84 |
| 2 | 393.8, 15.99 | 448.1, 17.23 | 521.5, 19.10 |
| 3 | 401.3, 15.96 | 463.4, 17.31 | 507.7, 18.18 |
| 4 | 389.6, 16.16 | 450.3, 16.90 | 508.5, 18.81 |
| 5 | 392.7, 15.93 | 458.8, 17.08 | 506.9, 19.78 |
| 6 | 387.1, 15.98 | 457.7, 17.22 | 523.5, 19.38 |
| 7 | 384.8, 15.93 | 454.0, 16.74 | 526.0, 19.11 |
| 8 | 397.2, 16.06 | 448.9, 17.10 | 512.3, 19.36 |
| 9 | 398.2, 16.12 | 453.5, 17.41 | 512.6, 19.83 |
| 10 | 403.7, 16.06 | 446.8, 17.43 | 523.0, 18.97 |

A straight line's slope is Σ (T − T̄) y / Σ (T − T̄)², with the temperatures found, and its error is from the points' errors or their scatter, whichever is larger. With y = ln V the expansion is 27.64/49005 = 564 ± 65 × 10⁻⁶/K, and with y the enthalpy the heat capacity is 19056/49005 = 0.3889 meV/K per atom, or 4.51 ± 0.21 k.

### Structure

g(r) is the density of one element's atoms at a distance r from another's, over their mean density. It was gathered in steps of 0.05 Å, and is printed in steps of 0.1 Å from the first that isn't empty.

At 1110 K:

| r (Å) | Li–Li | Li–F | Li–Na | Li–Si | Li–Ti | F–F | F–Na | F–Si | F–Ti | Na–Na | Na–Si | Na–Ti | Si–Si | Si–Ti | Ti–Ti |
| --- | --- | --- | --- | --- | --- | --- | --- | --- | --- | --- | --- | --- | --- | --- | --- |
| 1.45 | 0 | 0.02 | 0 | 0 | 0 | 0 | 0 | 0.23 | 0 | 0 | 0 | 0 | 0 | 0 | 0 |
| 1.55 | 0 | 0.36 | 0 | 0 | 0 | 0 | 0 | 6.30 | 0.01 | 0 | 0 | 0 | 0 | 0 | 0 |
| 1.65 | 0 | 1.68 | 0 | 0 | 0 | 0 | 0 | 17.36 | 0.74 | 0 | 0 | 0 | 0 | 0 | 0 |
| 1.75 | 0 | 3.08 | 0 | 0 | 0 | 0 | 0 | 10.73 | 7.10 | 0 | 0 | 0 | 0 | 0 | 0 |
| 1.85 | 0 | 3.58 | 0 | 0 | 0 | 0 | 0.10 | 2.90 | 12.94 | 0 | 0 | 0 | 0 | 0 | 0 |
| 1.95 | 0 | 3.07 | 0 | 0 | 0 | 0 | 0.66 | 0.54 | 7.62 | 0 | 0 | 0 | 0 | 0 | 0 |
| 2.05 | 0 | 2.27 | 0 | 0 | 0 | 0.05 | 1.56 | 0.12 | 2.56 | 0 | 0 | 0 | 0 | 0 | 0 |
| 2.15 | 0.05 | 1.63 | 0 | 0 | 0 | 0.40 | 2.28 | 0.03 | 0.75 | 0 | 0 | 0 | 0 | 0 | 0 |
| 2.25 | 0.14 | 1.28 | 0.01 | 0 | 0 | 1.27 | 2.49 | 0.02 | 0.19 | 0 | 0 | 0 | 0 | 0 | 0 |
| 2.35 | 0.29 | 0.97 | 0.02 | 0.05 | 0.01 | 2.18 | 2.31 | 0.01 | 0.08 | 0.01 | 0 | 0 | 0 | 0 | 0 |
| 2.45 | 0.47 | 0.82 | 0.04 | 0.22 | 0.03 | 2.41 | 1.94 | 0.01 | 0.03 | 0 | 0 | 0 | 0 | 0 | 0 |
| 2.55 | 0.63 | 0.68 | 0.12 | 0.53 | 0.11 | 2.07 | 1.58 | 0.02 | 0.02 | 0.01 | 0.01 | 0 | 0 | 0 | 0 |
| 2.65 | 0.81 | 0.67 | 0.19 | 1.19 | 0.35 | 1.78 | 1.35 | 0.01 | 0.03 | 0.02 | 0.04 | 0 | 0 | 0 | 0 |
| 2.75 | 1.19 | 0.64 | 0.35 | 1.68 | 0.89 | 1.46 | 1.09 | 0.02 | 0.02 | 0.05 | 0.16 | 0.05 | 0 | 0 | 0 |
| 2.85 | 1.42 | 0.64 | 0.60 | 2.41 | 1.39 | 1.22 | 0.95 | 0.02 | 0.02 | 0.08 | 0.53 | 0.23 | 0 | 0 | 0 |
| 2.95 | 1.46 | 0.67 | 0.70 | 2.37 | 1.64 | 1.06 | 0.84 | 0.03 | 0.02 | 0.18 | 1.00 | 0.40 | 0 | 0 | 0 |
| 3.05 | 1.61 | 0.71 | 0.93 | 2.75 | 2.05 | 0.95 | 0.81 | 0.06 | 0.04 | 0.25 | 1.64 | 0.95 | 0 | 0 | 0 |
| 3.15 | 1.83 | 0.77 | 1.12 | 2.76 | 2.22 | 0.87 | 0.76 | 0.07 | 0.07 | 0.42 | 2.21 | 1.36 | 0 | 0 | 0 |
| 3.25 | 1.69 | 0.83 | 1.18 | 3.05 | 2.42 | 0.94 | 0.74 | 0.11 | 0.11 | 0.52 | 2.75 | 1.93 | 0 | 0 | 0.01 |
| 3.35 | 1.52 | 0.88 | 1.31 | 2.99 | 2.73 | 0.99 | 0.74 | 0.19 | 0.15 | 0.75 | 2.88 | 2.37 | 0 | 0.01 | 0.01 |
| 3.45 | 1.56 | 0.93 | 1.33 | 2.52 | 2.93 | 0.93 | 0.76 | 0.31 | 0.23 | 0.86 | 2.73 | 2.64 | 0.03 | 0.08 | 0.05 |
| 3.55 | 1.33 | 0.96 | 1.35 | 2.15 | 2.82 | 0.89 | 0.79 | 0.42 | 0.35 | 0.98 | 2.76 | 2.87 | 0.04 | 0.13 | 0.05 |
| 3.65 | 1.22 | 1.06 | 1.41 | 1.71 | 2.60 | 0.90 | 0.83 | 0.57 | 0.46 | 1.07 | 2.76 | 2.84 | 0.06 | 0.18 | 0.19 |
| 3.75 | 1.16 | 1.09 | 1.30 | 1.14 | 1.99 | 0.88 | 0.85 | 0.67 | 0.57 | 1.21 | 2.29 | 2.82 | 0.05 | 0.16 | 0.22 |
| 3.85 | 1.09 | 1.15 | 1.23 | 0.89 | 1.53 | 0.82 | 0.93 | 0.85 | 0.65 | 1.29 | 2.15 | 2.68 | 0.03 | 0.12 | 0.40 |
| 3.95 | 0.96 | 1.25 | 1.13 | 0.76 | 1.10 | 0.75 | 0.99 | 1.02 | 0.78 | 1.14 | 1.76 | 2.34 | 0.06 | 0.15 | 0.27 |
| 4.05 | 0.94 | 1.31 | 1.08 | 0.66 | 0.78 | 0.74 | 1.03 | 1.11 | 0.94 | 1.26 | 1.58 | 2.22 | 0.06 | 0.17 | 0.29 |
| 4.15 | 0.98 | 1.31 | 1.13 | 0.63 | 0.61 | 0.74 | 1.11 | 1.23 | 1.04 | 1.18 | 1.18 | 1.67 | 0.21 | 0.14 | 0.16 |
| 4.25 | 0.92 | 1.30 | 1.05 | 0.52 | 0.58 | 0.76 | 1.19 | 1.25 | 1.15 | 1.26 | 0.97 | 1.38 | 0.17 | 0.23 | 0.16 |
| 4.35 | 0.87 | 1.25 | 0.97 | 0.55 | 0.53 | 0.76 | 1.26 | 1.31 | 1.23 | 1.23 | 0.73 | 1.11 | 0.30 | 0.26 | 0.16 |
| 4.45 | 0.85 | 1.21 | 1.02 | 0.54 | 0.46 | 0.82 | 1.29 | 1.28 | 1.24 | 1.18 | 0.63 | 0.90 | 0.37 | 0.33 | 0.27 |
| 4.55 | 0.85 | 1.11 | 0.97 | 0.54 | 0.52 | 0.86 | 1.29 | 1.26 | 1.27 | 1.05 | 0.63 | 0.75 | 0.69 | 0.43 | 0.41 |
| 4.65 | 0.90 | 1.05 | 0.94 | 0.59 | 0.45 | 0.91 | 1.28 | 1.26 | 1.28 | 1.12 | 0.62 | 0.60 | 0.76 | 0.66 | 0.47 |
| 4.75 | 0.89 | 1.00 | 0.93 | 0.64 | 0.56 | 0.96 | 1.21 | 1.20 | 1.25 | 1.02 | 0.60 | 0.62 | 0.98 | 0.88 | 0.64 |
| 4.85 | 0.95 | 0.95 | 0.84 | 0.58 | 0.53 | 1.00 | 1.14 | 1.13 | 1.19 | 0.98 | 0.57 | 0.58 | 1.31 | 1.19 | 0.89 |
| 4.95 | 1.01 | 0.95 | 0.90 | 0.69 | 0.53 | 1.05 | 1.10 | 1.06 | 1.15 | 0.93 | 0.58 | 0.53 | 1.58 | 1.31 | 0.98 |
| 5.05 | 0.99 | 0.94 | 0.93 | 0.73 | 0.57 | 1.10 | 1.04 | 1.05 | 1.14 | 0.92 | 0.50 | 0.58 | 1.80 | 1.51 | 1.28 |
| 5.15 | 1.02 | 0.92 | 0.97 | 0.74 | 0.69 | 1.11 | 1.00 | 1.01 | 1.08 | 0.91 | 0.56 | 0.55 | 1.99 | 1.88 | 1.52 |
| 5.25 | 0.96 | 0.89 | 0.95 | 0.75 | 0.67 | 1.13 | 0.96 | 0.99 | 1.03 | 0.90 | 0.67 | 0.58 | 2.04 | 1.95 | 1.58 |
| 5.35 | 0.99 | 0.88 | 0.97 | 0.90 | 0.63 | 1.15 | 0.93 | 0.95 | 1.05 | 0.88 | 0.59 | 0.61 | 2.20 | 2.06 | 1.62 |
| 5.45 | 1.05 | 0.87 | 1.01 | 0.93 | 0.75 | 1.14 | 0.91 | 0.96 | 0.99 | 0.90 | 0.65 | 0.56 | 1.98 | 2.17 | 1.92 |
| 5.55 | 1.09 | 0.86 | 1.02 | 0.95 | 0.80 | 1.13 | 0.90 | 0.97 | 1.00 | 0.96 | 0.74 | 0.64 | 2.03 | 2.13 | 1.99 |
| 5.65 | 1.06 | 0.86 | 1.02 | 0.95 | 0.80 | 1.11 | 0.87 | 0.99 | 1.04 | 0.96 | 0.73 | 0.61 | 1.86 | 2.21 | 1.98 |
| 5.75 | 1.09 | 0.87 | 1.06 | 0.99 | 0.89 | 1.09 | 0.88 | 1.01 | 1.00 | 0.94 | 0.78 | 0.66 | 1.77 | 2.17 | 2.01 |
| 5.85 | 1.07 | 0.88 | 1.08 | 0.97 | 0.90 | 1.08 | 0.87 | 1.04 | 1.03 | 0.99 | 0.78 | 0.75 | 1.73 | 2.12 | 1.87 |
| 5.95 | 1.09 | 0.90 | 1.17 | 0.99 | 0.93 | 1.06 | 0.87 | 1.06 | 1.06 | 1.00 | 0.84 | 0.78 | 1.47 | 1.86 | 1.76 |

At 1270 K:

| r (Å) | Li–Li | Li–F | Li–Na | Li–Si | Li–Ti | F–F | F–Na | F–Si | F–Ti | Na–Na | Na–Si | Na–Ti | Si–Si | Si–Ti | Ti–Ti |
| --- | --- | --- | --- | --- | --- | --- | --- | --- | --- | --- | --- | --- | --- | --- | --- |
| 1.45 | 0 | 0.04 | 0 | 0 | 0 | 0 | 0 | 0.69 | 0 | 0 | 0 | 0 | 0 | 0 | 0 |
| 1.55 | 0 | 0.57 | 0 | 0 | 0 | 0 | 0 | 9.51 | 0.01 | 0 | 0 | 0 | 0 | 0 | 0 |
| 1.65 | 0 | 1.98 | 0 | 0 | 0 | 0 | 0 | 16.56 | 0.97 | 0 | 0 | 0 | 0 | 0 | 0 |
| 1.75 | 0 | 3.40 | 0 | 0 | 0 | 0 | 0.01 | 9.49 | 8.01 | 0 | 0 | 0 | 0 | 0 | 0 |
| 1.85 | 0.01 | 3.49 | 0 | 0 | 0 | 0 | 0.14 | 2.58 | 13.07 | 0 | 0 | 0 | 0 | 0 | 0 |
| 1.95 | 0.03 | 3.06 | 0 | 0 | 0 | 0 | 0.72 | 0.63 | 7.67 | 0 | 0 | 0 | 0 | 0 | 0 |
| 2.05 | 0.08 | 2.21 | 0 | 0 | 0 | 0.07 | 1.69 | 0.14 | 3.01 | 0 | 0 | 0 | 0 | 0 | 0 |
| 2.15 | 0.11 | 1.65 | 0 | 0 | 0 | 0.47 | 2.30 | 0.05 | 0.94 | 0 | 0 | 0 | 0 | 0 | 0 |
| 2.25 | 0.45 | 1.22 | 0.02 | 0.02 | 0 | 1.26 | 2.47 | 0.02 | 0.29 | 0 | 0 | 0 | 0 | 0 | 0 |
| 2.35 | 0.61 | 0.99 | 0.06 | 0.04 | 0.02 | 2.02 | 2.27 | 0.01 | 0.13 | 0 | 0 | 0 | 0 | 0 | 0 |
| 2.45 | 0.83 | 0.81 | 0.08 | 0.20 | 0.06 | 2.28 | 1.88 | 0.02 | 0.04 | 0.01 | 0 | 0 | 0 | 0 | 0 |
| 2.55 | 1.21 | 0.72 | 0.14 | 0.52 | 0.13 | 2.14 | 1.62 | 0.02 | 0.03 | 0.02 | 0.01 | 0 | 0 | 0 | 0 |
| 2.65 | 1.56 | 0.66 | 0.29 | 0.93 | 0.49 | 1.82 | 1.30 | 0.02 | 0.03 | 0.02 | 0.02 | 0.01 | 0 | 0 | 0 |
| 2.75 | 1.74 | 0.62 | 0.47 | 1.20 | 0.92 | 1.55 | 1.12 | 0.03 | 0.03 | 0.08 | 0.22 | 0.06 | 0 | 0 | 0 |
| 2.85 | 2.12 | 0.63 | 0.66 | 1.86 | 1.41 | 1.29 | 1.02 | 0.05 | 0.03 | 0.11 | 0.53 | 0.27 | 0 | 0 | 0 |
| 2.95 | 2.11 | 0.69 | 0.77 | 1.87 | 1.96 | 1.11 | 0.89 | 0.08 | 0.03 | 0.21 | 1.11 | 0.51 | 0 | 0 | 0 |
| 3.05 | 2.22 | 0.69 | 1.02 | 2.02 | 2.09 | 0.97 | 0.84 | 0.10 | 0.05 | 0.28 | 1.81 | 1.04 | 0 | 0 | 0.02 |
| 3.15 | 2.27 | 0.76 | 1.14 | 2.02 | 2.28 | 0.90 | 0.82 | 0.12 | 0.06 | 0.51 | 2.30 | 1.55 | 0 | 0 | 0.02 |
| 3.25 | 2.23 | 0.76 | 1.26 | 2.12 | 2.56 | 0.90 | 0.77 | 0.15 | 0.10 | 0.65 | 2.46 | 1.96 | 0 | 0 | 0.03 |
| 3.35 | 2.11 | 0.82 | 1.33 | 2.22 | 2.47 | 0.96 | 0.76 | 0.23 | 0.16 | 0.75 | 2.64 | 2.36 | 0.03 | 0 | 0.07 |
| 3.45 | 1.75 | 0.87 | 1.43 | 1.86 | 2.77 | 0.90 | 0.81 | 0.35 | 0.22 | 0.86 | 2.71 | 2.66 | 0.04 | 0.03 | 0.05 |
| 3.55 | 1.50 | 0.94 | 1.45 | 1.53 | 2.62 | 0.87 | 0.83 | 0.43 | 0.31 | 0.93 | 2.70 | 2.66 | 0.03 | 0.02 | 0.08 |
| 3.65 | 1.35 | 1.01 | 1.34 | 1.44 | 2.48 | 0.93 | 0.84 | 0.55 | 0.39 | 1.12 | 2.61 | 2.74 | 0.06 | 0.12 | 0.30 |
| 3.75 | 1.19 | 1.06 | 1.32 | 1.08 | 2.07 | 0.90 | 0.85 | 0.66 | 0.55 | 1.13 | 2.42 | 2.66 | 0.08 | 0.06 | 0.27 |
| 3.85 | 1.14 | 1.11 | 1.28 | 0.81 | 1.51 | 0.83 | 0.91 | 0.82 | 0.65 | 1.23 | 2.04 | 2.67 | 0.10 | 0.14 | 0.47 |
| 3.95 | 1.03 | 1.22 | 1.19 | 0.68 | 1.23 | 0.76 | 0.96 | 0.91 | 0.77 | 1.21 | 1.74 | 2.31 | 0.16 | 0.09 | 0.51 |
| 4.05 | 1.01 | 1.28 | 1.11 | 0.70 | 0.93 | 0.76 | 1.03 | 1.01 | 0.93 | 1.19 | 1.40 | 2.10 | 0.24 | 0.16 | 0.31 |
| 4.15 | 0.92 | 1.31 | 1.05 | 0.60 | 0.75 | 0.74 | 1.10 | 1.09 | 0.98 | 1.23 | 1.21 | 1.79 | 0.35 | 0.16 | 0.23 |
| 4.25 | 0.87 | 1.28 | 1.04 | 0.54 | 0.76 | 0.78 | 1.17 | 1.18 | 1.10 | 1.17 | 0.99 | 1.44 | 0.41 | 0.25 | 0.32 |
| 4.35 | 0.89 | 1.26 | 0.94 | 0.60 | 0.60 | 0.78 | 1.23 | 1.19 | 1.17 | 1.14 | 0.81 | 1.06 | 0.73 | 0.30 | 0.27 |
| 4.45 | 0.84 | 1.22 | 0.93 | 0.57 | 0.63 | 0.82 | 1.30 | 1.19 | 1.24 | 1.06 | 0.77 | 0.83 | 0.86 | 0.38 | 0.24 |
| 4.55 | 0.84 | 1.16 | 0.86 | 0.58 | 0.64 | 0.85 | 1.29 | 1.20 | 1.22 | 1.11 | 0.69 | 0.86 | 0.81 | 0.60 | 0.34 |
| 4.65 | 0.90 | 1.11 | 0.94 | 0.59 | 0.58 | 0.90 | 1.27 | 1.14 | 1.23 | 1.01 | 0.67 | 0.77 | 0.94 | 0.67 | 0.40 |
| 4.75 | 0.87 | 1.06 | 0.92 | 0.61 | 0.65 | 0.95 | 1.22 | 1.14 | 1.22 | 1.11 | 0.61 | 0.71 | 1.18 | 0.77 | 0.57 |
| 4.85 | 0.92 | 1.02 | 0.93 | 0.69 | 0.68 | 0.97 | 1.17 | 1.12 | 1.19 | 0.98 | 0.60 | 0.65 | 1.38 | 1.06 | 0.62 |
| 4.95 | 1.00 | 0.98 | 0.93 | 0.63 | 0.69 | 1.03 | 1.14 | 1.09 | 1.14 | 0.96 | 0.62 | 0.60 | 1.56 | 1.17 | 0.93 |
| 5.05 | 1.04 | 0.95 | 0.86 | 0.78 | 0.73 | 1.06 | 1.07 | 1.07 | 1.13 | 1.03 | 0.58 | 0.55 | 1.68 | 1.28 | 1.09 |
| 5.15 | 1.06 | 0.95 | 0.92 | 0.77 | 0.77 | 1.10 | 1.01 | 1.04 | 1.07 | 0.98 | 0.66 | 0.58 | 1.79 | 1.62 | 1.28 |
| 5.25 | 1.07 | 0.93 | 0.94 | 0.83 | 0.79 | 1.10 | 0.97 | 1.03 | 1.06 | 0.96 | 0.66 | 0.61 | 1.91 | 1.61 | 1.29 |
| 5.35 | 1.04 | 0.89 | 0.97 | 0.84 | 0.87 | 1.11 | 0.95 | 1.05 | 1.03 | 0.91 | 0.66 | 0.60 | 1.92 | 1.84 | 1.61 |
| 5.45 | 1.05 | 0.90 | 0.99 | 0.94 | 1.01 | 1.11 | 0.92 | 1.03 | 1.01 | 0.97 | 0.69 | 0.61 | 1.84 | 1.91 | 1.56 |
| 5.55 | 1.08 | 0.90 | 0.99 | 1.01 | 1.00 | 1.11 | 0.92 | 1.02 | 1.00 | 0.94 | 0.72 | 0.68 | 1.95 | 1.92 | 1.77 |
| 5.65 | 1.17 | 0.92 | 1.00 | 0.91 | 1.05 | 1.11 | 0.88 | 1.02 | 1.04 | 0.94 | 0.73 | 0.68 | 1.95 | 1.94 | 1.75 |
| 5.75 | 1.16 | 0.90 | 1.06 | 0.90 | 1.07 | 1.10 | 0.88 | 1.05 | 1.03 | 1.01 | 0.81 | 0.77 | 1.66 | 2.03 | 1.82 |
| 5.85 | 1.16 | 0.89 | 1.08 | 0.98 | 1.05 | 1.08 | 0.86 | 1.06 | 1.03 | 1.00 | 0.82 | 0.72 | 1.66 | 1.82 | 1.93 |
| 5.95 | 1.11 | 0.89 | 1.08 | 0.92 | 1.08 | 1.07 | 0.88 | 1.06 | 1.04 | 1.03 | 0.85 | 0.77 | 1.64 | 1.81 | 1.85 |

At 1430 K:

| r (Å) | Li–Li | Li–F | Li–Na | Li–Si | Li–Ti | F–F | F–Na | F–Si | F–Ti | Na–Na | Na–Si | Na–Ti | Si–Si | Si–Ti | Ti–Ti |
| --- | --- | --- | --- | --- | --- | --- | --- | --- | --- | --- | --- | --- | --- | --- | --- |
| 1.35 | 0 | 0 | 0 | 0 | 0 | 0 | 0 | 0 | 0 | 0 | 0 | 0 | 0 | 0 | 0 |
| 1.45 | 0 | 0.08 | 0 | 0 | 0 | 0 | 0 | 1.02 | 0 | 0 | 0 | 0 | 0 | 0 | 0 |
| 1.55 | 0 | 0.74 | 0 | 0 | 0 | 0 | 0 | 11.48 | 0.02 | 0 | 0 | 0 | 0 | 0 | 0 |
| 1.65 | 0 | 2.46 | 0 | 0 | 0 | 0 | 0 | 18.34 | 1.36 | 0 | 0 | 0 | 0 | 0 | 0 |
| 1.75 | 0 | 3.57 | 0 | 0 | 0 | 0 | 0.01 | 8.87 | 9.16 | 0 | 0 | 0 | 0 | 0 | 0 |
| 1.85 | 0.03 | 3.68 | 0 | 0 | 0 | 0 | 0.21 | 2.43 | 13.36 | 0 | 0 | 0 | 0 | 0 | 0 |
| 1.95 | 0.02 | 2.93 | 0 | 0 | 0 | 0.01 | 0.94 | 0.64 | 8.51 | 0 | 0 | 0 | 0 | 0 | 0 |
| 2.05 | 0.12 | 2.29 | 0.01 | 0 | 0 | 0.12 | 1.74 | 0.17 | 3.26 | 0 | 0 | 0 | 0 | 0 | 0 |
| 2.15 | 0.16 | 1.74 | 0.01 | 0 | 0 | 0.60 | 2.40 | 0.05 | 1.09 | 0 | 0 | 0 | 0 | 0 | 0 |
| 2.25 | 0.44 | 1.22 | 0.05 | 0.01 | 0 | 1.38 | 2.49 | 0.03 | 0.39 | 0.01 | 0 | 0 | 0 | 0 | 0 |
| 2.35 | 0.81 | 1.03 | 0.07 | 0.06 | 0.04 | 2.02 | 2.27 | 0.02 | 0.18 | 0.02 | 0.01 | 0 | 0 | 0 | 0 |
| 2.45 | 1.17 | 0.85 | 0.14 | 0.12 | 0.08 | 2.21 | 1.91 | 0.02 | 0.08 | 0.02 | 0 | 0 | 0 | 0 | 0 |
| 2.55 | 1.28 | 0.79 | 0.21 | 0.41 | 0.29 | 2.11 | 1.62 | 0.02 | 0.04 | 0.01 | 0 | 0.01 | 0 | 0 | 0 |
| 2.65 | 1.76 | 0.70 | 0.42 | 0.79 | 0.62 | 1.89 | 1.32 | 0.03 | 0.03 | 0.05 | 0.06 | 0.03 | 0 | 0 | 0 |
| 2.75 | 1.95 | 0.66 | 0.55 | 1.26 | 1.10 | 1.62 | 1.10 | 0.03 | 0.04 | 0.07 | 0.18 | 0.11 | 0 | 0 | 0 |
| 2.85 | 2.18 | 0.66 | 0.75 | 1.47 | 1.68 | 1.37 | 1.01 | 0.06 | 0.03 | 0.15 | 0.38 | 0.35 | 0 | 0 | 0 |
| 2.95 | 2.40 | 0.68 | 0.92 | 1.54 | 1.89 | 1.14 | 0.91 | 0.10 | 0.04 | 0.26 | 0.84 | 0.62 | 0 | 0 | 0 |
| 3.05 | 2.42 | 0.69 | 1.20 | 1.87 | 2.02 | 1.03 | 0.84 | 0.09 | 0.05 | 0.33 | 1.52 | 1.18 | 0 | 0.01 | 0.08 |
| 3.15 | 2.42 | 0.72 | 1.24 | 1.75 | 2.27 | 0.96 | 0.81 | 0.13 | 0.08 | 0.41 | 1.89 | 1.63 | 0 | 0 | 0 |
| 3.25 | 2.30 | 0.80 | 1.41 | 2.19 | 2.37 | 0.95 | 0.80 | 0.21 | 0.11 | 0.66 | 2.10 | 2.21 | 0 | 0.01 | 0 |
| 3.35 | 2.04 | 0.82 | 1.49 | 2.04 | 2.46 | 0.94 | 0.81 | 0.28 | 0.18 | 0.64 | 2.50 | 2.40 | 0.03 | 0.01 | 0.08 |
| 3.45 | 1.75 | 0.88 | 1.58 | 1.84 | 2.62 | 0.89 | 0.79 | 0.34 | 0.23 | 0.77 | 2.52 | 2.56 | 0.02 | 0.02 | 0.03 |
| 3.55 | 1.71 | 0.93 | 1.49 | 1.49 | 2.65 | 0.90 | 0.81 | 0.44 | 0.29 | 0.85 | 2.52 | 2.86 | 0 | 0.08 | 0.06 |
| 3.65 | 1.51 | 0.95 | 1.44 | 1.42 | 2.37 | 0.92 | 0.84 | 0.54 | 0.39 | 1.07 | 2.72 | 2.85 | 0.04 | 0.12 | 0.19 |
| 3.75 | 1.29 | 1.04 | 1.40 | 1.06 | 1.97 | 0.89 | 0.89 | 0.61 | 0.51 | 1.09 | 2.30 | 2.82 | 0.10 | 0.13 | 0.30 |
| 3.85 | 1.13 | 1.13 | 1.21 | 1.05 | 1.59 | 0.82 | 0.92 | 0.76 | 0.66 | 1.09 | 2.26 | 2.53 | 0.20 | 0.16 | 0.40 |
| 3.95 | 0.88 | 1.21 | 1.18 | 0.82 | 1.19 | 0.79 | 0.95 | 0.86 | 0.75 | 1.19 | 1.90 | 2.41 | 0.15 | 0.11 | 0.25 |
| 4.05 | 0.92 | 1.23 | 1.08 | 0.64 | 1.07 | 0.75 | 1.03 | 0.93 | 0.84 | 1.18 | 1.41 | 2.08 | 0.26 | 0.17 | 0.33 |
| 4.15 | 0.95 | 1.29 | 1.01 | 0.70 | 0.86 | 0.76 | 1.11 | 1.03 | 0.95 | 1.05 | 1.20 | 1.58 | 0.35 | 0.20 | 0.26 |
| 4.25 | 0.84 | 1.29 | 0.93 | 0.70 | 0.74 | 0.76 | 1.16 | 1.05 | 1.04 | 1.10 | 1.08 | 1.36 | 0.63 | 0.28 | 0.17 |
| 4.35 | 0.90 | 1.27 | 0.99 | 0.64 | 0.73 | 0.78 | 1.24 | 1.08 | 1.12 | 1.08 | 0.93 | 1.12 | 0.50 | 0.37 | 0.26 |
| 4.45 | 0.92 | 1.25 | 0.92 | 0.58 | 0.74 | 0.82 | 1.28 | 1.11 | 1.16 | 1.04 | 0.80 | 0.95 | 0.77 | 0.48 | 0.27 |
| 4.55 | 0.76 | 1.20 | 0.92 | 0.65 | 0.67 | 0.86 | 1.27 | 1.13 | 1.19 | 1.03 | 0.78 | 0.82 | 0.93 | 0.55 | 0.35 |
| 4.65 | 0.91 | 1.14 | 0.87 | 0.67 | 0.68 | 0.88 | 1.25 | 1.13 | 1.19 | 0.98 | 0.72 | 0.82 | 0.86 | 0.71 | 0.48 |
| 4.75 | 0.91 | 1.12 | 0.88 | 0.64 | 0.69 | 0.92 | 1.26 | 1.07 | 1.20 | 1.07 | 0.76 | 0.71 | 1.04 | 0.82 | 0.60 |
| 4.85 | 0.91 | 1.07 | 0.84 | 0.71 | 0.67 | 0.96 | 1.19 | 1.06 | 1.18 | 1.02 | 0.71 | 0.69 | 1.24 | 0.90 | 0.49 |
| 4.95 | 0.99 | 1.01 | 0.90 | 0.80 | 0.74 | 1.00 | 1.13 | 1.07 | 1.15 | 0.92 | 0.57 | 0.68 | 1.46 | 1.18 | 0.83 |
| 5.05 | 0.96 | 0.99 | 0.91 | 0.73 | 0.76 | 1.03 | 1.09 | 1.05 | 1.09 | 0.89 | 0.65 | 0.72 | 1.27 | 1.28 | 0.97 |
| 5.15 | 0.98 | 0.99 | 0.89 | 0.80 | 0.81 | 1.06 | 1.05 | 1.04 | 1.11 | 0.96 | 0.65 | 0.60 | 1.61 | 1.34 | 1.21 |
| 5.25 | 1.06 | 0.96 | 0.88 | 0.75 | 0.87 | 1.08 | 0.99 | 1.03 | 1.04 | 0.93 | 0.71 | 0.67 | 1.60 | 1.67 | 1.27 |
| 5.35 | 1.03 | 0.94 | 0.93 | 0.91 | 0.88 | 1.09 | 0.98 | 1.03 | 1.02 | 0.91 | 0.74 | 0.62 | 1.63 | 1.66 | 1.62 |
| 5.45 | 1.07 | 0.91 | 1.00 | 0.94 | 0.98 | 1.09 | 0.96 | 1.05 | 1.03 | 0.97 | 0.79 | 0.64 | 1.63 | 1.74 | 1.46 |
| 5.55 | 1.06 | 0.91 | 0.96 | 0.97 | 1.03 | 1.08 | 0.93 | 1.00 | 1.03 | 1.02 | 0.80 | 0.69 | 1.58 | 1.70 | 1.46 |
| 5.65 | 1.17 | 0.90 | 1.02 | 0.98 | 0.99 | 1.10 | 0.93 | 1.02 | 1.02 | 0.93 | 0.75 | 0.78 | 1.68 | 1.77 | 1.78 |
| 5.75 | 1.23 | 0.91 | 1.02 | 0.98 | 1.12 | 1.08 | 0.89 | 1.03 | 1.02 | 1.02 | 0.82 | 0.74 | 1.71 | 1.76 | 1.64 |
| 5.85 | 1.21 | 0.89 | 1.07 | 1.01 | 1.11 | 1.08 | 0.89 | 1.08 | 1.02 | 1.01 | 0.82 | 0.74 | 1.54 | 1.83 | 1.89 |
| 5.95 | 1.12 | 0.90 | 1.16 | 0.96 | 1.03 | 1.07 | 0.86 | 1.06 | 1.05 | 1.01 | 0.86 | 0.82 | 1.38 | 1.64 | 1.84 |

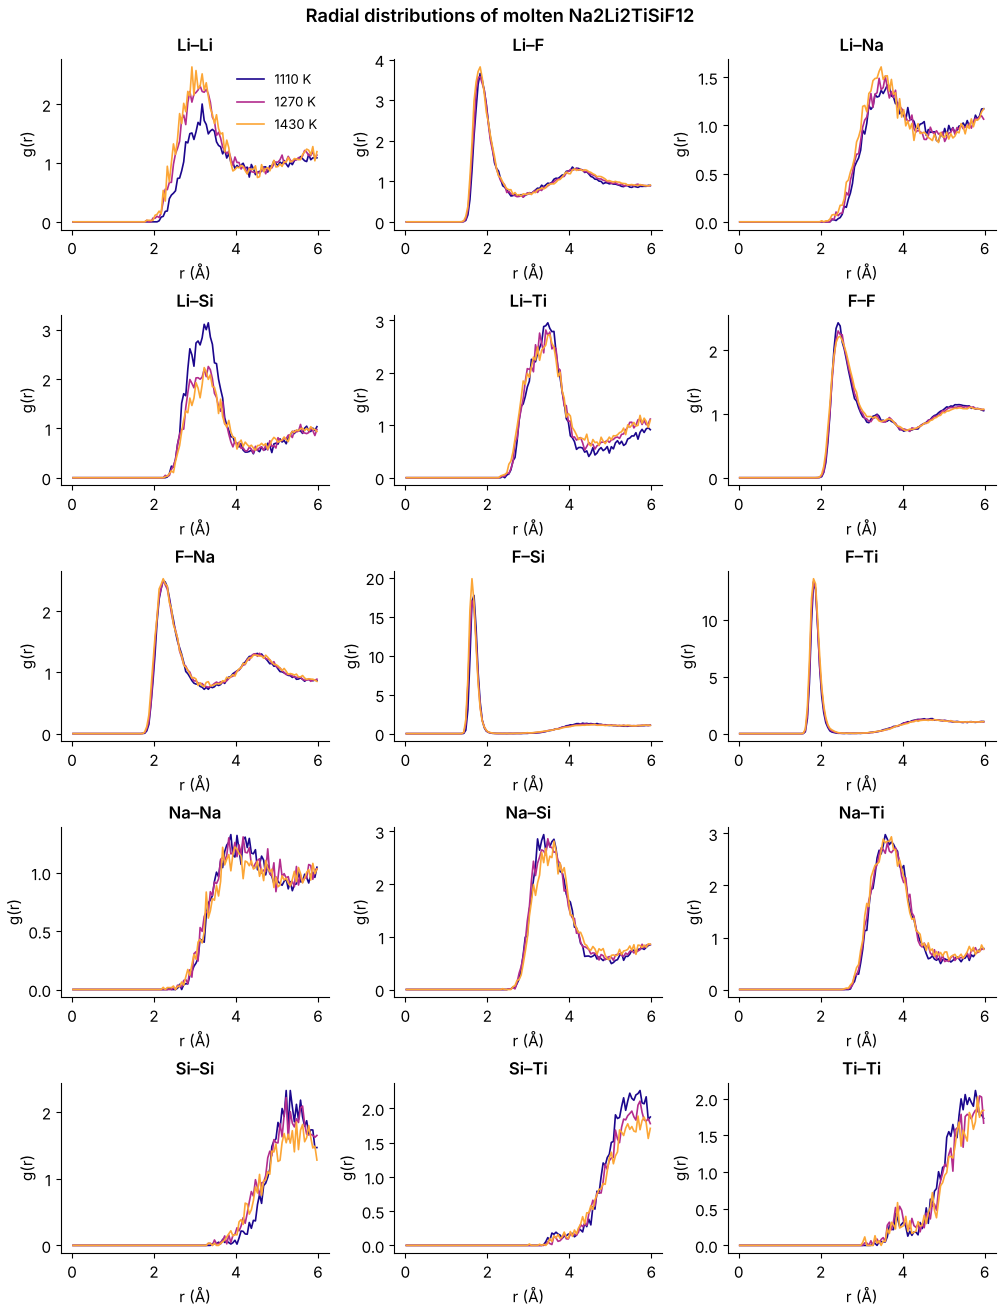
The radial distribution of each pair of elements in molten Na2Li2TiSiF12, at 1110, 1270 and 1430 K.

The number of neighbours is the integral of 4πr²ρ g(r) out to the minimum after the first peak, on the finer steps. A peak under 0.8 doesn't count, and a pair is left out unless g(r), smoothed, then falls to under 1 and under 0.6 of the peak within the range gathered.

| T (K) | Pair | Peak (Å) | Height | Minimum (Å) | Of the second round the first | Of the first round the second |
| --- | --- | --- | --- | --- | --- | --- |
| 1110 | Li–Li | 3.18 | 2.0 | 4.55 | 2.67 | 2.67 |
| 1270 | Li–Li | 3.12 | 2.3 | 4.50 | 2.91 | 2.91 |
| 1430 | Li–Li | 2.93 | 2.6 | 4.60 | 2.86 | 2.86 |
| 1110 | Li–F | 1.83 | 3.7 | 2.90 | 4.80 | 0.80 |
| 1270 | Li–F | 1.83 | 3.6 | 2.80 | 4.29 | 0.72 |
| 1430 | Li–F | 1.83 | 3.8 | 2.85 | 4.19 | 0.70 |
| 1430 | Li–Na | 3.48 | 1.6 | 4.85 | 2.54 | 2.54 |
| 1110 | Li–Si | 3.33 | 3.1 | 4.35 | 1.49 | 2.98 |
| 1270 | Li–Si | 3.33 | 2.3 | 4.45 | 1.15 | 2.31 |
| 1430 | Li–Si | 3.23 | 2.2 | 4.50 | 1.05 | 2.09 |
| 1110 | Li–Ti | 3.48 | 3.0 | 4.50 | 1.56 | 3.12 |
| 1270 | Li–Ti | 3.43 | 2.8 | 4.65 | 1.59 | 3.17 |
| 1430 | Li–Ti | 3.53 | 2.7 | 4.65 | 1.46 | 2.92 |
| 1110 | F–F | 2.43 | 2.4 | 4.10 | 11.09 | 11.09 |
| 1270 | F–F | 2.43 | 2.3 | 4.15 | 10.71 | 10.71 |
| 1430 | F–F | 2.48 | 2.2 | 4.15 | 9.83 | 9.83 |
| 1110 | F–Na | 2.23 | 2.5 | 3.30 | 1.07 | 6.42 |
| 1270 | F–Na | 2.23 | 2.5 | 3.35 | 1.05 | 6.31 |
| 1430 | F–Na | 2.23 | 2.5 | 3.20 | 0.87 | 5.23 |
| 1110 | F–Si | 1.68 | 17.7 | 2.45 | 0.47 | 5.67 |
| 1270 | F–Si | 1.62 | 17.0 | 2.35 | 0.45 | 5.38 |
| 1430 | F–Si | 1.62 | 19.9 | 2.45 | 0.43 | 5.20 |
| 1110 | F–Ti | 1.83 | 13.3 | 2.75 | 0.49 | 5.91 |
| 1270 | F–Ti | 1.83 | 13.4 | 2.80 | 0.49 | 5.89 |
| 1430 | F–Ti | 1.83 | 13.6 | 2.80 | 0.48 | 5.82 |
| 1110 | Na–Si | 3.38 | 2.9 | 5.10 | 2.08 | 4.17 |
| 1270 | Na–Si | 3.48 | 2.9 | 5.00 | 1.90 | 3.79 |
| 1430 | Na–Si | 3.62 | 2.8 | 5.00 | 1.70 | 3.40 |
| 1110 | Na–Ti | 3.58 | 3.0 | 4.95 | 2.12 | 4.24 |
| 1270 | Na–Ti | 3.62 | 2.8 | 5.10 | 2.09 | 4.19 |
| 1430 | Na–Ti | 3.73 | 2.9 | 5.20 | 2.01 | 4.01 |

### Diffusion

The mean squared displacement of Li, in Å²:

| Time (ps) | 1110 K | 1270 K | 1430 K |
| --- | --- | --- | --- |
| 0.1 | 0.89 | 1.07 | 1.26 |
| 0.2 | 1.51 | 1.87 | 2.31 |
| 0.3 | 2.05 | 2.62 | 3.30 |
| 0.4 | 2.54 | 3.32 | 4.26 |
| 0.7 | 3.88 | 5.31 | 6.94 |
| 1.2 | 5.83 | 8.35 | 11.10 |
| 1.9 | 8.33 | 12.57 | 16.64 |
| 3.1 | 12.82 | 19.71 | 25.50 |
| 5.0 | 19.66 | 30.86 | 40.05 |
| 7.5 | 28.74 | 44.65 | 59.92 |
| 10.0 | 37.79 | 58.90 | 79.48 |
| 12.5 | 48.09 | 72.31 | 99.84 |
| 15.0 | 59.70 | 87.29 | 121.00 |
| 17.5 | 71.07 | 101.88 | 141.76 |
| 20.0 | 81.30 | 116.33 | 163.26 |

The mean squared displacement of F, in Å²:

| Time (ps) | 1110 K | 1270 K | 1430 K |
| --- | --- | --- | --- |
| 0.1 | 0.44 | 0.54 | 0.65 |
| 0.2 | 1.05 | 1.31 | 1.62 |
| 0.3 | 1.61 | 2.08 | 2.64 |
| 0.4 | 2.08 | 2.75 | 3.58 |
| 0.7 | 3.21 | 4.42 | 5.97 |
| 1.2 | 4.69 | 6.54 | 9.03 |
| 1.9 | 6.34 | 8.82 | 12.43 |
| 3.1 | 8.53 | 12.02 | 17.41 |
| 5.0 | 11.27 | 16.04 | 24.39 |
| 7.5 | 14.42 | 20.85 | 33.80 |
| 10.0 | 17.35 | 25.90 | 42.94 |
| 12.5 | 20.09 | 31.10 | 52.60 |
| 15.0 | 22.68 | 36.45 | 61.80 |
| 17.5 | 25.73 | 41.72 | 72.19 |
| 20.0 | 28.87 | 46.67 | 82.91 |

The mean squared displacement of Na, in Å²:

| Time (ps) | 1110 K | 1270 K | 1430 K |
| --- | --- | --- | --- |
| 0.1 | 0.67 | 0.78 | 0.90 |
| 0.2 | 1.39 | 1.69 | 2.03 |
| 0.3 | 1.99 | 2.49 | 3.06 |
| 0.4 | 2.54 | 3.22 | 4.03 |
| 0.7 | 3.99 | 5.29 | 6.83 |
| 1.2 | 6.12 | 8.49 | 11.37 |
| 1.9 | 8.90 | 12.70 | 17.50 |
| 3.1 | 13.65 | 20.08 | 27.38 |
| 5.0 | 20.94 | 31.35 | 43.34 |
| 7.5 | 30.72 | 46.12 | 64.50 |
| 10.0 | 40.05 | 60.34 | 87.25 |
| 12.5 | 50.01 | 74.55 | 109.46 |
| 15.0 | 59.76 | 88.68 | 133.33 |
| 17.5 | 70.06 | 102.55 | 157.46 |
| 20.0 | 80.65 | 119.12 | 184.32 |

The mean squared displacement of Si, in Å²:

| Time (ps) | 1110 K | 1270 K | 1430 K |
| --- | --- | --- | --- |
| 0.1 | 0.18 | 0.22 | 0.26 |
| 0.2 | 0.48 | 0.62 | 0.77 |
| 0.3 | 0.75 | 1.04 | 1.35 |
| 0.4 | 0.97 | 1.41 | 1.92 |
| 0.7 | 1.51 | 2.36 | 3.50 |
| 1.2 | 2.18 | 3.61 | 5.74 |
| 1.9 | 3.00 | 5.11 | 8.61 |
| 3.1 | 4.28 | 7.50 | 13.23 |
| 5.0 | 6.37 | 10.99 | 20.84 |
| 7.5 | 9.01 | 15.84 | 31.00 |
| 10.0 | 11.84 | 21.19 | 41.13 |
| 12.5 | 14.13 | 26.96 | 51.79 |
| 15.0 | 16.52 | 32.88 | 62.29 |
| 17.5 | 19.01 | 38.21 | 73.61 |
| 20.0 | 21.79 | 43.07 | 86.49 |

The mean squared displacement of Ti, in Å²:

| Time (ps) | 1110 K | 1270 K | 1430 K |
| --- | --- | --- | --- |
| 0.1 | 0.16 | 0.19 | 0.22 |
| 0.2 | 0.44 | 0.52 | 0.64 |
| 0.3 | 0.68 | 0.84 | 1.08 |
| 0.4 | 0.88 | 1.12 | 1.51 |
| 0.7 | 1.37 | 1.82 | 2.67 |
| 1.2 | 1.95 | 2.74 | 4.36 |
| 1.9 | 2.61 | 3.92 | 6.52 |
| 3.1 | 3.62 | 5.87 | 10.09 |
| 5.0 | 5.29 | 8.87 | 15.14 |
| 7.5 | 7.74 | 12.62 | 22.28 |
| 10.0 | 10.23 | 16.67 | 29.12 |
| 12.5 | 13.21 | 20.80 | 37.12 |
| 15.0 | 15.68 | 25.02 | 44.37 |
| 17.5 | 18.83 | 29.10 | 52.99 |
| 20.0 | 22.26 | 33.22 | 61.04 |

D is a sixth of the slope between a tenth and four tenths of the run, with an error from resampling the atoms. The table has it in 10⁻⁵ cm²/s, which is a tenth of an Å²/ps.

| Element | 1110 K | 1270 K | 1430 K |
| --- | --- | --- | --- |
| Li | 6.94 ± 0.60 | 9.51 ± 0.93 | 13.69 ± 1.16 |
| F | 1.92 ± 0.10 | 3.43 ± 0.15 | 6.46 ± 0.32 |
| Na | 6.61 ± 0.74 | 9.63 ± 0.88 | 15.59 ± 1.67 |
| Si | 1.69 ± 0.32 | 3.64 ± 0.57 | 7.22 ± 1.21 |
| Ti | 1.87 ± 0.36 | 2.72 ± 0.33 | 5.10 ± 0.75 |

### Ionic conductivity

If the ions moved independently with their nominal charges, σ would be Σ N q² D / (V kT), which is 16.02 S/cm when q is in e, D in Å²/ps, V in Å³ and kT in eV. At 1110 K that is 16.02 × (48 × 1² × 0.6941 + 288 × 1² × 0.1923 + 48 × 1² × 0.6607 + 24 × 4² × 0.1689 + 24 × 4² × 0.1870)/(6931 × 0.0957) = 6.21 S/cm. Ions that are bound in a complex move together and carry less. So the second value uses the growth of the squared total dipole, Σ q r, between 1 and 3 ps, in the place of 6 t Σ N q² D. Its error is from five blocks.

| T (K) | Independent (S/cm) | Dipole's growth over 6 t V (e²/Å ps) | Together (S/cm) |
| --- | --- | --- | --- |
| 1110 | 6.21 ± 0.47 | 1.13e-2 ± 3.21e-3 | 1.90 ± 0.54 |
| 1270 | 8.56 ± 0.52 | 1.50e-2 ± 2.83e-3 | 2.20 ± 0.42 |
| 1430 | 12.58 ± 0.89 | 2.41e-2 ± 4.54e-3 | 3.13 ± 0.59 |

### Viscosity

The viscosity is V/kT times the integral of a shear stress's correlation with itself. Five independent shear stresses were followed, each in two halves of the run, and the error is the standard error of those ten. The table has the integral in mPa s against its upper limit.

| Limit (ps) | 1110 K | 1270 K | 1430 K |
| --- | --- | --- | --- |
| 0.2 | 0.91 ± 0.06 | 0.67 ± 0.03 | 0.51 ± 0.02 |
| 0.4 | 1.19 ± 0.12 | 0.86 ± 0.06 | 0.60 ± 0.04 |
| 0.6 | 1.35 ± 0.17 | 1.00 ± 0.08 | 0.60 ± 0.05 |
| 0.8 | 1.54 ± 0.20 | 1.10 ± 0.09 | 0.56 ± 0.06 |
| 1.0 | 1.63 ± 0.23 | 1.15 ± 0.13 | 0.55 ± 0.07 |
| 1.2 | 1.73 ± 0.26 | 1.22 ± 0.16 | 0.54 ± 0.08 |
| 1.4 | 1.83 ± 0.31 | 1.27 ± 0.19 | 0.54 ± 0.09 |
| 1.6 | 1.94 ± 0.34 | 1.30 ± 0.21 | 0.55 ± 0.09 |
| 1.8 | 2.03 ± 0.39 | 1.35 ± 0.24 | 0.56 ± 0.09 |
| 2.0 | 2.17 ± 0.42 | 1.36 ± 0.26 | 0.56 ± 0.08 |
| 2.2 | 2.28 ± 0.44 | 1.36 ± 0.25 | 0.58 ± 0.09 |
| 2.4 | 2.34 ± 0.47 | 1.37 ± 0.27 | 0.56 ± 0.08 |
| 2.6 | 2.42 ± 0.50 | 1.38 ± 0.29 | 0.56 ± 0.09 |
| 2.8 | 2.48 ± 0.53 | 1.41 ± 0.31 | 0.54 ± 0.10 |
| 3.0 | 2.48 ± 0.54 | 1.42 ± 0.33 | 0.56 ± 0.10 |
| 3.2 | 2.56 ± 0.56 | 1.43 ± 0.34 | 0.55 ± 0.10 |
| 3.4 | 2.60 ± 0.56 | 1.37 ± 0.37 | 0.56 ± 0.10 |
| 3.6 | 2.65 ± 0.57 | 1.36 ± 0.37 | 0.57 ± 0.10 |
| 3.8 | 2.70 ± 0.59 | 1.34 ± 0.38 | 0.60 ± 0.12 |
| 4.0 | 2.70 ± 0.60 | 1.32 ± 0.39 | 0.58 ± 0.12 |

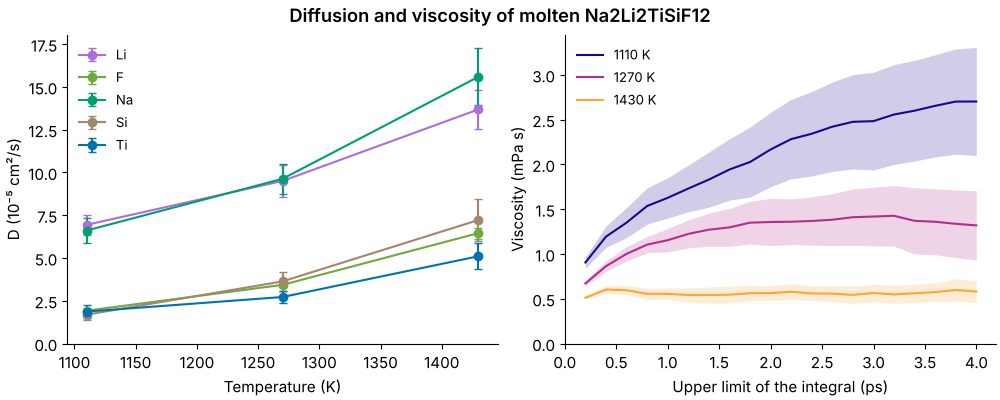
Each element's diffusion coefficient in molten Na2Li2TiSiF12 against temperature (left), and the Green–Kubo integral of its shear stress with its standard error (right). Its noise grows with the limit, so a viscosity is read from the first stretch that rises by under 15%, if there is one, and leaves out any later drift.

Noise grows with the limit, so the value taken is the mean over the first stretch, from 0.6, 1, 1.4 or 2 ps to twice that, in which the integral rises by under 15%. Half that stretch's change is added to its error in quadrature. Failing such a stretch the last is used, and gives only a lower limit if the rise is larger than the error. At 1110 K it is 2.49 ± 0.59 mPa s, from 2 to 4 ps. At 1270 K it is 1.35 ± 0.26 mPa s, from 1.4 to 2.8 ps. At 1430 K it is 0.56 ± 0.07 mPa s, from 0.6 to 1.2 ps.

## Ion migration in Na2Li2TiSiF12, polymorph S40

Barriers to a vacancy's hops by the climbing-image nudged elastic band, and its diffusion by molecular dynamics, in a learned interatomic potential that is given the cell's charge. It asks whether any ion moves easily enough to conduct. Only single vacancies are followed. Interstitials, the cost of making a vacancy, its trapping by dopants, grain boundaries and electronic conduction are left out, and the nuclei are classical. Runs with vacancies were made only for Li, which needn't be the most mobile ion. No barrier was checked in DFT.

### The cell

The hops below are between the numbered atoms of the cell as the potential relaxed it.

Relaxed again in the learned potential, the cell has 36 atoms, with a = 5.129, b = 7.226 and c = 10.612 Å, α = 90.0°, β = 90.0° and γ = 89.8°. Its volume is 10.926 Å³ per atom, 1.3% more than in r²SCAN+rVV10. This is the smallest cell with its shortest edges, and all directions below refer to it.

(This table is printed above, under “Molecular dynamics of Na2Li2TiSiF12, polymorph S40”.)

### Hops of an Li vacancy

Taking out one Li ion leaves a cell of charge -1, by the nominal charges, and that was given to the potential. The box was 3×2×1 cells, with 216 sites and a width of 10.6 Å. All energies are differences at one charge. In Pc the cell's 4 Li sites are of 2 kinds, with 12 distinct hops of up to 6.5 Å. All were calculated. A longer hop, or a way through another element's sites, can be easier, so the barriers below are upper bounds in that respect.

For each hop both ends were relaxed, and a band of seven images between them was relaxed with its highest image climbing to the saddle, until no nudged force was over 0.03 eV/Å. Each band follows, with the moving ion's fractional coordinates. Energies are measured from the lowest point of all the bands, which is the vacancy's lowest form and can lie between two sites. A band can settle on a ridge or fail to converge, so those that failed, and those within 0.25 eV of the highest crossing, were tried twice more from other starts. The lowest is kept.

Hop 1 takes the ion from the site of atom 4 in cell [0 0 0] to that of atom 1. At the highest image its neighbours are F at 1.78, F at 1.79, F at 1.82, F at 1.84, F at 2.43, Si at 2.49 Å. The tries that converged had saddles at 1.311, 1.312 and 1.311 eV.

| Path (Å) | x | y | z | Energy (eV) |
| --- | --- | --- | --- | --- |
| 0.00 | 0.406 | 0.012 | 0.897 | 0.001 |
| 0.74 | 0.466 | 0.073 | 0.891 | 0.234 |
| 1.48 | 0.547 | 0.146 | 0.886 | 0.510 |
| 2.23 | 0.551 | 0.187 | 0.847 | 0.812 |
| 2.99 | 0.521 | 0.230 | 0.787 | 1.162 |
| 3.75 | 0.516 | 0.284 | 0.744 | 1.311 |
| 4.61 | 0.523 | 0.362 | 0.691 | 1.147 |
| 5.47 | 0.518 | 0.444 | 0.644 | 0.389 |
| 6.33 | 0.505 | 0.499 | 0.612 | 0.061 |

Hop 2 takes the ion from the site of atom 4 in cell [0 1 0] to that of atom 1. At the highest image its neighbours are F at 1.76, F at 1.77, F at 1.86, F at 1.87, F at 2.44, Ti at 2.57 Å. The tries that converged had saddles at 1.420, 1.421 and 1.421 eV.

| Path (Å) | x | y | z | Energy (eV) |
| --- | --- | --- | --- | --- |
| 0.00 | 0.409 | 1.003 | 0.899 | 0.000 |
| 0.64 | 0.408 | 0.964 | 0.883 | 0.152 |
| 1.28 | 0.398 | 0.912 | 0.848 | 0.731 |
| 1.91 | 0.402 | 0.852 | 0.810 | 1.297 |
| 2.53 | 0.397 | 0.790 | 0.775 | 1.420 |
| 3.43 | 0.394 | 0.723 | 0.727 | 1.264 |
| 4.32 | 0.369 | 0.669 | 0.659 | 0.871 |
| 5.21 | 0.444 | 0.576 | 0.633 | 0.414 |
| 6.10 | 0.510 | 0.504 | 0.614 | 0.061 |

Hop 3 takes the ion from the site of atom 4 in cell [0 1 −1] to that of atom 3. At the highest image its neighbours are F at 1.72, F at 1.80, F at 1.82, Si at 2.60, F at 2.78, F at 2.85 Å. The tries that converged had saddles at 1.084, 1.082 and 1.080 eV.

| Path (Å) | x | y | z | Energy (eV) |
| --- | --- | --- | --- | --- |
| 0.00 | 0.409 | 1.005 | -0.100 | 0.061 |
| 0.76 | 0.407 | 0.951 | -0.058 | 0.275 |
| 1.53 | 0.404 | 0.897 | 0.000 | 0.448 |
| 2.32 | 0.441 | 0.831 | 0.034 | 0.596 |
| 3.12 | 0.515 | 0.750 | 0.047 | 0.944 |
| 3.94 | 0.595 | 0.667 | 0.053 | 1.080 |
| 4.79 | 0.731 | 0.617 | 0.038 | 0.760 |
| 5.63 | 0.833 | 0.555 | 0.071 | 0.308 |
| 6.48 | 0.903 | 0.511 | 0.100 | 0.061 |

Hop 4 takes the ion from the site of atom 4 in cell [0 0 −1] to that of atom 3. At the highest image its neighbours are F at 1.87, F at 1.96, F at 2.04, F at 2.11, F at 2.33, F at 2.46 Å. The tries that converged had saddles at 0.682, 0.683 and 0.683 eV.

| Path (Å) | x | y | z | Energy (eV) |
| --- | --- | --- | --- | --- |
| 0.00 | 0.406 | 0.013 | -0.102 | 0.061 |
| 0.74 | 0.469 | 0.081 | -0.103 | 0.287 |
| 1.47 | 0.556 | 0.155 | -0.099 | 0.505 |
| 2.20 | 0.647 | 0.206 | -0.090 | 0.567 |
| 2.92 | 0.746 | 0.252 | -0.058 | 0.682 |
| 3.70 | 0.829 | 0.317 | -0.031 | 0.562 |
| 4.47 | 0.874 | 0.386 | 0.004 | 0.452 |
| 5.22 | 0.893 | 0.443 | 0.059 | 0.282 |
| 5.97 | 0.909 | 0.502 | 0.099 | 0.058 |

Hop 5 takes the ion from the site of atom 2 in cell [0 1 0] to that of atom 1. At the highest image its neighbours are F at 1.87, F at 1.99, F at 2.06, F at 2.27, F at 2.28, F at 2.59 Å. The tries that converged had saddles at 0.992, 0.993 and 0.993 eV.

| Path (Å) | x | y | z | Energy (eV) |
| --- | --- | --- | --- | --- |
| 0.00 | 0.010 | 0.998 | 0.390 | 0.001 |
| 0.85 | 0.030 | 0.946 | 0.441 | 0.342 |
| 1.70 | 0.044 | 0.883 | 0.504 | 0.584 |
| 2.54 | 0.078 | 0.805 | 0.541 | 0.760 |
| 3.38 | 0.165 | 0.732 | 0.576 | 0.992 |
| 4.07 | 0.264 | 0.691 | 0.604 | 0.819 |
| 4.76 | 0.355 | 0.629 | 0.610 | 0.672 |
| 5.45 | 0.438 | 0.560 | 0.612 | 0.237 |
| 6.12 | 0.507 | 0.506 | 0.611 | 0.001 |

Hop 6 takes the ion from the site of atom 2 in cell [1 1 0] to that of atom 1. At the highest image its neighbours are F at 1.70, F at 1.77, F at 1.82, Ti at 2.66, F at 2.72, F at 2.83 Å. The tries that converged had saddles at 1.225, 1.228 and 1.232 eV.

| Path (Å) | x | y | z | Energy (eV) |
| --- | --- | --- | --- | --- |
| 0.00 | 1.005 | 1.001 | 0.390 | 0.000 |
| 0.75 | 1.011 | 0.957 | 0.436 | 0.297 |
| 1.51 | 1.012 | 0.901 | 0.493 | 0.586 |
| 2.29 | 0.980 | 0.838 | 0.534 | 0.683 |
| 3.07 | 0.913 | 0.762 | 0.547 | 1.057 |
| 3.86 | 0.826 | 0.682 | 0.548 | 1.225 |
| 4.79 | 0.679 | 0.624 | 0.533 | 0.786 |
| 5.71 | 0.585 | 0.549 | 0.575 | 0.336 |
| 6.63 | 0.514 | 0.503 | 0.611 | 0.002 |

Hop 7 takes the ion from the site of atom 3 in cell [−1 0 0] to that of atom 3. At the highest image its neighbours are F at 1.78, F at 1.82, F at 2.01, F at 2.29, F at 2.30, Na at 2.61 Å. The tries that converged had saddles at 1.146, 1.145 and 1.145 eV.

| Path (Å) | x | y | z | Energy (eV) |
| --- | --- | --- | --- | --- |
| 0.00 | -0.092 | 0.506 | 0.100 | 0.061 |
| 0.91 | 0.001 | 0.579 | 0.101 | 0.380 |
| 1.82 | 0.124 | 0.662 | 0.095 | 0.656 |
| 2.72 | 0.275 | 0.681 | 0.085 | 0.886 |
| 3.61 | 0.419 | 0.659 | 0.088 | 1.000 |
| 4.48 | 0.532 | 0.609 | 0.113 | 1.145 |
| 5.37 | 0.684 | 0.567 | 0.114 | 0.962 |
| 6.25 | 0.828 | 0.534 | 0.103 | 0.309 |
| 7.14 | 0.906 | 0.507 | 0.100 | 0.061 |

Hop 8 takes the ion from the site of atom 1 in cell [−1 0 0] to that of atom 1. At the highest image its neighbours are F at 1.76, F at 1.78, F at 1.87, F at 2.37, Na at 2.60, F at 2.76 Å. The tries that converged had saddles at 1.246, 1.246 and 1.247 eV.

| Path (Å) | x | y | z | Energy (eV) |
| --- | --- | --- | --- | --- |
| 0.00 | -0.488 | 0.500 | 0.610 | 0.001 |
| 0.94 | -0.375 | 0.521 | 0.630 | 0.405 |
| 1.88 | -0.215 | 0.552 | 0.653 | 1.112 |
| 2.83 | -0.065 | 0.606 | 0.641 | 1.246 |
| 3.60 | 0.028 | 0.654 | 0.612 | 1.077 |
| 4.39 | 0.158 | 0.664 | 0.606 | 0.974 |
| 5.19 | 0.295 | 0.634 | 0.607 | 0.752 |
| 6.00 | 0.403 | 0.558 | 0.608 | 0.329 |
| 6.83 | 0.503 | 0.502 | 0.608 | 0.001 |

Hop 9 takes the ion from the site of atom 3 in cell [0 0 1] to that of atom 1. At the highest image its neighbours are F at 1.75, F at 1.75, F at 1.77, F at 2.03, Si at 2.55, F at 2.65 Å.

| Path (Å) | x | y | z | Energy (eV) |
| --- | --- | --- | --- | --- |
| 0.00 | 0.904 | 0.508 | 1.101 | 0.001 |
| 1.21 | 0.871 | 0.421 | 1.023 | 0.384 |
| 2.42 | 0.810 | 0.315 | 0.957 | 0.810 |
| 3.64 | 0.674 | 0.236 | 0.898 | 1.325 |
| 4.86 | 0.578 | 0.240 | 0.810 | 1.942 |
| 5.79 | 0.544 | 0.285 | 0.754 | 1.806 |
| 6.71 | 0.543 | 0.363 | 0.699 | 1.424 |
| 7.62 | 0.538 | 0.449 | 0.649 | 0.462 |
| 8.53 | 0.519 | 0.500 | 0.611 | 0.061 |

Hop 10 takes the ion from the site of atom 3 in cell [0 0 0] to that of atom 1. At the highest image its neighbours are F at 1.72, F at 1.75, F at 1.78, F at 2.05, Li at 2.47, F at 2.57 Å.

| Path (Å) | x | y | z | Energy (eV) |
| --- | --- | --- | --- | --- |
| 0.00 | 0.905 | 0.508 | 0.101 | 0.001 |
| 0.94 | 0.892 | 0.442 | 0.137 | 0.410 |
| 1.87 | 0.889 | 0.359 | 0.192 | 1.425 |
| 2.80 | 0.858 | 0.273 | 0.244 | 1.840 |
| 3.74 | 0.808 | 0.229 | 0.300 | 2.048 |
| 4.99 | 0.710 | 0.223 | 0.388 | 1.509 |
| 6.23 | 0.583 | 0.312 | 0.455 | 0.882 |
| 7.45 | 0.549 | 0.424 | 0.524 | 0.529 |
| 8.67 | 0.520 | 0.500 | 0.610 | 0.061 |

Hop 11 takes the ion from the site of atom 3 in cell [−1 0 1] to that of atom 1. At the highest image its neighbours are F at 1.73, F at 1.78, F at 1.88, F at 2.29, F at 2.35, Na at 2.44 Å.

| Path (Å) | x | y | z | Energy (eV) |
| --- | --- | --- | --- | --- |
| 0.00 | -0.092 | 0.507 | 1.105 | 0.003 |
| 0.94 | -0.103 | 0.440 | 1.050 | 0.362 |
| 1.88 | -0.107 | 0.380 | 0.978 | 0.610 |
| 2.81 | -0.072 | 0.376 | 0.914 | 1.226 |
| 3.75 | -0.029 | 0.420 | 0.844 | 2.204 |
| 4.68 | -0.021 | 0.477 | 0.780 | 2.634 |
| 6.46 | -0.022 | 0.605 | 0.667 | 1.708 |
| 8.27 | 0.260 | 0.648 | 0.619 | 0.830 |
| 10.08 | 0.504 | 0.503 | 0.612 | 0.061 |

A hop's forward barrier is its saddle less its start, and its backward one the saddle less its end. The last column is the furthest that any other atom ends from where it began, which is large when the hop rearranges its surroundings.

| Hop | Length (Å) | Start (eV) | Saddle (eV) | End (eV) | Forward (eV) | Back (eV) | Steps | Others move (Å) |
| --- | --- | --- | --- | --- | --- | --- | --- | --- |
| 1 | 4.73 | 0.001 | 1.311 | 0.061 | 1.309 | 1.250 | 91 | 0.25 |
| 2 | 4.80 | 0.000 | 1.420 | 0.061 | 1.420 | 1.359 | 87 | 0.24 |
| 3 | 4.91 | 0.061 | 1.080 | 0.061 | 1.019 | 1.019 | 110 | 0.24 |
| 4 | 4.92 | 0.061 | 0.682 | 0.058 | 0.622 | 0.624 | 63 | 0.25 |
| 5 | 5.01 | 0.001 | 0.992 | 0.001 | 0.991 | 0.991 | 102 | 0.17 |
| 6 | 5.02 | 0.000 | 1.225 | 0.002 | 1.225 | 1.223 | 106 | 0.15 |
| 7 | 5.13 | 0.061 | 1.145 | 0.061 | 1.084 | 1.084 | 117 | 0.25 |
| 8 | 5.13 | 0.001 | 1.246 | 0.001 | 1.244 | 1.244 | 134 | 0.19 |
| 9 | 5.58 | 0.001 | 1.942 | 0.061 | 1.941 | 1.881 | 129 | 0.25 |
| 10 | 5.79 | 0.001 | 2.048 | 0.061 | 2.047 | 1.987 | 150 | 0.24 |
| 11 | 6.04 | 0.003 | 2.634 | 0.061 | 2.631 | 2.572 | 331 | 0.27 |
| 12 | 6.23 | did not converge |  |  |  |  |  |  |

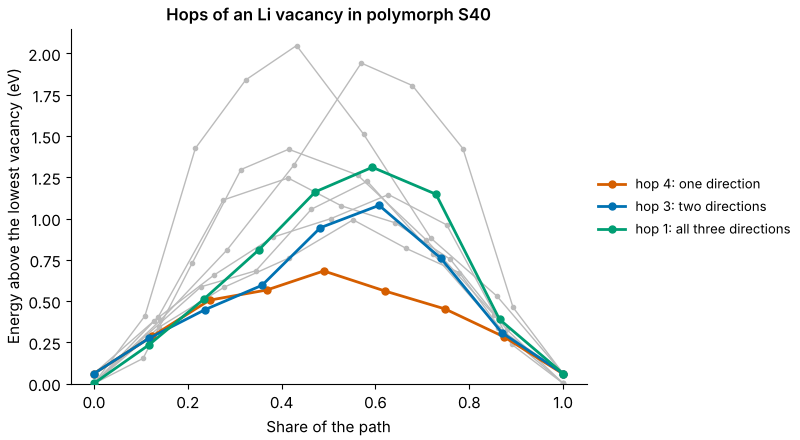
The energy along the ten lowest hops of an Li vacancy in polymorph S40, with a point for each image of the band. The coloured ones are those that first open a way across the crystal.

The ends also give a vacancy's energy on each kind of site. Where the lowest and highest differ, the vacancy can relax in more than one way.

| Atoms | Lowest end (eV) | Highest end (eV) |
| --- | --- | --- |
| 1 and 2 | 0.000 | 0.003 |
| 3 and 4 | 0.058 | 0.061 |

An easy hop may only rattle a vacancy between two sites. So the hops and their copies under the symmetry were added in order of their saddles, until they joined a site to its own image in another cell. That saddle, measured from the lowest vacancy, is the barrier to crossing the crystal.

| Crosses | Barrier (eV) | Set by hop |
| --- | --- | --- |
| along [1 1 0] | 0.682 | 4 |
| within the (0 0 1) planes | 1.080 | 3 |
| in all three directions | 1.311 | 1 |

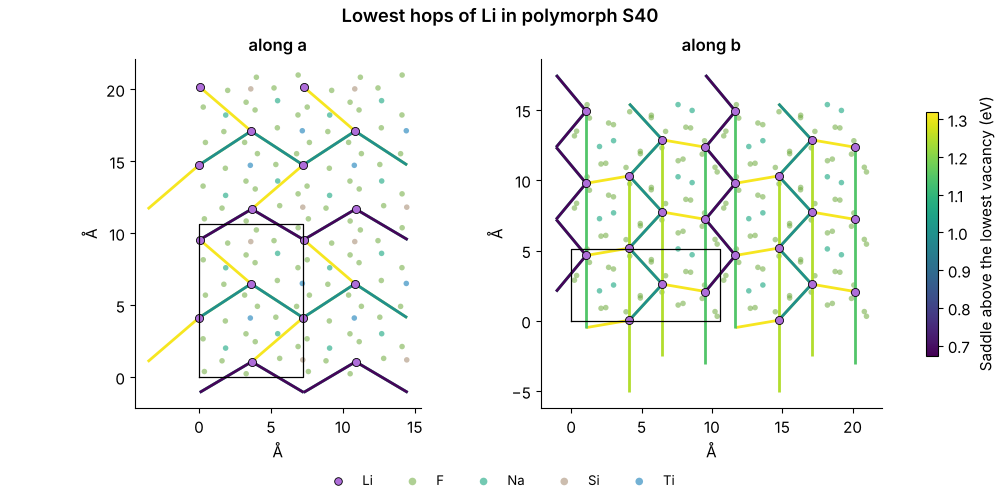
The Li sites of polymorph S40 (outlined) and the hops between them whose saddles lie at most 1.31 eV above the lowest vacancy, drawn as straight lines and coloured by that height. They cross the crystal in all three directions. The black outline is the smallest cell (a, b, c = 5.13, 7.23, 10.61 Å; α, β, γ = 90°, 90°, 90°), whose axes needn't be the conventional cell's. Hops that overlap in projection may lie at different depths.

A vacancy's strain and charge reach its images, so the limiting hops were found again in 4×3×2 cells (864 sites, 20.5 Å wide). The largest of the changes in a hop's forward barrier, its backward barrier and its saddle's height above the band's lowest point is taken as the error, or 0.01 eV if it's less.

| Hop | The band's energies in the larger box (eV) | Forward and back there (eV) | In the first box (eV) |
| --- | --- | --- | --- |
| 1 | 0.000, 0.244, 0.528, 0.762, 1.184, 1.362, 1.160, 0.358, 0.059 | 1.362, 1.303 | 1.309, 1.250 |
| 3 | 0.000, 0.248, 0.443, 0.567, 0.896, 1.078, 0.757, 0.244, -0.002 | 1.078, 1.080 | 1.019, 1.019 |
| 4 | 0.000, 0.241, 0.499, 0.527, 0.632, 0.533, 0.457, 0.236, 0.001 | 0.632, 0.631 | 0.622, 0.624 |

An Li vacancy crosses the crystal along [1 1 0] over 0.68 ± 0.01 eV, within the (0 0 1) planes over 1.08 ± 0.06 eV and in all three directions over 1.31 ± 0.05 eV. The error is the change in the limiting hop's own barrier in a larger box,
  though a way in more directions may need an earlier row's hop too, and share its error. It leaves out any change in that hop's height above the lowest vacancy, and the potential's own error. Of the 12 bands, 1 did not converge and is left out, so an easier way may exist.

With no vacancies put in, no diffusion of Li through the framework was resolved in 40 ps at up to 800 K.

### Hops of an F vacancy

Taking out one F ion leaves a cell of charge +1, by the nominal charges, and that was given to the potential. The box was 3×2×1 cells, with 216 sites and a width of 10.6 Å. All energies are differences at one charge. In Pc the cell's 24 F sites are of 12 kinds, with 405 distinct hops of up to 6.5 Å. The shortest, and any others needed to join the sites, were calculated, 48 in all. A longer hop, or a way through another element's sites, can be easier, so the barriers below are upper bounds in that respect.

For each hop both ends were relaxed, and a band of seven images between them was relaxed with its highest image climbing to the saddle, until no nudged force was over 0.03 eV/Å. Each band follows, with the moving ion's fractional coordinates. Energies are measured from the lowest point of all the bands, which is the vacancy's lowest form and can lie between two sites. A band can settle on a ridge or fail to converge, so those that failed, and those within 0.25 eV of the highest crossing, were tried twice more from other starts. The lowest is kept.

In hops 2 and 7 the ends merged: once they were relaxed, no atom differed by 0.5 Å between them. There is then no real hop, since the two sites share one split vacancy, and such a pair counts as joined.

Hop 1 takes the ion from the site of atom 26 in cell [0 0 0] to that of atom 12. At the highest image its neighbours are Si at 1.62, F at 2.26, F at 2.28, Na at 2.29, Li at 2.46, F at 2.70 Å. The tries that converged had saddles at 0.117, 0.117 and 0.117 eV.

| Path (Å) | x | y | z | Energy (eV) |
| --- | --- | --- | --- | --- |
| 0.00 | 0.638 | 0.064 | 0.085 | 0.117 |
| 0.11 | 0.641 | 0.063 | 0.093 | 0.115 |
| 0.23 | 0.644 | 0.063 | 0.102 | 0.115 |
| 0.36 | 0.648 | 0.062 | 0.111 | 0.114 |
| 0.50 | 0.653 | 0.061 | 0.122 | 0.113 |
| 0.64 | 0.659 | 0.059 | 0.133 | 0.111 |
| 0.79 | 0.665 | 0.057 | 0.146 | 0.109 |
| 0.95 | 0.672 | 0.055 | 0.158 | 0.108 |
| 1.11 | 0.679 | 0.053 | 0.170 | 0.109 |

Hop 3 takes the ion from the site of atom 15 in cell [1 −1 0] to that of atom 12. At the highest image its neighbours are Si at 1.62, Li at 1.91, F at 2.25, F at 2.26, F at 2.52, F at 2.55 Å. The tries that converged had saddles at 0.322, 0.321 and 0.323 eV.

| Path (Å) | x | y | z | Energy (eV) |
| --- | --- | --- | --- | --- |
| 0.00 | 1.133 | -0.043 | 0.212 | 0.117 |
| 0.49 | 1.075 | -0.034 | 0.221 | 0.164 |
| 0.98 | 0.997 | -0.020 | 0.232 | 0.270 |
| 1.48 | 0.912 | -0.004 | 0.241 | 0.321 |
| 2.00 | 0.833 | 0.012 | 0.244 | 0.269 |
| 2.52 | 0.774 | 0.024 | 0.240 | 0.167 |
| 3.04 | 0.742 | 0.026 | 0.236 | 0.091 |
| 3.55 | 0.735 | 0.025 | 0.236 | 0.035 |
| 4.06 | 0.734 | 0.025 | 0.239 | 0.001 |

Hop 4 takes the ion from the site of atom 12 in cell [0 1 0] to that of atom 11. At the highest image its neighbours are Si at 1.61, Na at 2.23, F at 2.25, F at 2.27, F at 2.61, F at 2.72 Å. The tries that converged had saddles at 0.171, 0.172 and 0.172 eV.

| Path (Å) | x | y | z | Energy (eV) |
| --- | --- | --- | --- | --- |
| 0.00 | 0.745 | 1.005 | 0.233 | 0.075 |
| 0.35 | 0.750 | 0.974 | 0.223 | 0.084 |
| 0.70 | 0.754 | 0.940 | 0.209 | 0.121 |
| 1.05 | 0.758 | 0.902 | 0.191 | 0.158 |
| 1.42 | 0.765 | 0.866 | 0.173 | 0.171 |
| 1.75 | 0.775 | 0.835 | 0.156 | 0.166 |
| 2.10 | 0.786 | 0.812 | 0.141 | 0.150 |
| 2.45 | 0.800 | 0.794 | 0.128 | 0.130 |
| 2.80 | 0.816 | 0.782 | 0.119 | 0.117 |

Hop 5 takes the ion from the site of atom 25 in cell [0 0 0] to that of atom 14. At the highest image its neighbours are Si at 1.62, F at 2.27, F at 2.28, Li at 2.36, F at 2.54, F at 2.75 Å. The tries that converged had saddles at 0.168, 0.171 and 0.173 eV.

| Path (Å) | x | y | z | Energy (eV) |
| --- | --- | --- | --- | --- |
| 0.00 | 0.168 | 0.583 | 0.965 | 0.002 |
| 0.42 | 0.215 | 0.610 | 0.960 | 0.025 |
| 0.84 | 0.268 | 0.638 | 0.951 | 0.069 |
| 1.28 | 0.326 | 0.666 | 0.940 | 0.109 |
| 1.73 | 0.390 | 0.689 | 0.927 | 0.143 |
| 2.19 | 0.454 | 0.702 | 0.915 | 0.168 |
| 2.54 | 0.492 | 0.705 | 0.907 | 0.157 |
| 2.89 | 0.522 | 0.704 | 0.902 | 0.126 |
| 3.25 | 0.542 | 0.703 | 0.902 | 0.109 |

Hop 6 takes the ion from the site of atom 26 in cell [0 1 0] to that of atom 11. At the highest image its neighbours are Si at 1.60, F at 2.25, F at 2.28, F at 2.52, Li at 2.61, Na at 2.81 Å. The tries that converged had saddles at 0.212, 0.211 and 0.211 eV.

| Path (Å) | x | y | z | Energy (eV) |
| --- | --- | --- | --- | --- |
| 0.00 | 0.643 | 1.059 | 0.032 | 0.076 |
| 0.57 | 0.648 | 1.010 | 0.035 | 0.112 |
| 1.13 | 0.667 | 0.947 | 0.046 | 0.170 |
| 1.70 | 0.697 | 0.888 | 0.065 | 0.211 |
| 2.24 | 0.734 | 0.838 | 0.085 | 0.182 |
| 2.79 | 0.760 | 0.803 | 0.098 | 0.142 |
| 3.34 | 0.786 | 0.793 | 0.104 | 0.167 |
| 3.88 | 0.816 | 0.780 | 0.112 | 0.143 |
| 4.41 | 0.836 | 0.773 | 0.118 | 0.109 |

Hop 8 takes the ion from the site of atom 27 in cell [−1 1 1] to that of atom 18. At the highest image its neighbours are Si at 1.60, F at 2.27, F at 2.29, F at 2.59, Na at 2.63, Li at 2.73 Å. The tries that converged had saddles at 0.243, 0.244 and 0.242 eV.

| Path (Å) | x | y | z | Energy (eV) |
| --- | --- | --- | --- | --- |
| 0.00 | 0.008 | 1.244 | 1.101 | 0.074 |
| 0.62 | 0.015 | 1.229 | 1.094 | 0.115 |
| 1.24 | 0.026 | 1.205 | 1.084 | 0.177 |
| 1.86 | 0.038 | 1.173 | 1.072 | 0.221 |
| 2.50 | 0.053 | 1.125 | 1.049 | 0.242 |
| 3.01 | 0.059 | 1.075 | 1.024 | 0.228 |
| 3.53 | 0.059 | 1.021 | 1.001 | 0.160 |
| 4.05 | 0.052 | 0.971 | 0.985 | 0.063 |
| 4.58 | 0.042 | 0.933 | 0.974 | 0.001 |

Hop 9 takes the ion from the site of atom 14 in cell [0 0 0] to that of atom 13. At the highest image its neighbours are Si at 1.61, F at 2.23, F at 2.26, Na at 2.49, F at 2.58, F at 2.58 Å. The tries that converged had saddles at 0.271, 0.269 and 0.270 eV.

| Path (Å) | x | y | z | Energy (eV) |
| --- | --- | --- | --- | --- |
| 0.00 | 0.531 | 0.708 | 0.907 | 0.117 |
| 0.45 | 0.501 | 0.711 | 0.896 | 0.138 |
| 0.90 | 0.464 | 0.708 | 0.879 | 0.177 |
| 1.37 | 0.415 | 0.693 | 0.856 | 0.231 |
| 1.84 | 0.365 | 0.666 | 0.832 | 0.269 |
| 2.30 | 0.323 | 0.632 | 0.806 | 0.248 |
| 2.78 | 0.288 | 0.593 | 0.783 | 0.163 |
| 3.27 | 0.259 | 0.554 | 0.766 | 0.060 |
| 3.76 | 0.236 | 0.523 | 0.758 | 0.002 |

Hop 10 takes the ion from the site of atom 15 in cell [1 0 0] to that of atom 11. At the highest image its neighbours are Si at 1.59, F at 2.28, F at 2.29, F at 2.53, Li at 2.60, F at 2.74 Å. The tries that converged had saddles at 0.247, 0.247 and 0.249 eV.

| Path (Å) | x | y | z | Energy (eV) |
| --- | --- | --- | --- | --- |
| 0.00 | 1.175 | 0.965 | 0.191 | 0.074 |
| 0.50 | 1.155 | 0.930 | 0.181 | 0.107 |
| 0.99 | 1.119 | 0.890 | 0.167 | 0.160 |
| 1.46 | 1.068 | 0.853 | 0.152 | 0.223 |
| 1.92 | 1.006 | 0.823 | 0.140 | 0.247 |
| 2.55 | 0.920 | 0.791 | 0.129 | 0.187 |
| 3.17 | 0.854 | 0.770 | 0.123 | 0.109 |
| 3.79 | 0.817 | 0.759 | 0.121 | 0.045 |
| 4.39 | 0.790 | 0.753 | 0.119 | 0.000 |

Hop 11 takes the ion from the site of atom 25 in cell [0 0 −1] to that of atom 17. At the highest image its neighbours are Si at 1.61, Li at 2.02, F at 2.26, F at 2.27, F at 2.57, F at 2.61 Å. The tries that converged had saddles at 0.377, 0.376 and 0.379 eV.

| Path (Å) | x | y | z | Energy (eV) |
| --- | --- | --- | --- | --- |
| 0.00 | 0.136 | 0.568 | -0.035 | 0.074 |
| 0.59 | 0.125 | 0.575 | -0.043 | 0.114 |
| 1.19 | 0.121 | 0.574 | -0.048 | 0.175 |
| 1.80 | 0.124 | 0.565 | -0.048 | 0.222 |
| 2.43 | 0.155 | 0.548 | -0.030 | 0.321 |
| 3.07 | 0.216 | 0.529 | -0.005 | 0.376 |
| 3.83 | 0.329 | 0.496 | 0.020 | 0.333 |
| 4.59 | 0.446 | 0.469 | 0.031 | 0.194 |
| 5.37 | 0.539 | 0.451 | 0.034 | 0.110 |

Hop 12 takes the ion from the site of atom 17 in cell [0 0 1] to that of atom 16. At the highest image its neighbours are Si at 1.60, F at 2.27, F at 2.29, Li at 2.57, F at 2.68, F at 2.84 Å. The tries that converged had saddles at 0.420, 0.419 and 0.420 eV.

| Path (Å) | x | y | z | Energy (eV) |
| --- | --- | --- | --- | --- |
| 0.00 | 0.536 | 0.433 | 1.030 | 0.001 |
| 0.80 | 0.517 | 0.434 | 1.039 | 0.068 |
| 1.60 | 0.544 | 0.437 | 1.026 | 0.180 |
| 2.41 | 0.609 | 0.433 | 0.981 | 0.344 |
| 3.23 | 0.657 | 0.430 | 0.916 | 0.419 |
| 4.17 | 0.671 | 0.439 | 0.837 | 0.378 |
| 5.11 | 0.653 | 0.456 | 0.791 | 0.241 |
| 6.06 | 0.656 | 0.465 | 0.795 | 0.149 |
| 7.01 | 0.673 | 0.466 | 0.808 | 0.074 |

Hop 13 takes the ion from the site of atom 24 in cell [−1 0 0] to that of atom 21. At the highest image its neighbours are Ti at 1.82, Li at 1.85, F at 2.41, F at 2.42, F at 2.56, F at 2.56 Å. The tries that converged had saddles at 0.398, 0.397 and 0.398 eV.

| Path (Å) | x | y | z | Energy (eV) |
| --- | --- | --- | --- | --- |
| 0.00 | -0.236 | 0.461 | 0.273 | 0.100 |
| 0.50 | -0.176 | 0.475 | 0.264 | 0.165 |
| 0.99 | -0.098 | 0.489 | 0.254 | 0.322 |
| 1.48 | -0.014 | 0.505 | 0.245 | 0.397 |
| 1.70 | 0.023 | 0.512 | 0.243 | 0.377 |
| 1.93 | 0.061 | 0.518 | 0.241 | 0.334 |
| 2.18 | 0.098 | 0.524 | 0.240 | 0.283 |
| 2.45 | 0.132 | 0.530 | 0.241 | 0.239 |
| 2.73 | 0.160 | 0.533 | 0.244 | 0.220 |

Hop 14 takes the ion from the site of atom 21 in cell [0 0 0] to that of atom 7. At the highest image its neighbours are Ti at 1.80, Na at 2.20, F at 2.43, F at 2.45, F at 2.60, F at 2.77 Å. The tries that converged had saddles at 0.282, 0.281 and 0.280 eV.

| Path (Å) | x | y | z | Energy (eV) |
| --- | --- | --- | --- | --- |
| 0.00 | 0.178 | 0.510 | 0.248 | 0.166 |
| 0.27 | 0.179 | 0.493 | 0.255 | 0.172 |
| 0.52 | 0.182 | 0.470 | 0.264 | 0.203 |
| 0.76 | 0.184 | 0.446 | 0.275 | 0.241 |
| 1.00 | 0.185 | 0.422 | 0.286 | 0.270 |
| 1.22 | 0.184 | 0.398 | 0.297 | 0.280 |
| 1.70 | 0.175 | 0.348 | 0.319 | 0.232 |
| 2.17 | 0.158 | 0.306 | 0.340 | 0.141 |
| 2.65 | 0.137 | 0.275 | 0.356 | 0.100 |

Hop 15 takes the ion from the site of atom 24 in cell [0 0 0] to that of atom 8. At the highest image its neighbours are Ti at 1.79, Na at 2.20, F at 2.46, F at 2.51, F at 2.70, F at 2.77 Å. The tries that converged had saddles at 0.226, 0.224 and 0.226 eV.

| Path (Å) | x | y | z | Energy (eV) |
| --- | --- | --- | --- | --- |
| 0.00 | 0.728 | 0.486 | 0.304 | 0.129 |
| 0.22 | 0.731 | 0.501 | 0.312 | 0.131 |
| 0.45 | 0.736 | 0.520 | 0.322 | 0.146 |
| 0.68 | 0.743 | 0.541 | 0.332 | 0.168 |
| 0.92 | 0.753 | 0.564 | 0.342 | 0.193 |
| 1.16 | 0.765 | 0.589 | 0.352 | 0.214 |
| 1.42 | 0.781 | 0.615 | 0.362 | 0.224 |
| 1.79 | 0.808 | 0.652 | 0.375 | 0.221 |
| 2.17 | 0.838 | 0.684 | 0.385 | 0.219 |

Hop 16 takes the ion from the site of atom 22 in cell [0 0 0] to that of atom 19. At the highest image its neighbours are Ti at 1.79, Na at 2.16, F at 2.43, F at 2.49, F at 2.61, Na at 2.85 Å. The tries that converged had saddles at 0.193, 0.194 and 0.193 eV.

| Path (Å) | x | y | z | Energy (eV) |
| --- | --- | --- | --- | --- |
| 0.00 | 0.709 | 0.053 | 0.731 | 0.189 |
| 0.39 | 0.733 | 0.062 | 0.706 | 0.189 |
| 0.79 | 0.755 | 0.069 | 0.675 | 0.193 |
| 1.08 | 0.770 | 0.072 | 0.651 | 0.183 |
| 1.36 | 0.784 | 0.074 | 0.628 | 0.160 |
| 1.63 | 0.794 | 0.074 | 0.606 | 0.135 |
| 1.89 | 0.803 | 0.073 | 0.588 | 0.115 |
| 2.12 | 0.808 | 0.071 | 0.571 | 0.102 |
| 2.36 | 0.812 | 0.068 | 0.557 | 0.099 |

Hop 17 takes the ion from the site of atom 20 in cell [1 0 0] to that of atom 8. At the highest image its neighbours are Ti at 1.77, F at 2.45, F at 2.47, Li at 2.50, F at 2.50, Na at 2.75 Å. The tries that converged had saddles at 0.296, 0.296 and 0.295 eV.

| Path (Å) | x | y | z | Energy (eV) |
| --- | --- | --- | --- | --- |
| 0.00 | 1.285 | 0.578 | 0.468 | 0.129 |
| 0.39 | 1.243 | 0.601 | 0.466 | 0.159 |
| 0.78 | 1.197 | 0.628 | 0.458 | 0.226 |
| 1.16 | 1.145 | 0.656 | 0.448 | 0.278 |
| 1.54 | 1.092 | 0.681 | 0.436 | 0.295 |
| 1.94 | 1.034 | 0.702 | 0.424 | 0.279 |
| 2.35 | 0.977 | 0.717 | 0.413 | 0.246 |
| 2.75 | 0.925 | 0.724 | 0.404 | 0.210 |
| 3.15 | 0.883 | 0.728 | 0.398 | 0.189 |

Hop 18 takes the ion from the site of atom 19 in cell [0 1 0] to that of atom 9. At the highest image its neighbours are Ti at 1.78, F at 2.41, F at 2.48, F at 2.52, Li at 2.65, F at 2.84 Å. The tries that converged had saddles at 0.444, 0.446 and 0.444 eV.

| Path (Å) | x | y | z | Energy (eV) |
| --- | --- | --- | --- | --- |
| 0.00 | 0.799 | 1.052 | 0.532 | 0.165 |
| 0.41 | 0.800 | 1.019 | 0.537 | 0.194 |
| 0.81 | 0.795 | 0.975 | 0.546 | 0.286 |
| 1.22 | 0.781 | 0.930 | 0.559 | 0.396 |
| 1.62 | 0.761 | 0.886 | 0.574 | 0.444 |
| 2.05 | 0.731 | 0.842 | 0.591 | 0.396 |
| 2.48 | 0.693 | 0.803 | 0.606 | 0.298 |
| 2.91 | 0.651 | 0.772 | 0.618 | 0.215 |
| 3.35 | 0.621 | 0.760 | 0.625 | 0.189 |

Hop 19 takes the ion from the site of atom 7 in cell [1 0 0] to that of atom 5. At the highest image its neighbours are Ti at 1.76, Li at 2.29, F at 2.40, F at 2.55, F at 2.56, F at 2.83 Å. The tries that converged had saddles at 0.466, 0.472 and 0.466 eV.

| Path (Å) | x | y | z | Energy (eV) |
| --- | --- | --- | --- | --- |
| 0.00 | 1.102 | 0.264 | 0.375 | 0.453 |
| 0.40 | 1.064 | 0.271 | 0.391 | 0.453 |
| 0.79 | 1.025 | 0.284 | 0.411 | 0.461 |
| 1.16 | 0.988 | 0.303 | 0.432 | 0.466 |
| 1.57 | 0.951 | 0.329 | 0.457 | 0.437 |
| 1.96 | 0.920 | 0.357 | 0.480 | 0.366 |
| 2.35 | 0.891 | 0.384 | 0.501 | 0.273 |
| 2.73 | 0.865 | 0.409 | 0.519 | 0.194 |
| 3.12 | 0.852 | 0.428 | 0.534 | 0.165 |

Hop 20 takes the ion from the site of atom 21 in cell [1 0 0] to that of atom 8. At the highest image its neighbours are Ti at 1.80, Na at 2.33, F at 2.39, F at 2.42, F at 2.55, F at 2.58 Å. The tries that converged had saddles at 0.393, 0.393 and 0.399 eV.

| Path (Å) | x | y | z | Energy (eV) |
| --- | --- | --- | --- | --- |
| 0.00 | 1.182 | 0.539 | 0.240 | 0.130 |
| 0.41 | 1.166 | 0.562 | 0.252 | 0.160 |
| 0.82 | 1.143 | 0.595 | 0.269 | 0.253 |
| 1.23 | 1.115 | 0.629 | 0.288 | 0.351 |
| 1.65 | 1.082 | 0.662 | 0.310 | 0.393 |
| 2.10 | 1.038 | 0.694 | 0.335 | 0.348 |
| 2.56 | 0.987 | 0.715 | 0.358 | 0.243 |
| 3.01 | 0.938 | 0.728 | 0.379 | 0.140 |
| 3.47 | 0.897 | 0.733 | 0.395 | 0.097 |

Hop 21 takes the ion from the site of atom 10 in cell [0 1 0] to that of atom 6. At the highest image its neighbours are Ti at 1.77, F at 2.47, F at 2.47, F at 2.52, Li at 2.64, F at 2.75 Å. The tries that converged had saddles at 0.555, 0.556 and 0.555 eV.

| Path (Å) | x | y | z | Energy (eV) |
| --- | --- | --- | --- | --- |
| 0.00 | 0.376 | 1.226 | 0.601 | 0.451 |
| 0.45 | 0.364 | 1.201 | 0.585 | 0.468 |
| 0.90 | 0.350 | 1.162 | 0.562 | 0.525 |
| 1.34 | 0.344 | 1.119 | 0.539 | 0.555 |
| 1.76 | 0.341 | 1.075 | 0.518 | 0.502 |
| 2.16 | 0.340 | 1.032 | 0.501 | 0.381 |
| 2.56 | 0.343 | 0.991 | 0.486 | 0.249 |
| 2.94 | 0.348 | 0.958 | 0.474 | 0.159 |
| 3.31 | 0.355 | 0.936 | 0.464 | 0.128 |

Hop 22 takes the ion from the site of atom 19 in cell [0 1 0] to that of atom 6. At the highest image its neighbours are Ti at 1.81, Li at 1.95, F at 2.52, F at 2.53, F at 2.72, F at 2.76 Å. The tries that converged had saddles at 0.451, 0.451 and 0.451 eV.

| Path (Å) | x | y | z | Energy (eV) |
| --- | --- | --- | --- | --- |
| 0.00 | 0.776 | 1.056 | 0.523 | 0.451 |
| 0.36 | 0.736 | 1.049 | 0.506 | 0.448 |
| 0.72 | 0.690 | 1.039 | 0.490 | 0.443 |
| 1.07 | 0.640 | 1.025 | 0.477 | 0.434 |
| 1.43 | 0.586 | 1.008 | 0.467 | 0.408 |
| 1.78 | 0.532 | 0.990 | 0.460 | 0.350 |
| 2.13 | 0.478 | 0.974 | 0.456 | 0.277 |
| 2.47 | 0.425 | 0.960 | 0.455 | 0.216 |
| 2.82 | 0.378 | 0.947 | 0.456 | 0.189 |

Hop 23 takes the ion from the site of atom 24 in cell [−1 0 0] to that of atom 7. At the highest image its neighbours are Ti at 1.76, Li at 2.43, F at 2.47, F at 2.47, F at 2.51, F at 2.65 Å. The tries that converged had saddles at 0.363, 0.361 and 0.360 eV.

| Path (Å) | x | y | z | Energy (eV) |
| --- | --- | --- | --- | --- |
| 0.00 | -0.281 | 0.446 | 0.293 | 0.165 |
| 0.37 | -0.274 | 0.421 | 0.308 | 0.175 |
| 0.74 | -0.258 | 0.392 | 0.323 | 0.210 |
| 1.11 | -0.227 | 0.363 | 0.337 | 0.266 |
| 1.49 | -0.181 | 0.336 | 0.348 | 0.329 |
| 1.87 | -0.127 | 0.311 | 0.356 | 0.360 |
| 2.35 | -0.054 | 0.284 | 0.363 | 0.328 |
| 2.82 | 0.022 | 0.265 | 0.367 | 0.257 |
| 3.30 | 0.090 | 0.254 | 0.370 | 0.220 |

Hop 24 takes the ion from the site of atom 20 in cell [0 0 0] to that of atom 6. At the highest image its neighbours are Ti at 2.10, Ti at 2.22, F at 2.49, Na at 2.53, F at 2.55, F at 2.74 Å. The tries that converged had saddles at 0.955, 0.955 and 0.955 eV.

| Path (Å) | x | y | z | Energy (eV) |
| --- | --- | --- | --- | --- |
| 0.00 | 0.319 | 0.580 | 0.457 | 0.451 |
| 1.22 | 0.323 | 0.588 | 0.462 | 0.421 |
| 2.45 | 0.318 | 0.586 | 0.469 | 0.264 |
| 3.66 | 0.310 | 0.636 | 0.471 | 0.600 |
| 4.87 | 0.292 | 0.728 | 0.480 | 0.955 |
| 5.57 | 0.303 | 0.786 | 0.481 | 0.871 |
| 6.26 | 0.309 | 0.840 | 0.474 | 0.570 |
| 6.95 | 0.318 | 0.887 | 0.466 | 0.280 |
| 7.65 | 0.338 | 0.918 | 0.463 | 0.189 |

Hop 25 takes the ion from the site of atom 9 in cell [0 0 0] to that of atom 5. At the highest image its neighbours are Li at 1.91, Ti at 1.98, F at 2.45, F at 2.54, F at 2.62, F at 2.80 Å. The tries that converged had saddles at 1.026, 1.025 and 1.025 eV.

| Path (Å) | x | y | z | Energy (eV) |
| --- | --- | --- | --- | --- |
| 0.00 | 0.626 | 0.746 | 0.631 | 0.451 |
| 1.49 | 0.631 | 0.744 | 0.629 | 0.430 |
| 2.98 | 0.660 | 0.736 | 0.612 | 0.312 |
| 4.46 | 0.753 | 0.648 | 0.561 | 1.025 |
| 5.08 | 0.774 | 0.607 | 0.559 | 0.920 |
| 5.71 | 0.792 | 0.564 | 0.556 | 0.663 |
| 6.34 | 0.809 | 0.517 | 0.552 | 0.391 |
| 6.96 | 0.824 | 0.474 | 0.546 | 0.207 |
| 7.58 | 0.836 | 0.452 | 0.540 | 0.165 |

Hop 26 takes the ion from the site of atom 12 in cell [0 1 0] to that of atom 8. At the highest image its neighbours are Li at 1.77, Na at 2.19, F at 2.47, Si at 2.47, F at 2.54, Ti at 2.81 Å. The tries that converged had saddles at 1.290, 1.287 and 1.284 eV.

| Path (Å) | x | y | z | Energy (eV) |
| --- | --- | --- | --- | --- |
| 0.00 | 0.747 | 1.028 | 0.258 | 0.130 |
| 0.50 | 0.775 | 1.003 | 0.265 | 0.175 |
| 1.00 | 0.805 | 0.973 | 0.271 | 0.295 |
| 1.50 | 0.835 | 0.936 | 0.277 | 0.489 |
| 2.00 | 0.859 | 0.892 | 0.292 | 0.898 |
| 2.51 | 0.867 | 0.849 | 0.321 | 1.284 |
| 3.20 | 0.891 | 0.784 | 0.352 | 0.654 |
| 3.90 | 0.892 | 0.759 | 0.375 | 0.242 |
| 4.59 | 0.889 | 0.747 | 0.388 | 0.117 |

Hop 27 takes the ion from the site of atom 20 in cell [0 0 0] to that of atom 9. At the highest image its neighbours are Li at 1.89, Ti at 2.25, Ti at 2.41, F at 2.44, F at 2.69, F at 2.77 Å. The tries that converged had saddles at 1.025, 1.020 and 1.025 eV.

| Path (Å) | x | y | z | Energy (eV) |
| --- | --- | --- | --- | --- |
| 0.00 | 0.319 | 0.564 | 0.467 | 0.167 |
| 0.55 | 0.321 | 0.574 | 0.474 | 0.196 |
| 1.13 | 0.324 | 0.594 | 0.485 | 0.343 |
| 1.72 | 0.333 | 0.624 | 0.499 | 0.682 |
| 2.30 | 0.368 | 0.669 | 0.519 | 1.020 |
| 2.98 | 0.435 | 0.701 | 0.546 | 0.739 |
| 3.66 | 0.497 | 0.718 | 0.573 | 0.451 |
| 4.33 | 0.557 | 0.731 | 0.602 | 0.266 |
| 5.03 | 0.612 | 0.743 | 0.629 | 0.188 |

Hop 28 takes the ion from the site of atom 24 in cell [0 0 0] to that of atom 5. At the highest image its neighbours are Ti at 1.76, Li at 2.49, F at 2.53, F at 2.55, F at 2.59, F at 2.74 Å. The tries that converged had saddles at 0.536, 0.536 and 0.536 eV.

| Path (Å) | x | y | z | Energy (eV) |
| --- | --- | --- | --- | --- |
| 0.00 | 0.729 | 0.454 | 0.273 | 0.451 |
| 0.62 | 0.715 | 0.440 | 0.293 | 0.444 |
| 1.25 | 0.700 | 0.413 | 0.333 | 0.445 |
| 1.86 | 0.708 | 0.398 | 0.379 | 0.498 |
| 2.47 | 0.728 | 0.402 | 0.426 | 0.536 |
| 2.98 | 0.753 | 0.412 | 0.465 | 0.501 |
| 3.49 | 0.791 | 0.421 | 0.500 | 0.403 |
| 4.01 | 0.836 | 0.427 | 0.531 | 0.278 |
| 4.52 | 0.875 | 0.435 | 0.553 | 0.219 |

Hop 29 takes the ion from the site of atom 13 in cell [0 0 0] to that of atom 9. At the highest image its neighbours are Li at 1.95, Si at 2.02, Ti at 2.33, F at 2.38, F at 2.41, F at 2.50 Å. The tries that converged had saddles at 1.008 and 1.008 eV.

| Path (Å) | x | y | z | Energy (eV) |
| --- | --- | --- | --- | --- |
| 0.00 | 0.249 | 0.547 | 0.744 | 0.166 |
| 0.83 | 0.297 | 0.581 | 0.733 | 0.293 |
| 1.66 | 0.355 | 0.625 | 0.723 | 0.651 |
| 2.49 | 0.411 | 0.678 | 0.705 | 1.008 |
| 3.41 | 0.484 | 0.718 | 0.663 | 0.493 |
| 4.31 | 0.565 | 0.734 | 0.646 | 0.172 |
| 5.19 | 0.611 | 0.744 | 0.638 | 0.167 |
| 6.10 | 0.601 | 0.742 | 0.637 | 0.161 |
| 7.00 | 0.605 | 0.745 | 0.636 | 0.117 |

Hop 30 takes the ion from the site of atom 28 in cell [0 0 0] to that of atom 22. At the highest image its neighbours are Li at 1.95, Si at 2.19, Ti at 2.30, F at 2.43, F at 2.49, F at 2.54 Å.

| Path (Å) | x | y | z | Energy (eV) |
| --- | --- | --- | --- | --- |
| 0.00 | 0.321 | 0.267 | 0.876 | 0.099 |
| 0.60 | 0.358 | 0.252 | 0.863 | 0.165 |
| 1.20 | 0.406 | 0.237 | 0.849 | 0.377 |
| 1.80 | 0.452 | 0.221 | 0.831 | 0.698 |
| 2.40 | 0.488 | 0.182 | 0.806 | 1.087 |
| 3.10 | 0.544 | 0.125 | 0.789 | 0.677 |
| 3.79 | 0.604 | 0.086 | 0.783 | 0.344 |
| 4.49 | 0.643 | 0.061 | 0.779 | 0.152 |
| 5.19 | 0.672 | 0.048 | 0.774 | 0.074 |

Hop 32 takes the ion from the site of atom 19 in cell [0 1 0] to that of atom 8. At the highest image its neighbours are Li at 1.89, Ti at 2.33, Ti at 2.49, F at 2.51, Na at 2.61, F at 2.62 Å. The tries that converged had saddles at 1.077, 1.080 and 1.086 eV.

| Path (Å) | x | y | z | Energy (eV) |
| --- | --- | --- | --- | --- |
| 0.00 | 0.818 | 1.052 | 0.530 | 0.129 |
| 0.58 | 0.817 | 1.023 | 0.516 | 0.166 |
| 1.15 | 0.811 | 0.978 | 0.499 | 0.316 |
| 1.73 | 0.804 | 0.928 | 0.482 | 0.534 |
| 2.31 | 0.801 | 0.878 | 0.467 | 0.805 |
| 2.89 | 0.822 | 0.823 | 0.449 | 1.077 |
| 3.62 | 0.867 | 0.774 | 0.423 | 0.577 |
| 4.34 | 0.889 | 0.757 | 0.404 | 0.260 |
| 5.06 | 0.903 | 0.746 | 0.394 | 0.189 |

Hop 33 takes the ion from the site of atom 10 in cell [0 0 0] to that of atom 5. At the highest image its neighbours are Li at 1.93, Ti at 2.08, F at 2.43, Ti at 2.53, Na at 2.66, F at 2.75 Å. The tries that converged had saddles at 0.988, 0.988 and 0.988 eV.

| Path (Å) | x | y | z | Energy (eV) |
| --- | --- | --- | --- | --- |
| 0.00 | 0.402 | 0.248 | 0.609 | 0.451 |
| 1.31 | 0.408 | 0.252 | 0.608 | 0.415 |
| 2.62 | 0.441 | 0.254 | 0.601 | 0.245 |
| 3.93 | 0.555 | 0.278 | 0.579 | 0.655 |
| 5.22 | 0.668 | 0.307 | 0.545 | 0.988 |
| 6.14 | 0.733 | 0.370 | 0.526 | 0.638 |
| 7.05 | 0.788 | 0.411 | 0.531 | 0.309 |
| 7.98 | 0.821 | 0.430 | 0.536 | 0.201 |
| 8.90 | 0.835 | 0.438 | 0.536 | 0.130 |

Hop 34 takes the ion from the site of atom 22 in cell [0 1 0] to that of atom 14. At the highest image its neighbours are Li at 1.78, Na at 2.19, F at 2.52, Si at 2.58, F at 2.58, Ti at 2.68 Å. The tries that converged had saddles at 1.279, 1.278 and 1.285 eV.

| Path (Å) | x | y | z | Energy (eV) |
| --- | --- | --- | --- | --- |
| 0.00 | 0.681 | 1.037 | 0.773 | 0.002 |
| 0.53 | 0.654 | 1.013 | 0.780 | 0.049 |
| 1.06 | 0.619 | 0.980 | 0.788 | 0.178 |
| 1.62 | 0.582 | 0.936 | 0.796 | 0.398 |
| 2.17 | 0.548 | 0.882 | 0.810 | 0.832 |
| 2.72 | 0.530 | 0.832 | 0.838 | 1.278 |
| 3.37 | 0.506 | 0.769 | 0.862 | 0.650 |
| 4.02 | 0.501 | 0.742 | 0.882 | 0.210 |
| 4.67 | 0.500 | 0.727 | 0.895 | 0.101 |

Hop 35 takes the ion from the site of atom 28 in cell [0 0 −1] to that of atom 26. At the highest image its neighbours are Li at 1.75, Na at 2.23, F at 2.48, Si at 2.61, F at 2.72, F at 2.78 Å.

| Path (Å) | x | y | z | Energy (eV) |
| --- | --- | --- | --- | --- |
| 0.00 | 0.316 | 0.268 | -0.120 | 0.109 |
| 0.66 | 0.352 | 0.259 | -0.100 | 0.191 |
| 1.33 | 0.397 | 0.248 | -0.075 | 0.397 |
| 1.99 | 0.456 | 0.224 | -0.043 | 0.929 |
| 2.64 | 0.502 | 0.167 | -0.013 | 1.605 |
| 3.20 | 0.567 | 0.126 | 0.008 | 1.058 |
| 3.76 | 0.611 | 0.088 | 0.024 | 0.290 |
| 4.31 | 0.619 | 0.066 | 0.032 | 0.123 |
| 4.84 | 0.624 | 0.053 | 0.037 | 0.075 |

Hop 36 takes the ion from the site of atom 27 in cell [−1 0 0] to that of atom 7. At the highest image its neighbours are Si at 1.85, Ti at 2.24, Na at 2.28, F at 2.33, F at 2.34, F at 2.45 Å. The tries that converged had saddles at 1.017, 1.017 and 1.020 eV.

| Path (Å) | x | y | z | Energy (eV) |
| --- | --- | --- | --- | --- |
| 0.00 | 0.000 | 0.226 | 0.111 | 0.166 |
| 0.73 | 0.010 | 0.228 | 0.131 | 0.255 |
| 1.45 | 0.021 | 0.228 | 0.163 | 0.532 |
| 2.16 | 0.030 | 0.230 | 0.199 | 0.871 |
| 2.86 | 0.039 | 0.239 | 0.236 | 1.017 |
| 3.72 | 0.076 | 0.253 | 0.290 | 0.805 |
| 4.58 | 0.106 | 0.248 | 0.331 | 0.405 |
| 5.44 | 0.116 | 0.248 | 0.350 | 0.138 |
| 6.29 | 0.118 | 0.250 | 0.361 | 0.001 |

Hop 37 takes the ion from the site of atom 28 in cell [0 1 0] to that of atom 18. At the highest image its neighbours are Li at 1.91, Si at 2.28, Si at 2.38, Na at 2.39, F at 2.48, F at 2.52 Å. The tries that converged had saddles at 1.397, 1.388 and 1.390 eV.

| Path (Å) | x | y | z | Energy (eV) |
| --- | --- | --- | --- | --- |
| 0.00 | 0.306 | 1.271 | 0.880 | 0.074 |
| 0.54 | 0.295 | 1.265 | 0.886 | 0.112 |
| 1.09 | 0.276 | 1.257 | 0.897 | 0.274 |
| 1.64 | 0.245 | 1.243 | 0.911 | 0.696 |
| 2.18 | 0.198 | 1.200 | 0.926 | 1.388 |
| 3.10 | 0.140 | 1.134 | 0.945 | 0.853 |
| 4.00 | 0.117 | 1.076 | 0.950 | 0.549 |
| 4.90 | 0.094 | 1.014 | 0.960 | 0.230 |
| 5.79 | 0.075 | 0.959 | 0.975 | 0.074 |

Hop 38 takes the ion from the site of atom 26 in cell [0 0 1] to that of atom 22. At the highest image its neighbours are Li at 1.79, Na at 2.30, Na at 2.33, F at 2.52, Si at 2.60, F at 2.66 Å. The tries that converged had saddles at 1.264, 1.264 and 1.263 eV.

| Path (Å) | x | y | z | Energy (eV) |
| --- | --- | --- | --- | --- |
| 0.00 | 0.631 | 0.051 | 1.030 | 0.098 |
| 0.71 | 0.672 | 0.046 | 0.996 | 0.174 |
| 1.41 | 0.714 | 0.037 | 0.963 | 0.340 |
| 2.12 | 0.748 | 0.031 | 0.928 | 0.677 |
| 2.81 | 0.734 | 0.035 | 0.873 | 1.263 |
| 3.31 | 0.712 | 0.033 | 0.834 | 1.032 |
| 3.81 | 0.686 | 0.031 | 0.798 | 0.423 |
| 4.31 | 0.677 | 0.035 | 0.781 | 0.158 |
| 4.81 | 0.674 | 0.037 | 0.770 | 0.109 |

Hop 39 takes the ion from the site of atom 23 in cell [1 −1 0] to that of atom 22. At the highest image its neighbours are Na at 2.25, Ti at 2.34, Na at 2.36, Ti at 2.52, F at 2.54, F at 2.55 Å. The tries that converged had saddles at 1.275, 1.273 and 1.276 eV.

| Path (Å) | x | y | z | Energy (eV) |
| --- | --- | --- | --- | --- |
| 0.00 | 1.211 | -0.042 | 0.717 | 0.099 |
| 0.88 | 1.174 | -0.033 | 0.705 | 0.231 |
| 1.75 | 1.125 | -0.023 | 0.691 | 0.565 |
| 2.61 | 1.006 | -0.010 | 0.685 | 1.273 |
| 3.19 | 0.923 | -0.002 | 0.699 | 1.005 |
| 3.77 | 0.860 | 0.010 | 0.720 | 0.686 |
| 4.33 | 0.804 | 0.022 | 0.739 | 0.443 |
| 4.89 | 0.749 | 0.031 | 0.755 | 0.279 |
| 5.47 | 0.705 | 0.034 | 0.769 | 0.220 |

Hop 40 takes the ion from the site of atom 23 in cell [0 0 0] to that of atom 14. At the highest image its neighbours are Li at 2.02, Ti at 2.15, Si at 2.27, F at 2.39, F at 2.44, F at 2.49 Å. The tries that converged had saddles at 1.131, 1.131 and 1.131 eV.

| Path (Å) | x | y | z | Energy (eV) |
| --- | --- | --- | --- | --- |
| 0.00 | 0.223 | 0.948 | 0.725 | 0.002 |
| 0.75 | 0.248 | 0.920 | 0.738 | 0.122 |
| 1.51 | 0.288 | 0.883 | 0.754 | 0.444 |
| 2.26 | 0.339 | 0.842 | 0.772 | 0.860 |
| 3.01 | 0.389 | 0.799 | 0.795 | 1.131 |
| 3.99 | 0.433 | 0.753 | 0.843 | 0.502 |
| 4.98 | 0.488 | 0.734 | 0.880 | 0.137 |
| 5.98 | 0.485 | 0.732 | 0.887 | 0.213 |
| 6.97 | 0.483 | 0.731 | 0.890 | 0.219 |

Hop 41 takes the ion from the site of atom 23 in cell [0 0 0] to that of atom 18. At the highest image its neighbours are Li at 1.73, Na at 2.10, Na at 2.22, F at 2.58, F at 2.64, F at 2.77 Å.

| Path (Å) | x | y | z | Energy (eV) |
| --- | --- | --- | --- | --- |
| 0.00 | 0.226 | 0.952 | 0.720 | 0.074 |
| 0.82 | 0.231 | 0.956 | 0.728 | 0.142 |
| 1.66 | 0.228 | 0.959 | 0.744 | 0.329 |
| 2.49 | 0.175 | 0.963 | 0.795 | 1.273 |
| 3.31 | 0.117 | 0.971 | 0.856 | 1.558 |
| 3.87 | 0.088 | 0.975 | 0.899 | 1.351 |
| 4.43 | 0.064 | 0.976 | 0.940 | 0.564 |
| 4.99 | 0.063 | 0.966 | 0.958 | 0.290 |
| 5.56 | 0.065 | 0.956 | 0.972 | 0.219 |

Hop 42 takes the ion from the site of atom 11 in cell [0 0 0] to that of atom 8. At the highest image its neighbours are Si at 1.98, Ti at 2.15, Na at 2.25, F at 2.34, F at 2.37, F at 2.46 Å. The tries that converged had saddles at 1.194, 1.196 and 1.195 eV.

| Path (Å) | x | y | z | Energy (eV) |
| --- | --- | --- | --- | --- |
| 0.00 | 0.811 | 0.770 | 0.128 | 0.130 |
| 0.74 | 0.819 | 0.767 | 0.153 | 0.255 |
| 1.48 | 0.833 | 0.769 | 0.187 | 0.609 |
| 2.23 | 0.853 | 0.770 | 0.226 | 1.000 |
| 2.98 | 0.879 | 0.757 | 0.268 | 1.194 |
| 3.71 | 0.881 | 0.742 | 0.315 | 0.901 |
| 4.44 | 0.883 | 0.743 | 0.350 | 0.480 |
| 5.17 | 0.887 | 0.744 | 0.374 | 0.176 |
| 5.90 | 0.893 | 0.742 | 0.388 | 0.075 |

Hop 43 takes the ion from the site of atom 9 in cell [0 0 0] to that of atom 8. At the highest image its neighbours are Ti at 2.00, Ti at 2.35, F at 2.49, F at 2.51, F at 2.57, Li at 2.66 Å. The tries that converged had saddles at 0.838, 0.837 and 0.839 eV.

| Path (Å) | x | y | z | Energy (eV) |
| --- | --- | --- | --- | --- |
| 0.00 | 0.632 | 0.751 | 0.627 | 0.129 |
| 0.58 | 0.643 | 0.746 | 0.618 | 0.154 |
| 1.14 | 0.662 | 0.744 | 0.599 | 0.285 |
| 1.69 | 0.686 | 0.747 | 0.571 | 0.514 |
| 2.22 | 0.712 | 0.750 | 0.541 | 0.737 |
| 2.75 | 0.740 | 0.746 | 0.514 | 0.837 |
| 3.73 | 0.806 | 0.736 | 0.455 | 0.677 |
| 4.70 | 0.862 | 0.744 | 0.411 | 0.284 |
| 5.66 | 0.890 | 0.741 | 0.395 | 0.166 |

Hop 45 takes the ion from the site of atom 18 in cell [0 0 0] to that of atom 14. At the highest image its neighbours are Si at 1.99, Li at 2.12, Si at 2.18, F at 2.38, F at 2.48, Na at 2.51 Å.

| Path (Å) | x | y | z | Energy (eV) |
| --- | --- | --- | --- | --- |
| 0.00 | 0.073 | 0.956 | 0.978 | 0.001 |
| 1.27 | 0.099 | 0.929 | 0.979 | 0.147 |
| 2.53 | 0.150 | 0.875 | 0.984 | 0.606 |
| 3.80 | 0.215 | 0.796 | 0.971 | 1.470 |
| 5.00 | 0.311 | 0.768 | 0.938 | 0.996 |
| 6.20 | 0.402 | 0.751 | 0.914 | 0.531 |
| 7.38 | 0.482 | 0.730 | 0.896 | 0.245 |
| 8.56 | 0.487 | 0.723 | 0.895 | 0.174 |
| 9.74 | 0.491 | 0.721 | 0.894 | 0.074 |

Hop 46 takes the ion from the site of atom 23 in cell [1 −1 0] to that of atom 19. At the highest image its neighbours are Ti at 2.16, Ti at 2.28, Li at 2.34, Na at 2.45, F at 2.55, F at 2.55 Å. The tries that converged had saddles at 0.925, 0.924 and 0.925 eV.

| Path (Å) | x | y | z | Energy (eV) |
| --- | --- | --- | --- | --- |
| 0.00 | 1.214 | -0.048 | 0.708 | 0.189 |
| 0.60 | 1.184 | -0.047 | 0.688 | 0.233 |
| 1.20 | 1.152 | -0.039 | 0.664 | 0.362 |
| 1.80 | 1.119 | -0.025 | 0.638 | 0.576 |
| 2.40 | 1.080 | -0.009 | 0.613 | 0.805 |
| 3.02 | 1.022 | 0.003 | 0.594 | 0.924 |
| 3.80 | 0.938 | 0.018 | 0.574 | 0.682 |
| 4.58 | 0.881 | 0.037 | 0.555 | 0.343 |
| 5.36 | 0.831 | 0.052 | 0.539 | 0.219 |

Hop 48 takes the ion from the site of atom 15 in cell [1 0 0] to that of atom 8. At the highest image its neighbours are Li at 1.95, Si at 2.10, Ti at 2.34, F at 2.38, F at 2.44, F at 2.44 Å. The tries that converged had saddles at 1.181, 1.181 and 1.183 eV.

| Path (Å) | x | y | z | Energy (eV) |
| --- | --- | --- | --- | --- |
| 0.00 | 1.173 | 0.945 | 0.206 | 0.131 |
| 0.65 | 1.146 | 0.915 | 0.224 | 0.218 |
| 1.30 | 1.109 | 0.882 | 0.242 | 0.474 |
| 1.96 | 1.068 | 0.848 | 0.260 | 0.843 |
| 2.63 | 1.037 | 0.806 | 0.288 | 1.181 |
| 3.23 | 1.018 | 0.776 | 0.323 | 0.813 |
| 3.84 | 0.981 | 0.765 | 0.349 | 0.385 |
| 4.44 | 0.936 | 0.755 | 0.370 | 0.088 |
| 5.03 | 0.903 | 0.747 | 0.386 | 0.001 |

A hop's forward barrier is its saddle less its start, and its backward one the saddle less its end. The last column is the furthest that any other atom ends from where it began, which is large when the hop rearranges its surroundings.

| Hop | Length (Å) | Start (eV) | Saddle (eV) | End (eV) | Forward (eV) | Back (eV) | Steps | Others move (Å) |
| --- | --- | --- | --- | --- | --- | --- | --- | --- |
| 1 | 2.35 | 0.117 | 0.117 | 0.109 | 0.000 | 0.007 | 45 | 0.24 |
| 2 | 2.36 | 0.001 | ends merged | 0.000 |  |  |  | 0.04 |
| 3 | 2.36 | 0.117 | 0.321 | 0.001 | 0.204 | 0.321 | 75 | 1.77 |
| 4 | 2.37 | 0.075 | 0.171 | 0.117 | 0.096 | 0.054 | 59 | 0.57 |
| 5 | 2.37 | 0.002 | 0.168 | 0.109 | 0.167 | 0.059 | 88 | 0.85 |
| 6 | 2.38 | 0.076 | 0.211 | 0.109 | 0.135 | 0.101 | 183 | 0.82 |
| 7 | 2.39 | 0.074 | ends merged | 0.075 |  |  |  | 0.07 |
| 8 | 2.39 | 0.074 | 0.242 | 0.001 | 0.168 | 0.240 | 82 | 2.21 |
| 9 | 2.40 | 0.117 | 0.269 | 0.002 | 0.152 | 0.267 | 65 | 0.57 |
| 10 | 2.41 | 0.074 | 0.247 | 0.000 | 0.173 | 0.247 | 73 | 2.01 |
| 11 | 2.42 | 0.074 | 0.376 | 0.110 | 0.302 | 0.267 | 118 | 1.96 |
| 12 | 2.42 | 0.001 | 0.419 | 0.074 | 0.419 | 0.346 | 111 | 2.18 |
| 13 | 2.53 | 0.100 | 0.397 | 0.220 | 0.297 | 0.177 | 65 | 0.48 |
| 14 | 2.55 | 0.166 | 0.280 | 0.100 | 0.114 | 0.179 | 61 | 0.35 |
| 15 | 2.55 | 0.129 | 0.224 | 0.219 | 0.095 | 0.005 | 55 | 0.40 |
| 16 | 2.55 | 0.189 | 0.193 | 0.099 | 0.004 | 0.094 | 49 | 0.39 |
| 17 | 2.61 | 0.129 | 0.295 | 0.189 | 0.167 | 0.107 | 52 | 0.48 |
| 18 | 2.64 | 0.165 | 0.444 | 0.189 | 0.279 | 0.255 | 67 | 0.42 |
| 19 | 2.65 | 0.453 | 0.466 | 0.165 | 0.013 | 0.300 | 67 | 0.50 |
| 20 | 2.66 | 0.130 | 0.393 | 0.097 | 0.263 | 0.295 | 58 | 0.43 |
| 21 | 2.67 | 0.451 | 0.555 | 0.128 | 0.104 | 0.426 | 59 | 0.53 |
| 22 | 2.68 | 0.451 | 0.451 | 0.189 | 0.000 | 0.262 | 52 | 0.51 |
| 23 | 2.68 | 0.165 | 0.360 | 0.220 | 0.195 | 0.141 | 68 | 0.59 |
| 24 | 2.73 | 0.451 | 0.955 | 0.189 | 0.505 | 0.766 | 269 | 0.48 |
| 25 | 2.74 | 0.451 | 1.025 | 0.165 | 0.574 | 0.859 | 211 | 0.39 |
| 26 | 2.76 | 0.130 | 1.284 | 0.117 | 1.155 | 1.167 | 106 | 0.44 |
| 27 | 2.77 | 0.167 | 1.020 | 0.188 | 0.854 | 0.832 | 80 | 0.44 |
| 28 | 2.77 | 0.451 | 0.536 | 0.219 | 0.085 | 0.317 | 135 | 0.59 |
| 29 | 2.80 | 0.166 | 1.008 | 0.117 | 0.842 | 0.891 | 326 | 0.46 |
| 30 | 2.81 | 0.099 | 1.087 | 0.074 | 0.988 | 1.012 | 153 | 0.37 |
| 31 | 2.82 | did not converge |  |  |  |  |  |  |
| 32 | 2.82 | 0.129 | 1.077 | 0.189 | 0.948 | 0.887 | 104 | 0.44 |
| 33 | 2.83 | 0.451 | 0.988 | 0.130 | 0.537 | 0.857 | 223 | 0.39 |
| 34 | 2.84 | 0.002 | 1.278 | 0.101 | 1.276 | 1.177 | 86 | 0.43 |
| 35 | 2.85 | 0.109 | 1.605 | 0.075 | 1.496 | 1.530 | 86 | 0.92 |
| 36 | 2.86 | 0.166 | 1.017 | 0.001 | 0.851 | 1.016 | 118 | 0.44 |
| 37 | 2.86 | 0.074 | 1.388 | 0.074 | 1.314 | 1.314 | 208 | 2.01 |
| 38 | 2.86 | 0.098 | 1.263 | 0.109 | 1.165 | 1.154 | 108 | 0.86 |
| 39 | 2.87 | 0.099 | 1.273 | 0.220 | 1.174 | 1.053 | 131 | 0.53 |
| 40 | 2.88 | 0.002 | 1.131 | 0.219 | 1.129 | 0.911 | 201 | 0.47 |
| 41 | 2.89 | 0.074 | 1.558 | 0.219 | 1.483 | 1.339 | 81 | 2.00 |
| 42 | 2.91 | 0.130 | 1.194 | 0.075 | 1.065 | 1.119 | 117 | 0.38 |
| 43 | 2.91 | 0.129 | 0.837 | 0.166 | 0.708 | 0.671 | 125 | 0.36 |
| 44 | 2.91 | did not converge |  |  |  |  |  |  |
| 45 | 2.92 | 0.001 | 1.470 | 0.074 | 1.469 | 1.396 | 327 | 2.03 |
| 46 | 2.92 | 0.189 | 0.924 | 0.219 | 0.735 | 0.705 | 107 | 0.54 |
| 47 | 2.93 | did not converge |  |  |  |  |  |  |
| 48 | 2.93 | 0.131 | 1.181 | 0.001 | 1.050 | 1.180 | 113 | 1.80 |

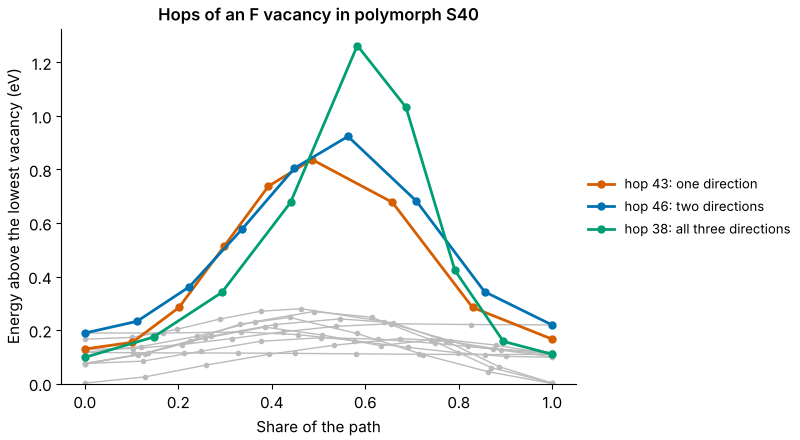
The energy along the ten lowest hops of an F vacancy in polymorph S40, and 3 more that open a way across, with a point for each image of the band. Those whose ends merged are left out. The coloured ones are those that first open a way across the crystal.

The ends also give a vacancy's energy on each kind of site. Where the lowest and highest differ, the vacancy can relax in more than one way.

| Atoms | Lowest end (eV) | Highest end (eV) |
| --- | --- | --- |
| 15 and 16 | 0.000 | 0.001 |
| 14 and 27 | 0.000 | 0.002 |
| 17 and 18 | 0.074 | 0.074 |
| 11 and 28 | 0.074 | 0.076 |
| 21 and 22 | 0.097 | 0.101 |
| 25 and 26 | 0.109 | 0.110 |
| 12 and 13 | 0.117 | 0.117 |
| 8 and 10 | 0.128 | 0.131 |
| 7 and 9 | 0.165 | 0.167 |
| 19 and 20 | 0.188 | 0.189 |
| 23 and 24 | 0.219 | 0.220 |
| 5 and 6 | 0.451 | 0.453 |

An easy hop may only rattle a vacancy between two sites. So the hops and their copies under the symmetry were added in order of their saddles, until they joined a site to its own image in another cell. That saddle, measured from the lowest vacancy, is the barrier to crossing the crystal.

| Crosses | Barrier (eV) | Set by hop |
| --- | --- | --- |
| along [1 −1 0] | 0.837 | 43 |
| within the (0 0 1) planes | 0.924 | 46 |
| in all three directions | 1.263 | 38 |

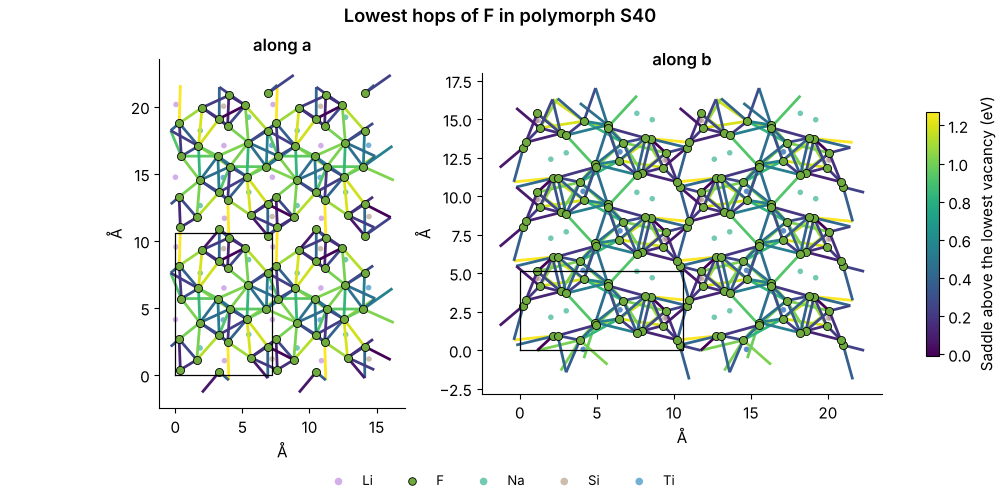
The F sites of polymorph S40 (outlined) and the hops between them whose saddles lie at most 1.26 eV above the lowest vacancy, drawn as straight lines and coloured by that height. They cross the crystal in all three directions. The black outline is the smallest cell (a, b, c = 5.13, 7.23, 10.61 Å; α, β, γ = 90°, 90°, 90°), whose axes needn't be the conventional cell's. Hops that overlap in projection may lie at different depths. Some lines join two sites that share one split vacancy.

A vacancy's strain and charge reach its images, so the limiting hops were found again in 4×3×2 cells (864 sites, 20.5 Å wide). The largest of the changes in a hop's forward barrier, its backward barrier and its saddle's height above the band's lowest point is taken as the error, or 0.01 eV if it's less.

| Hop | The band's energies in the larger box (eV) | Forward and back there (eV) | In the first box (eV) |
| --- | --- | --- | --- |
| 38 | 0.000, 0.084, 0.271, 0.642, 1.316, 0.955, 0.383, 0.175, 0.128 | 1.316, 1.188 | 1.165, 1.154 |
| 43 | 0.000, 0.021, 0.165, 0.414, 0.664, 0.722, 0.533, 0.131, 0.018 | 0.722, 0.704 | 0.708, 0.671 |
| 46 | 0.000, 0.078, 0.277, 0.545, 0.653, 0.543, 0.274, 0.067, 0.000 | 0.653, 0.653 | 0.735, 0.705 |

In hop 38 the difference between the ends, or the band's dip below its start, changes by over 0.1 eV, so the vacancy relaxed differently in the larger box.

An F vacancy crosses the crystal along [1 −1 0] over 0.84 ± 0.03 eV, within the (0 0 1) planes over 0.92 ± 0.08 eV and in all three directions over 1.26 ± 0.15 eV. The error is the change in the limiting hop's own barrier in a larger box,
  though a way in more directions may need an earlier row's hop too, and share its error. It leaves out any change in that hop's height above the lowest vacancy, and the potential's own error. Of the 48 bands, 3 did not converge and are left out, so an easier way may exist.

With no vacancies put in, the molecular dynamics of the perfect crystal resolved a D for F at 800 K (only as an upper limit at 800 K). At 800 K it was at most 6.1 × 10⁻⁷ cm²/s, with 44 of 288 atoms beyond 2 Å and 0 beyond 6 Å. Of the other atoms 0% went beyond 2 Å.

### Diffusion of Li with vacancies

A perfect crystal this small has no vacancies, so 1 of its 48 Li ions was taken out, at random, and the cell was given a charge of -1. That stands for a doped sample whose dopants don't trap the vacancies. Each run had the lattice of the perfect crystal at its temperature, settled for 10 ps and was followed for 120 ps. D is a sixth of the slope of the mean squared displacement, between a tenth and four tenths of the run, with an error from resampling the ions. A hop is a move of over 1.8 Å in 2 ps. A run counts if under a tenth of the other atoms ended over 2 Å from where they began, and either D is over three times its error with ten ions beyond 2 Å, or over twice its error with five beyond 6 Å.

| Time (ps) | 700 K (Å²) | 770 K (Å²) | 840 K (Å²) | 910 K (Å²) | 980 K (Å²) |
| --- | --- | --- | --- | --- | --- |
| 0.1 | 0.289 | 0.397 | 0.565 | 0.696 | 0.785 |
| 0.2 | 0.360 | 0.530 | 0.884 | 1.135 | 1.294 |
| 0.3 | 0.364 | 0.594 | 1.130 | 1.493 | 1.740 |
| 0.6 | 0.339 | 0.616 | 1.632 | 2.337 | 2.812 |
| 1.1 | 0.343 | 0.640 | 2.261 | 3.514 | 4.336 |
| 2.0 | 0.343 | 0.658 | 3.286 | 5.603 | 6.941 |
| 3.6 | 0.347 | 0.674 | 4.975 | 9.311 | 11.531 |
| 6.6 | 0.345 | 0.695 | 8.113 | 15.983 | 20.334 |
| 12.0 | 0.344 | 0.713 | 13.642 | 27.798 | 35.792 |
| 18.0 | 0.342 | 0.733 | 19.519 | 41.401 | 53.627 |
| 24.0 | 0.344 | 0.722 | 25.193 | 54.277 | 72.260 |
| 30.0 | 0.351 | 0.749 | 30.805 | 67.507 | 91.519 |
| 36.0 | 0.350 | 0.734 | 37.218 | 79.432 | 110.824 |
| 42.0 | 0.326 | 0.727 | 43.491 | 90.878 | 127.422 |
| 48.0 | 0.363 | 0.689 | 49.730 | 101.695 | 142.828 |

| T (K) | Hops | Ions beyond 2 Å | Beyond 6 Å | Other atoms moved (%) | D (cm²/s) |
| --- | --- | --- | --- | --- | --- |
| 700 | 0 | 0 | 0 | 1 | not resolved |
| 770 | 2 | 0 | 0 | 46 | not given |
| 840 | 582 | 47 | 41 | 66 | not given |
| 910 | 1079 | 47 | 44 | 77 | not given |
| 980 | 1400 | 47 | 44 | 57 | not given |

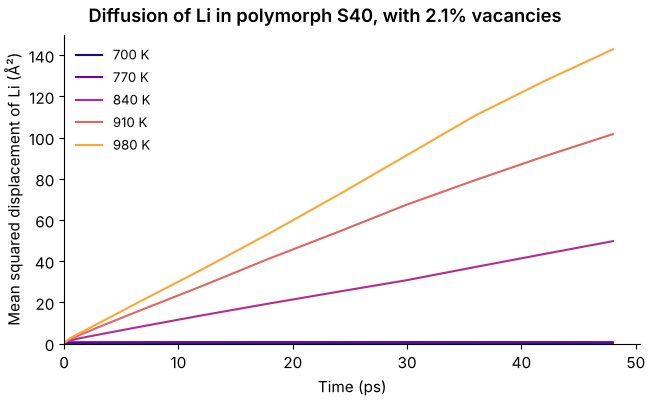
The mean squared displacement of Li in polymorph S40 with 2.1% of its sites empty.

With 1 vacancy on 48 Li sites (2.1%), no run gave a diffusion coefficient. At 700 K too little motion was seen in 120 ps. At 770, 840, 910 and 980 K a tenth or more of the other atoms moved too. The number of vacancies was chosen and not calculated, and an undoped crystal would usually have far fewer and conduct less.

## NMR shieldings of Na2Li2TiSiF12, polymorph S40

A magnetic field drives currents in the electrons, whose own field at a nucleus is −σB. The shielding tensor σ has principal values σ₁₁ ≤ σ₂₂ ≤ σ₃₃. Their mean is the isotropic shielding, which places a line under fast spinning. The span σ₃₃ − σ₁₁ and the skew, 3(mean − σ₂₂)/span, give the shape of a powder's line at rest. A spectrum shows shifts and not shieldings, δ = σ(reference) − σ, so each reference here is calculated too.

VASP finds the currents by linear response with gauge-including projectors (GIPAW), at a cutoff of 600 eV and with scalar relativity. It has that response neither for hybrids nor with the kinetic-energy density, so the functional is r²SCAN-L, the form of r²SCAN that takes the density's Laplacian in its place, on the structures as r²SCAN+rVV10 relaxed them. Its gaps are too narrow, which tends to stretch the differences between sites. The k-meshes are moved off Γ, which makes them converge faster, and each crystal is run on two. Their difference is the error bar, which leaves out the functional's error, vibrations and spin–orbit coupling.

VASP lists each atom's tensor without and with the field of the sample's own magnetisation. The first is used here, and that field is added for a sphere from the valence electrons' susceptibility, since spherical cores add nothing to another nucleus's isotropic shielding. VASP has two approximations to that susceptibility, and this is the one called vGv, whereas its own second column takes pGv. The tensors are then averaged over the crystal's symmetry, of which VASP may use only a part.

Polymorph S40 has the space group Pc and 36 atoms in its cell.

They made up the lowest mixture of competing phases at 0 K in the learned potential of the structure search. DFT may favour another mixture, so a sample that split could hold other phases, with other spectra.

### Na2Li2TiSiF12, polymorph S40

Within 0.02 Å its space group is Pc, and its cell of 36 atoms has these vectors in Å, which fix x, y and z: a₁ = (-5.1026, 0.0000, 0.0000); a₂ = (-0.0304, 0.0000, -7.2029); a₃ = (0.0000, -10.5647, 0.0000). Each atom's number in VASP's tables for this cell (a supercell has its own), its site and its fractional coordinates are:

```
  1 Li1   0.51201 0.50170 0.61177
  2 Li1   0.01201 0.00170 0.38822
  3 Li2   0.90137 0.50532 0.10221
  4 Li2   0.40137 0.00532 0.89779
  5 F1    0.85519 0.43814 0.53932
  6 F1    0.35519 0.93814 0.46068
  7 F2    0.13384 0.25307 0.36670
  8 F3    0.89830 0.74117 0.39345
  9 F2    0.63385 0.75307 0.63330
 10 F3    0.39830 0.24117 0.60655
 11 F4    0.80244 0.77485 0.12383
 12 F5    0.73930 0.04217 0.25318
 13 F5    0.23930 0.54217 0.74682
 14 F6    0.49586 0.72308 0.89462
 15 F7    0.17416 0.95120 0.20015
 16 F7    0.67417 0.45120 0.79985
 17 F8    0.55781 0.45130 0.02368
 18 F8    0.05781 0.95130 0.97632
 19 F9    0.82524 0.06489 0.53819
 20 F9    0.32524 0.56489 0.46181
 21 F10   0.18576 0.54270 0.22975
 22 F10   0.68576 0.04270 0.77025
 23 F11   0.21926 0.95099 0.71694
 24 F11   0.71926 0.45099 0.28306
 25 F12   0.12061 0.55457 0.96283
 26 F12   0.62061 0.05457 0.03717
 27 F6    0.99586 0.22308 0.10538
 28 F4    0.30244 0.27485 0.87616
 29 Na1   0.99724 0.25656 0.71377
 30 Na2   0.41391 0.25554 0.18947
 31 Na1   0.49724 0.75656 0.28623
 32 Na2   0.91391 0.75554 0.81053
 33 Si1   0.40109 0.49815 0.88714
 34 Si1   0.90109 0.99815 0.11286
 35 Ti1   0.51327 0.99444 0.61316
 36 Ti1   0.01327 0.49444 0.38684
```

| Site | Atoms in the cell | Neighbours (within 1.2 times either atom's nearest, as they are or scaled by covalent radii, with no atom but hydrogen between; a cation among anions lists only those) |
| --- | --- | --- |
| Li1 | 2 | 6 F at 1.90–2.18 Å |
| Li2 | 2 | 6 F at 1.88–2.16 Å |
| F1 | 2 | 1 Ti at 1.85 Å; 1 Li at 1.96 Å; 1 Na at 2.37 Å |
| F2 | 2 | 1 Ti at 1.85 Å; 1 Li at 1.93 Å; 1 Na at 2.36 Å |
| F3 | 2 | 1 Ti at 1.87 Å; 1 Li at 1.97 Å; 1 Na at 2.34 Å |
| F4 | 2 | 1 Si at 1.69 Å; 1 Li at 2.02 Å; 1 Na at 2.32 Å |
| F5 | 2 | 1 Si at 1.73 Å; 1 Li at 2.01 Å; 2 Na at 2.36–2.43 Å |
| F6 | 2 | 1 Si at 1.69 Å; 1 Li at 2.09 Å; 1 Na at 2.32 Å |
| F7 | 2 | 1 Si at 1.70 Å; 1 Li at 2.18 Å; 2 Na at 2.34–2.52 Å |
| F8 | 2 | 1 Si at 1.68 Å; 1 Li at 1.98 Å; 1 Na at 2.37 Å |
| F9 | 2 | 1 Ti at 1.85 Å; 1 Li at 1.90 Å; 1 Na at 2.48 Å |
| F10 | 2 | 1 Ti at 1.91 Å; 1 Li at 2.00 Å; 2 Na at 2.30–2.41 Å |
| F11 | 2 | 1 Ti at 1.89 Å; 1 Li at 2.16 Å; 2 Na at 2.33–2.47 Å |
| F12 | 2 | 1 Si at 1.69 Å; 1 Li at 1.88 Å; 1 Na at 2.41 Å |
| Na1 | 2 | 8 F at 2.30–2.48 Å |
| Na2 | 2 | 8 F at 2.32–2.52 Å |
| Si1 | 2 | 6 F at 1.68–1.73 Å |
| Ti1 | 2 | 6 F at 1.85–1.91 Å |

The main mesh makes the crystal repeat after at least 21.1 Å, with 30 k-points. On it r²SCAN-L's least direct gap is 4.82 eV. VASP's susceptibility, in 10⁻⁶ cm³ per mole of cells, and its tensors, in ppm, are:

```
Approximate magnetic susceptibility, vGv (10^-6 cm^3/mole)
     1       -178.732047          0.000000         -0.655396
     2          0.000000       -177.654649          0.000000
     3         -0.669489          0.000000       -177.174340

CSA tensor (J. Mason, Solid State Nucl. Magn. Reson. 2, 285 (1993))
  for chemical shielding  (including the isotropic core contribution)
  BDIR labels direction of applied magnetic field (i.e. B0)
  For BDIR==1, B0 along x-axis, etc.
  Induced field listed along cartesian directions for each BDIR
 ------------------------------------------------------------------------------------------
                 EXCLUDING G=0 CONTRIBUTION              INCLUDING G=0 CONTRIBUTION
 ------------------------------------------------------------------------------------------
  ion  BDIR            X           Y           Z                X           Y           Z
          (   iso_shield        span        skew ) (   iso_shield        span        skew )
 ------------------------------------------------------------------------------------------
    1     1      82.0345     -0.2191     -0.2041          88.0124     -0.2191     -0.2000
          2      -1.2311     86.2373     -0.1231          -1.2311     92.1919     -0.1231
          3       1.4702      0.2945     83.1936           1.4778      0.2945     89.1442
          (      83.8218      4.7101      0.2321 ) (      89.7828      4.6961      0.2343 )
    2     1      82.0345      0.2191     -0.2041          88.0124      0.2191     -0.2000
          2       1.2311     86.2373      0.1231           1.2311     92.1919      0.1231
          3       1.4702     -0.2945     83.1936           1.4778     -0.2945     89.1442
          (      83.8218      4.7101      0.2321 ) (      89.7828      4.6961      0.2343 )
    3     1      84.3506     -0.2799      0.1523          90.3286     -0.2799      0.1563
          2      -0.0283     82.3673     -0.0487          -0.0283     88.3218     -0.0487
          3      -0.1269     -0.0501     84.9882          -0.1193     -0.0501     90.9388
          (      83.9020      2.6351     -0.5238 ) (      89.8631      2.6313     -0.5432 )
    4     1      84.3506      0.2799      0.1523          90.3286      0.2799      0.1563
          2       0.0283     82.3673      0.0487           0.0283     88.3218      0.0487
          3      -0.1269      0.0501     84.9882          -0.1193      0.0501     90.9388
          (      83.9020      2.6351     -0.5238 ) (      89.8631      2.6313     -0.5432 )
    5     1     -45.4415   -166.1637     67.9773         -39.4636   -166.1637     67.9814
          2    -168.3894    231.4614    -81.2841        -168.3894    237.4160    -81.2841
          3      66.1336    -75.0822   -113.5914          66.1412    -75.0822   -107.6408
          (      24.1428    489.6464      0.7766 ) (      30.1039    489.6501      0.7765 )
    6     1     -45.4415    166.1637     67.9773         -39.4636    166.1637     67.9814
          2     168.3894    231.4614     81.2841         168.3894    237.4160     81.2841
          3      66.1336     75.0822   -113.5914          66.1412     75.0822   -107.6408
          (      24.1428    489.6464      0.7766 ) (      30.1039    489.6501      0.7765 )
    7     1     -58.0295      5.5871   -139.1955         -52.0515      5.5871   -139.1915
          2      11.9529   -113.1412     48.3719          11.9529   -107.1866     48.3719
          3    -129.8270     58.7050    256.3081        -129.8193     58.7050    262.2587
          (      28.3792    451.4884      0.7595 ) (      34.3402    451.4748      0.7595 )
    8     1     -63.6253    -33.0907   -125.5656         -57.6474    -33.0907   -125.5615
          2     -37.9232    -60.1514     14.7256         -37.9232    -54.1968     14.7256
          3    -119.2195     -0.4448    265.9246        -119.2118     -0.4448    271.8753
          (      47.3827    427.9636      0.6438 ) (      53.3437    427.9398      0.6439 )
    9     1     -58.0295     -5.5871   -139.1955         -52.0515     -5.5871   -139.1915
          2     -11.9529   -113.1412    -48.3719         -11.9529   -107.1866    -48.3719
          3    -129.8270    -58.7050    256.3081        -129.8193    -58.7050    262.2587
          (      28.3792    451.4884      0.7595 ) (      34.3402    451.4748      0.7595 )
   10     1     -63.6253     33.0907   -125.5656         -57.6474     33.0907   -125.5615
          2      37.9232    -60.1514    -14.7256          37.9232    -54.1968    -14.7256
          3    -119.2195      0.4448    265.9246        -119.2118      0.4448    271.8753
          (      47.3827    427.9636      0.6438 ) (      53.3437    427.9398      0.6439 )
   11     1     289.0210     -3.4013     24.8643         294.9990     -3.4013     24.8683
          2      -3.0889    283.8686     -2.8826          -3.0889    289.8232     -2.8826
          3      24.6266     -3.5117    360.2080          24.6343     -3.5117    366.1586
          (     311.0326     88.1408      0.8886 ) (     316.9936     88.1290      0.8888 )
   12     1     302.7358    -35.9852     -8.3128         308.7137    -35.9852     -8.3087
          2     -35.1246    346.6454     11.8716         -35.1246    352.6000     11.8716
          3      -8.5328     10.9399    285.6477          -8.5252     10.9399    291.5983
          (     311.6763     87.5535      0.9185 ) (     317.6373     87.5427      0.9188 )
   13     1     302.7358     35.9852     -8.3128         308.7137     35.9852     -8.3087
          2      35.1246    346.6454    -11.8716          35.1246    352.6000    -11.8716
          3      -8.5328    -10.9399    285.6477          -8.5252    -10.9399    291.5983
          (     311.6763     87.5535      0.9185 ) (     317.6373     87.5427      0.9188 )
   14     1     291.2182      0.4976     23.6167         297.1962      0.4976     23.6208
          2       0.1561    278.2269      5.6846           0.1561    284.1815      5.6846
          3      23.3448      5.0317    358.6543          23.3525      5.0317    364.6049
          (     309.3665     88.6827      0.8542 ) (     315.3275     88.6841      0.8538 )
   15     1     346.5731     39.3748    -14.6213         352.5511     39.3748    -14.6172
          2      39.3378    307.9736    -12.2001          39.3378    313.9282    -12.2001
          3     -14.1236    -11.1637    288.2432         -14.1160    -11.1637    294.1938
          (     314.2633     93.4139      0.9013 ) (     320.2243     93.4293      0.9011 )
   16     1     346.5731    -39.3748    -14.6213         352.5511    -39.3748    -14.6172
          2     -39.3378    307.9736     12.2001         -39.3378    313.9282     12.2001
          3     -14.1236     11.1637    288.2432         -14.1160     11.1637    294.1938
          (     314.2633     93.4139      0.9013 ) (     320.2243     93.4293      0.9011 )
   17     1     306.7284     36.2202     -6.3394         312.7063     36.2202     -6.3354
          2      34.9245    350.6938    -16.2267          34.9245    356.6484    -16.2267
          3      -6.1403    -16.2082    292.8260          -6.1326    -16.2082    298.7766
          (     316.7494     88.7851      0.8804 ) (     322.7104     88.7833      0.8803 )
   18     1     306.7284    -36.2202     -6.3394         312.7063    -36.2202     -6.3354
          2     -34.9245    350.6938     16.2267         -34.9245    356.6484     16.2267
          3      -6.1403     16.2082    292.8260          -6.1326     16.2082    298.7766
          (     316.7494     88.7851      0.8804 ) (     322.7104     88.7833      0.8803 )
   19     1     193.9653   -147.7916     97.5546         199.9433   -147.7916     97.5586
          2    -172.6281    -50.8697    -68.3321        -172.6281    -44.9151    -68.3321
          3      93.9309    -57.1258    -81.7537          93.9385    -57.1258    -75.8031
          (      20.4473    444.2757      0.8628 ) (      26.4083    444.2931      0.8628 )
   20     1     193.9653    147.7916     97.5546         199.9433    147.7916     97.5586
          2     172.6281    -50.8697     68.3321         172.6281    -44.9151     68.3321
          3      93.9309     57.1258    -81.7537          93.9385     57.1258    -75.8031
          (      20.4473    444.2757      0.8628 ) (      26.4083    444.2931      0.8628 )
   21     1      51.4327   -127.5853      9.1838          57.4106   -127.5853      9.1879
          2    -130.0764    219.8945    -49.4552        -130.0764    225.8491    -49.4552
          3      15.2278    -57.8827     39.5793          15.2354    -57.8827     45.5299
          (     103.6355    322.7849      0.6573 ) (     109.5965    322.7725      0.6574 )
   22     1      51.4327    127.5853      9.1838          57.4106    127.5853      9.1879
          2     130.0764    219.8945     49.4552         130.0764    225.8491     49.4552
          3      15.2278     57.8827     39.5793          15.2354     57.8827     45.5299
          (     103.6355    322.7849      0.6573 ) (     109.5965    322.7725      0.6574 )
   23     1     190.8609   -178.7348     47.8508         196.8389   -178.7348     47.8548
          2    -149.3939     65.9681    -29.7006        -149.3939     71.9227    -29.7006
          3      63.2547    -47.2897    -45.3859          63.2624    -47.2897    -39.4353
          (      70.4810    374.5892      0.9419 ) (      76.4421    374.6111      0.9419 )
   24     1     190.8609    178.7348     47.8508         196.8389    178.7348     47.8548
          2     149.3939     65.9681     29.7006         149.3939     71.9227     29.7006
          3      63.2547     47.2897    -45.3859          63.2624     47.2897    -39.4353
          (      70.4810    374.5892      0.9419 ) (      76.4421    374.6111      0.9419 )
   25     1     342.6028    -35.7456    -16.6958         348.5807    -35.7456    -16.6917
          2     -35.6868    304.4328      9.7380         -35.6868    310.3874      9.7380
          3     -16.9554      9.8324    287.3045         -16.9478      9.8324    293.2551
          (     311.4467     86.1459      0.9855 ) (     317.4077     86.1547      0.9856 )
   26     1     342.6028     35.7456    -16.6958         348.5807     35.7456    -16.6917
          2      35.6868    304.4328     -9.7380          35.6868    310.3874     -9.7380
          3     -16.9554     -9.8324    287.3045         -16.9478     -9.8324    293.2551
          (     311.4467     86.1459      0.9855 ) (     317.4077     86.1547      0.9856 )
   27     1     291.2182     -0.4976     23.6167         297.1962     -0.4976     23.6208
          2      -0.1561    278.2269     -5.6846          -0.1561    284.1815     -5.6846
          3      23.3448     -5.0317    358.6543          23.3525     -5.0317    364.6049
          (     309.3665     88.6827      0.8542 ) (     315.3275     88.6841      0.8538 )
   28     1     289.0210      3.4013     24.8643         294.9990      3.4013     24.8683
          2       3.0889    283.8686      2.8826           3.0889    289.8232      2.8826
          3      24.6266      3.5117    360.2080          24.6343      3.5117    366.1586
          (     311.0326     88.1408      0.8886 ) (     316.9936     88.1290      0.8888 )
   29     1     573.8848      3.0183      1.6299         579.8627      3.0183      1.6340
          2       3.5805    565.6972      1.9587           3.5805    571.6518      1.9587
          3       0.4045      1.6430    566.4223           0.4121      1.6430    572.3729
          (     568.6681     11.5536      0.4581 ) (     574.6291     11.5737      0.4599 )
   30     1     575.2476      0.5774      1.1117         581.2256      0.5774      1.1157
          2       0.2808    563.5516      2.1118           0.2808    569.5062      2.1118
          3       0.6255      1.9251    566.3602           0.6331      1.9251    572.3108
          (     568.3865     12.8687      0.2540 ) (     574.3475     12.8938      0.2560 )
   31     1     573.8848     -3.0183      1.6299         579.8627     -3.0183      1.6340
          2      -3.5805    565.6972     -1.9587          -3.5805    571.6518     -1.9587
          3       0.4045     -1.6430    566.4223           0.4121     -1.6430    572.3729
          (     568.6681     11.5536      0.4581 ) (     574.6291     11.5737      0.4599 )
   32     1     575.2476     -0.5774      1.1117         581.2256     -0.5774      1.1157
          2      -0.2808    563.5516     -2.1118          -0.2808    569.5062     -2.1118
          3       0.6255     -1.9251    566.3602           0.6331     -1.9251    572.3108
          (     568.3865     12.8687      0.2540 ) (     574.3475     12.8938      0.2560 )
   33     1     484.3887     -0.1296      1.0163         490.3667     -0.1296      1.0203
          2      -0.5290    481.6204      0.3203          -0.5290    487.5750      0.3203
          3       1.5859      0.2981    485.9047           1.5935      0.2981    491.8553
          (     483.9713      5.1277      0.1398 ) (     489.9323      5.1352      0.1369 )
   34     1     484.3887      0.1296      1.0163         490.3667      0.1296      1.0203
          2       0.5290    481.6204     -0.3203           0.5290    487.5750     -0.3203
          3       1.5859     -0.2981    485.9047           1.5935     -0.2981    491.8553
          (     483.9713      5.1277      0.1398 ) (     489.9323      5.1352      0.1369 )
   35     1      45.5235     -1.3913     -5.6830          51.5014     -1.3913     -5.6789
          2      -5.1493     62.1916     -4.2798          -5.1493     68.1462     -4.2798
          3     -15.4814     -6.3876     59.6815         -15.4737     -6.3876     65.6322
          (      55.7989     29.0049     -0.5546 ) (      61.7599     28.9814     -0.5546 )
   36     1      45.5235      1.3913     -5.6830          51.5014      1.3913     -5.6789
          2       5.1493     62.1916      4.2798           5.1493     68.1462      4.2798
          3     -15.4814      6.3876     59.6815         -15.4737      6.3876     65.6322
          (      55.7989     29.0049     -0.5546 ) (      61.7599     28.9814     -0.5546 )
```

The susceptibility's mean is -177.9. For a cell of 388.3 Å³ that is -0.761×10⁻⁶ by volume, so the sample's own field adds −(8π/3) × (-0.761) = 6.37 ppm. Atom 1's tensor without that term has the diagonal 82.03, 86.24, 83.19, whose mean is 83.82. With the term, and averaged over like atoms, Li1 has 90.19 ppm. Like atoms differ by at most 0.00 ppm before they are averaged.

| Site | σ₁₁ | σ₂₂ | σ₃₃ | Isotropic |
| --- | --- | --- | --- | --- |
| Li1 | 88.0 | 89.8 | 92.7 | 90.2 |
| Li2 | 88.7 | 90.8 | 91.3 | 90.3 |
| F1 | -151.0 | -96.2 | 338.7 | 30.5 |
| F2 | -133.8 | -79.5 | 317.6 | 34.8 |
| F3 | -114.3 | -38.1 | 313.6 | 53.8 |
| F4 | 286.4 | 291.3 | 374.5 | 317.4 |
| F5 | 287.7 | 291.2 | 375.2 | 318.0 |
| F6 | 284.0 | 290.5 | 372.7 | 315.7 |
| F7 | 287.9 | 292.6 | 381.4 | 320.6 |
| F8 | 291.7 | 297.1 | 380.5 | 323.1 |
| F9 | -131.4 | -101.0 | 312.9 | 26.8 |
| F10 | -16.0 | 39.3 | 306.8 | 110.0 |
| F11 | -51.7 | -40.8 | 323.0 | 76.9 |
| F12 | 288.9 | 289.5 | 375.1 | 317.8 |
| Na1 | 570.1 | 573.2 | 581.7 | 575.0 |
| Na2 | 568.9 | 573.6 | 581.8 | 574.8 |
| Si1 | 487.9 | 490.1 | 493.0 | 490.3 |
| Ti1 | 45.0 | 67.5 | 74.0 | 62.2 |

The coarser mesh makes the crystal repeat after at least 15.3 Å, with 18 k-points. On it r²SCAN-L's least direct gap is 4.82 eV. VASP's susceptibility, in 10⁻⁶ cm³ per mole of cells, and its tensors, in ppm, are:

```
Approximate magnetic susceptibility, vGv (10^-6 cm^3/mole)
     1       -176.861492          0.000000         -0.705117
     2          0.000000       -178.856710          0.000000
     3         -0.796802          0.000000       -174.905727

CSA tensor (J. Mason, Solid State Nucl. Magn. Reson. 2, 285 (1993))
  for chemical shielding  (including the isotropic core contribution)
  BDIR labels direction of applied magnetic field (i.e. B0)
  For BDIR==1, B0 along x-axis, etc.
  Induced field listed along cartesian directions for each BDIR
 ------------------------------------------------------------------------------------------
                 EXCLUDING G=0 CONTRIBUTION              INCLUDING G=0 CONTRIBUTION
 ------------------------------------------------------------------------------------------
  ion  BDIR            X           Y           Z                X           Y           Z
          (   iso_shield        span        skew ) (   iso_shield        span        skew )
 ------------------------------------------------------------------------------------------
    1     1      82.0335     -0.2191     -0.2038          87.9442     -0.2191     -0.1988
          2      -1.2311     86.2367     -0.1233          -1.2311     92.2242     -0.1233
          3       1.4706      0.2947     83.1945           1.4797      0.2947     89.0624
          (      83.8215      4.7104      0.2314 ) (      89.7436      4.7948      0.2538 )
    2     1      82.0335      0.2191     -0.2038          87.9442      0.2191     -0.1988
          2       1.2311     86.2367      0.1233           1.2311     92.2242      0.1233
          3       1.4706     -0.2947     83.1945           1.4797     -0.2947     89.0624
          (      83.8215      4.7104      0.2314 ) (      89.7436      4.7948      0.2538 )
    3     1      84.3500     -0.2797      0.1524          90.2607     -0.2797      0.1574
          2      -0.0284     82.3661     -0.0487          -0.0284     88.3537     -0.0487
          3      -0.1270     -0.0503     84.9909          -0.1178     -0.0503     90.8589
          (      83.9023      2.6389     -0.5219 ) (      89.8244      2.5204     -0.5329 )
    4     1      84.3500      0.2797      0.1524          90.2607      0.2797      0.1574
          2       0.0284     82.3661      0.0487           0.0284     88.3537      0.0487
          3      -0.1270      0.0503     84.9909          -0.1178      0.0503     90.8589
          (      83.9023      2.6389     -0.5219 ) (      89.8244      2.5204     -0.5329 )
    5     1     -45.3750   -166.1672     67.9734         -39.4642   -166.1672     67.9784
          2    -168.4091    231.6037    -81.2731        -168.4091    237.5913    -81.2731
          3      66.1136    -75.0427   -113.4837          66.1228    -75.0427   -107.6157
          (      24.2483    489.6735      0.7766 ) (      30.1704    489.7624      0.7765 )
    6     1     -45.3750    166.1672     67.9734         -39.4642    166.1672     67.9784
          2     168.4091    231.6037     81.2731         168.4091    237.5913     81.2731
          3      66.1136     75.0427   -113.4837          66.1228     75.0427   -107.6157
          (      24.2483    489.6735      0.7766 ) (      30.1704    489.7624      0.7765 )
    7     1     -57.9557      5.5739   -139.2315         -52.0449      5.5739   -139.2265
          2      11.9447   -113.0407     48.3822          11.9447   -107.0531     48.3822
          3    -129.8318     58.7046    256.4467        -129.8227     58.7046    262.3147
          (      28.4835    451.5384      0.7596 ) (      34.4055    451.4535      0.7597 )
    8     1     -63.5521    -33.0688   -125.5491         -57.6414    -33.0688   -125.5441
          2     -37.9167    -60.0297     14.7143         -37.9167    -54.0422     14.7143
          3    -119.2357     -0.4672    266.1257        -119.2266     -0.4672    271.9936
          (      47.5146    428.0500      0.6439 ) (      53.4367    427.9907      0.6436 )
    9     1     -57.9557     -5.5739   -139.2315         -52.0449     -5.5739   -139.2265
          2     -11.9447   -113.0407    -48.3822         -11.9447   -107.0531    -48.3822
          3    -129.8318    -58.7046    256.4467        -129.8227    -58.7046    262.3147
          (      28.4835    451.5384      0.7596 ) (      34.4055    451.4535      0.7597 )
   10     1     -63.5521     33.0688   -125.5491         -57.6414     33.0688   -125.5441
          2      37.9167    -60.0297    -14.7143          37.9167    -54.0422    -14.7143
          3    -119.2357      0.4672    266.1257        -119.2266      0.4672    271.9936
          (      47.5146    428.0500      0.6439 ) (      53.4367    427.9907      0.6436 )
   11     1     289.0869     -3.4071     24.8775         294.9976     -3.4071     24.8825
          2      -3.0977    284.0117     -2.8927          -3.0977    289.9993     -2.8927
          3      24.6370     -3.5164    360.3368          24.6462     -3.5164    366.2047
          (     311.1451     88.1918      0.8876 ) (     317.0672     88.1435      0.8866 )
   12     1     302.7930    -35.9990     -8.3180         308.7037    -35.9990     -8.3131
          2     -35.1454    346.7678     11.8567         -35.1454    352.7553     11.8567
          3      -8.5387     10.9228    285.7706          -8.5295     10.9228    291.6386
          (     311.7771     87.5984      0.9177 ) (     317.6992     87.6592      0.9179 )
   13     1     302.7930     35.9990     -8.3180         308.7037     35.9990     -8.3131
          2      35.1454    346.7678    -11.8567          35.1454    352.7553    -11.8567
          3      -8.5387    -10.9228    285.7706          -8.5295    -10.9228    291.6386
          (     311.7771     87.5984      0.9177 ) (     317.6992     87.6592      0.9179 )
   14     1     291.2669      0.4821     23.6303         297.1776      0.4821     23.6352
          2       0.1432    278.3744      5.6719           0.1432    284.3620      5.6719
          3      23.3607      5.0138    358.7686          23.3699      5.0138    364.6365
          (     309.4700     88.6556      0.8561 ) (     315.3921     88.5487      0.8576 )
   15     1     346.6438     39.3904    -14.6193         352.5546     39.3904    -14.6143
          2      39.3636    308.1026    -12.2228          39.3636    314.0901    -12.2228
          3     -14.1357    -11.1632    288.3624         -14.1265    -11.1632    294.2303
          (     314.3696     93.4219      0.9012 ) (     320.2917     93.4177      0.9017 )
   16     1     346.6438    -39.3904    -14.6193         352.5546    -39.3904    -14.6143
          2     -39.3636    308.1026     12.2228         -39.3636    314.0901     12.2228
          3     -14.1357     11.1632    288.3624         -14.1265     11.1632    294.2303
          (     314.3696     93.4219      0.9012 ) (     320.2917     93.4177      0.9017 )
   17     1     306.7850     36.2242     -6.3461         312.6957     36.2242     -6.3412
          2      34.9288    350.8079    -16.2216          34.9288    356.7955    -16.2216
          3      -6.1396    -16.1889    292.9609          -6.1304    -16.1889    298.8289
          (     316.8513     88.7890      0.8802 ) (     322.7734     88.8393      0.8808 )
   18     1     306.7850    -36.2242     -6.3461         312.6957    -36.2242     -6.3412
          2     -34.9288    350.8079     16.2216         -34.9288    356.7955     16.2216
          3      -6.1396     16.1889    292.9609          -6.1304     16.1889    298.8289
          (     316.8513     88.7890      0.8802 ) (     322.7734     88.8393      0.8808 )
   19     1     194.0747   -147.8064     97.5678         199.9855   -147.8064     97.5728
          2    -172.6778    -50.6961    -68.3415        -172.6778    -44.7085    -68.3415
          3      93.9177    -57.0903    -81.6043          93.9268    -57.0903    -75.7364
          (      20.5914    444.2613      0.8629 ) (      26.5135    444.2305      0.8632 )
   20     1     194.0747    147.8064     97.5678         199.9855    147.8064     97.5728
          2     172.6778    -50.6961     68.3415         172.6778    -44.7085     68.3415
          3      93.9177     57.0903    -81.6043          93.9268     57.0903    -75.7364
          (      20.5914    444.2613      0.8629 ) (      26.5135    444.2305      0.8632 )
   21     1      51.5334   -127.6006      9.1898          57.4441   -127.6006      9.1947
          2    -130.1091    220.0940    -49.4659        -130.1091    226.0816    -49.4659
          3      15.2280    -57.8554     39.6478          15.2372    -57.8554     45.5157
          (     103.7584    322.8684      0.6576 ) (     109.6805    322.9065      0.6580 )
   22     1      51.5334    127.6006      9.1898          57.4441    127.6006      9.1947
          2     130.1091    220.0940     49.4659         130.1091    226.0816     49.4659
          3      15.2280     57.8554     39.6478          15.2372     57.8554     45.5157
          (     103.7584    322.8684      0.6576 ) (     109.6805    322.9065      0.6580 )
   23     1     190.9608   -178.7469     47.8474         196.8716   -178.7469     47.8523
          2    -149.4372     66.1896    -29.6918        -149.4372     72.1772    -29.6918
          3      63.2672    -47.2456    -45.1688          63.2763    -47.2456    -39.3008
          (      70.6606    374.5315      0.9423 ) (      76.5826    374.5985      0.9418 )
   24     1     190.9608    178.7469     47.8474         196.8716    178.7469     47.8523
          2     149.4372     66.1896     29.6918         149.4372     72.1772     29.6918
          3      63.2672     47.2456    -45.1688          63.2763     47.2456    -39.3008
          (      70.6606    374.5315      0.9423 ) (      76.5826    374.5985      0.9418 )
   25     1     342.6973    -35.7412    -16.6900         348.6080    -35.7412    -16.6850
          2     -35.6847    304.5643      9.7434         -35.6847    310.5518      9.7434
          3     -16.9555      9.8205    287.4595         -16.9463      9.8205    293.3274
          (     311.5737     86.1045      0.9857 ) (     317.4958     86.1402      0.9842 )
   26     1     342.6973     35.7412    -16.6900         348.6080     35.7412    -16.6850
          2      35.6847    304.5643     -9.7434          35.6847    310.5518     -9.7434
          3     -16.9555     -9.8205    287.4595         -16.9463     -9.8205    293.3274
          (     311.5737     86.1045      0.9857 ) (     317.4958     86.1402      0.9842 )
   27     1     291.2669     -0.4821     23.6303         297.1776     -0.4821     23.6352
          2      -0.1432    278.3744     -5.6719          -0.1432    284.3620     -5.6719
          3      23.3607     -5.0138    358.7686          23.3699     -5.0138    364.6365
          (     309.4700     88.6556      0.8561 ) (     315.3921     88.5487      0.8576 )
   28     1     289.0869      3.4071     24.8775         294.9976      3.4071     24.8825
          2       3.0977    284.0117      2.8927           3.0977    289.9993      2.8927
          3      24.6370      3.5164    360.3368          24.6462      3.5164    366.2047
          (     311.1451     88.1918      0.8876 ) (     317.0672     88.1435      0.8866 )
   29     1     573.7381      3.0104      1.6111         579.6489      3.0104      1.6161
          2       3.5978    565.5343      1.9653           3.5978    571.5219      1.9653
          3       0.3874      1.6581    566.2513           0.3966      1.6581    572.1192
          (     568.5079     11.5814      0.4546 ) (     574.4300     11.5467      0.4645 )
   30     1     575.0063      0.5440      1.1014         580.9170      0.5440      1.1064
          2       0.2474    563.4355      2.0730           0.2474    569.4230      2.0730
          3       0.6203      1.8810    566.1802           0.6295      1.8810    572.0482
          (     568.2073     12.7187      0.2609 ) (     574.1294     12.6694      0.2688 )
   31     1     573.7381     -3.0104      1.6111         579.6489     -3.0104      1.6161
          2      -3.5978    565.5343     -1.9653          -3.5978    571.5219     -1.9653
          3       0.3874     -1.6581    566.2513           0.3966     -1.6581    572.1192
          (     568.5079     11.5814      0.4546 ) (     574.4300     11.5467      0.4645 )
   32     1     575.0063     -0.5440      1.1014         580.9170     -0.5440      1.1064
          2      -0.2474    563.4355     -2.0730          -0.2474    569.4230     -2.0730
          3       0.6203     -1.8810    566.1802           0.6295     -1.8810    572.0482
          (     568.2073     12.7187      0.2609 ) (     574.1294     12.6694      0.2688 )
   33     1     485.1476     -0.1697      0.9531         491.0583     -0.1697      0.9580
          2      -0.5787    482.2620      0.3734          -0.5787    488.2495      0.3734
          3       1.5523      0.3380    486.7481           1.5615      0.3380    492.6161
          (     484.7192      5.2869      0.0852 ) (     490.6413      5.1878      0.0999 )
   34     1     485.1476      0.1697      0.9531         491.0583      0.1697      0.9580
          2       0.5787    482.2620     -0.3734           0.5787    488.2495     -0.3734
          3       1.5523     -0.3380    486.7481           1.5615     -0.3380    492.6161
          (     484.7192      5.2869      0.0852 ) (     490.6413      5.1878      0.0999 )
   35     1      45.4926     -1.3972     -5.6792          51.4034     -1.3972     -5.6742
          2      -5.1356     62.1554     -4.2986          -5.1356     68.1430     -4.2986
          3     -15.5109     -6.4169     59.6733         -15.5017     -6.4169     65.5412
          (      55.7738     29.0537     -0.5518 ) (      61.6959     29.0523     -0.5543 )
   36     1      45.4926      1.3972     -5.6792          51.4034      1.3972     -5.6742
          2       5.1356     62.1554      4.2986           5.1356     68.1430      4.2986
          3     -15.5109      6.4169     59.6733         -15.5017      6.4169     65.5412
          (      55.7738     29.0537     -0.5518 ) (      61.6959     29.0523     -0.5543 )
```

The susceptibility's mean is -176.9. For a cell of 388.3 Å³ that is -0.756×10⁻⁶ by volume, so the sample's own field adds −(8π/3) × (-0.756) = 6.34 ppm. Atom 1's tensor without that term has the diagonal 82.03, 86.24, 83.19, whose mean is 83.82. With the term, and averaged over like atoms, Li1 has 90.16 ppm. Like atoms differ by at most 0.00 ppm before they are averaged.

| Site | σ₁₁ | σ₂₂ | σ₃₃ | Isotropic |
| --- | --- | --- | --- | --- |
| Li1 | 88.0 | 89.8 | 92.8 | 90.2 |
| Li2 | 88.8 | 90.7 | 91.3 | 90.2 |
| F1 | -150.9 | -96.2 | 338.9 | 30.6 |
| F2 | -133.7 | -79.5 | 317.7 | 34.8 |
| F3 | -114.2 | -38.0 | 313.7 | 53.9 |
| F4 | 286.4 | 291.4 | 374.6 | 317.5 |
| F5 | 287.7 | 291.3 | 375.4 | 318.1 |
| F6 | 284.2 | 290.5 | 372.7 | 315.8 |
| F7 | 288.0 | 292.6 | 381.5 | 320.7 |
| F8 | 291.8 | 297.1 | 380.7 | 323.2 |
| F9 | -131.3 | -100.9 | 313.0 | 26.9 |
| F10 | -15.9 | 39.2 | 307.0 | 110.1 |
| F11 | -51.5 | -40.6 | 323.1 | 77.0 |
| F12 | 289.0 | 289.6 | 375.1 | 317.9 |
| Na1 | 570.0 | 573.0 | 581.5 | 574.8 |
| Na2 | 568.8 | 573.4 | 581.5 | 574.5 |
| Si1 | 488.6 | 490.9 | 493.7 | 491.1 |
| Ti1 | 44.9 | 67.5 | 73.9 | 62.1 |

| Site | Atoms | Isotropic shielding (ppm) | Span (ppm) | Skew |
| --- | --- | --- | --- | --- |
| Li1 | 2 | 90.2 ± <0.1 | 4.7 ± 0.1 | +0.23 |
| Li2 | 2 | 90.3 ± <0.1 | 2.6 ± 0.1 | -0.56 |
| F1 | 2 | 30.5 ± 0.1 | 489.7 ± 0.1 | +0.78 |
| F2 | 2 | 34.8 ± 0.1 | 451.4 ± <0.1 | +0.76 |
| F3 | 2 | 53.8 ± 0.1 | 427.9 ± <0.1 | +0.64 |
| F4 | 2 | 317.4 ± 0.1 | 88.1 ± <0.1 | +0.89 |
| F5 | 2 | 318.0 ± 0.1 | 87.5 ± 0.1 | +0.92 |
| F6 | 2 | 315.7 ± 0.1 | 88.7 ± 0.1 | +0.85 |
| F7 | 2 | 320.6 ± 0.1 | 93.4 ± <0.1 | +0.90 |
| F8 | 2 | 323.1 ± 0.1 | 88.8 ± 0.1 | +0.88 |
| F9 | 2 | 26.8 ± 0.1 | 444.3 ± 0.1 | +0.86 |
| F10 | 2 | 110.0 ± 0.1 | 322.8 ± 0.1 | +0.66 |
| F11 | 2 | 76.9 ± 0.1 | 374.6 ± <0.1 | +0.94 |
| F12 | 2 | 317.8 ± 0.1 | 86.2 ± <0.1 | +0.99 |
| Na1 | 2 | 575.0 ± 0.2 | 11.6 ± <0.1 | +0.46 |
| Na2 | 2 | 574.8 ± 0.2 | 12.9 ± 0.2 | +0.26 |
| Si1 | 2 | 490.3 ± 0.7 | 5.1 ± <0.1 | +0.14 |
| Ti1 | 2 | 62.2 ± 0.1 | 28.9 ± 0.1 | -0.55 |

### Li2TiF6, a competing phase

Within 0.02 Å its space group is P42/mnm, and its cell of 18 atoms has these vectors in Å, which fix x, y and z: a₁ = (4.5987, 0.0000, 0.0000); a₂ = (0.0000, 4.5987, 0.0000); a₃ = (0.0000, 0.0000, 8.8189). Each atom's number in VASP's tables for this cell (a supercell has its own), its site and its fractional coordinates are:

```
  1 Li1   0.00000 0.00000 0.33875
  2 Li1   0.50000 0.50000 0.83875
  3 Li1   0.50000 0.50000 0.16125
  4 Li1   0.00000 0.00000 0.66125
  5 F1    0.21162 0.78838 0.50000
  6 F2    0.69515 0.69515 0.65562
  7 F1    0.28838 0.28838 0.00000
  8 F1    0.71162 0.71162 0.00000
  9 F1    0.78838 0.21162 0.50000
 10 F2    0.19515 0.80485 0.84438
 11 F2    0.30485 0.30485 0.34438
 12 F2    0.69515 0.69515 0.34438
 13 F2    0.80485 0.19515 0.84438
 14 F2    0.80485 0.19515 0.15562
 15 F2    0.19515 0.80485 0.15562
 16 F2    0.30485 0.30485 0.65562
 17 Ti1   0.00000 0.00000 0.00000
 18 Ti1   0.50000 0.50000 0.50000
```

| Site | Atoms in the cell | Neighbours (within 1.2 times either atom's nearest, as they are or scaled by covalent radii, with no atom but hydrogen between; a cation among anions lists only those) |
| --- | --- | --- |
| Li1 | 4 | 6 F at 1.98–2.05 Å |
| F1 | 4 | 1 Ti at 1.88 Å; 2 Li at 1.98 Å |
| F2 | 8 | 1 Ti at 1.87 Å; 2 Li at 1.98–2.05 Å |
| Ti1 | 2 | 6 F at 1.87–1.88 Å |

The main mesh makes the crystal repeat after at least 26.5 Å, with 108 k-points. On it r²SCAN-L's least direct gap is 4.72 eV. VASP's susceptibility, in 10⁻⁶ cm³ per mole of cells, and its tensors, in ppm, are:

```
Approximate magnetic susceptibility, vGv (10^-6 cm^3/mole)
     1        -75.776229          0.000000          0.000000
     2          0.000000        -75.776229          0.000000
     3          0.000000          0.000000        -73.627804

CSA tensor (J. Mason, Solid State Nucl. Magn. Reson. 2, 285 (1993))
  for chemical shielding  (including the isotropic core contribution)
  BDIR labels direction of applied magnetic field (i.e. B0)
  For BDIR==1, B0 along x-axis, etc.
  Induced field listed along cartesian directions for each BDIR
 ------------------------------------------------------------------------------------------
                 EXCLUDING G=0 CONTRIBUTION              INCLUDING G=0 CONTRIBUTION
 ------------------------------------------------------------------------------------------
  ion  BDIR            X           Y           Z                X           Y           Z
          (   iso_shield        span        skew ) (   iso_shield        span        skew )
 ------------------------------------------------------------------------------------------
    1     1      85.2941      1.2226     -0.0000          90.5131      1.2226     -0.0000
          2       1.2226     85.2941      0.0000           1.2226     90.5131      0.0000
          3       0.0000     -0.0000     85.0531           0.0000     -0.0000     90.1639
          (      85.2138      2.4453      0.1972 ) (      90.3967      2.4453      0.2856 )
    2     1      85.2941     -1.2226      0.0000          90.5131     -1.2226      0.0000
          2      -1.2226     85.2941      0.0000          -1.2226     90.5131      0.0000
          3      -0.0000      0.0000     85.0531          -0.0000      0.0000     90.1639
          (      85.2138      2.4453      0.1972 ) (      90.3967      2.4453      0.2856 )
    3     1      85.2941     -1.2226      0.0000          90.5131     -1.2226      0.0000
          2      -1.2226     85.2941      0.0000          -1.2226     90.5131      0.0000
          3      -0.0000      0.0000     85.0531          -0.0000      0.0000     90.1639
          (      85.2138      2.4453      0.1972 ) (      90.3967      2.4453      0.2856 )
    4     1      85.2941      1.2226      0.0000          90.5131      1.2226      0.0000
          2       1.2226     85.2941      0.0000           1.2226     90.5131      0.0000
          3       0.0000     -0.0000     85.0531           0.0000     -0.0000     90.1639
          (      85.2138      2.4453      0.1972 ) (      90.3967      2.4453      0.2856 )
    5     1     144.5239   -173.0206     -0.0000         149.7429   -173.0206     -0.0000
          2    -173.0206    144.5239     -0.0000        -173.0206    149.7429     -0.0000
          3       0.0000      0.0000    -96.8435           0.0000      0.0000    -91.7326
          (      64.0681    414.3879      0.6701 ) (      69.2511    414.4961      0.6697 )
    6     1       9.0983     80.7646    153.0656          14.3173     80.7646    153.0656
          2      80.7646      9.0983    153.0656          80.7646     14.3173    153.0656
          3     153.2358    153.2358    113.3678         153.2358    153.2358    118.4787
          (      43.8548    433.8129      0.7989 ) (      49.0377    433.8070      0.7986 )
    7     1     144.5239    173.0206     -0.0000         149.7429    173.0206     -0.0000
          2     173.0206    144.5239      0.0000         173.0206    149.7429      0.0000
          3      -0.0000     -0.0000    -96.8435          -0.0000     -0.0000    -91.7326
          (      64.0681    414.3879      0.6701 ) (      69.2511    414.4961      0.6697 )
    8     1     144.5239    173.0206     -0.0000         149.7429    173.0206     -0.0000
          2     173.0206    144.5239      0.0000         173.0206    149.7429      0.0000
          3      -0.0000     -0.0000    -96.8435          -0.0000     -0.0000    -91.7326
          (      64.0681    414.3879      0.6701 ) (      69.2511    414.4961      0.6697 )
    9     1     144.5239   -173.0206     -0.0000         149.7429   -173.0206     -0.0000
          2    -173.0206    144.5239     -0.0000        -173.0206    149.7429     -0.0000
          3       0.0000      0.0000    -96.8435           0.0000      0.0000    -91.7326
          (      64.0681    414.3879      0.6701 ) (      69.2511    414.4961      0.6697 )
   10     1       9.0983    -80.7646   -153.0656          14.3173    -80.7646   -153.0656
          2     -80.7646      9.0983    153.0656         -80.7646     14.3173    153.0656
          3    -153.2358    153.2358    113.3678        -153.2358    153.2358    118.4787
          (      43.8548    433.8129      0.7989 ) (      49.0377    433.8070      0.7986 )
   11     1       9.0983     80.7646    153.0656          14.3173     80.7646    153.0656
          2      80.7646      9.0983    153.0656          80.7646     14.3173    153.0656
          3     153.2358    153.2358    113.3678         153.2358    153.2358    118.4787
          (      43.8548    433.8129      0.7989 ) (      49.0377    433.8070      0.7986 )
   12     1       9.0983     80.7646   -153.0656          14.3173     80.7646   -153.0656
          2      80.7646      9.0983   -153.0656          80.7646     14.3173   -153.0656
          3    -153.2358   -153.2358    113.3678        -153.2358   -153.2358    118.4787
          (      43.8548    433.8129      0.7989 ) (      49.0377    433.8070      0.7986 )
   13     1       9.0983    -80.7646    153.0656          14.3173    -80.7646    153.0656
          2     -80.7646      9.0983   -153.0656         -80.7646     14.3173   -153.0656
          3     153.2358   -153.2358    113.3678         153.2358   -153.2358    118.4787
          (      43.8548    433.8129      0.7989 ) (      49.0377    433.8070      0.7986 )
   14     1       9.0983    -80.7646   -153.0656          14.3173    -80.7646   -153.0656
          2     -80.7646      9.0983    153.0656         -80.7646     14.3173    153.0656
          3    -153.2358    153.2358    113.3678        -153.2358    153.2358    118.4787
          (      43.8548    433.8129      0.7989 ) (      49.0377    433.8070      0.7986 )
   15     1       9.0983    -80.7646    153.0656          14.3173    -80.7646    153.0656
          2     -80.7646      9.0983   -153.0656         -80.7646     14.3173   -153.0656
          3     153.2358   -153.2358    113.3678         153.2358   -153.2358    118.4787
          (      43.8548    433.8129      0.7989 ) (      49.0377    433.8070      0.7986 )
   16     1       9.0983     80.7646   -153.0656          14.3173     80.7646   -153.0656
          2      80.7646      9.0983   -153.0656          80.7646     14.3173   -153.0656
          3    -153.2358   -153.2358    113.3678        -153.2358   -153.2358    118.4787
          (      43.8548    433.8129      0.7989 ) (      49.0377    433.8070      0.7986 )
   17     1      46.2878     -2.4397      0.0000          51.5069     -2.4397      0.0000
          2      -2.4397     46.2878      0.0000          -2.4397     51.5069      0.0000
          3       0.0000      0.0000     77.0003           0.0000      0.0000     82.1111
          (      56.5253     33.1521      0.7056 ) (      61.7083     33.0439      0.7047 )
   18     1      46.2878      2.4397      0.0000          51.5069      2.4397      0.0000
          2       2.4397     46.2878      0.0000           2.4397     51.5069      0.0000
          3       0.0000      0.0000     77.0003           0.0000      0.0000     82.1111
          (      56.5253     33.1521      0.7056 ) (      61.7083     33.0439      0.7047 )
```

The susceptibility's mean is -75.1. For a cell of 186.5 Å³ that is -0.668×10⁻⁶ by volume, so the sample's own field adds −(8π/3) × (-0.668) = 5.60 ppm. Atom 1's tensor without that term has the diagonal 85.29, 85.29, 85.05, whose mean is 85.21. With the term, and averaged over like atoms, Li1 has 90.81 ppm. Like atoms differ by at most 0.00 ppm before they are averaged.

| Site | σ₁₁ | σ₂₂ | σ₃₃ | Isotropic |
| --- | --- | --- | --- | --- |
| Li1 | 89.7 | 90.5 | 92.2 | 90.8 |
| F1 | -91.4 | -22.8 | 323.2 | 69.7 |
| F2 | -109.7 | -66.0 | 324.1 | 49.5 |
| Ti1 | 49.5 | 54.4 | 82.5 | 62.1 |

The coarser mesh makes the crystal repeat after at least 23 Å, with 75 k-points. On it r²SCAN-L's least direct gap is 4.73 eV. VASP's susceptibility, in 10⁻⁶ cm³ per mole of cells, and its tensors, in ppm, are:

```
Approximate magnetic susceptibility, vGv (10^-6 cm^3/mole)
     1        -74.066897         -0.000000          0.000000
     2         -0.000000        -74.066897          0.000000
     3          0.000000          0.000000        -72.532786

CSA tensor (J. Mason, Solid State Nucl. Magn. Reson. 2, 285 (1993))
  for chemical shielding  (including the isotropic core contribution)
  BDIR labels direction of applied magnetic field (i.e. B0)
  For BDIR==1, B0 along x-axis, etc.
  Induced field listed along cartesian directions for each BDIR
 ------------------------------------------------------------------------------------------
                 EXCLUDING G=0 CONTRIBUTION              INCLUDING G=0 CONTRIBUTION
 ------------------------------------------------------------------------------------------
  ion  BDIR            X           Y           Z                X           Y           Z
          (   iso_shield        span        skew ) (   iso_shield        span        skew )
 ------------------------------------------------------------------------------------------
    1     1      85.2938      1.2226      0.0000          90.4172      1.2226      0.0000
          2       1.2226     85.2938      0.0000           1.2226     90.4172      0.0000
          3       0.0000      0.0000     85.0528           0.0000      0.0000     90.1173
          (      85.2135      2.4452      0.1971 ) (      90.3172      2.4452      0.2453 )
    2     1      85.2938     -1.2226      0.0000          90.4172     -1.2226      0.0000
          2      -1.2226     85.2938      0.0000          -1.2226     90.4172      0.0000
          3      -0.0000     -0.0000     85.0528          -0.0000     -0.0000     90.1173
          (      85.2135      2.4452      0.1971 ) (      90.3172      2.4452      0.2453 )
    3     1      85.2938     -1.2226      0.0000          90.4172     -1.2226      0.0000
          2      -1.2226     85.2938      0.0000          -1.2226     90.4172      0.0000
          3      -0.0000     -0.0000     85.0528          -0.0000     -0.0000     90.1173
          (      85.2135      2.4452      0.1971 ) (      90.3172      2.4452      0.2453 )
    4     1      85.2938      1.2226      0.0000          90.4172      1.2226      0.0000
          2       1.2226     85.2938      0.0000           1.2226     90.4172      0.0000
          3       0.0000      0.0000     85.0528           0.0000      0.0000     90.1173
          (      85.2135      2.4452      0.1971 ) (      90.3172      2.4452      0.2453 )
    5     1     144.5446   -173.0351     -0.0000         149.6680   -173.0351     -0.0000
          2    -173.0351    144.5446     -0.0000        -173.0351    149.6680     -0.0000
          3       0.0000     -0.0000    -96.8642           0.0000     -0.0000    -91.7998
          (      64.0750    414.4439      0.6700 ) (      69.1788    414.5029      0.6698 )
    6     1       9.0981     80.7664    153.0699          14.2215     80.7664    153.0699
          2      80.7664      9.0981    153.0699          80.7664     14.2215    153.0699
          3     153.2421    153.2421    113.3795         153.2421    153.2421    118.4439
          (      43.8586    433.8284      0.7989 ) (      48.9623    433.8252      0.7988 )
    7     1     144.5446    173.0351     -0.0000         149.6680    173.0351     -0.0000
          2     173.0351    144.5446      0.0000         173.0351    149.6680      0.0000
          3       0.0000     -0.0000    -96.8642           0.0000     -0.0000    -91.7998
          (      64.0750    414.4439      0.6700 ) (      69.1788    414.5029      0.6698 )
    8     1     144.5446    173.0351     -0.0000         149.6680    173.0351     -0.0000
          2     173.0351    144.5446      0.0000         173.0351    149.6680      0.0000
          3       0.0000     -0.0000    -96.8642           0.0000     -0.0000    -91.7998
          (      64.0750    414.4439      0.6700 ) (      69.1788    414.5029      0.6698 )
    9     1     144.5446   -173.0351     -0.0000         149.6680   -173.0351     -0.0000
          2    -173.0351    144.5446     -0.0000        -173.0351    149.6680     -0.0000
          3       0.0000     -0.0000    -96.8642           0.0000     -0.0000    -91.7998
          (      64.0750    414.4439      0.6700 ) (      69.1788    414.5029      0.6698 )
   10     1       9.0981    -80.7664   -153.0699          14.2215    -80.7664   -153.0699
          2     -80.7664      9.0981    153.0699         -80.7664     14.2215    153.0699
          3    -153.2421    153.2421    113.3795        -153.2421    153.2421    118.4439
          (      43.8586    433.8284      0.7989 ) (      48.9623    433.8252      0.7988 )
   11     1       9.0981     80.7664    153.0699          14.2215     80.7664    153.0699
          2      80.7664      9.0981    153.0699          80.7664     14.2215    153.0699
          3     153.2421    153.2421    113.3795         153.2421    153.2421    118.4439
          (      43.8586    433.8284      0.7989 ) (      48.9623    433.8252      0.7988 )
   12     1       9.0981     80.7664   -153.0699          14.2215     80.7664   -153.0699
          2      80.7664      9.0981   -153.0699          80.7664     14.2215   -153.0699
          3    -153.2421   -153.2421    113.3795        -153.2421   -153.2421    118.4439
          (      43.8586    433.8284      0.7989 ) (      48.9623    433.8252      0.7988 )
   13     1       9.0981    -80.7664    153.0699          14.2215    -80.7664    153.0699
          2     -80.7664      9.0981   -153.0699         -80.7664     14.2215   -153.0699
          3     153.2421   -153.2421    113.3795         153.2421   -153.2421    118.4439
          (      43.8586    433.8284      0.7989 ) (      48.9623    433.8252      0.7988 )
   14     1       9.0981    -80.7664   -153.0699          14.2215    -80.7664   -153.0699
          2     -80.7664      9.0981    153.0699         -80.7664     14.2215    153.0699
          3    -153.2421    153.2421    113.3795        -153.2421    153.2421    118.4439
          (      43.8586    433.8284      0.7989 ) (      48.9623    433.8252      0.7988 )
   15     1       9.0981    -80.7664    153.0699          14.2215    -80.7664    153.0699
          2     -80.7664      9.0981   -153.0699         -80.7664     14.2215   -153.0699
          3     153.2421   -153.2421    113.3795         153.2421   -153.2421    118.4439
          (      43.8586    433.8284      0.7989 ) (      48.9623    433.8252      0.7988 )
   16     1       9.0981     80.7664   -153.0699          14.2215     80.7664   -153.0699
          2      80.7664      9.0981   -153.0699          80.7664     14.2215   -153.0699
          3    -153.2421   -153.2421    113.3795        -153.2421   -153.2421    118.4439
          (      43.8586    433.8284      0.7989 ) (      48.9623    433.8252      0.7988 )
   17     1      46.2887     -2.4436      0.0000          51.4121     -2.4436      0.0000
          2      -2.4436     46.2887      0.0000          -2.4436     51.4121      0.0000
          3       0.0000      0.0000     76.9836           0.0000      0.0000     82.0481
          (      56.5203     33.1385      0.7050 ) (      61.6241     33.0796      0.7045 )
   18     1      46.2887      2.4436      0.0000          51.4121      2.4436      0.0000
          2       2.4436     46.2887      0.0000           2.4436     51.4121      0.0000
          3       0.0000      0.0000     76.9836           0.0000      0.0000     82.0481
          (      56.5203     33.1385      0.7050 ) (      61.6241     33.0796      0.7045 )
```

The susceptibility's mean is -73.6. For a cell of 186.5 Å³ that is -0.655×10⁻⁶ by volume, so the sample's own field adds −(8π/3) × (-0.655) = 5.49 ppm. Atom 1's tensor without that term has the diagonal 85.29, 85.29, 85.05, whose mean is 85.21. With the term, and averaged over like atoms, Li1 has 90.70 ppm. Like atoms differ by at most 0.00 ppm before they are averaged.

| Site | σ₁₁ | σ₂₂ | σ₃₃ | Isotropic |
| --- | --- | --- | --- | --- |
| Li1 | 89.6 | 90.5 | 92.0 | 90.7 |
| F1 | -91.5 | -23.0 | 323.1 | 69.6 |
| F2 | -109.8 | -66.1 | 324.0 | 49.3 |
| Ti1 | 49.4 | 54.3 | 82.4 | 62.0 |

| Site | Atoms | Isotropic shielding (ppm) | Span (ppm) | Skew |
| --- | --- | --- | --- | --- |
| Li1 | 4 | 90.8 ± 0.1 | 2.4 ± <0.1 | +0.33 |
| F1 | 4 | 69.7 ± 0.1 | 414.5 ± <0.1 | +0.67 |
| F2 | 8 | 49.5 ± 0.1 | 433.8 ± <0.1 | +0.80 |
| Ti1 | 2 | 62.1 ± 0.1 | 33.0 ± <0.1 | +0.70 |

### Shifts

Li's mean shielding in Li2TiF6 is 90.8 ppm, so Li1 has a shift of 90.8 − (90.2) = +0.6 ppm. The others follow in the same way.

| Element | Reference | Its mean shielding (ppm) |
| --- | --- | --- |
| Li | Li2TiF6 | 90.8 |
| Ti | Li2TiF6 | 62.1 |

| Phase | Site | Reference | Shift (ppm) |
| --- | --- | --- | --- |
| S40 | Li1 | Li2TiF6 | +0.6 ± 0.1 |
| S40 | Li2 | Li2TiF6 | +0.5 ± 0.1 |
| S40 | Ti1 | Li2TiF6 | +0.0 ± 0.1 |

### Pictures

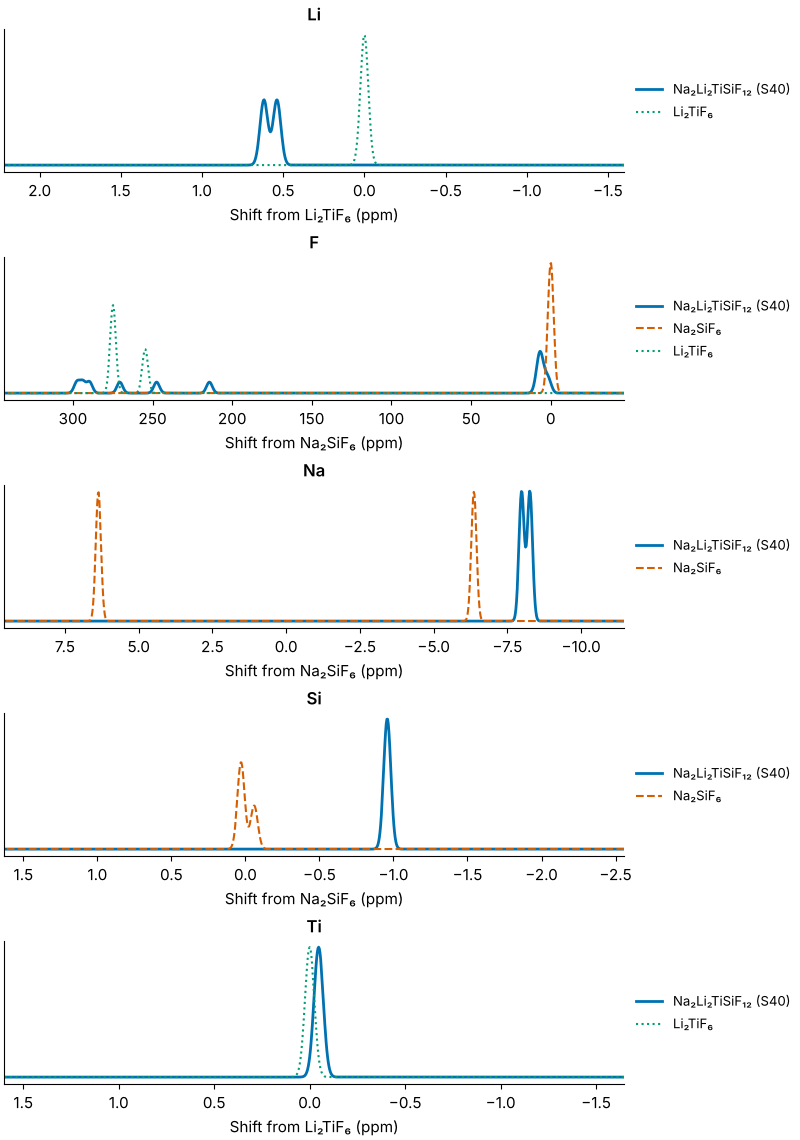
The isotropic NMR lines of Na2Li2TiSiF12 (S40) and of its competing phases, as fast spinning would leave them, in r²SCAN-L. Areas follow the numbers of atoms. The widths are only for drawing, and quadrupolar shifts and broadening are left out.

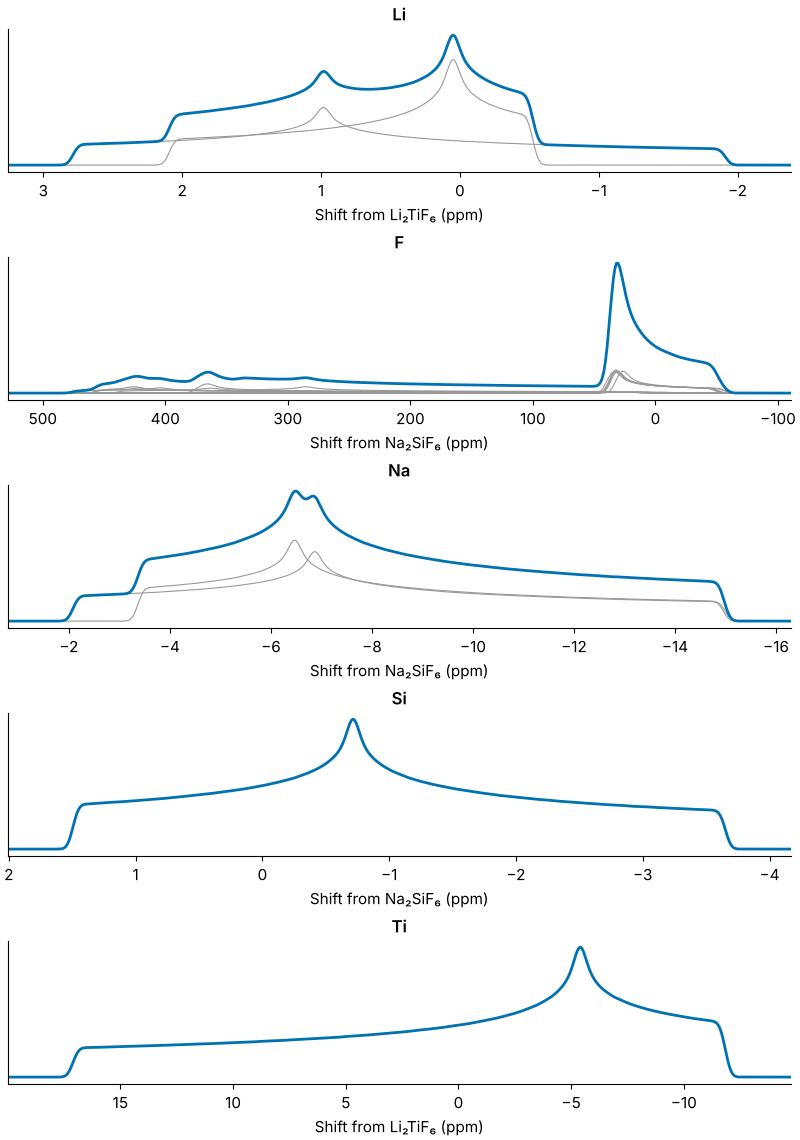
The lines of a powder of Na2Li2TiSiF12 (S40) at rest, from the shieldings' anisotropy alone. Thick lines are the sums, and thin ones single sites. Quadrupolar and dipolar broadening are left out.

Each is the whole time from the start to the converged result. Like runs can differ several times over from one machine to another.

```
```

## Field gradients at the nuclei of Na2Li2TiSiF12, polymorph S40

A nucleus with a spin above 1/2 isn't spherical, so its energy depends on its direction in the gradient of the electric field at its site. That gradient is a traceless tensor, zero at a cubic site, and comes mostly from the atom's own p and d electrons close to the nucleus. It is therefore a sensitive mark of how a site is bonded. Its principal values are ordered so that |Vxx| ≤ |Vyy| ≤ |Vzz|, and it is described by Vzz and the asymmetry η = |Vxx − Vyy|/|Vzz|. The sign of Vzz means little where η is near 1.

VASP finds the tensor from the all-electron density that the PAW method rebuilds inside each atom. The structures are held as they were relaxed in r²SCAN+rVV10, and the dispersion term, which hardly touches the density, is left out here. Each run is made in r²SCAN and again in LAK, a meta-GGA of another design, and the difference is the error bar. Each functional has its own zero of total energy, so the two energies can't be compared. The bar shows how far a value hangs on the functional, and leaves out the error of the structure, vibrations and spin–orbit coupling. Like atoms' values are averaged. A gradient under 0.005×10²¹ V/m² is within the numerical noise, and gets no η or coupling.

The coupling C_Q = eQVzz/h sets the levels of H = h C_Q [3Iz² − I(I + 1) + η(Ix² − Iy²)]/(4I(2I − 1)), whose transitions in no magnetic field are the lines of quadrupole resonance. Nuclear constants, which are inputs: ⁷Li, spin 3/2, Q = -40 mb; ²³Na, spin 3/2, Q = 104 mb; ⁴⁹Ti, spin 7/2, Q = 247 mb. The usual NMR nuclei of F, Si have no quadrupole moment, so their gradients split no NMR line.

Polymorph S40 has the space group Pc and 36 atoms in its cell.

They made up the lowest mixture of competing phases at 0 K in the learned potential of the structure search. DFT may favour another mixture, so a sample that split could hold other phases, with other spectra.

### Na2Li2TiSiF12, polymorph S40

Within 0.02 Å its space group is Pc, and its cell of 36 atoms has these vectors in Å, which fix x, y and z: a₁ = (-5.1026, 0.0000, -0.0026); a₂ = (-0.0267, 0.0000, -7.2029); a₃ = (0.0000, -10.5647, 0.0000). Each atom's number in VASP's tables for this cell (a supercell has its own), its site and its fractional coordinates are:

```
  1 Li1   0.51201 0.50170 0.61177
  2 Li1   0.01201 0.00170 0.38822
  3 Li2   0.90137 0.50532 0.10221
  4 Li2   0.40137 0.00532 0.89779
  5 F1    0.85519 0.43814 0.53932
  6 F1    0.35519 0.93814 0.46068
  7 F2    0.13384 0.25307 0.36670
  8 F3    0.89830 0.74117 0.39345
  9 F2    0.63385 0.75307 0.63330
 10 F3    0.39830 0.24117 0.60655
 11 F4    0.80244 0.77485 0.12383
 12 F5    0.73930 0.04217 0.25318
 13 F5    0.23930 0.54217 0.74682
 14 F6    0.49586 0.72308 0.89462
 15 F7    0.17416 0.95120 0.20015
 16 F7    0.67416 0.45120 0.79985
 17 F8    0.55781 0.45130 0.02368
 18 F8    0.05781 0.95130 0.97632
 19 F9    0.82524 0.06489 0.53819
 20 F9    0.32524 0.56489 0.46181
 21 F10   0.18576 0.54270 0.22975
 22 F10   0.68576 0.04270 0.77025
 23 F11   0.21926 0.95099 0.71694
 24 F11   0.71926 0.45099 0.28306
 25 F12   0.12061 0.55457 0.96283
 26 F12   0.62061 0.05457 0.03717
 27 F6    0.99586 0.22308 0.10538
 28 F4    0.30244 0.27485 0.87616
 29 Na1   0.99724 0.25656 0.71377
 30 Na2   0.41391 0.25554 0.18947
 31 Na1   0.49724 0.75656 0.28623
 32 Na2   0.91391 0.75554 0.81053
 33 Si1   0.40109 0.49815 0.88714
 34 Si1   0.90109 0.99815 0.11286
 35 Ti1   0.51327 0.99444 0.61316
 36 Ti1   0.01327 0.49444 0.38684
```

(This table is printed above, under “NMR shieldings of Na2Li2TiSiF12, polymorph S40”.)

The main run is in r²SCAN, on a 5×3×2 mesh of k-points. Its settings, its last cycles and its gradients are:

```
ENCUT = 600
LASPH = True
EDIFF = 7.2e-06
ISMEAR = 0
SIGMA = 0.03
METAGGA = R2SCAN
LEFG = True

       N       E                     dE             d eps       ncg     rms          rms(c)
DAV:   8    -0.276709977802E+03   -0.22018E-04   -0.71417E-05  7504   0.596E-02    0.125E-02
DAV:   9    -0.276709987913E+03   -0.10111E-04   -0.96109E-06  3772   0.286E-02    0.615E-03
DAV:  10    -0.276709989081E+03   -0.11683E-05   -0.49375E-06  3408   0.226E-02
   1 F= -.27670999E+03 E0= -.27670999E+03  d E =-.337199E-39

Electric field gradients (V/A^2)
---------------------------------------------------------------------
 ion       V_xx      V_yy      V_zz      V_xy      V_xz      V_yz
---------------------------------------------------------------------
   1       0.199     0.165    -0.363     0.054    -0.195    -0.058
   2       0.199     0.165    -0.363    -0.054    -0.195     0.058
   3      -0.237     0.117     0.120    -0.070    -0.220    -0.104
   4      -0.237     0.117     0.120     0.070    -0.220     0.104
   5       1.591    33.024   -34.615   -25.659     2.286   -15.589
   6       1.591    33.024   -34.615    25.659     2.286    15.589
   7     -13.859   -31.296    45.155    -8.709   -17.486     6.492
   8     -12.794   -34.768    47.562    -3.947   -17.237     2.263
   9     -13.859   -31.296    45.155     8.709   -17.486    -6.492
  10     -12.794   -34.768    47.562     3.947   -17.237    -2.263
  11     -46.754   -64.995   111.749   -14.406    51.470   -11.568
  12     -12.772    70.253   -57.481   -64.602   -18.899    20.600
  13     -12.772    70.253   -57.481    64.602   -18.899   -20.600
  14     -38.586   -75.593   114.179     1.154    46.755     7.250
  15      57.121     1.766   -58.887    79.544   -28.634   -19.657
  16      57.121     1.766   -58.887   -79.544   -28.634    19.657
  17      -9.250    74.918   -65.668    77.157    -8.821   -37.104
  18      -9.250    74.918   -65.668   -77.157    -8.821    37.104
  19      28.049     2.627   -30.676   -34.524    16.043     1.543
  20      28.049     2.627   -30.676    34.524    16.043    -1.543
  21      -8.939    33.302   -24.363   -26.425    10.847    -5.121
  22      -8.939    33.302   -24.363    26.425    10.847     5.121
  23      21.062     4.817   -25.879   -31.776    15.108    -5.106
  24      21.062     4.817   -25.879    31.776    15.108     5.106
  25      73.245   -15.149   -58.096   -76.034   -41.675     8.244
  26      73.245   -15.149   -58.096    76.034   -41.675    -8.244
  27     -38.586   -75.593   114.179    -1.154    46.755    -7.250
  28     -46.754   -64.995   111.749    14.406    51.470    11.568
  29      -3.047     2.430     0.617     0.878    -2.227     0.498
  30      -2.749     2.845    -0.096    -0.139     0.410    -0.793
  31      -3.047     2.430     0.617    -0.878    -2.227    -0.498
  32      -2.749     2.845    -0.096     0.139     0.410     0.793
  33      -0.009     2.446    -2.437     1.191    -1.554    -0.837
  34      -0.009     2.446    -2.437    -1.191    -1.554     0.837
  35       3.996     0.155    -4.150     3.333     8.169     3.540
  36       3.996     0.155    -4.150    -3.333     8.169    -3.540
```

For an error bar it is repeated in LAK, on a 5×3×2 mesh of k-points. Its settings, its last cycles and its gradients are:

```
ENCUT = 600
LASPH = True
EDIFF = 7.2e-06
ISMEAR = 0
SIGMA = 0.03
METAGGA = LAK
LEFG = True

       N       E                     dE             d eps       ncg     rms          rms(c)
DAV:  12    -0.193310123408E+03   -0.81429E-05   -0.31113E-06  3392   0.285E-02    0.215E-03
DAV:  13    -0.193310115461E+03    0.79472E-05   -0.29439E-06  3328   0.167E-02    0.217E-03
DAV:  14    -0.193310120149E+03   -0.46888E-05   -0.23596E-06  3248   0.208E-02
   1 F= -.19331012E+03 E0= -.19331012E+03  d E =-.265468E-26

Electric field gradients (V/A^2)
---------------------------------------------------------------------
 ion       V_xx      V_yy      V_zz      V_xy      V_xz      V_yz
---------------------------------------------------------------------
   1       0.228     0.136    -0.364    -0.049    -0.174     0.003
   2       0.228     0.136    -0.364     0.049    -0.174    -0.003
   3      -0.253     0.153     0.100    -0.134    -0.167    -0.159
   4      -0.253     0.153     0.100     0.134    -0.167     0.159
   5       1.708    31.399   -33.107   -23.389     2.393   -14.538
   6       1.708    31.399   -33.107    23.389     2.393    14.538
   7     -11.791   -30.313    42.104    -8.591   -16.762     6.486
   8     -11.755   -33.007    44.761    -3.762   -16.225     1.978
   9     -11.791   -30.313    42.104     8.591   -16.762    -6.486
  10     -11.755   -33.007    44.761     3.762   -16.225    -1.978
  11     -45.783   -64.609   110.391   -14.071    51.436   -11.410
  12     -12.792    69.653   -56.862   -64.702   -18.575    20.759
  13     -12.792    69.653   -56.862    64.702   -18.575   -20.759
  14     -38.190   -74.782   112.972     1.342    46.658     7.480
  15      56.920     1.301   -58.221    79.095   -28.428   -19.440
  16      56.920     1.301   -58.221   -79.095   -28.428    19.440
  17      -9.624    74.307   -64.683    76.031    -9.131   -36.703
  18      -9.624    74.307   -64.683   -76.031    -9.131    36.703
  19      26.794     2.255   -29.049   -31.979    15.174     1.583
  20      26.794     2.255   -29.049    31.979    15.174    -1.583
  21      -8.696    31.505   -22.809   -25.504    10.227    -4.649
  22      -8.696    31.505   -22.809    25.504    10.227     4.649
  23      19.067     5.251   -24.318   -30.260    14.083    -4.229
  24      19.067     5.251   -24.318    30.260    14.083     4.229
  25      72.797   -15.552   -57.245   -75.033   -41.260     8.653
  26      72.797   -15.552   -57.245    75.033   -41.260    -8.653
  27     -38.190   -74.782   112.972    -1.342    46.658    -7.480
  28     -45.783   -64.609   110.391    14.071    51.436    11.410
  29      -2.706     2.047     0.659     0.950    -2.168     0.628
  30      -2.460     2.541    -0.082    -0.271     0.342    -0.641
  31      -2.706     2.047     0.659    -0.950    -2.168    -0.628
  32      -2.460     2.541    -0.082     0.271     0.342     0.641
  33      -0.000     2.497    -2.497     1.208    -1.606    -0.844
  34      -0.000     2.497    -2.497    -1.208    -1.606     0.844
  35       3.883     0.220    -4.103     3.296     8.075     3.514
  36       3.883     0.220    -4.103    -3.296     8.075    -3.514
```

At Ti1, atom 35 of the table, the tensor's principal values are -1.69, -9.39 and 11.08 V/Å². As 1 V/Å² is 10²⁰ V/m², Vzz = 1.108×10²¹ V/m², and η = |-0.169 − (-0.939)|/1.108 = 0.70. Its coupling is C_Q = eQVzz/h = 0.02418 × (247) × (1.108) = 6.620 MHz.

| Site | Atoms | Vzz (10²¹ V/m²) | η |
| --- | --- | --- | --- |
| Li1 | 2 | -0.043 ± 0.002 | 0.39 ± 0.02 |
| Li2 | 2 | -0.037 ± 0.002 | 0.41 ± 0.09 |
| F1 | 2 | +4.997 ± 0.329 | 0.54 ± 0.03 |
| F2 | 2 | +5.085 ± 0.300 | 0.37 ± 0.03 |
| F3 | 2 | +5.226 ± 0.307 | 0.36 ± 0.01 |
| F4 | 2 | +12.819 ± 0.121 | 0.17 ± <0.01 |
| F5 | 2 | +10.994 ± 0.036 | 0.17 ± 0.01 |
| F6 | 2 | +12.761 ± 0.112 | 0.19 ± <0.01 |
| F7 | 2 | +12.039 ± 0.077 | 0.09 ± 0.01 |
| F8 | 2 | +12.761 ± 0.151 | 0.22 ± 0.01 |
| F9 | 2 | +5.394 ± 0.344 | 0.43 ± 0.01 |
| F10 | 2 | +4.724 ± 0.224 | 0.33 ± 0.01 |
| F11 | 2 | +4.879 ± 0.292 | 0.28 ± 0.01 |
| F12 | 2 | +12.584 ± 0.126 | 0.22 ± 0.01 |
| Na1 | 2 | -0.425 ± 0.027 | 0.22 ± 0.06 |
| Na2 | 2 | +0.305 ± 0.034 | 0.84 ± 0.01 |
| Si1 | 2 | +0.327 ± 0.006 | 0.96 ± 0.02 |
| Ti1 | 2 | +1.108 ± 0.015 | 0.70 ± 0.01 |

| Site | Nucleus | C_Q (MHz) | Lines with no applied or hyperfine field (MHz) |
| --- | --- | --- | --- |
| Li1 | ⁷Li | +0.041 ± 0.001 | 0.021 |
| Li2 | ⁷Li | +0.035 ± 0.002 | 0.018 |
| Na1 | ²³Na | -1.07 ± 0.07 | 0.54 |
| Na2 | ²³Na | +0.768 ± 0.086 | 0.427 |
| Ti1 | ⁴⁹Ti | +6.62 ± 0.09 | 0.97, 0.86, 1.35 |

### Li2TiF6, a competing phase

Within 0.02 Å its space group is P42/mnm, and its cell of 18 atoms has these vectors in Å, which fix x, y and z: a₁ = (4.5987, 0.0000, 0.0000); a₂ = (0.0000, 4.5987, 0.0000); a₃ = (0.0000, 0.0000, 8.8189). Each atom's number in VASP's tables for this cell (a supercell has its own), its site and its fractional coordinates are:

(This output is printed above, under “NMR shieldings of Na2Li2TiSiF12, polymorph S40”.)

(This table is printed above, under “NMR shieldings of Na2Li2TiSiF12, polymorph S40”.)

The main run is in r²SCAN, on a 5×5×3 mesh of k-points. Its settings, its last cycles and its gradients are:

```
ENCUT = 600
LASPH = True
EDIFF = 3.6e-06
ISMEAR = 0
SIGMA = 0.03
METAGGA = R2SCAN
LEFG = True

       N       E                     dE             d eps       ncg     rms          rms(c)
DAV:  10    -0.147503399637E+03   -0.85237E-05   -0.27698E-06  1296   0.291E-02    0.129E-03
DAV:  11    -0.147503407803E+03   -0.81657E-05   -0.17791E-06  1248   0.222E-02    0.837E-04
DAV:  12    -0.147503405353E+03    0.24503E-05   -0.11187E-06  1256   0.182E-02
   1 F= -.14750341E+03 E0= -.14750341E+03  d E =-.197429E-39

Electric field gradients (V/A^2)
---------------------------------------------------------------------
 ion       V_xx      V_yy      V_zz      V_xy      V_xz      V_yz
---------------------------------------------------------------------
   1      -0.182    -0.182     0.364    -0.141     0.000    -0.000
   2      -0.182    -0.182     0.364     0.141    -0.000    -0.000
   3      -0.182    -0.182     0.364     0.141    -0.000    -0.000
   4      -0.182    -0.182     0.364    -0.141     0.000     0.000
   5       9.286     9.286   -18.572   -48.692     0.000     0.000
   6      -9.448    -9.448    18.897    30.401    20.125    20.125
   7       9.286     9.286   -18.572    48.692    -0.000     0.000
   8       9.286     9.286   -18.572    48.692    -0.000     0.000
   9       9.286     9.286   -18.572   -48.692     0.000    -0.000
  10      -9.448    -9.448    18.897   -30.401   -20.125    20.125
  11      -9.448    -9.448    18.897    30.401    20.125    20.125
  12      -9.448    -9.448    18.897    30.401   -20.125   -20.125
  13      -9.448    -9.448    18.897   -30.401    20.125   -20.125
  14      -9.448    -9.448    18.897   -30.401   -20.125    20.125
  15      -9.448    -9.448    18.897   -30.401    20.125   -20.125
  16      -9.448    -9.448    18.897    30.401   -20.125   -20.125
  17       7.722     7.722   -15.444    -5.049    -0.000     0.000
  18       7.722     7.722   -15.444     5.049    -0.000    -0.000
```

For an error bar it is repeated in LAK, on a 5×5×3 mesh of k-points. Its settings, its last cycles and its gradients are:

```
ENCUT = 600
LASPH = True
EDIFF = 3.6e-06
ISMEAR = 0
SIGMA = 0.03
METAGGA = LAK
LEFG = True

       N       E                     dE             d eps       ncg     rms          rms(c)
DAV:  14    -0.104537646998E+03    0.33021E-04   -0.40131E-07  1352   0.139E-02    0.378E-03
DAV:  15    -0.104537669553E+03   -0.22555E-04   -0.37453E-07  1240   0.701E-03    0.168E-04
DAV:  16    -0.104537669822E+03   -0.26932E-06   -0.18620E-07  1248   0.949E-03
   1 F= -.10453767E+03 E0= -.10453767E+03  d E =-.110171E-30

Electric field gradients (V/A^2)
---------------------------------------------------------------------
 ion       V_xx      V_yy      V_zz      V_xy      V_xz      V_yz
---------------------------------------------------------------------
   1      -0.228    -0.228     0.455    -0.074     0.000    -0.000
   2      -0.228    -0.228     0.455     0.074    -0.000    -0.000
   3      -0.228    -0.228     0.455     0.074    -0.000    -0.000
   4      -0.228    -0.228     0.455    -0.074     0.000    -0.000
   5       8.554     8.554   -17.108   -45.834     0.000     0.000
   6      -9.286    -9.286    18.572    28.185    19.125    19.125
   7       8.554     8.554   -17.108    45.834    -0.000     0.000
   8       8.554     8.554   -17.108    45.834    -0.000     0.000
   9       8.554     8.554   -17.108   -45.834     0.000    -0.000
  10      -9.286    -9.286    18.572   -28.185   -19.125    19.125
  11      -9.286    -9.286    18.572    28.185    19.125    19.125
  12      -9.286    -9.286    18.572    28.185   -19.125   -19.125
  13      -9.286    -9.286    18.572   -28.185    19.125   -19.125
  14      -9.286    -9.286    18.572   -28.185   -19.125    19.125
  15      -9.286    -9.286    18.572   -28.185    19.125   -19.125
  16      -9.286    -9.286    18.572    28.185   -19.125   -19.125
  17       7.703     7.703   -15.405    -4.985    -0.000     0.000
  18       7.703     7.703   -15.405     4.985    -0.000    -0.000
```

At Ti1, atom 17 of the table, the tensor's principal values are 2.67, 12.77 and -15.44 V/Å². As 1 V/Å² is 10²⁰ V/m², Vzz = -1.544×10²¹ V/m², and η = |0.267 − (1.277)|/1.544 = 0.65. Its coupling is C_Q = eQVzz/h = 0.02418 × (247) × (-1.544) = -9.224 MHz.

| Site | Atoms | Vzz (10²¹ V/m²) | η |
| --- | --- | --- | --- |
| Li1 | 4 | +0.036 ± 0.009 | 0.77 ± 0.45 |
| F1 | 4 | +5.798 ± 0.359 | 0.36 ± 0.01 |
| F2 | 8 | +4.840 ± 0.262 | 0.65 ± 0.01 |
| Ti1 | 2 | -1.544 ± 0.004 | 0.65 ± 0.01 |

| Site | Nucleus | C_Q (MHz) | Lines with no applied or hyperfine field (MHz) |
| --- | --- | --- | --- |
| Li1 | ⁷Li | -0.035 ± 0.009 | 0.019 |
| Ti1 | ⁴⁹Ti | -9.22 ± 0.02 | 1.30, 1.20, 1.89 |

### Pictures

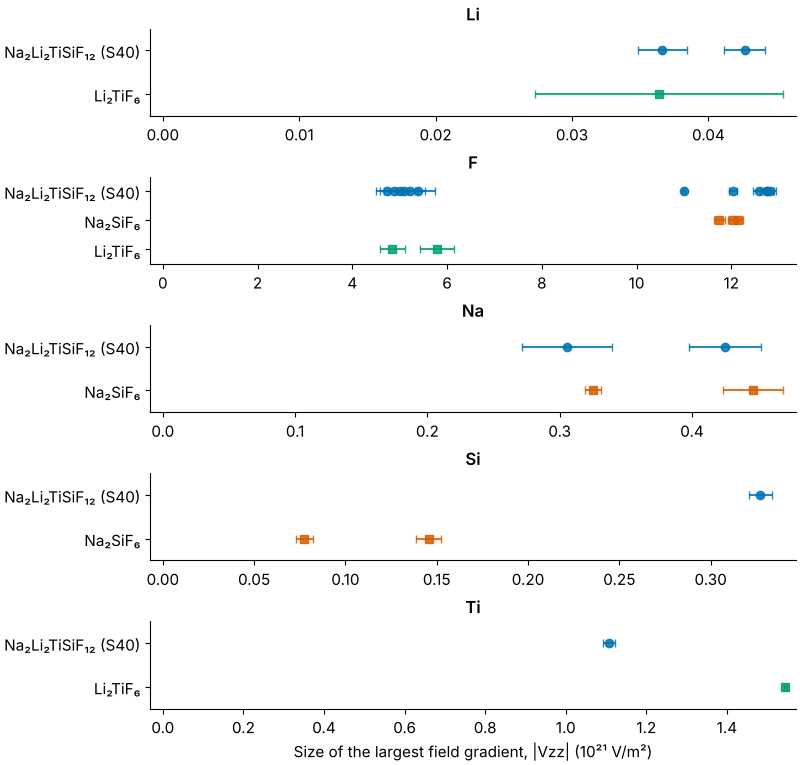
The size of the largest principal field gradient, |Vzz|, at each site of Na2Li2TiSiF12 (S40), as circles, and of its competing phases, as squares, in VASP's r²SCAN. A bar is the change to LAK. Each element has its own scale.

Each is the whole time from the start to the converged result. Like runs can differ several times over from one machine to another.

```
```

Further known sources of error: the PAW files or their frozen cores.

## Core-level photoemission of Na2Li2TiSiF12, polymorph S40

A core electron's binding energy is the cost of taking it out, and has two parts. The first is the depth of its level in the ground state, which follows the electrostatic potential at the atom. The second is the energy that the other electrons gain as they screen the hole. The second's change between crystals can outweigh the first's, so both are calculated. What the hole adds to the depth is E(hole) − E(ground) + the level in that supercell + the images' correction, or in a metal less the Fermi level in place of that correction. Softer PAW files move the zero of all levels, so a supercell's level differs from that in the crystal's own cell.

The depths come from the crystal's own cell, in r²SCAN at a cutoff of 500 eV, on the structure that r²SCAN+rVV10 relaxed. They are repeated in LAK, a meta-GGA of another design, for an error bar. A level includes exchange and correlation, and feels the potential over its own shell, so its shifts differ from shell to shell, and from those of the electrostatic potential at the core. The holes are made one at a time in supercells, in the same functional at 450 eV with the atoms held, and with softer PAW files for the atoms that only screen. They are made on sites that are picked to differ in depth and in neighbours, and each other site takes the screening of the one that is most like it in both.

Every energy with a hole holds a constant of that atom's PAW file, so the sums below aren't binding energies, and only their differences between crystals or sites have meaning. Each crystal's energies are counted from its own valence top, or from its Fermi level if it has no gap. A spectrometer counts from the Fermi level, whose place in a gap depends on the sample, so a measurement would shift all of one insulator's lines together, and their spacings are the safer test. Spin–orbit partners, multiplets and satellites aren't calculated.

Polymorph S40 has the space group Pc and 36 atoms in its cell.

They made up the lowest mixture of competing phases at 0 K in the learned potential of the structure search. DFT may favour another mixture, so a sample that split could hold other phases, with other spectra.

### Na2Li2TiSiF12, polymorph S40

Within 0.02 Å its space group is Pc, and its cell of 36 atoms has these vectors in Å, which fix x, y and z: a₁ = (-5.1026, 0.0000, -0.0026); a₂ = (-0.0267, 0.0000, -7.2029); a₃ = (0.0000, -10.5647, 0.0000). Each atom's number in VASP's tables for this cell (a supercell has its own), its site and its fractional coordinates are:

(This output is printed above, under “Field gradients at the nuclei of Na2Li2TiSiF12, polymorph S40”.)

(This table is printed above, under “NMR shieldings of Na2Li2TiSiF12, polymorph S40”.)

The ground state in r²SCAN, on a 5×3×2 mesh, where the highest filled level is at -1.8298 and the lowest empty one at 3.4617 eV. Its core levels, by atom, are:

```
       N       E                     dE             d eps       ncg     rms          rms(c)
DAV:  10    -0.269451426909E+03    0.17535E-06   -0.18836E-05  3928   0.410E-02
   1 F= -.26945143E+03 E0= -.26945143E+03  d E =-.140321E-55

the core state eigenenergies are
   1-  1s    -45.9368
   2-  1s    -45.9368
   3-  1s    -46.1050
   4-  1s    -46.1050
   5-  1s   -668.3615
   6-  1s   -668.3615
   7-  1s   -668.1116
   8-  1s   -668.0726
   9-  1s   -668.1116
  10-  1s   -668.0726
  11-  1s   -668.0322
  12-  1s   -668.1887
  13-  1s   -668.1887
  14-  1s   -668.0031
  15-  1s   -668.1893
  16-  1s   -668.1893
  17-  1s   -668.1853
  18-  1s   -668.1853
  19-  1s   -668.1769
  20-  1s   -668.1769
  21-  1s   -667.9407
  22-  1s   -667.9407
  23-  1s   -668.1486
  24-  1s   -668.1486
  25-  1s   -668.0958
  26-  1s   -668.0958
  27-  1s   -668.0031
  28-  1s   -668.0322
  29-  1s  -1044.2875  2s    -53.4718
  30-  1s  -1044.2556  2s    -53.4380
  31-  1s  -1044.2875  2s    -53.4718
  32-  1s  -1044.2556  2s    -53.4380
  33-  1s  -1807.6540  2s   -141.5870  2p    -97.2802
  34-  1s  -1807.6540  2s   -141.5870  2p    -97.2802
  35-  1s  -4908.6328  2s   -546.5925  2p   -454.4342
  36-  1s  -4908.6328  2s   -546.5925  2p   -454.4342
```

The ground state in LAK, on a 5×3×2 mesh, where the highest filled level is at -1.8432 and the lowest empty one at 3.5670 eV. Its core levels, by atom, are:

```
       N       E                     dE             d eps       ncg     rms          rms(c)
DAV:  12    -0.186453040241E+03   -0.22717E-06   -0.49520E-06  3336   0.389E-02
   1 F= -.18645304E+03 E0= -.18645304E+03  d E =-.248015E-31

the core state eigenenergies are
   1-  1s    -45.6976
   2-  1s    -45.6976
   3-  1s    -45.8570
   4-  1s    -45.8570
   5-  1s   -669.3467
   6-  1s   -669.3467
   7-  1s   -669.0807
   8-  1s   -669.0447
   9-  1s   -669.0807
  10-  1s   -669.0447
  11-  1s   -669.0313
  12-  1s   -669.1775
  13-  1s   -669.1775
  14-  1s   -668.9968
  15-  1s   -669.1832
  16-  1s   -669.1832
  17-  1s   -669.1862
  18-  1s   -669.1862
  19-  1s   -669.1523
  20-  1s   -669.1523
  21-  1s   -668.9125
  22-  1s   -668.9125
  23-  1s   -669.1231
  24-  1s   -669.1231
  25-  1s   -669.0948
  26-  1s   -669.0948
  27-  1s   -668.9968
  28-  1s   -669.0313
  29-  1s  -1045.9162  2s    -55.0814
  30-  1s  -1045.8805  2s    -55.0444
  31-  1s  -1045.9162  2s    -55.0814
  32-  1s  -1045.8805  2s    -55.0444
  33-  1s  -1810.6964  2s   -143.8406  2p    -99.1698
  34-  1s  -1810.6964  2s   -143.8406  2p    -99.1698
  35-  1s  -4916.9640  2s   -550.5409  2p   -458.7309
  36-  1s  -4916.9640  2s   -550.5409  2p   -458.7309
```

A level's depth is the highest filled level less its own energy:

| Site | Shell | Depth in r²SCAN (eV) | Depth in LAK (eV) |
| --- | --- | --- | --- |
| Li1 | 1s | 44.107 | 43.854 |
| Li2 | 1s | 44.275 | 44.014 |
| F1 | 1s | 666.532 | 667.504 |
| F2 | 1s | 666.282 | 667.237 |
| F3 | 1s | 666.243 | 667.202 |
| F4 | 1s | 666.202 | 667.188 |
| F5 | 1s | 666.359 | 667.334 |
| F6 | 1s | 666.173 | 667.154 |
| F7 | 1s | 666.360 | 667.340 |
| F8 | 1s | 666.356 | 667.343 |
| F9 | 1s | 666.347 | 667.309 |
| F10 | 1s | 666.111 | 667.069 |
| F11 | 1s | 666.319 | 667.280 |
| F12 | 1s | 666.266 | 667.252 |
| Na1 | 1s | 1042.458 | 1044.073 |
| Na2 | 1s | 1042.426 | 1044.037 |
| Si1 | 2p | 95.450 | 97.327 |
| Ti1 | 2p | 452.604 | 456.888 |

Its holes are made in a supercell of 72 atoms, in which a hole's images lie at least 8.8 Å away. The electron leaves the cell, whose charge a uniform background cancels.

The charge's images are screened by the electrons' permittivity, which r²SCAN gives, for independent particles and at zero frequency, as:

```
  frequency dependent      REAL DIELECTRIC FUNCTION (independent particle, no local field effects) density-density
     E(ev)        X           Y           Z
  ------------------------------------------------
    0.000000    2.192276    2.190929    2.196548
```

Only the diagonal is shown and used.

With it, Ewald's sum for a point charge in this supercell gives 1.005 eV, which the images have taken off the hole's energy and is added back.

A hole in Li1's 1s shell, on a 2×2×2 mesh. The settings with the hole are below, and then the last cycles without it and with it.

```
ENCUT = 450
LREAL = Auto
NBANDS = 215
ISMEAR = 0
SIGMA = 0.03
METAGGA = R2SCAN
ICORELEVEL = 2
CLNT = 1
CLN = 1
CLL = 0
CLZ = 1
NELECT = 408.0

       N       E                     dE             d eps       ncg     rms          rms(c)
DAV:   7    -0.529207089706E+03    0.11150E-03   -0.77172E-04  3705   0.981E-02    0.564E-02
DAV:   8    -0.529207100132E+03   -0.10425E-04   -0.89363E-05  2055   0.335E-02
   1 F= -.52920710E+03 E0= -.52920710E+03  d E =-.809245E-24
the core state eigenenergies are
   1-  1s    -46.2106

       N       E                     dE             d eps       ncg     rms          rms(c)
DAV:  23    -0.522994895210E+03    0.58243E-03   -0.44070E-03  3435   0.885E-02    0.117E-02
DAV:  24    -0.522994924901E+03   -0.29690E-04   -0.27786E-05  2310   0.831E-03
   1 F= -.52299492E+03 E0= -.52299492E+03  d E =-.814766E-32
```

VASP's list of core levels for the supercell without the hole has it at -46.2106 eV. So the hole adds (-522.995) − (-529.207) + (-46.211) + 1.005 = -38.993 eV to the level's depth.

A hole in Li2's 1s shell, on a 2×2×2 mesh. The settings with the hole are below, and then the last cycles without it and with it.

```
ENCUT = 450
LREAL = Auto
NBANDS = 215
ISMEAR = 0
SIGMA = 0.03
METAGGA = R2SCAN
ICORELEVEL = 2
CLNT = 1
CLN = 1
CLL = 0
CLZ = 1
NELECT = 408.0

       N       E                     dE             d eps       ncg     rms          rms(c)
DAV:   7    -0.529210649621E+03    0.11222E-03   -0.78136E-04  3720   0.985E-02    0.565E-02
DAV:   8    -0.529210660333E+03   -0.10713E-04   -0.91775E-05  2070   0.339E-02
   1 F= -.52921066E+03 E0= -.52921066E+03  d E =-.103956E-23
the core state eigenenergies are
   1-  1s    -46.3646

       N       E                     dE             d eps       ncg     rms          rms(c)
DAV:  15    -0.522622235155E+03    0.99196E-04   -0.18323E-03  3360   0.890E-02    0.190E-02
DAV:  16    -0.522622249676E+03   -0.14521E-04   -0.37267E-04  2970   0.433E-02
   1 F= -.52262225E+03 E0= -.52262225E+03  d E =-.269464E-24
```

VASP's list of core levels for the supercell without the hole has it at -46.3646 eV. So the hole adds (-522.622) − (-529.211) + (-46.365) + 1.005 = -38.771 eV to the level's depth.

A hole in F1's 1s shell, on a 2×2×2 mesh. The settings with the hole are below, and then the last cycles without it and with it.

```
ENCUT = 450
LREAL = Auto
NBANDS = 215
ISMEAR = 0
SIGMA = 0.03
METAGGA = R2SCAN
ICORELEVEL = 2
CLNT = 2
CLN = 1
CLL = 0
CLZ = 1
NELECT = 408.0

       N       E                     dE             d eps       ncg     rms          rms(c)
DAV:   7    -0.529221516209E+03    0.11355E-03   -0.79964E-04  3735   0.102E-01    0.670E-02
DAV:   8    -0.529221523341E+03   -0.71313E-05   -0.92216E-05  2070   0.369E-02
   1 F= -.52922152E+03 E0= -.52922152E+03  d E =-.969055E-24
the core state eigenenergies are
   9-  1s   -668.8854

       N       E                     dE             d eps       ncg     rms          rms(c)
DAV:  13    -0.706190148869E+03    0.17803E-03   -0.56134E-04  3960   0.115E-01    0.606E-02
DAV:  14    -0.706190154977E+03   -0.61082E-05   -0.51676E-04  3720   0.949E-02
   1 F= -.70619015E+03 E0= -.70619015E+03  d E =-.383119E-21
```

VASP's list of core levels for the supercell without the hole has it at -668.8854 eV. So the hole adds (-706.190) − (-529.222) + (-668.885) + 1.005 = -844.849 eV to the level's depth.

A hole in F3's 1s shell, on a 2×2×2 mesh. The settings with the hole are below, and then the last cycles without it and with it.

```
ENCUT = 450
LREAL = Auto
NBANDS = 215
ISMEAR = 0
SIGMA = 0.03
METAGGA = R2SCAN
ICORELEVEL = 2
CLNT = 2
CLN = 1
CLL = 0
CLZ = 1
NELECT = 408.0

       N       E                     dE             d eps       ncg     rms          rms(c)
DAV:   7    -0.529218289161E+03    0.11414E-03   -0.80728E-04  3735   0.101E-01    0.667E-02
DAV:   8    -0.529218297520E+03   -0.83583E-05   -0.91079E-05  2115   0.371E-02
   1 F= -.52921830E+03 E0= -.52921830E+03  d E =-.854879E-24
the core state eigenenergies are
   9-  1s   -668.6007

       N       E                     dE             d eps       ncg     rms          rms(c)
DAV:  13    -0.706419431625E+03    0.15692E-03   -0.54119E-04  3840   0.131E-01    0.509E-02
DAV:  14    -0.706419471127E+03   -0.39501E-04   -0.45792E-04  3600   0.868E-02
   1 F= -.70641947E+03 E0= -.70641947E+03  d E =-.155633E-30
```

VASP's list of core levels for the supercell without the hole has it at -668.6007 eV. So the hole adds (-706.419) − (-529.218) + (-668.601) + 1.005 = -844.797 eV to the level's depth.

A hole in F6's 1s shell, on a 2×2×2 mesh. The settings with the hole are below, and then the last cycles without it and with it.

```
ENCUT = 450
LREAL = Auto
NBANDS = 215
ISMEAR = 0
SIGMA = 0.03
METAGGA = R2SCAN
ICORELEVEL = 2
CLNT = 2
CLN = 1
CLL = 0
CLZ = 1
NELECT = 408.0

       N       E                     dE             d eps       ncg     rms          rms(c)
DAV:   7    -0.529231311539E+03    0.11898E-03   -0.77729E-04  3735   0.998E-02    0.609E-02
DAV:   8    -0.529231323897E+03   -0.12358E-04   -0.92390E-05  2130   0.364E-02
   1 F= -.52923132E+03 E0= -.52923132E+03  d E =-.761617E-24
the core state eigenenergies are
   9-  1s   -668.5315

       N       E                     dE             d eps       ncg     rms          rms(c)
DAV:  13    -0.705636580794E+03    0.86874E-04   -0.45439E-04  3435   0.114E-01    0.512E-02
DAV:  14    -0.705636543016E+03    0.37778E-04   -0.12829E-04  2295   0.564E-02
   1 F= -.70563654E+03 E0= -.70563654E+03  d E =-.305320E-27
```

VASP's list of core levels for the supercell without the hole has it at -668.5315 eV. So the hole adds (-705.637) − (-529.231) + (-668.532) + 1.005 = -843.932 eV to the level's depth.

A hole in F7's 1s shell, on a 2×2×2 mesh. The settings with the hole are below, and then the last cycles without it and with it.

```
ENCUT = 450
LREAL = Auto
NBANDS = 215
ISMEAR = 0
SIGMA = 0.03
METAGGA = R2SCAN
ICORELEVEL = 2
CLNT = 2
CLN = 1
CLL = 0
CLZ = 1
NELECT = 408.0

       N       E                     dE             d eps       ncg     rms          rms(c)
DAV:   7    -0.529232604342E+03    0.11208E-03   -0.75392E-04  3735   0.976E-02    0.620E-02
DAV:   8    -0.529232615794E+03   -0.11453E-04   -0.80276E-05  2130   0.355E-02
   1 F= -.52923262E+03 E0= -.52923262E+03  d E =-.134169E-23
the core state eigenenergies are
   9-  1s   -668.7211

       N       E                     dE             d eps       ncg     rms          rms(c)
DAV:  13    -0.705484410821E+03    0.57746E-04   -0.77025E-04  3720   0.109E-01    0.519E-02
DAV:  14    -0.705484372688E+03    0.38133E-04   -0.83367E-05  2160   0.593E-02
   1 F= -.70548437E+03 E0= -.70548437E+03  d E =-.502869E-32
```

VASP's list of core levels for the supercell without the hole has it at -668.7211 eV. So the hole adds (-705.484) − (-529.233) + (-668.721) + 1.005 = -843.968 eV to the level's depth.

A hole in F10's 1s shell, on a 2×2×2 mesh. The settings with the hole are below, and then the last cycles without it and with it.

```
ENCUT = 450
LREAL = Auto
NBANDS = 215
ISMEAR = 0
SIGMA = 0.03
METAGGA = R2SCAN
ICORELEVEL = 2
CLNT = 2
CLN = 1
CLL = 0
CLZ = 1
NELECT = 408.0

       N       E                     dE             d eps       ncg     rms          rms(c)
DAV:   7    -0.529221098974E+03    0.11699E-03   -0.79542E-04  3705   0.996E-02    0.669E-02
DAV:   8    -0.529221108139E+03   -0.91652E-05   -0.90295E-05  2115   0.365E-02
   1 F= -.52922111E+03 E0= -.52922111E+03  d E =-.611575E-24
the core state eigenenergies are
   9-  1s   -668.4669

       N       E                     dE             d eps       ncg     rms          rms(c)
DAV:  13    -0.706430190429E+03    0.12763E-03   -0.41827E-04  3900   0.854E-02    0.523E-02
DAV:  14    -0.706430152281E+03    0.38148E-04   -0.48356E-04  3600   0.867E-02
   1 F= -.70643015E+03 E0= -.70643015E+03  d E =-.120185E-21
```

VASP's list of core levels for the supercell without the hole has it at -668.4669 eV. So the hole adds (-706.430) − (-529.221) + (-668.467) + 1.005 = -844.671 eV to the level's depth.

A hole in F11's 1s shell, on a 2×2×2 mesh. The settings with the hole are below, and then the last cycles without it and with it.

```
ENCUT = 450
LREAL = Auto
NBANDS = 215
ISMEAR = 0
SIGMA = 0.03
METAGGA = R2SCAN
ICORELEVEL = 2
CLNT = 2
CLN = 1
CLL = 0
CLZ = 1
NELECT = 408.0

       N       E                     dE             d eps       ncg     rms          rms(c)
DAV:   7    -0.529219953001E+03    0.11734E-03   -0.80674E-04  3705   0.101E-01    0.663E-02
DAV:   8    -0.529219961774E+03   -0.87739E-05   -0.93234E-05  2100   0.382E-02
   1 F= -.52921996E+03 E0= -.52921996E+03  d E =-.757240E-24
the core state eigenenergies are
   9-  1s   -668.6776

       N       E                     dE             d eps       ncg     rms          rms(c)
DAV:  13    -0.706322689925E+03    0.16896E-03   -0.60706E-04  4200   0.120E-01    0.477E-02
DAV:  14    -0.706322689507E+03    0.41763E-06   -0.52638E-04  3510   0.947E-02
   1 F= -.70632269E+03 E0= -.70632269E+03  d E =-.252983E-15
```

VASP's list of core levels for the supercell without the hole has it at -668.6776 eV. So the hole adds (-706.323) − (-529.220) + (-668.678) + 1.005 = -844.775 eV to the level's depth.

A hole in Na2's 1s shell, on a 2×2×2 mesh. The settings with the hole are below, and then the last cycles without it and with it.

```
ENCUT = 450
LREAL = Auto
NBANDS = 218
ISMEAR = 0
SIGMA = 0.03
NELECT = 414.0
METAGGA = R2SCAN
ICORELEVEL = 2
CLNT = 3
CLN = 1
CLL = 0
CLZ = 1

       N       E                     dE             d eps       ncg     rms          rms(c)
DAV:   7    -0.529141445514E+03    0.10872E-03   -0.68558E-04  3720   0.102E-01    0.353E-02
DAV:   8    -0.529141437199E+03    0.83159E-05   -0.74687E-05  2145   0.305E-02
   1 F= -.52914144E+03 E0= -.52914144E+03  d E =-.295679E-12
the core state eigenenergies are
  57-  1s  -1044.5014  2s    -53.6789

       N       E                     dE             d eps       ncg     rms          rms(c)
DAV:  13    -0.712830657012E+03    0.74165E-04   -0.38711E-04  3570   0.980E-02    0.350E-02
DAV:  14    -0.712830645209E+03    0.11803E-04   -0.25641E-04  2940   0.656E-02
   1 F= -.71283065E+03 E0= -.71283065E+03  d E =-.566913E-12
```

VASP's list of core levels for the supercell without the hole has it at -1044.5014 eV. So the hole adds (-712.831) − (-529.141) + (-1044.501) + 1.005 = -1227.185 eV to the level's depth.

A hole in Si1's 2p shell, on a 2×2×2 mesh. The settings with the hole are below, and then the last cycles without it and with it.

```
ENCUT = 450
LREAL = Auto
NBANDS = 215
ISMEAR = 0
SIGMA = 0.03
METAGGA = R2SCAN
ICORELEVEL = 2
CLNT = 4
CLN = 2
CLL = 1
CLZ = 1
NELECT = 408.0

       N       E                     dE             d eps       ncg     rms          rms(c)
DAV:   7    -0.529248792256E+03    0.74588E-04   -0.76890E-04  3560   0.126E-01    0.433E-02
DAV:   8    -0.529248790898E+03    0.13580E-05   -0.11038E-04  1736   0.372E-02
   1 F= -.52924879E+03 E0= -.52924879E+03  d E =-.335725E-14
the core state eigenenergies are
  65-  1s  -1807.9706  2s   -141.9125  2p    -97.6054

       N       E                     dE             d eps       ncg     rms          rms(c)
DAV:  14    -0.544389956407E+03    0.31535E-03   -0.14764E-03  4552   0.185E-01    0.801E-02
DAV:  15    -0.544389910193E+03    0.46213E-04   -0.61924E-04  3536   0.858E-02
   1 F= -.54438991E+03 E0= -.54438991E+03  d E =-.179461E-26
```

VASP's list of core levels for the supercell without the hole has it at -97.6054 eV. So the hole adds (-544.390) − (-529.249) + (-97.605) + 1.005 = -111.741 eV to the level's depth.

A hole in Ti1's 2p shell, on a 2×2×2 mesh. The settings with the hole are below, and then the last cycles without it and with it.

```
ENCUT = 450
LREAL = Auto
NBANDS = 216
ISMEAR = 0
SIGMA = 0.03
NELECT = 410.0
METAGGA = R2SCAN
ICORELEVEL = 2
CLNT = 5
CLN = 2
CLL = 1
CLZ = 1

       N       E                     dE             d eps       ncg     rms          rms(c)
DAV:   6    -0.531700453971E+03    0.26073E-03   -0.51739E-03  3976   0.266E-01    0.747E-02
DAV:   7    -0.531700448034E+03    0.59364E-05   -0.44524E-04  3720   0.125E-01
   1 F= -.53170045E+03 E0= -.53170045E+03  d E =-.113923E-34
the core state eigenenergies are
  69-  1s  -4908.7856  2s   -546.7623  2p   -454.6017

       N       E                     dE             d eps       ncg     rms          rms(c)
DAV:  18    -0.772160992955E+03   -0.76127E-04   -0.12552E-03  4048   0.129E-01    0.491E-02
DAV:  19    -0.772160964341E+03    0.28614E-04   -0.57937E-05  1912   0.482E-02
   1 F= -.77216096E+03 E0= -.77216096E+03  d E =-.137493E-13
```

VASP's list of core levels for the supercell without the hole has it at -454.6017 eV. So the hole adds (-772.161) − (-531.700) + (-454.602) + 1.005 = -694.057 eV to the level's depth.

| Site | Depth (eV) | Hole taken from | What it adds (eV) | Sum (eV) |
| --- | --- | --- | --- | --- |
| Li1 | 44.107 | Li1 | -38.993 | 5.114 |
| Li2 | 44.275 | Li2 | -38.771 | 5.504 |
| F1 | 666.532 | F1 | -844.849 | -178.317 |
| F2 | 666.282 | F3 | -844.797 | -178.515 |
| F3 | 666.243 | F3 | -844.797 | -178.554 |
| F4 | 666.202 | F6 | -843.932 | -177.729 |
| F5 | 666.359 | F7 | -843.968 | -177.609 |
| F6 | 666.173 | F6 | -843.932 | -177.758 |
| F7 | 666.360 | F7 | -843.968 | -177.608 |
| F8 | 666.356 | F6 | -843.932 | -177.576 |
| F9 | 666.347 | F3 | -844.797 | -178.450 |
| F10 | 666.111 | F10 | -844.671 | -178.560 |
| F11 | 666.319 | F11 | -844.775 | -178.456 |
| F12 | 666.266 | F6 | -843.932 | -177.666 |
| Na1 | 1042.458 | Na2 | -1227.185 | -184.728 |
| Na2 | 1042.426 | Na2 | -1227.185 | -184.760 |
| Si1 | 95.450 | Si1 | -111.741 | -16.291 |
| Ti1 | 452.604 | Ti1 | -694.057 | -241.453 |

### Li2TiF6, a competing phase

Within 0.02 Å its space group is P42/mnm, and its cell of 18 atoms has these vectors in Å, which fix x, y and z: a₁ = (4.5987, 0.0000, 0.0000); a₂ = (0.0000, 4.5987, 0.0000); a₃ = (0.0000, 0.0000, 8.8189). Each atom's number in VASP's tables for this cell (a supercell has its own), its site and its fractional coordinates are:

(This output is printed above, under “NMR shieldings of Na2Li2TiSiF12, polymorph S40”.)

(This table is printed above, under “NMR shieldings of Na2Li2TiSiF12, polymorph S40”.)

The ground state in r²SCAN, on a 5×5×3 mesh, where the highest filled level is at -2.1245 and the lowest empty one at 2.9848 eV. Its core levels, by atom, are:

```
       N       E                     dE             d eps       ncg     rms          rms(c)
DAV:   9    -0.140152195479E+03   -0.28776E-05   -0.22605E-06  1296   0.275E-02
   1 F= -.14015220E+03 E0= -.14015220E+03  d E =-.218000E-62

the core state eigenenergies are
   1-  1s    -46.3674
   2-  1s    -46.3674
   3-  1s    -46.3674
   4-  1s    -46.3674
   5-  1s   -668.5000
   6-  1s   -668.5114
   7-  1s   -668.5000
   8-  1s   -668.5000
   9-  1s   -668.5000
  10-  1s   -668.5114
  11-  1s   -668.5114
  12-  1s   -668.5114
  13-  1s   -668.5114
  14-  1s   -668.5114
  15-  1s   -668.5114
  16-  1s   -668.5114
  17-  1s  -4909.0637  2s   -547.0273  2p   -454.8688
  18-  1s  -4909.0637  2s   -547.0273  2p   -454.8688
```

The ground state in LAK, on a 5×5×3 mesh, where the highest filled level is at -2.1037 and the lowest empty one at 3.1228 eV. Its core levels, by atom, are:

```
       N       E                     dE             d eps       ncg     rms          rms(c)
DAV:   8    -0.972792978877E+02   -0.23131E-05   -0.14256E-05  2040   0.116E-01
   1 F= -.97279298E+02 E0= -.97279298E+02  d E =-.372196E-11

the core state eigenenergies are
   1-  1s    -46.1075
   2-  1s    -46.1075
   3-  1s    -46.1075
   4-  1s    -46.1075
   5-  1s   -669.4497
   6-  1s   -669.4574
   7-  1s   -669.4497
   8-  1s   -669.4497
   9-  1s   -669.4497
  10-  1s   -669.4574
  11-  1s   -669.4574
  12-  1s   -669.4574
  13-  1s   -669.4574
  14-  1s   -669.4574
  15-  1s   -669.4574
  16-  1s   -669.4574
  17-  1s  -4917.3631  2s   -550.9438  2p   -459.1336
  18-  1s  -4917.3631  2s   -550.9438  2p   -459.1336
```

A level's depth is the highest filled level less its own energy:

| Site | Shell | Depth in r²SCAN (eV) | Depth in LAK (eV) |
| --- | --- | --- | --- |
| Li1 | 1s | 44.243 | 44.004 |
| F1 | 1s | 666.375 | 667.346 |
| F2 | 1s | 666.387 | 667.354 |
| Ti1 | 2p | 452.744 | 457.030 |

Its holes are made in a supercell of 72 atoms, in which a hole's images lie at least 9.2 Å away. The electron leaves the cell, whose charge a uniform background cancels.

The charge's images are screened by the electrons' permittivity, which r²SCAN gives, for independent particles and at zero frequency, as:

```
  frequency dependent      REAL DIELECTRIC FUNCTION (independent particle, no local field effects) density-density
     E(ev)        X           Y           Z          XY          YZ          ZX
  --------------------------------------------------------------------------------------------------------------
    0.000000    2.589837    2.589837    2.700553   -0.000000    0.000000    0.000000
```

With it, Ewald's sum for a point charge in this supercell gives 0.871 eV, which the images have taken off the hole's energy and is added back.

A hole in Li1's 1s shell, on a 2×2×2 mesh. The settings with the hole are below, and then the last cycles without it and with it.

```
ENCUT = 450
LREAL = Auto
NBANDS = 227
ISMEAR = 0
SIGMA = 0.03
METAGGA = R2SCAN
ICORELEVEL = 2
CLNT = 1
CLN = 1
CLL = 0
CLZ = 1
NELECT = 432.0

       N       E                     dE             d eps       ncg     rms          rms(c)
DAV:   7    -0.541010775718E+03   -0.25905E-03   -0.11011E-04  2160   0.521E-02    0.479E-02
DAV:   8    -0.541010770942E+03    0.47764E-05   -0.57709E-05  1920   0.273E-02
   1 F= -.54101077E+03 E0= -.54101077E+03  d E =-.118807E-22
the core state eigenenergies are
   1-  1s    -46.5983

       N       E                     dE             d eps       ncg     rms          rms(c)
DAV:  28    -0.534448844354E+03    0.86494E-04   -0.80773E-05  2460   0.125E-02    0.182E-02
DAV:  29    -0.534448873464E+03   -0.29110E-04   -0.73921E-06  2040   0.366E-03
   1 F= -.53444887E+03 E0= -.53444887E+03  d E =-.290554E-31
```

VASP's list of core levels for the supercell without the hole has it at -46.5983 eV. So the hole adds (-534.449) − (-541.011) + (-46.598) + 0.871 = -39.165 eV to the level's depth.

A hole in F2's 1s shell, on a 2×2×2 mesh. The settings with the hole are below, and then the last cycles without it and with it.

```
ENCUT = 450
LREAL = Auto
NBANDS = 227
ISMEAR = 0
SIGMA = 0.03
METAGGA = R2SCAN
ICORELEVEL = 2
CLNT = 2
CLN = 1
CLL = 0
CLZ = 1
NELECT = 432.0

       N       E                     dE             d eps       ncg     rms          rms(c)
DAV:   7    -0.541023004820E+03   -0.23589E-03   -0.10458E-04  2265   0.470E-02    0.476E-02
DAV:   8    -0.541022999046E+03    0.57735E-05   -0.38753E-05  1920   0.290E-02
   1 F= -.54102300E+03 E0= -.54102300E+03  d E =-.852583E-23
the core state eigenenergies are
  17-  1s   -668.9852

       N       E                     dE             d eps       ncg     rms          rms(c)
DAV:  12    -0.717924415782E+03    0.28468E-04   -0.93644E-04  4395   0.884E-02    0.690E-02
DAV:  13    -0.717924355477E+03    0.60305E-04   -0.12278E-04  3090   0.352E-02
   1 F= -.71792436E+03 E0= -.71792436E+03  d E =-.507962E-16
```

VASP's list of core levels for the supercell without the hole has it at -668.9852 eV. So the hole adds (-717.924) − (-541.023) + (-668.985) + 0.871 = -845.016 eV to the level's depth.

A hole in Ti1's 2p shell, on a 2×2×2 mesh. The settings with the hole are below, and then the last cycles without it and with it.

```
ENCUT = 450
LREAL = Auto
NBANDS = 228
ISMEAR = 0
SIGMA = 0.03
NELECT = 434.0
METAGGA = R2SCAN
ICORELEVEL = 2
CLNT = 3
CLN = 2
CLL = 1
CLZ = 1

       N       E                     dE             d eps       ncg     rms          rms(c)
DAV:   6    -0.543497951922E+03    0.23858E-03   -0.25890E-03  5880   0.198E-01    0.499E-02
DAV:   7    -0.543497931547E+03    0.20375E-04   -0.24404E-04  3088   0.568E-02
   1 F= -.54349793E+03 E0= -.54349793E+03  d E =-.114779E-47
the core state eigenenergies are
  65-  1s  -4909.1771  2s   -547.1588  2p   -454.9980

       N       E                     dE             d eps       ncg     rms          rms(c)
DAV:  17    -0.783633149836E+03    0.10578E-03   -0.63551E-04  4308   0.106E-01    0.496E-02
DAV:  18    -0.783633128101E+03    0.21735E-04   -0.65705E-05  2104   0.581E-02
   1 F= -.78363313E+03 E0= -.78363313E+03  d E =-.598935E-11
```

VASP's list of core levels for the supercell without the hole has it at -454.9980 eV. So the hole adds (-783.633) − (-543.498) + (-454.998) + 0.871 = -694.262 eV to the level's depth.

| Site | Depth (eV) | Hole taken from | What it adds (eV) | Sum (eV) |
| --- | --- | --- | --- | --- |
| Li1 | 44.243 | Li1 | -39.165 | 5.077 |
| F1 | 666.375 | F2 | -845.016 | -178.640 |
| F2 | 666.387 | F2 | -845.016 | -178.629 |
| Ti1 | 452.744 | Ti1 | -694.262 | -241.518 |

### Shifts

The mean of Li's sums in Li2TiF6, weighted by atoms, is 5.077 eV. So Li1's line lies at 5.114 − (5.077) = +0.04 eV from it. The column without the hole is the same difference of the depths alone, and the error bar is how much that changes in LAK.

| Element | Reference | Mean of its sums (eV) |
| --- | --- | --- |
| Li | Li2TiF6 | 5.077 |
| Ti | Li2TiF6 | -241.518 |

| Line | Phase | Site | Atoms | Reference | Shift (eV) | That shell's level, without the hole (eV) | Own hole |
| --- | --- | --- | --- | --- | --- | --- | --- |
| Li 1s | S40 | Li1 | 2 | Li2TiF6 | +0.04 ± 0.01 | -0.14 | yes |
| Li 1s | S40 | Li2 | 2 | Li2TiF6 | +0.43 ± 0.02 | +0.03 | yes |
| Ti 2p | S40 | Ti1 | 2 | Li2TiF6 | +0.07 ± <0.01 | -0.14 | yes |

The spacing of two elements' lines needs no valence top, and no correction for images while both holes stay compact, so its change from a competing phase is the surer mark. Its error bar is how much the same change, taken from the depths alone, differs in LAK.

| Lines | Phase | Competing phase | Difference of the mean sums (eV) | The same in the competing phase (eV) | Change (eV) |
| --- | --- | --- | --- | --- | --- |
| F 1s − Li 1s | S40 | Li2TiF6 | -183.375 | -183.710 | +0.33 ± 0.02 |
| Ti 2p − Li 1s | S40 | Li2TiF6 | -246.762 | -246.595 | -0.17 ± 0.02 |
| Ti 2p − F 1s | S40 | Li2TiF6 | -63.386 | -62.885 | -0.50 ± 0.01 |

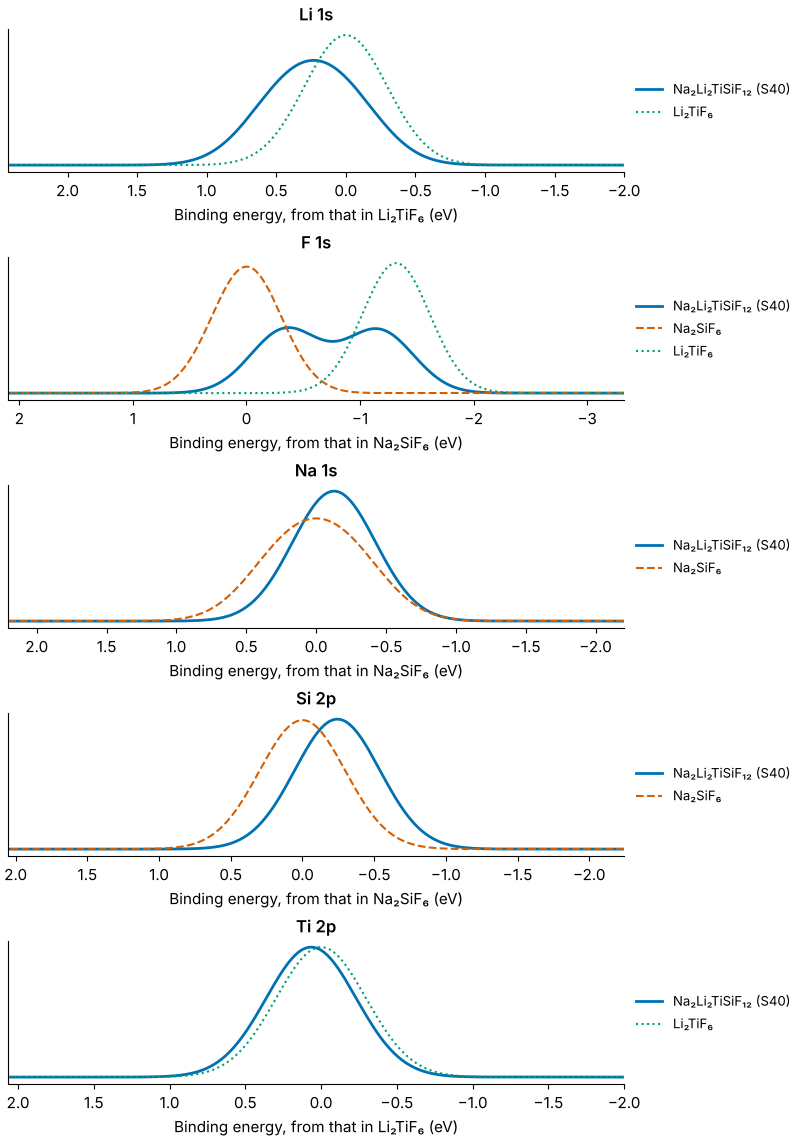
The core-level photoemission lines of Na2Li2TiSiF12 (S40) and of its competing phases, with a core hole, in r²SCAN. Each crystal's energies are counted from its own valence top, or Fermi level if it has no gap, so unless both are metals, an offset between two crystals' lines includes the difference between those zeros. Each panel's zero is the mean line of the phase that its axis names. Lines are drawn 0.7 eV wide, without spin–orbit partners or satellites.

Each is the whole time from the start to the converged result. Like runs can differ several times over from one machine to another.

```
```

## Valence photoemission of Na2Li2TiSiF12, polymorph S40

An X-ray ejects a valence electron from close to a nucleus, where its orbital is much as in the free atom. So the spectrum is the density of filled states, with each element's s, p, d and f parts weighted by that atomic shell's cross-section: I(E) = Σ (σ/s) × D(E), with s the share that is explained below. The weights fall at different rates as the photons harden, so two photon energies tell the orbitals apart.

The states are from r²SCAN, at a cutoff of 500 eV, on the structure that r²SCAN+rVV10 relaxed, and are repeated in LAK, a meta-GGA of another design, for an error bar. Their energies are Kohn–Sham levels, which put localised bands at too small a binding energy. Spin–orbit splitting, satellites, lifetimes and the angle of emission are left out. Spectra are broadened to 0.6 eV at half height.

A cross-section is for a whole electron, while D(E) counts only the part of each state that lies inside the atoms' spheres. So each cross-section is divided by the share of the free atom's orbital that lies inside the same sphere. That is rough where the share is small, as for a cation's empty outer shells.

Nothing bound by more than 34 eV is shown.

Polymorph S40 has the space group Pc and 36 atoms in its cell.

They made up the lowest mixture of competing phases at 0 K in the learned potential of the structure search. DFT may favour another mixture, so a sample that split could hold other phases, with other spectra.

The cross-sections are calculated for free atoms in their ground configurations, in the Hartree–Fock–Slater model, without relativity. For each electron of a shell l they are σ = (4π²αω/3)[l R(l − 1)² + (l + 1) R(l + 1)²]/(2l + 1), with R the radial dipole integral to the continuum. Each orbital is given the cross-section of the element's outermost shell of that kind. Where the filled s or p shell beneath is in the valence too, states within 6 eV of that deep band's peak are given the deep shell's cross-section instead. A d or f part with no such shell in the valence is mostly the neighbours' tails, and gets no weight.

| Shell | Level in the free atom (eV) | Barns per electron at 1.5 keV | Barns per electron at 6 keV | Radius set for the sphere (Å) | Share inside it |
| --- | --- | --- | --- | --- | --- |
| Li 2s | -5.5 | 10.7 | 0.123 | 1.28 | 0.203 |
| Li 2p | -3.5 | 0.0302 | 0.0000921 | 1.28 | 0.132 |
| F 2s | -35.9 | 1400 | 29.8 | 0.85 | 0.908 |
| F 2p | -17.0 | 126 | 0.679 | 0.85 | 0.846 |
| Na 3s | -5.1 | 85.5 | 2.13 | 1.45 | 0.228 |
| Na 3p | -3.0 | 5.25 | 0.0344 | 1.45 | 0.0663 |
| Na 2p | -36.3 | 423 | 2.74 | 1.45 | 0.999 |
| Si 3s | -13.6 | 538 | 16.4 | 1.11 | 0.571 |
| Si 3p | -6.5 | 92.5 | 0.771 | 1.11 | 0.358 |
| Ti 4s | -6.2 | 237 | 10.4 | 1.45 | 0.315 |
| Ti 4p | -3.4 | 58.3 | 0.831 | 1.45 | 0.104 |
| Ti 3p | -44.6 | 1800 | 25.2 | 1.45 | 0.997 |
| Ti 3d | -8.6 | 90.9 | 0.285 | 1.45 | 0.938 |

### Na2Li2TiSiF12, polymorph S40

In r²SCAN, on a 5×4×3 mesh, the highest filled level is at -1.4224 eV. The settings and the last cycles are below, and then, as a sample of VASP's projections, those of the highest filled band at the first k-point. The atoms are 4 Li, 24 F, 4 Na, 2 Si, 2 Ti, in that order.

```
ENCUT = 500
ISMEAR = 0
SIGMA = 0.03
METAGGA = R2SCAN
LORBIT = 1
RWIGS = 1.28 0.85 1.45 1.11 1.45

       N       E                     dE             d eps       ncg     rms          rms(c)
DAV:   7    -0.276777946382E+03    0.36174E-04   -0.20677E-04  7344   0.180E-01    0.294E-02
DAV:   8    -0.276777932370E+03    0.14012E-04   -0.44055E-05  5168   0.849E-02
   1 F= -.27677793E+03 E0= -.27677793E+03  d E =-.493359E-11

band   120 # energy   -1.47742061 # occ.  2.00000000
ion      s     py     pz     px    dxy    dyz    dz2    dxz  x2-y2  fy3x2   fxyz   fyz2    fz3   fxz2   fzx2    fx3    tot
    1  0.000  0.000  0.000  0.000  0.000  0.000  0.000  0.000  0.000  0.000  0.000  0.000  0.000  0.000  0.000  0.000  0.000
    2  0.000  0.000  0.000  0.000  0.000  0.000  0.000  0.000  0.000  0.000  0.000  0.000  0.000  0.000  0.000  0.000  0.000
    3  0.000  0.000  0.000  0.000  0.000  0.001  0.000  0.000  0.000  0.000  0.000  0.000  0.000  0.000  0.000  0.000  0.002
    4  0.000  0.000  0.000  0.000  0.000  0.001  0.000  0.000  0.000  0.000  0.000  0.000  0.000  0.000  0.000  0.000  0.002
    5  0.000  0.000  0.000  0.000  0.000  0.000  0.000  0.000  0.000  0.000  0.000  0.000  0.000  0.000  0.000  0.000  0.000
    6  0.000  0.000  0.000  0.000  0.000  0.000  0.000  0.000  0.000  0.000  0.000  0.000  0.000  0.000  0.000  0.000  0.000
    7  0.000  0.000  0.000  0.000  0.000  0.000  0.000  0.000  0.000  0.000  0.000  0.000  0.000  0.000  0.000  0.000  0.001
    8  0.000  0.000  0.000  0.000  0.000  0.000  0.000  0.000  0.000  0.000  0.000  0.000  0.000  0.000  0.000  0.000  0.001
    9  0.000  0.000  0.000  0.000  0.000  0.000  0.000  0.000  0.000  0.000  0.000  0.000  0.000  0.000  0.000  0.000  0.001
   10  0.000  0.000  0.000  0.000  0.000  0.000  0.000  0.000  0.000  0.000  0.000  0.000  0.000  0.000  0.000  0.000  0.001
   11  0.000  0.074  0.004  0.037  0.000  0.000  0.000  0.000  0.000  0.000  0.000  0.000  0.000  0.000  0.000  0.000  0.115
   12  0.000  0.000  0.023  0.008  0.000  0.000  0.000  0.000  0.000  0.000  0.000  0.000  0.000  0.000  0.000  0.000  0.031
   13  0.000  0.000  0.023  0.008  0.000  0.000  0.000  0.000  0.000  0.000  0.000  0.000  0.000  0.000  0.000  0.000  0.031
   14  0.000  0.108  0.001  0.001  0.000  0.000  0.000  0.000  0.000  0.000  0.000  0.000  0.000  0.000  0.000  0.000  0.110
   15  0.000  0.000  0.033  0.005  0.000  0.000  0.000  0.000  0.000  0.000  0.000  0.000  0.000  0.000  0.000  0.000  0.039
   16  0.000  0.000  0.033  0.005  0.000  0.000  0.000  0.000  0.000  0.000  0.000  0.000  0.000  0.000  0.000  0.000  0.039
   17  0.000  0.000  0.030  0.003  0.000  0.000  0.000  0.000  0.000  0.000  0.000  0.000  0.000  0.000  0.000  0.000  0.033
   18  0.000  0.000  0.030  0.003  0.000  0.000  0.000  0.000  0.000  0.000  0.000  0.000  0.000  0.000  0.000  0.000  0.033
   19  0.000  0.000  0.000  0.001  0.000  0.000  0.000  0.000  0.000  0.000  0.000  0.000  0.000  0.000  0.000  0.000  0.001
   20  0.000  0.000  0.000  0.001  0.000  0.000  0.000  0.000  0.000  0.000  0.000  0.000  0.000  0.000  0.000  0.000  0.001
   21  0.000  0.000  0.001  0.007  0.000  0.000  0.000  0.000  0.000  0.000  0.000  0.000  0.000  0.000  0.000  0.000  0.008
   22  0.000  0.000  0.001  0.007  0.000  0.000  0.000  0.000  0.000  0.000  0.000  0.000  0.000  0.000  0.000  0.000  0.008
   23  0.000  0.001  0.000  0.004  0.000  0.000  0.000  0.000  0.000  0.000  0.000  0.000  0.000  0.000  0.000  0.000  0.006
   24  0.000  0.001  0.000  0.004  0.000  0.000  0.000  0.000  0.000  0.000  0.000  0.000  0.000  0.000  0.000  0.000  0.006
   25  0.000  0.004  0.056  0.004  0.000  0.000  0.000  0.000  0.000  0.000  0.000  0.000  0.000  0.000  0.000  0.000  0.065
   26  0.000  0.004  0.056  0.004  0.000  0.000  0.000  0.000  0.000  0.000  0.000  0.000  0.000  0.000  0.000  0.000  0.065
   27  0.000  0.108  0.001  0.001  0.000  0.000  0.000  0.000  0.000  0.000  0.000  0.000  0.000  0.000  0.000  0.000  0.110
   28  0.000  0.074  0.004  0.037  0.000  0.000  0.000  0.000  0.000  0.000  0.000  0.000  0.000  0.000  0.000  0.000  0.115
   29  0.000  0.000  0.000  0.000  0.000  0.000  0.000  0.000  0.000  0.000  0.000  0.000  0.000  0.000  0.000  0.000  0.001
   30  0.000  0.000  0.000  0.000  0.000  0.000  0.000  0.000  0.000  0.000  0.000  0.000  0.000  0.000  0.000  0.000  0.001
   31  0.000  0.000  0.000  0.000  0.000  0.000  0.000  0.000  0.000  0.000  0.000  0.000  0.000  0.000  0.000  0.000  0.001
   32  0.000  0.000  0.000  0.000  0.000  0.000  0.000  0.000  0.000  0.000  0.000  0.000  0.000  0.000  0.000  0.000  0.001
   33  0.000  0.000  0.000  0.000  0.000  0.000  0.000  0.000  0.000  0.000  0.000  0.000  0.000  0.000  0.000  0.000  0.000
   34  0.000  0.000  0.000  0.000  0.000  0.000  0.000  0.000  0.000  0.000  0.000  0.000  0.000  0.000  0.000  0.000  0.000
   35  0.000  0.000  0.000  0.000  0.000  0.000  0.000  0.000  0.000  0.000  0.000  0.000  0.000  0.000  0.000  0.000  0.001
   36  0.000  0.000  0.000  0.000  0.000  0.000  0.000  0.000  0.000  0.000  0.000  0.000  0.000  0.000  0.000  0.000  0.001
tot    0.001  0.376  0.300  0.142  0.001  0.003  0.001  0.000  0.001  0.001  0.000  0.000  0.001  0.001  0.000  0.000  0.829
```

In LAK, on a 5×4×3 mesh, the highest filled level is at -1.4386 eV. The settings and the last cycles are below, and then, as a sample of VASP's projections, those of the highest filled band at the first k-point. The atoms are 4 Li, 24 F, 4 Na, 2 Si, 2 Ti, in that order.

```
ENCUT = 500
ISMEAR = 0
SIGMA = 0.03
METAGGA = LAK
LORBIT = 1
RWIGS = 1.28 0.85 1.45 1.11 1.45

       N       E                     dE             d eps       ncg     rms          rms(c)
DAV:   8    -0.193696348237E+03   -0.12027E-03   -0.29651E-04  7928   0.105E-01    0.322E-02
DAV:   9    -0.193696372523E+03   -0.24286E-04   -0.70739E-05  5440   0.975E-02
   1 F= -.19369637E+03 E0= -.19369637E+03  d E =-.218503E-11

band   120 # energy   -1.49453399 # occ.  2.00000000
ion      s     py     pz     px    dxy    dyz    dz2    dxz  x2-y2  fy3x2   fxyz   fyz2    fz3   fxz2   fzx2    fx3    tot
    1  0.000  0.000  0.000  0.000  0.000  0.000  0.000  0.000  0.000  0.000  0.000  0.000  0.000  0.000  0.000  0.000  0.000
    2  0.000  0.000  0.000  0.000  0.000  0.000  0.000  0.000  0.000  0.000  0.000  0.000  0.000  0.000  0.000  0.000  0.000
    3  0.000  0.000  0.000  0.000  0.000  0.001  0.000  0.000  0.000  0.000  0.000  0.000  0.000  0.000  0.000  0.000  0.002
    4  0.000  0.000  0.000  0.000  0.000  0.001  0.000  0.000  0.000  0.000  0.000  0.000  0.000  0.000  0.000  0.000  0.002
    5  0.000  0.000  0.000  0.000  0.000  0.000  0.000  0.000  0.000  0.000  0.000  0.000  0.000  0.000  0.000  0.000  0.000
    6  0.000  0.000  0.000  0.000  0.000  0.000  0.000  0.000  0.000  0.000  0.000  0.000  0.000  0.000  0.000  0.000  0.000
    7  0.000  0.000  0.000  0.000  0.000  0.000  0.000  0.000  0.000  0.000  0.000  0.000  0.000  0.000  0.000  0.000  0.001
    8  0.000  0.000  0.000  0.000  0.000  0.000  0.000  0.000  0.000  0.000  0.000  0.000  0.000  0.000  0.000  0.000  0.001
    9  0.000  0.000  0.000  0.000  0.000  0.000  0.000  0.000  0.000  0.000  0.000  0.000  0.000  0.000  0.000  0.000  0.001
   10  0.000  0.000  0.000  0.000  0.000  0.000  0.000  0.000  0.000  0.000  0.000  0.000  0.000  0.000  0.000  0.000  0.001
   11  0.000  0.075  0.004  0.036  0.000  0.000  0.000  0.000  0.000  0.000  0.000  0.000  0.000  0.000  0.000  0.000  0.115
   12  0.000  0.000  0.024  0.008  0.000  0.000  0.000  0.000  0.000  0.000  0.000  0.000  0.000  0.000  0.000  0.000  0.032
   13  0.000  0.000  0.024  0.008  0.000  0.000  0.000  0.000  0.000  0.000  0.000  0.000  0.000  0.000  0.000  0.000  0.032
   14  0.000  0.110  0.001  0.001  0.000  0.000  0.000  0.000  0.000  0.000  0.000  0.000  0.000  0.000  0.000  0.000  0.111
   15  0.000  0.000  0.032  0.005  0.000  0.000  0.000  0.000  0.000  0.000  0.000  0.000  0.000  0.000  0.000  0.000  0.037
   16  0.000  0.000  0.032  0.005  0.000  0.000  0.000  0.000  0.000  0.000  0.000  0.000  0.000  0.000  0.000  0.000  0.037
   17  0.000  0.000  0.031  0.003  0.000  0.000  0.000  0.000  0.000  0.000  0.000  0.000  0.000  0.000  0.000  0.000  0.034
   18  0.000  0.000  0.031  0.003  0.000  0.000  0.000  0.000  0.000  0.000  0.000  0.000  0.000  0.000  0.000  0.000  0.034
   19  0.000  0.000  0.000  0.001  0.000  0.000  0.000  0.000  0.000  0.000  0.000  0.000  0.000  0.000  0.000  0.000  0.001
   20  0.000  0.000  0.000  0.001  0.000  0.000  0.000  0.000  0.000  0.000  0.000  0.000  0.000  0.000  0.000  0.000  0.001
   21  0.000  0.000  0.001  0.007  0.000  0.000  0.000  0.000  0.000  0.000  0.000  0.000  0.000  0.000  0.000  0.000  0.008
   22  0.000  0.000  0.001  0.007  0.000  0.000  0.000  0.000  0.000  0.000  0.000  0.000  0.000  0.000  0.000  0.000  0.008
   23  0.000  0.001  0.000  0.005  0.000  0.000  0.000  0.000  0.000  0.000  0.000  0.000  0.000  0.000  0.000  0.000  0.006
   24  0.000  0.001  0.000  0.005  0.000  0.000  0.000  0.000  0.000  0.000  0.000  0.000  0.000  0.000  0.000  0.000  0.006
   25  0.000  0.004  0.054  0.004  0.000  0.000  0.000  0.000  0.000  0.000  0.000  0.000  0.000  0.000  0.000  0.000  0.062
   26  0.000  0.004  0.054  0.004  0.000  0.000  0.000  0.000  0.000  0.000  0.000  0.000  0.000  0.000  0.000  0.000  0.062
   27  0.000  0.110  0.001  0.001  0.000  0.000  0.000  0.000  0.000  0.000  0.000  0.000  0.000  0.000  0.000  0.000  0.111
   28  0.000  0.075  0.004  0.036  0.000  0.000  0.000  0.000  0.000  0.000  0.000  0.000  0.000  0.000  0.000  0.000  0.115
   29  0.000  0.000  0.000  0.000  0.000  0.000  0.000  0.000  0.000  0.000  0.000  0.000  0.000  0.000  0.000  0.000  0.001
   30  0.000  0.000  0.000  0.000  0.000  0.000  0.000  0.000  0.000  0.000  0.000  0.000  0.000  0.000  0.000  0.000  0.001
   31  0.000  0.000  0.000  0.000  0.000  0.000  0.000  0.000  0.000  0.000  0.000  0.000  0.000  0.000  0.000  0.000  0.001
   32  0.000  0.000  0.000  0.000  0.000  0.000  0.000  0.000  0.000  0.000  0.000  0.000  0.000  0.000  0.000  0.000  0.001
   33  0.000  0.000  0.000  0.000  0.000  0.000  0.000  0.000  0.000  0.000  0.000  0.000  0.000  0.000  0.000  0.000  0.000
   34  0.000  0.000  0.000  0.000  0.000  0.000  0.000  0.000  0.000  0.000  0.000  0.000  0.000  0.000  0.000  0.000  0.000
   35  0.000  0.000  0.000  0.000  0.000  0.000  0.000  0.000  0.000  0.000  0.000  0.000  0.000  0.000  0.000  0.000  0.001
   36  0.000  0.000  0.000  0.000  0.000  0.000  0.000  0.000  0.000  0.000  0.000  0.000  0.000  0.000  0.000  0.000  0.001
tot    0.001  0.381  0.298  0.139  0.001  0.003  0.001  0.000  0.001  0.001  0.000  0.000  0.001  0.001  0.000  0.000  0.828
```

The filled states of r²SCAN, per eV and atom, summed from VASP's projections with a Gaussian of standard deviation 0.15 eV, and the two spectra in barns per eV and atom, are below. Rows with next to no filled states are left out.

| Binding energy (eV) | Li s | Li p | Li d | F s | F p | Na s | Na p | Si s | Si p | Si d | Si f | Ti s | Ti p | Ti d | Ti f | At 1.5 keV | At 6 keV |
| --- | --- | --- | --- | --- | --- | --- | --- | --- | --- | --- | --- | --- | --- | --- | --- | --- | --- |
| -0.4 | 0.000 | 0.000 | 0.000 | 0.000 | 0.004 | 0.000 | 0.000 | 0.000 | 0.000 | 0.000 | 0.000 | 0.000 | 0.000 | 0.000 | 0.000 | 8.35 | 0.0454 |
| -0.2 | 0.000 | 0.000 | 0.000 | 0.000 | 0.087 | 0.000 | 0.000 | 0.000 | 0.000 | 0.000 | 0.000 | 0.000 | 0.000 | 0.000 | 0.000 | 31.4 | 0.171 |
| 0.0 | 0.000 | 0.001 | 0.002 | 0.000 | 0.480 | 0.000 | 0.001 | 0.000 | 0.000 | 0.000 | 0.000 | 0.000 | 0.000 | 0.000 | 0.001 | 74.9 | 0.409 |
| 0.2 | 0.001 | 0.003 | 0.004 | 0.000 | 0.911 | 0.000 | 0.002 | 0.000 | 0.000 | 0.000 | 0.001 | 0.000 | 0.001 | 0.001 | 0.003 | 123 | 0.678 |
| 0.4 | 0.001 | 0.004 | 0.006 | 0.000 | 1.141 | 0.001 | 0.003 | 0.000 | 0.001 | 0.000 | 0.002 | 0.000 | 0.002 | 0.003 | 0.010 | 155 | 0.864 |
| 0.6 | 0.001 | 0.005 | 0.005 | 0.000 | 1.114 | 0.001 | 0.003 | 0.000 | 0.001 | 0.000 | 0.004 | 0.000 | 0.004 | 0.004 | 0.014 | 166 | 0.942 |
| 0.8 | 0.001 | 0.005 | 0.005 | 0.001 | 1.056 | 0.001 | 0.004 | 0.000 | 0.001 | 0.001 | 0.005 | 0.000 | 0.007 | 0.005 | 0.016 | 167 | 0.972 |
| 1.0 | 0.002 | 0.008 | 0.006 | 0.001 | 1.103 | 0.002 | 0.005 | 0.000 | 0.002 | 0.002 | 0.005 | 0.001 | 0.009 | 0.006 | 0.018 | 162 | 0.975 |
| 1.2 | 0.003 | 0.009 | 0.005 | 0.001 | 0.984 | 0.003 | 0.005 | 0.000 | 0.002 | 0.002 | 0.005 | 0.001 | 0.009 | 0.006 | 0.017 | 146 | 0.906 |
| 1.4 | 0.003 | 0.008 | 0.003 | 0.001 | 0.683 | 0.003 | 0.004 | 0.000 | 0.001 | 0.002 | 0.003 | 0.001 | 0.010 | 0.005 | 0.013 | 119 | 0.784 |
| 1.6 | 0.002 | 0.005 | 0.002 | 0.002 | 0.458 | 0.002 | 0.002 | 0.000 | 0.001 | 0.003 | 0.002 | 0.001 | 0.018 | 0.005 | 0.007 | 102 | 0.725 |
| 1.8 | 0.002 | 0.006 | 0.003 | 0.002 | 0.534 | 0.001 | 0.002 | 0.000 | 0.000 | 0.008 | 0.001 | 0.001 | 0.031 | 0.010 | 0.003 | 102 | 0.77 |
| 2.0 | 0.002 | 0.007 | 0.004 | 0.003 | 0.625 | 0.001 | 0.003 | 0.000 | 0.001 | 0.019 | 0.000 | 0.001 | 0.027 | 0.017 | 0.002 | 109 | 0.837 |
| 2.2 | 0.003 | 0.008 | 0.003 | 0.003 | 0.619 | 0.001 | 0.003 | 0.000 | 0.001 | 0.022 | 0.000 | 0.003 | 0.016 | 0.025 | 0.002 | 112 | 0.896 |
| 2.4 | 0.003 | 0.008 | 0.003 | 0.003 | 0.592 | 0.002 | 0.004 | 0.000 | 0.001 | 0.016 | 0.000 | 0.008 | 0.010 | 0.039 | 0.001 | 113 | 0.992 |
| 2.6 | 0.003 | 0.008 | 0.003 | 0.003 | 0.612 | 0.003 | 0.005 | 0.000 | 0.001 | 0.012 | 0.000 | 0.013 | 0.006 | 0.050 | 0.001 | 117 | 1.13 |
| 2.8 | 0.005 | 0.010 | 0.003 | 0.003 | 0.656 | 0.004 | 0.005 | 0.000 | 0.002 | 0.011 | 0.000 | 0.017 | 0.004 | 0.058 | 0.001 | 121 | 1.22 |
| 3.0 | 0.005 | 0.011 | 0.003 | 0.003 | 0.653 | 0.005 | 0.004 | 0.000 | 0.002 | 0.009 | 0.000 | 0.019 | 0.003 | 0.083 | 0.001 | 114 | 1.14 |
| 3.2 | 0.005 | 0.009 | 0.002 | 0.003 | 0.487 | 0.003 | 0.003 | 0.000 | 0.001 | 0.004 | 0.000 | 0.009 | 0.002 | 0.105 | 0.001 | 88.8 | 0.834 |
| 3.4 | 0.005 | 0.004 | 0.001 | 0.001 | 0.236 | 0.001 | 0.001 | 0.000 | 0.001 | 0.001 | 0.000 | 0.002 | 0.001 | 0.066 | 0.000 | 56.3 | 0.481 |
| 3.6 | 0.002 | 0.001 | 0.000 | 0.001 | 0.069 | 0.000 | 0.000 | 0.000 | 0.004 | 0.000 | 0.000 | 0.000 | 0.000 | 0.014 | 0.000 | 40.5 | 0.337 |
| 3.8 | 0.001 | 0.003 | 0.001 | 0.005 | 0.190 | 0.000 | 0.001 | 0.000 | 0.030 | 0.000 | 0.001 | 0.000 | 0.000 | 0.002 | 0.000 | 53.5 | 0.47 |
| 4.0 | 0.003 | 0.007 | 0.002 | 0.012 | 0.435 | 0.001 | 0.002 | 0.000 | 0.068 | 0.000 | 0.001 | 0.000 | 0.000 | 0.002 | 0.000 | 71.6 | 0.639 |
| 4.2 | 0.004 | 0.006 | 0.002 | 0.009 | 0.336 | 0.001 | 0.002 | 0.000 | 0.052 | 0.000 | 0.001 | 0.000 | 0.000 | 0.002 | 0.000 | 62.5 | 0.558 |
| 4.4 | 0.001 | 0.001 | 0.000 | 0.002 | 0.082 | 0.000 | 0.000 | 0.000 | 0.013 | 0.000 | 0.000 | 0.000 | 0.000 | 0.000 | 0.000 | 32.9 | 0.293 |
| 4.6 | 0.000 | 0.000 | 0.000 | 0.000 | 0.005 | 0.000 | 0.000 | 0.000 | 0.001 | 0.000 | 0.000 | 0.000 | 0.000 | 0.000 | 0.000 | 10.2 | 0.0908 |
| 5.6 | 0.000 | 0.000 | 0.000 | 0.000 | 0.001 | 0.000 | 0.000 | 0.001 | 0.000 | 0.000 | 0.000 | 0.000 | 0.000 | 0.000 | 0.000 | 10.8 | 0.244 |
| 5.8 | 0.000 | 0.000 | 0.000 | 0.003 | 0.030 | 0.000 | 0.000 | 0.011 | 0.000 | 0.000 | 0.000 | 0.000 | 0.000 | 0.000 | 0.000 | 33.5 | 0.757 |
| 6.0 | 0.001 | 0.002 | 0.001 | 0.014 | 0.127 | 0.000 | 0.000 | 0.047 | 0.000 | 0.000 | 0.000 | 0.000 | 0.000 | 0.000 | 0.000 | 57.6 | 1.3 |
| 6.2 | 0.001 | 0.002 | 0.001 | 0.013 | 0.113 | 0.000 | 0.000 | 0.042 | 0.000 | 0.000 | 0.000 | 0.000 | 0.000 | 0.000 | 0.000 | 55.2 | 1.25 |
| 6.4 | 0.000 | 0.000 | 0.000 | 0.002 | 0.022 | 0.000 | 0.000 | 0.008 | 0.000 | 0.000 | 0.000 | 0.000 | 0.000 | 0.000 | 0.000 | 29.5 | 0.668 |
| 6.6 | 0.000 | 0.000 | 0.000 | 0.000 | 0.001 | 0.000 | 0.000 | 0.000 | 0.000 | 0.000 | 0.000 | 0.000 | 0.000 | 0.000 | 0.000 | 8.81 | 0.199 |
| 18.8 | 0.000 | 0.000 | 0.000 | 0.000 | 0.000 | 0.000 | 0.016 | 0.000 | 0.000 | 0.000 | 0.000 | 0.000 | 0.000 | 0.000 | 0.000 | 89 | 0.667 |
| 19.0 | 0.000 | 0.000 | 0.000 | 0.008 | 0.000 | 0.000 | 0.378 | 0.000 | 0.000 | 0.000 | 0.000 | 0.000 | 0.000 | 0.000 | 0.000 | 269 | 2.01 |
| 19.2 | 0.000 | 0.000 | 0.000 | 0.030 | 0.001 | 0.000 | 1.549 | 0.000 | 0.000 | 0.000 | 0.000 | 0.000 | 0.001 | 0.000 | 0.000 | 442 | 3.29 |
| 19.4 | 0.000 | 0.000 | 0.000 | 0.020 | 0.000 | 0.000 | 1.132 | 0.000 | 0.000 | 0.000 | 0.000 | 0.000 | 0.000 | 0.000 | 0.000 | 395 | 2.92 |
| 19.6 | 0.000 | 0.000 | 0.000 | 0.002 | 0.000 | 0.000 | 0.147 | 0.000 | 0.000 | 0.000 | 0.000 | 0.000 | 0.000 | 0.000 | 0.000 | 192 | 1.41 |
| 19.8 | 0.000 | 0.000 | 0.000 | 0.000 | 0.000 | 0.000 | 0.003 | 0.000 | 0.000 | 0.000 | 0.000 | 0.000 | 0.000 | 0.000 | 0.000 | 50.7 | 0.375 |
| 20.4 | 0.000 | 0.000 | 0.000 | 0.009 | 0.000 | 0.000 | 0.000 | 0.000 | 0.000 | 0.000 | 0.000 | 0.000 | 0.001 | 0.000 | 0.000 | 132 | 2.78 |
| 20.6 | 0.000 | 0.001 | 0.001 | 0.165 | 0.000 | 0.000 | 0.003 | 0.000 | 0.000 | 0.000 | 0.000 | 0.000 | 0.009 | 0.000 | 0.003 | 412 | 8.66 |
| 20.8 | 0.001 | 0.002 | 0.002 | 0.611 | 0.000 | 0.000 | 0.013 | 0.000 | 0.000 | 0.000 | 0.000 | 0.000 | 0.032 | 0.002 | 0.012 | 799 | 16.8 |
| 21.0 | 0.001 | 0.003 | 0.002 | 0.699 | 0.001 | 0.000 | 0.013 | 0.000 | 0.000 | 0.003 | 0.000 | 0.000 | 0.026 | 0.010 | 0.009 | 1110 | 23.4 |
| 21.2 | 0.001 | 0.003 | 0.002 | 0.937 | 0.002 | 0.000 | 0.011 | 0.000 | 0.000 | 0.011 | 0.000 | 0.002 | 0.007 | 0.029 | 0.002 | 1270 | 26.8 |
| 21.4 | 0.001 | 0.003 | 0.002 | 0.832 | 0.003 | 0.000 | 0.010 | 0.000 | 0.002 | 0.009 | 0.000 | 0.008 | 0.003 | 0.020 | 0.001 | 1230 | 26.2 |
| 21.6 | 0.001 | 0.002 | 0.001 | 0.631 | 0.003 | 0.000 | 0.008 | 0.000 | 0.012 | 0.002 | 0.002 | 0.011 | 0.001 | 0.004 | 0.001 | 1090 | 23.1 |
| 21.8 | 0.001 | 0.002 | 0.001 | 0.701 | 0.005 | 0.000 | 0.008 | 0.000 | 0.022 | 0.000 | 0.004 | 0.004 | 0.000 | 0.000 | 0.000 | 874 | 18.5 |
| 22.0 | 0.001 | 0.001 | 0.000 | 0.322 | 0.002 | 0.000 | 0.003 | 0.000 | 0.011 | 0.000 | 0.002 | 0.001 | 0.000 | 0.000 | 0.000 | 539 | 11.4 |
| 22.2 | 0.000 | 0.000 | 0.000 | 0.034 | 0.000 | 0.000 | 0.000 | 0.000 | 0.001 | 0.000 | 0.000 | 0.000 | 0.000 | 0.000 | 0.000 | 215 | 4.54 |
| 22.4 | 0.000 | 0.000 | 0.000 | 0.001 | 0.000 | 0.000 | 0.000 | 0.000 | 0.000 | 0.000 | 0.000 | 0.000 | 0.000 | 0.000 | 0.000 | 66.4 | 1.41 |
| 22.6 | 0.000 | 0.000 | 0.000 | 0.011 | 0.000 | 0.000 | 0.000 | 0.001 | 0.000 | 0.000 | 0.000 | 0.000 | 0.000 | 0.000 | 0.000 | 79.2 | 1.71 |
| 22.8 | 0.000 | 0.000 | 0.000 | 0.114 | 0.002 | 0.000 | 0.001 | 0.010 | 0.000 | 0.000 | 0.000 | 0.000 | 0.000 | 0.000 | 0.000 | 167 | 3.61 |
| 23.0 | 0.000 | 0.001 | 0.000 | 0.212 | 0.004 | 0.000 | 0.001 | 0.018 | 0.000 | 0.000 | 0.000 | 0.000 | 0.000 | 0.000 | 0.000 | 208 | 4.5 |
| 23.2 | 0.000 | 0.000 | 0.000 | 0.071 | 0.001 | 0.000 | 0.000 | 0.006 | 0.000 | 0.000 | 0.000 | 0.000 | 0.000 | 0.000 | 0.000 | 141 | 3.05 |
| 23.4 | 0.000 | 0.000 | 0.000 | 0.004 | 0.000 | 0.000 | 0.000 | 0.000 | 0.000 | 0.000 | 0.000 | 0.000 | 0.000 | 0.000 | 0.000 | 52.2 | 1.13 |
| 32.4 | 0.000 | 0.000 | 0.000 | 0.000 | 0.000 | 0.000 | 0.000 | 0.000 | 0.000 | 0.000 | 0.000 | 0.000 | 0.005 | 0.000 | 0.000 | 156 | 2.21 |
| 32.6 | 0.000 | 0.000 | 0.000 | 0.003 | 0.001 | 0.000 | 0.000 | 0.000 | 0.000 | 0.000 | 0.000 | 0.000 | 0.151 | 0.000 | 0.000 | 501 | 7.07 |
| 32.8 | 0.000 | 0.000 | 0.000 | 0.014 | 0.004 | 0.000 | 0.000 | 0.000 | 0.000 | 0.000 | 0.000 | 0.000 | 0.736 | 0.000 | 0.000 | 867 | 12.2 |
| 33.0 | 0.000 | 0.000 | 0.000 | 0.011 | 0.004 | 0.000 | 0.000 | 0.000 | 0.000 | 0.000 | 0.000 | 0.000 | 0.606 | 0.000 | 0.000 | 811 | 11.4 |
| 33.2 | 0.000 | 0.000 | 0.000 | 0.002 | 0.001 | 0.000 | 0.000 | 0.000 | 0.000 | 0.000 | 0.000 | 0.000 | 0.085 | 0.000 | 0.000 | 409 | 5.78 |
| 33.4 | 0.000 | 0.000 | 0.000 | 0.000 | 0.000 | 0.000 | 0.000 | 0.000 | 0.000 | 0.000 | 0.000 | 0.000 | 0.002 | 0.000 | 0.000 | 112 | 1.58 |

The peaks at 1.5 keV are below. A peak's place in LAK is the energy that has the same share of the electrons above it.

| Phase | Binding energy (eV) | In LAK (eV) | Height (b/eV per atom) | Made of |
| --- | --- | --- | --- | --- |
| S40 | 0.7 ± <0.1 | 0.7 | 167 | F p 97% |
| S40 | 2.8 ± <0.1 | 2.8 | 121 | F p 77% |
| S40 | 4.0 ± <0.1 | 4.0 | 71.6 | F p 64%, F s 18%, Si p 17% |
| S40 | 6.1 ± 0.1 | 6.2 | 60.7 | Si s 52%, F s 26%, F p 22% |
| S40 | 19.3 ± 0.1 | 19.4 | 451 | Na p 94% |
| S40 | 21.3 ± 0.6 | 21.9 | 1270 | F s 99% |
| S40 | 23.0 ± 0.6 | 23.6 | 208 | F s 95% |
| S40 | 32.9 ± 0.5 | 33.4 | 905 | Ti p 98% |

### Li2TiF6, a competing phase

In r²SCAN, on a 6×6×3 mesh, the highest filled level is at -1.3721 eV. The settings and the last cycles are below, and then, as a sample of VASP's projections, those of the highest filled band at the first k-point. The atoms are 4 Li, 12 F, 2 Ti, in that order.

```
ENCUT = 500
ISMEAR = 0
SIGMA = 0.03
METAGGA = R2SCAN
LORBIT = 1
RWIGS = 1.28 0.85 1.45

       N       E                     dE             d eps       ncg     rms          rms(c)
DAV:   8    -0.147478763998E+03   -0.30946E-04   -0.72016E-06  2048   0.526E-02    0.334E-03
DAV:   9    -0.147478770228E+03   -0.62301E-05   -0.42050E-06  1976   0.324E-02
   1 F= -.14747877E+03 E0= -.14747877E+03  d E =-.617468E-20

band    60 # energy   -1.37206191 # occ.  2.00000000
ion      s     py     pz     px    dxy    dyz    dz2    dxz  x2-y2  fy3x2   fxyz   fyz2    fz3   fxz2   fzx2    fx3    tot
    1  0.000  0.000  0.000  0.000  0.000  0.000  0.000  0.000  0.000  0.000  0.000  0.000  0.000  0.000  0.000  0.000  0.000
    2  0.000  0.000  0.000  0.000  0.000  0.000  0.000  0.000  0.000  0.000  0.000  0.000  0.000  0.000  0.000  0.000  0.000
    3  0.000  0.000  0.000  0.000  0.000  0.000  0.000  0.000  0.000  0.000  0.000  0.000  0.000  0.000  0.000  0.000  0.000
    4  0.000  0.000  0.000  0.000  0.000  0.000  0.000  0.000  0.000  0.000  0.000  0.000  0.000  0.000  0.000  0.000  0.000
    5  0.000  0.042  0.000  0.042  0.000  0.000  0.000  0.000  0.000  0.000  0.000  0.000  0.000  0.000  0.000  0.000  0.084
    6  0.000  0.031  0.000  0.031  0.000  0.000  0.000  0.000  0.000  0.000  0.000  0.000  0.000  0.000  0.000  0.000  0.062
    7  0.000  0.042  0.000  0.042  0.000  0.000  0.000  0.000  0.000  0.000  0.000  0.000  0.000  0.000  0.000  0.000  0.084
    8  0.000  0.042  0.000  0.042  0.000  0.000  0.000  0.000  0.000  0.000  0.000  0.000  0.000  0.000  0.000  0.000  0.084
    9  0.000  0.042  0.000  0.042  0.000  0.000  0.000  0.000  0.000  0.000  0.000  0.000  0.000  0.000  0.000  0.000  0.084
   10  0.000  0.031  0.000  0.031  0.000  0.000  0.000  0.000  0.000  0.000  0.000  0.000  0.000  0.000  0.000  0.000  0.062
   11  0.000  0.031  0.000  0.031  0.000  0.000  0.000  0.000  0.000  0.000  0.000  0.000  0.000  0.000  0.000  0.000  0.062
   12  0.000  0.031  0.000  0.031  0.000  0.000  0.000  0.000  0.000  0.000  0.000  0.000  0.000  0.000  0.000  0.000  0.062
   13  0.000  0.031  0.000  0.031  0.000  0.000  0.000  0.000  0.000  0.000  0.000  0.000  0.000  0.000  0.000  0.000  0.062
   14  0.000  0.031  0.000  0.031  0.000  0.000  0.000  0.000  0.000  0.000  0.000  0.000  0.000  0.000  0.000  0.000  0.062
   15  0.000  0.031  0.000  0.031  0.000  0.000  0.000  0.000  0.000  0.000  0.000  0.000  0.000  0.000  0.000  0.000  0.062
   16  0.000  0.031  0.000  0.031  0.000  0.000  0.000  0.000  0.000  0.000  0.000  0.000  0.000  0.000  0.000  0.000  0.062
   17  0.000  0.000  0.000  0.000  0.000  0.000  0.000  0.000  0.000  0.000  0.000  0.000  0.000  0.000  0.000  0.000  0.000
   18  0.000  0.000  0.000  0.000  0.000  0.000  0.000  0.000  0.000  0.000  0.000  0.000  0.000  0.000  0.000  0.000  0.000
tot    0.000  0.414  0.000  0.414  0.000  0.000  0.000  0.000  0.001  0.000  0.000  0.000  0.000  0.000  0.000  0.000  0.830
```

In LAK, on a 6×6×3 mesh, the highest filled level is at -1.3527 eV. The settings and the last cycles are below, and then, as a sample of VASP's projections, those of the highest filled band at the first k-point. The atoms are 4 Li, 12 F, 2 Ti, in that order.

```
ENCUT = 500
ISMEAR = 0
SIGMA = 0.03
METAGGA = LAK
LORBIT = 1
RWIGS = 1.28 0.85 1.45

       N       E                     dE             d eps       ncg     rms          rms(c)
DAV:   8    -0.104626928407E+03   -0.28864E-04   -0.11348E-05  2096   0.761E-02    0.384E-03
DAV:   9    -0.104626941360E+03   -0.12953E-04   -0.93784E-06  2002   0.503E-02
   1 F= -.10462694E+03 E0= -.10462694E+03  d E =-.446655E-11

band    60 # energy   -1.35273943 # occ.  2.00000000
ion      s     py     pz     px    dxy    dyz    dz2    dxz  x2-y2  fy3x2   fxyz   fyz2    fz3   fxz2   fzx2    fx3    tot
    1  0.000  0.000  0.000  0.000  0.000  0.000  0.000  0.000  0.000  0.000  0.000  0.000  0.000  0.000  0.000  0.000  0.000
    2  0.000  0.000  0.000  0.000  0.000  0.000  0.000  0.000  0.000  0.000  0.000  0.000  0.000  0.000  0.000  0.000  0.000
    3  0.000  0.000  0.000  0.000  0.000  0.000  0.000  0.000  0.000  0.000  0.000  0.000  0.000  0.000  0.000  0.000  0.000
    4  0.000  0.000  0.000  0.000  0.000  0.000  0.000  0.000  0.000  0.000  0.000  0.000  0.000  0.000  0.000  0.000  0.000
    5  0.000  0.042  0.000  0.042  0.000  0.000  0.000  0.000  0.000  0.000  0.000  0.000  0.000  0.000  0.000  0.000  0.084
    6  0.000  0.031  0.000  0.031  0.000  0.000  0.000  0.000  0.000  0.000  0.000  0.000  0.000  0.000  0.000  0.000  0.062
    7  0.000  0.042  0.000  0.042  0.000  0.000  0.000  0.000  0.000  0.000  0.000  0.000  0.000  0.000  0.000  0.000  0.084
    8  0.000  0.042  0.000  0.042  0.000  0.000  0.000  0.000  0.000  0.000  0.000  0.000  0.000  0.000  0.000  0.000  0.084
    9  0.000  0.042  0.000  0.042  0.000  0.000  0.000  0.000  0.000  0.000  0.000  0.000  0.000  0.000  0.000  0.000  0.084
   10  0.000  0.031  0.000  0.031  0.000  0.000  0.000  0.000  0.000  0.000  0.000  0.000  0.000  0.000  0.000  0.000  0.062
   11  0.000  0.031  0.000  0.031  0.000  0.000  0.000  0.000  0.000  0.000  0.000  0.000  0.000  0.000  0.000  0.000  0.062
   12  0.000  0.031  0.000  0.031  0.000  0.000  0.000  0.000  0.000  0.000  0.000  0.000  0.000  0.000  0.000  0.000  0.062
   13  0.000  0.031  0.000  0.031  0.000  0.000  0.000  0.000  0.000  0.000  0.000  0.000  0.000  0.000  0.000  0.000  0.062
   14  0.000  0.031  0.000  0.031  0.000  0.000  0.000  0.000  0.000  0.000  0.000  0.000  0.000  0.000  0.000  0.000  0.062
   15  0.000  0.031  0.000  0.031  0.000  0.000  0.000  0.000  0.000  0.000  0.000  0.000  0.000  0.000  0.000  0.000  0.062
   16  0.000  0.031  0.000  0.031  0.000  0.000  0.000  0.000  0.000  0.000  0.000  0.000  0.000  0.000  0.000  0.000  0.062
   17  0.000  0.000  0.000  0.000  0.000  0.000  0.000  0.000  0.001  0.000  0.000  0.000  0.000  0.000  0.000  0.000  0.001
   18  0.000  0.000  0.000  0.000  0.000  0.000  0.000  0.000  0.001  0.000  0.000  0.000  0.000  0.000  0.000  0.000  0.001
tot    0.000  0.414  0.000  0.414  0.000  0.000  0.000  0.000  0.001  0.000  0.000  0.000  0.000  0.000  0.000  0.000  0.829
```

The filled states of r²SCAN, per eV and atom, summed from VASP's projections with a Gaussian of standard deviation 0.15 eV, and the two spectra in barns per eV and atom, are below. Rows with next to no filled states are left out.

| Binding energy (eV) | Li s | Li p | Li d | Li f | F s | F p | Ti s | Ti p | Ti d | Ti f | At 1.5 keV | At 6 keV |
| --- | --- | --- | --- | --- | --- | --- | --- | --- | --- | --- | --- | --- |
| -0.2 | 0.000 | 0.000 | 0.000 | 0.000 | 0.000 | 0.012 | 0.000 | 0.000 | 0.000 | 0.000 | 9.82 | 0.0538 |
| 0.0 | 0.000 | 0.000 | 0.000 | 0.000 | 0.000 | 0.112 | 0.000 | 0.000 | 0.000 | 0.000 | 34.7 | 0.191 |
| 0.2 | 0.000 | 0.002 | 0.003 | 0.002 | 0.000 | 0.473 | 0.000 | 0.000 | 0.001 | 0.003 | 83.9 | 0.464 |
| 0.4 | 0.001 | 0.006 | 0.010 | 0.005 | 0.000 | 1.065 | 0.000 | 0.002 | 0.003 | 0.014 | 145 | 0.807 |
| 0.6 | 0.002 | 0.010 | 0.014 | 0.006 | 0.000 | 1.388 | 0.000 | 0.005 | 0.006 | 0.030 | 188 | 1.07 |
| 0.8 | 0.003 | 0.014 | 0.016 | 0.005 | 0.001 | 1.376 | 0.001 | 0.012 | 0.009 | 0.036 | 197 | 1.15 |
| 1.0 | 0.004 | 0.017 | 0.014 | 0.005 | 0.001 | 1.156 | 0.001 | 0.016 | 0.011 | 0.033 | 178 | 1.08 |
| 1.2 | 0.004 | 0.016 | 0.010 | 0.003 | 0.001 | 0.834 | 0.001 | 0.015 | 0.011 | 0.026 | 155 | 0.994 |
| 1.4 | 0.007 | 0.018 | 0.008 | 0.003 | 0.002 | 0.809 | 0.001 | 0.026 | 0.015 | 0.025 | 147 | 1 |
| 1.6 | 0.008 | 0.020 | 0.008 | 0.003 | 0.002 | 0.860 | 0.001 | 0.043 | 0.022 | 0.020 | 148 | 1.08 |
| 1.8 | 0.006 | 0.017 | 0.007 | 0.004 | 0.002 | 0.759 | 0.002 | 0.047 | 0.024 | 0.012 | 142 | 1.11 |
| 2.0 | 0.005 | 0.014 | 0.006 | 0.003 | 0.002 | 0.599 | 0.005 | 0.039 | 0.033 | 0.006 | 132 | 1.13 |
| 2.2 | 0.006 | 0.014 | 0.006 | 0.003 | 0.003 | 0.591 | 0.009 | 0.032 | 0.051 | 0.004 | 130 | 1.23 |
| 2.4 | 0.007 | 0.016 | 0.007 | 0.003 | 0.004 | 0.674 | 0.016 | 0.029 | 0.065 | 0.004 | 136 | 1.39 |
| 2.6 | 0.009 | 0.015 | 0.007 | 0.002 | 0.004 | 0.680 | 0.020 | 0.022 | 0.077 | 0.003 | 138 | 1.51 |
| 2.8 | 0.009 | 0.014 | 0.006 | 0.002 | 0.004 | 0.629 | 0.023 | 0.012 | 0.092 | 0.002 | 138 | 1.57 |
| 3.0 | 0.009 | 0.017 | 0.006 | 0.002 | 0.004 | 0.629 | 0.028 | 0.007 | 0.118 | 0.001 | 138 | 1.58 |
| 3.2 | 0.011 | 0.024 | 0.006 | 0.002 | 0.005 | 0.703 | 0.025 | 0.004 | 0.177 | 0.001 | 133 | 1.43 |
| 3.4 | 0.013 | 0.022 | 0.004 | 0.001 | 0.003 | 0.584 | 0.012 | 0.003 | 0.164 | 0.001 | 108 | 1.06 |
| 3.6 | 0.011 | 0.013 | 0.002 | 0.001 | 0.001 | 0.313 | 0.006 | 0.001 | 0.090 | 0.001 | 68.6 | 0.624 |
| 3.8 | 0.005 | 0.005 | 0.001 | 0.000 | 0.000 | 0.113 | 0.003 | 0.000 | 0.033 | 0.000 | 32.7 | 0.288 |
| 4.0 | 0.001 | 0.001 | 0.000 | 0.000 | 0.000 | 0.015 | 0.000 | 0.000 | 0.005 | 0.000 | 11.1 | 0.0969 |
| 4.2 | 0.000 | 0.000 | 0.000 | 0.000 | 0.000 | 0.001 | 0.000 | 0.000 | 0.000 | 0.000 | 2.5 | 0.0217 |
| 20.4 | 0.000 | 0.000 | 0.000 | 0.000 | 0.008 | 0.000 | 0.000 | 0.000 | 0.000 | 0.000 | 173 | 3.66 |
| 20.6 | 0.000 | 0.001 | 0.001 | 0.000 | 0.181 | 0.000 | 0.000 | 0.010 | 0.000 | 0.004 | 607 | 12.8 |
| 20.8 | 0.001 | 0.006 | 0.006 | 0.002 | 0.946 | 0.000 | 0.000 | 0.053 | 0.001 | 0.020 | 1270 | 26.8 |
| 21.0 | 0.004 | 0.009 | 0.006 | 0.003 | 1.330 | 0.001 | 0.001 | 0.067 | 0.012 | 0.024 | 1720 | 36.4 |
| 21.2 | 0.004 | 0.008 | 0.005 | 0.003 | 1.160 | 0.002 | 0.002 | 0.022 | 0.053 | 0.008 | 1730 | 36.7 |
| 21.4 | 0.004 | 0.007 | 0.004 | 0.002 | 1.003 | 0.003 | 0.013 | 0.003 | 0.052 | 0.001 | 1420 | 30.1 |
| 21.6 | 0.003 | 0.004 | 0.001 | 0.001 | 0.572 | 0.002 | 0.023 | 0.001 | 0.012 | 0.000 | 933 | 20 |
| 21.8 | 0.002 | 0.001 | 0.000 | 0.000 | 0.218 | 0.001 | 0.012 | 0.000 | 0.001 | 0.000 | 467 | 10.1 |
| 22.0 | 0.000 | 0.000 | 0.000 | 0.000 | 0.031 | 0.000 | 0.002 | 0.000 | 0.000 | 0.000 | 165 | 3.59 |
| 22.2 | 0.000 | 0.000 | 0.000 | 0.000 | 0.001 | 0.000 | 0.000 | 0.000 | 0.000 | 0.000 | 38.2 | 0.831 |
| 32.4 | 0.000 | 0.000 | 0.000 | 0.000 | 0.000 | 0.000 | 0.000 | 0.001 | 0.000 | 0.000 | 145 | 2.05 |
| 32.6 | 0.000 | 0.000 | 0.000 | 0.000 | 0.001 | 0.000 | 0.000 | 0.080 | 0.000 | 0.000 | 619 | 8.73 |
| 32.8 | 0.000 | 0.000 | 0.000 | 0.000 | 0.015 | 0.005 | 0.000 | 0.859 | 0.000 | 0.001 | 1430 | 20.2 |
| 33.0 | 0.000 | 0.000 | 0.000 | 0.000 | 0.029 | 0.009 | 0.000 | 1.639 | 0.000 | 0.001 | 1800 | 25.4 |
| 33.2 | 0.000 | 0.000 | 0.000 | 0.000 | 0.010 | 0.003 | 0.000 | 0.559 | 0.000 | 0.000 | 1230 | 17.4 |
| 33.4 | 0.000 | 0.000 | 0.000 | 0.000 | 0.001 | 0.000 | 0.000 | 0.034 | 0.000 | 0.000 | 458 | 6.46 |

The peaks at 1.5 keV are below. A peak's place in LAK is the energy that has the same share of the electrons above it.

| Phase | Binding energy (eV) | In LAK (eV) | Height (b/eV per atom) | Made of |
| --- | --- | --- | --- | --- |
| Li2TiF6 | 0.8 ± <0.1 | 0.8 | 197 | F p 96% |
| Li2TiF6 | 21.1 ± 0.7 | 21.8 | 1780 | F s 98% |
| Li2TiF6 | 33.0 ± 0.5 | 33.5 | 1800 | Ti p 98% |

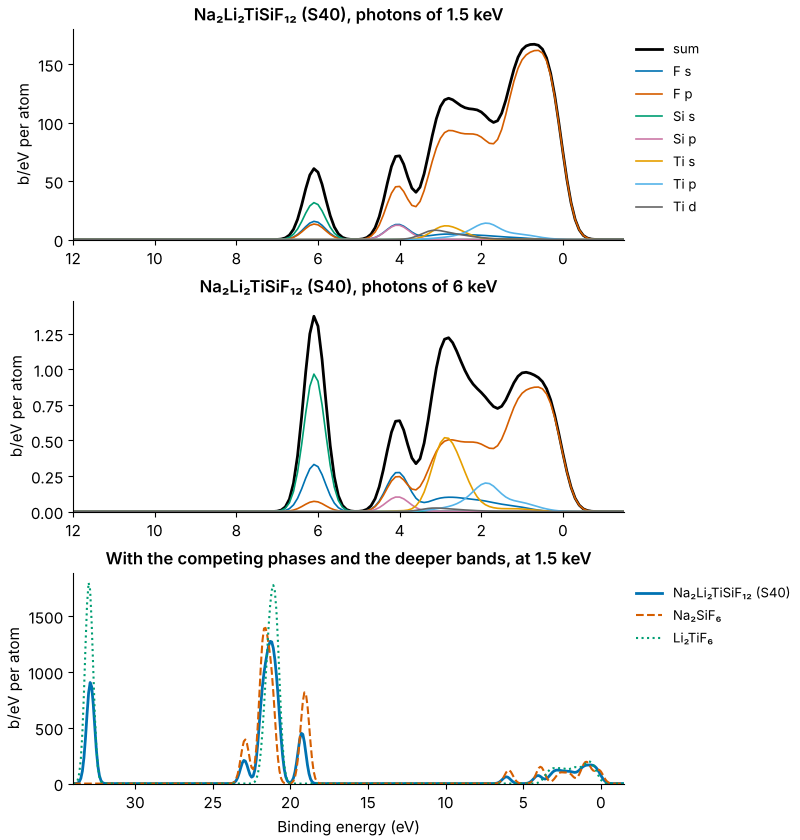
The valence photoemission of Na2Li2TiSiF12 (S40) in r²SCAN without spin–orbit coupling, by orbital at two photon energies, and beside its competing phases. Each crystal's energies are counted from its own valence top, or Fermi level if it has no gap, and lines are drawn 0.6 eV wide. The first two panels are scaled to the upper band, so a deeper peak may run off them.

Each is the whole time from the start to the converged result. Like runs can differ several times over from one machine to another.

```
```

